# Simulated properties of Ba5Mg4Br18, polymorph S1 (part 1 of 2)

The nominal charges in Ba5Mg4Br18 are Ba +2, Mg +2 and Br -1. A structure search gave the polymorphs and their orderings their names. “The learned potential” is the interatomic potential of that search. PET-MAD and PET-OMat are open learned potentials, and are named wherever they're used. Our DFT code, like VASP, is a plane-wave DFT code. These logs supplement a report on the compound, whose other calculations supply the inputs that aren't derived here.

S1, an ordered state, as relaxed in r²SCAN+rVV10 with no U, in fractional coordinates:
P1; a 6.999, b 8.142, c 15.677, α 77.7, β 79.6, γ 89.7
Ba 0.951 0.006 0.061
Ba 0.524 0.501 0.083
Ba 0.601 0.837 0.731
Ba 0.173 0.340 0.739
Ba 0.779 0.766 0.399
Mg 0.057 0.666 0.898
Mg 0.707 0.299 0.558
Mg 0.259 0.227 0.439
Mg 0.402 0.035 0.233
Br 0.053 0.464 0.506
Br 0.073 0.610 0.066
Br 0.604 0.390 0.404
Br 0.725 0.824 0.931
Br 0.208 0.305 0.276
Br 0.620 0.760 0.208
Br 0.734 0.203 0.209
Br 0.537 0.584 0.599
Br 0.391 0.512 0.868
Br 0.117 0.833 0.240
Br 0.873 0.365 0.927
Br 0.045 0.722 0.726
Br 0.240 0.975 0.866
Br 0.368 0.932 0.409
Br 0.738 0.217 0.725
Br 0.398 0.134 0.061
Br 0.363 0.114 0.603
Br 0.888 0.029 0.519
Ba has 7 or 8 Br at 3.07–3.81 Å (uncounted ones from 3.90); Mg has 6 Br at 2.57–2.99 Å.
By those neighbours, the Ba polyhedra share corners and edges with one another and form a three-dimensional network; the Mg polyhedra share edges with one another and form isolated groups and chains. All the bonds between cations and anions together form a three-dimensional network.

A calculation below may use another cell or other axes, or relax the structure again.

## Elastic constants of Ba5Mg4Br18, polymorph S1

The elastic tensor says how hard the crystal is to deform in each way, and so whether it is mechanically stable, how stiff a polycrystal or a film of it would be, and how fast sound travels in it. It is found here by straining the cell a little, relaxing the atoms and reading the stress.

### The set-up

The calculations are in VASP, with the projector augmented-wave method, plane waves up to 600 eV and r²SCAN+rVV10. The cell has 27 atoms, and its k-mesh is 3×2×1, centred on Γ. There is no spin polarisation or spin–orbit coupling. Every distorted cell keeps that mesh and the same Fourier grids, of which the finer is 144×180×320, so that the errors of the grids cancel between cells. VASP calculates one fixed geometry at a time, which is called a point, and a quasi-Newton optimiser outside it moves the atoms between points, with a first guess at the curvatures that it corrects as it goes. The first point of a run starts from rough orbitals in PBE.

These settings move the minimum a little, so the cell was relaxed again, from where an earlier relaxation had ended, and then the atoms alone. The points' volumes were 858.03, 840.97, 857.48, 857.48, 857.48 and 857.48 Å³. The second is a deliberate change, which tests the stress against the energy. A soft crystal's stress depends strongly on where its atoms sit, so the limit on forces is 3 meV/Å, or 6 after eight points. VASP's input for the last of these points was:

```
ENCUT = 600
PREC = Normal
LASPH = True
GGA_COMPAT = False
LMAXMIX = 6
LREAL = False
ISIF = 2
ALGO = Normal
EDIFF = 1.35e-06
NELM = 100
NELMIN = 5
NBANDS = 117
ISMEAR = 0
SIGMA = 0.03
NGXF = 144
NGYF = 180
NGZF = 320
NGX = 48
NGY = 54
NGZ = 100
AMIX = 0.4
AMIX_MAG = 0.6
BMIX_MAG = 0.3
AMIN = 0.1
METAGGA = R2SCAN
LUSE_VDW = True
IVDW_NL = 2
BPARAM = 11.95
CPARAM = 0.0093
```

At the first point the electrons settled in these cycles, whose columns are the step, the energy in eV, its change, the change of the band energy, the number of evaluations, and the residuals of the orbitals and of the density:

```
DAV:   1    -0.446021216719E+03   -0.44602E+03   -0.55885E+00  1184   0.930E+00    0.153E+00
DAV:   2    -0.446021743620E+03   -0.52690E-03   -0.46126E-01  1496   0.296E+00    0.118E+00
DAV:   3    -0.445993275637E+03    0.28468E-01   -0.15105E-01  1248   0.111E+00    0.254E-01
DAV:   4    -0.445995067076E+03   -0.17914E-02   -0.35333E-02  1312   0.564E-01    0.177E-01
DAV:   5    -0.445995173461E+03   -0.10638E-03   -0.28510E-03  1496   0.220E-01    0.962E-02
DAV:   6    -0.445994935143E+03    0.23832E-03   -0.11271E-03  1296   0.953E-02    0.248E-02
DAV:   7    -0.445994943331E+03   -0.81879E-05   -0.15746E-04  1392   0.485E-02    0.110E-02
DAV:   8    -0.445994945923E+03   -0.25924E-05   -0.35783E-05  1424   0.209E-02    0.769E-03
DAV:   9    -0.445994948108E+03   -0.21850E-05   -0.18796E-05  1328   0.121E-02    0.399E-03
DAV:  10    -0.445994948151E+03   -0.42384E-07   -0.19055E-06   856   0.587E-03
```

For each point the next listing has VASP's last cycle, its energy in eV and its stress, and then the largest force. The stress is in kbar, in the order xx, yy, zz, xy, yz, zx, and is positive in compression. Below, stresses are multiplied by −0.1, to be in GPa and positive in tension, and are put in the order xx, yy, zz, yz, xz, xy.

```
point 1
DAV:  10    -0.445994948151E+03   -0.42384E-07   -0.19055E-06   856   0.587E-03
   1 F= -.44599495E+03 E0= -.44599495E+03  d E =-.549572E-18
  in kB      -0.17224    -0.22008    -0.10692    -0.05801     0.04480    -0.03368
  largest force 10.9 meV/Å
point 2
DAV:   9    -0.445972629348E+03   -0.73751E-07   -0.16783E-06   800   0.726E-03
   1 F= -.44597263E+03 E0= -.44597263E+03  d E =-.646470E-15
  in kB       4.37638     4.16069     4.42097    -0.04428     0.09957     0.02667
  largest force 18.3 meV/Å
point 3
DAV:   9    -0.445995375979E+03    0.12198E-05   -0.36700E-06   928   0.733E-03
   1 F= -.44599538E+03 E0= -.44599538E+03  d E =-.168221E-12
  in kB      -0.18150    -0.17784    -0.18624    -0.00597     0.02072     0.00452
  largest force 3.3 meV/Å
point 4
DAV:   5    -0.445995377024E+03   -0.12340E-07   -0.57428E-08   648   0.207E-03
   1 F= -.44599538E+03 E0= -.44599538E+03  d E =-.108367E-11
  in kB      -0.17927    -0.17636    -0.18298    -0.00564     0.02201     0.00444
  largest force 3.2 meV/Å
point 5
DAV:   6    -0.445995388664E+03   -0.11507E-06   -0.27221E-07   704   0.282E-03
   1 F= -.44599539E+03 E0= -.44599539E+03  d E =-.432849E-11
  in kB      -0.19659    -0.20666    -0.19929    -0.01585     0.05995     0.00439
  largest force 0.8 meV/Å
point 6
DAV:   5    -0.445995388712E+03   -0.46384E-08   -0.27913E-08   576   0.106E-03
   1 F= -.44599539E+03 E0= -.44599539E+03  d E =-.993053E-11
  in kB      -0.19554    -0.20539    -0.19824    -0.01598     0.05988     0.00448
  largest force 0.7 meV/Å
```

The last point's cell, and its atoms' positions in Å and forces in eV/Å, follow. The atoms are in the order 4 Mg, 18 Br and 5 Ba.

```
  volume of cell :      857.48
      direct lattice vectors                 reciprocal lattice vectors
     6.997577580 -0.002942892 -0.000301644     0.142905121 -0.000771502 -0.026717026
     0.045253255  8.139196761  0.007018715     0.000050510  0.122885391 -0.027164720
     2.833189133  3.327558929 15.058188806     0.000002839 -0.000057293  0.066421176

 POSITION                                       TOTAL-FORCE (eV/Angst)
 -----------------------------------------------------------------------------------
      2.97586      8.41050     13.53303         0.000010     -0.000062      0.000033
      6.53860      4.29870      8.39515         0.000075      0.000013     -0.000077
      3.06611      3.31636      6.61599        -0.000069      0.000175      0.000035
      3.47273      1.04324      3.50843        -0.000025     -0.000131      0.000053
      1.82722      5.47285      7.61591         0.000254      0.000103      0.000035
      0.72650      5.17708      0.99404         0.000047      0.000148     -0.000108
      5.38277      4.52821      6.07970         0.000060     -0.000272     -0.000172
      7.74677      9.80190     14.02378        -0.000058      0.000196     -0.000202
      2.24753      3.39305      4.16017        -0.000099      0.000320      0.000175
      4.96275      6.87158      3.13734        -0.000106      0.000060      0.000141
      5.73830      2.32848      3.15795        -0.000035      0.000146      0.000415
      5.48560      6.75025      9.02565        -0.000057     -0.000347      0.000050
      5.22248      7.05004     13.07049         0.000071     -0.000078      0.000184
      1.53900      7.54606      3.61675        -0.000222      0.000116      0.000581
      8.75007      6.04646     13.96180        -0.000157     -0.000012     -0.000319
      2.39958      8.29408     10.93018        -0.000072     -0.000088     -0.000076
      4.17439     10.82002     13.04439        -0.000008      0.000084      0.000062
      3.76681      8.94196      6.17961         0.000072     -0.000413     -0.000330
      7.22941      4.18049     10.91921        -0.000009      0.000005      0.000198
      2.96836      1.28741      0.92754        -0.000072      0.000018     -0.000093
      4.24708      2.93918      9.07421         0.000001      0.000023     -0.000012
      7.68803      1.97843      7.82053         0.000187     -0.000119     -0.000196
      6.83239      0.24691      0.92063        -0.000082      0.000189      0.000003
      3.93606      4.34479      1.26359        -0.000263      0.000322     -0.000035
      6.30930      9.24672     11.01176        -0.000051     -0.000104      0.000160
      3.31544      5.22926     11.12356         0.000020     -0.000090     -0.000114
      6.61367      7.57735      6.00513         0.000588     -0.000203     -0.000391
 -----------------------------------------------------------------------------------
    total drift:                                0.000207     -0.000362     -0.001057
```

This is the unstrained structure of polymorph S1. Reduced by its symmetry, with the conventional cell in Å and degrees and one atom of each site, it is:

```
P1; a 6.998, b 8.139, c 15.680, α 77.6, β 79.6, γ 89.7
Ba 0.952 0.006 0.061
Ba 0.525 0.500 0.084
Ba 0.600 0.837 0.731
Ba 0.173 0.341 0.739
Ba 0.779 0.768 0.398
Mg 0.057 0.666 0.898
Mg 0.707 0.301 0.557
Mg 0.259 0.228 0.439
Mg 0.402 0.033 0.233
Br 0.053 0.466 0.506
Br 0.073 0.609 0.066
Br 0.603 0.392 0.404
Br 0.725 0.824 0.931
Br 0.207 0.304 0.276
Br 0.620 0.759 0.208
Br 0.734 0.201 0.210
Br 0.538 0.585 0.599
Br 0.392 0.512 0.868
Br 0.117 0.829 0.240
Br 0.873 0.364 0.927
Br 0.044 0.722 0.726
Br 0.240 0.975 0.866
Br 0.366 0.931 0.410
Br 0.738 0.217 0.725
Br 0.398 0.133 0.062
Br 0.362 0.115 0.603
Br 0.888 0.031 0.519
Ba has 7 or 8 Br at 3.07–3.82 Å; Mg has 6 Br at 2.57–2.98 Å.
```

Tensors and directions refer to the frame that has x along a and y in the plane of a and b. In it the conventional cell's vectors, in Å, are:

```
a = 6.9976 -0.0029 -0.0003
b = 0.0453 8.1392 0.0070
c = 2.8332 3.3276 15.0582
```

### The strained cells

Hooke's law in Voigt's notation is σ = C ε, where the indices 1 to 6 stand for xx, yy, zz, yz, xz and xy, and a shear is the engineering strain, twice the tensor's entry. The symmetry of this cell leaves 21 independent constants. Each strain gives six stresses, and 6 strains fix them all. Each is taken with both signs, and half the difference of the two stresses is used, which cancels the stress at rest and the term of second order. In each run the first point has the atoms carried along by the strain, and the later ones relax them at a fixed cell. The last geometry is calculated again, from its own orbitals, since the stress settles later than the energy. The forces' change between such repeats is their noise, and can take them a little over the limit.

Strain 1 is ε₁ = 1%.

```
point 1
DAV:  10    -0.445981424635E+03    0.14374E-06   -0.21119E-06   848   0.555E-03
   1 F= -.44598142E+03 E0= -.44598142E+03  d E =-.511482E-13
  in kB      -5.42938    -2.36524    -2.42446     0.06999     0.00060     0.00641
  largest force 67.2 meV/Å
point 2
DAV:   9    -0.445986966488E+03    0.48582E-06   -0.15560E-06   768   0.788E-03
   1 F= -.44598697E+03 E0= -.44598697E+03  d E =-.168166E-18
  in kB      -3.22044    -1.80652    -1.86786     0.11391    -0.14733     0.00701
  largest force 6.6 meV/Å
point 3
DAV:   6    -0.445987019171E+03   -0.48645E-07   -0.29213E-07   768   0.277E-03
   1 F= -.44598702E+03 E0= -.44598702E+03  d E =-.698765E-18
  in kB      -3.37859    -1.75533    -1.84976     0.11650    -0.14760    -0.02290
  largest force 1.8 meV/Å
point 4
DAV:   5    -0.445987019369E+03   -0.83455E-08   -0.45086E-08   576   0.153E-03
   1 F= -.44598702E+03 E0= -.44598702E+03  d E =-.878269E-18
  in kB      -3.37783    -1.75426    -1.84964     0.11663    -0.14696    -0.02156
  largest force 1.8 meV/Å
```

The last point's cell, positions and forces are:

```
  volume of cell :      866.05
      direct lattice vectors                 reciprocal lattice vectors
     7.067553400 -0.002942900 -0.000301600     0.141490218 -0.000771502 -0.026717025
     0.045705800  8.139196800  0.007018700     0.000050010  0.122885390 -0.027164720
     2.861521000  3.327558900 15.058188800     0.000002811 -0.000057293  0.066421176

 POSITION                                       TOTAL-FORCE (eV/Angst)
 -----------------------------------------------------------------------------------
      3.00625      8.41230     13.53323         0.000092      0.000060     -0.000060
      6.60993      4.28521      8.39494         0.000147     -0.000066      0.000092
      3.11355      3.32239      6.61571        -0.000049      0.000054      0.000046
      3.50567      1.04491      3.50633        -0.000086      0.000175      0.000044
      1.83666      5.45915      7.61161         0.000405     -0.000067     -0.000388
      0.74482      5.18686      0.99188         0.000844      0.000285      0.000530
      5.43783      4.52415      6.08343         0.000096      0.000301     -0.000925
      7.84073      9.80310     14.02728         0.000000      0.000017      0.000452
      2.28047      3.39549      4.16283         0.000234      0.000620     -0.000041
      5.00526      6.88025      3.12972        -0.000236      0.000082     -0.000416
      5.77430      2.33658      3.14217        -0.000160      0.000336     -0.000405
      5.54771      6.74027      9.03279         0.000148     -0.000347      0.000035
      5.25739      7.04909     13.06539        -0.000022      0.000097      0.000104
      1.55158      7.56266      3.63514        -0.000188     -0.000203      0.000285
      8.83897      6.05030     13.96660         0.000008      0.000195      0.000538
      2.41345      8.29159     10.93402        -0.000614     -0.000166      0.000183
      4.21670     10.81788     13.03939         0.000122     -0.000272      0.000197
      3.81555      8.95039      6.17895         0.000659     -0.000496     -0.000489
      7.31618      4.17172     10.91452         0.000756      0.000158      0.000483
      2.98206      1.29131      0.93030        -0.000900     -0.000098     -0.000015
      4.30442      2.93852      9.07795         0.000538     -0.000143     -0.000043
      7.76207      1.96448      7.82125        -0.000132     -0.000260      0.000310
      6.91419      0.25047      0.92740         0.000828     -0.000231      0.000115
      3.95702      4.34769      1.25309        -0.001345      0.001000     -0.000521
      6.38525      9.24260     11.01877         0.000872     -0.000259      0.000344
      3.33473      5.22782     11.11692        -0.001222     -0.000197     -0.000313
      6.66169      7.57419      6.00492        -0.000796     -0.000572     -0.000140
 -----------------------------------------------------------------------------------
    total drift:                               -0.000360     -0.000091     -0.000859
```

Strain 1 reversed is ε₁ = −1%.

```
point 1
DAV:  10    -0.445980328093E+03   -0.20433E-06   -0.24119E-06   856   0.663E-03
   1 F= -.44598033E+03 E0= -.44598033E+03  d E =-.378601E-13
  in kB       5.43056     2.04272     2.08351    -0.09590     0.12337    -0.02163
  largest force 72.7 meV/Å
point 2
DAV:   8    -0.445986082162E+03   -0.81315E-06   -0.47595E-06  1016   0.938E-03
   1 F= -.44598608E+03 E0= -.44598608E+03  d E =-.697685E-22
  in kB       3.22889     1.44459     1.53053    -0.12049     0.28181     0.02556
  largest force 4.0 meV/Å
point 3
DAV:   5    -0.445986107036E+03   -0.57397E-06   -0.51534E-06  1088   0.761E-03
   1 F= -.44598611E+03 E0= -.44598611E+03  d E =-.935722E-21
  in kB       3.28094     1.47706     1.57996    -0.13027     0.27322     0.03110
  largest force 1.1 meV/Å
point 4
DAV:   5    -0.445986107280E+03   -0.81745E-08   -0.81417E-08   576   0.240E-03
   1 F= -.44598611E+03 E0= -.44598611E+03  d E =-.217531E-19
  in kB       3.28022     1.47766     1.57925    -0.12996     0.27358     0.03144
  largest force 1.4 meV/Å
```

The last point's cell, positions and forces are:

```
  volume of cell :      848.90
      direct lattice vectors                 reciprocal lattice vectors
     6.927601800 -0.002942900 -0.000301600     0.144348607 -0.000771503 -0.026717025
     0.044800800  8.139196800  0.007018700     0.000051020  0.122885390 -0.027164720
     2.804857200  3.327558900 15.058188800     0.000002867 -0.000057293  0.066421176

 POSITION                                       TOTAL-FORCE (eV/Angst)
 -----------------------------------------------------------------------------------
      2.94517      8.40868     13.53253        -0.000037     -0.000044      0.000042
      6.46871      4.31120      8.39599         0.000034      0.000169     -0.000068
      3.02430      3.31301      6.61467        -0.000020      0.000046     -0.000075
      3.43857      1.04180      3.51042         0.000032     -0.000196     -0.000083
      1.81967      5.48483      7.62063        -0.000257     -0.000015     -0.000043
      0.70897      5.16797      0.99587        -0.000400     -0.000293      0.000128
      5.33238      4.53154      6.07485         0.000202     -0.000329     -0.000038
      7.65251      9.80012     14.02037         0.000086      0.000035      0.000118
      2.21704      3.39340      4.15788        -0.000497     -0.000700     -0.000188
      4.91842      6.86243      3.14579         0.000440     -0.000365      0.000029
      5.70101      2.31946      3.17364        -0.000069      0.000130      0.000119
      5.42495      6.75914      9.01797        -0.000413      0.000390     -0.000269
      5.18699      7.05130     13.07508        -0.000049     -0.000205     -0.000336
      1.52462      7.53119      3.59851        -0.000085     -0.000086      0.000056
      8.66232      6.04217     13.95713         0.000013     -0.000272      0.000261
      2.38492      8.29580     10.92626         0.000578      0.000470     -0.000113
      4.13055     10.82237     13.04898        -0.000152      0.000332     -0.000044
      3.71623      8.93360      6.18007        -0.000443      0.000598      0.000108
      7.14275      4.18904     10.92483        -0.000619     -0.000045     -0.000592
      2.95264      1.28387      0.92502         0.000717      0.000305      0.000397
      4.18945      2.94052      9.06993        -0.000314     -0.000197      0.000283
      7.61033      1.98981      7.82298        -0.000201      0.000109     -0.000169
      6.74850      0.24325      0.91410        -0.000164      0.000154     -0.000035
      3.91498      4.34174      1.27351         0.000661     -0.000866      0.000814
      6.23274      9.25058     11.00418        -0.000061      0.000241     -0.000572
      3.29669      5.23039     11.12962         0.000116     -0.000064      0.000087
      6.56580      7.58214      6.00572         0.000906      0.000697      0.000183
 -----------------------------------------------------------------------------------
    total drift:                                0.000082      0.000020     -0.000339
```

Strain 2 is ε₂ = 1%.

```
point 1
DAV:  10    -0.445980752586E+03   -0.35883E-06   -0.27799E-06   928   0.605E-03
   1 F= -.44598075E+03 E0= -.44598075E+03  d E =-.126201E-22
  in kB      -2.35880    -5.68093    -2.70431    -0.13195     0.00498    -0.05386
  largest force 63.5 meV/Å
point 2
DAV:   9    -0.445988511182E+03    0.22837E-06   -0.12267E-06   768   0.454E-03
   1 F= -.44598851E+03 E0= -.44598851E+03  d E =-.465335E-27
  in kB      -1.77873    -2.72380    -2.03931    -0.10802    -0.37211    -0.16965
  largest force 5.3 meV/Å
point 3
DAV:   5    -0.445988553812E+03   -0.84319E-06   -0.11059E-05  1392   0.109E-02
   1 F= -.44598855E+03 E0= -.44598855E+03  d E =-.128285E-26
  in kB      -1.73670    -2.82895    -2.00846    -0.09342    -0.36121    -0.18532
  largest force 1.9 meV/Å
point 4
DAV:   5    -0.445988554013E+03   -0.13080E-07   -0.62028E-08   576   0.183E-03
   1 F= -.44598855E+03 E0= -.44598855E+03  d E =-.535887E-26
  in kB      -1.73646    -2.82917    -2.00816    -0.09332    -0.36091    -0.18525
  largest force 0.9 meV/Å
```

The last point's cell, positions and forces are:

```
  volume of cell :      866.05
      direct lattice vectors                 reciprocal lattice vectors
     6.997577600 -0.002972300 -0.000301600     0.142905121 -0.000763864 -0.026717025
     0.045253300  8.220588800  0.007018700     0.000050509  0.121668703 -0.027164720
     2.833189100  3.360834500 15.058188800     0.000002839 -0.000056726  0.066421176

 POSITION                                       TOTAL-FORCE (eV/Angst)
 -----------------------------------------------------------------------------------
      2.97988      8.49718     13.53546         0.000007     -0.000029     -0.000167
      6.54145      4.32419      8.39410        -0.000017     -0.000253      0.000042
      3.06977      3.34468      6.61518        -0.000029     -0.000067     -0.000189
      3.47101      1.06670      3.50293         0.000089      0.000039     -0.000129
      1.82388      5.50103      7.60904         0.000354      0.000102      0.000010
      0.73897      5.25520      0.99593        -0.000021      0.000343      0.000414
      5.38097      4.57024      6.07991         0.000335      0.000403     -0.000057
      7.74469      9.88189     14.02629        -0.000314     -0.000027      0.000035
      2.25252      3.42296      4.15929        -0.000120      0.000168      0.000151
      4.94671      6.95580      3.13278         0.000004      0.000003      0.000377
      5.73697      2.34600      3.14249        -0.000110     -0.000008      0.000236
      5.50204      6.79648      9.04085         0.000680     -0.000163     -0.000087
      5.22968      7.14039     13.06731         0.000287     -0.000026     -0.000134
      1.52589      7.66355      3.62511        -0.000208     -0.000003      0.000352
      8.76869      6.11805     13.97676        -0.000050     -0.000161      0.000220
      2.39668      8.35871     10.93285         0.000013     -0.000297     -0.000843
      4.16373     10.92100     13.03239        -0.000222      0.000342     -0.000411
      3.78152      9.05304      6.17929         0.000121     -0.000539      0.000205
      7.24289      4.19744     10.91702         0.000025      0.000247     -0.000050
      2.95439      1.32117      0.92345        -0.000055     -0.000157      0.000148
      4.24006      2.98254      9.08106        -0.000353      0.000522      0.000051
      7.67270      1.99217      7.80810         0.000142     -0.000303      0.000096
      6.82358      0.24429      0.91343        -0.000219     -0.000018     -0.000142
      3.94291      4.38321      1.27017         0.000126     -0.000161      0.000231
      6.30700      9.34158     11.00114         0.000053      0.000277     -0.000438
      3.32340      5.28681     11.13724        -0.000154      0.000491     -0.000188
      6.60082      7.62625      6.01693        -0.000365     -0.000725      0.000269
 -----------------------------------------------------------------------------------
    total drift:                                0.000289      0.000468     -0.000774
```

Strain 2 reversed is ε₂ = −1%.

```
point 1
DAV:  10    -0.445979678521E+03    0.14504E-06   -0.22069E-06   848   0.583E-03
   1 F= -.44597968E+03 E0= -.44597968E+03  d E =-.331897E-28
  in kB       2.06688     5.68510     2.38654     0.09817     0.13412     0.05746
  largest force 70.5 meV/Å
point 2
DAV:   9    -0.445988065148E+03   -0.28109E-07   -0.14041E-06   768   0.471E-03
   1 F= -.44598807E+03 E0= -.44598807E+03  d E =-.390861E-18
  in kB       1.48253     2.44665     1.69324     0.06288     0.46198     0.21938
  largest force 5.6 meV/Å
point 3
DAV:   5    -0.445988106442E+03   -0.12034E-05   -0.85803E-06  1312   0.973E-03
   1 F= -.44598811E+03 E0= -.44598811E+03  d E =-.716116E-16
  in kB       1.46991     2.50246     1.75132     0.07682     0.49094     0.21823
  largest force 1.2 meV/Å
point 4
DAV:   5    -0.445988106627E+03   -0.13333E-08   -0.58899E-08   576   0.172E-03
   1 F= -.44598811E+03 E0= -.44598811E+03  d E =-.354233E-14
  in kB       1.46848     2.50130     1.74940     0.07694     0.49096     0.21831
  largest force 0.8 meV/Å
```

The last point's cell, positions and forces are:

```
  volume of cell :      848.90
      direct lattice vectors                 reciprocal lattice vectors
     6.997577600 -0.002913500 -0.000301600     0.142905121 -0.000779295 -0.026717025
     0.045253300  8.057804800  0.007018700     0.000050510  0.124126657 -0.027164720
     2.833189100  3.294283300 15.058188800     0.000002839 -0.000057872  0.066421176

 POSITION                                       TOTAL-FORCE (eV/Angst)
 -----------------------------------------------------------------------------------
      2.97161      8.32413     13.53088        -0.000167     -0.000159     -0.000071
      6.53698      4.27119      8.39586         0.000114      0.000152     -0.000172
      3.06365      3.28769      6.61717        -0.000202      0.000467      0.000072
      3.47398      1.02099      3.51376         0.000118     -0.000325      0.000032
      1.83098      5.44377      7.62272         0.000011     -0.000096      0.000257
      0.71314      5.09987      0.99241         0.000009     -0.000261     -0.000190
      5.38600      4.48471      6.07924         0.000088     -0.000187     -0.000076
      7.74927      9.72233     14.02083        -0.000046      0.000066      0.000024
      2.24189      3.36329      4.16201        -0.000135     -0.000098     -0.000225
      4.97794      6.78821      3.14200        -0.000026      0.000240     -0.000210
      5.73821      2.31256      3.17191         0.000202     -0.000087     -0.000190
      5.46945      6.70283      9.01067        -0.000361      0.000120     -0.000185
      5.21437      6.95942     13.07468        -0.000046     -0.000116      0.000056
      1.55073      7.43121      3.60905         0.000406     -0.000035     -0.000050
      8.73080      5.97548     13.94653        -0.000251     -0.000085     -0.000105
      2.40295      8.22936     10.92793        -0.000087      0.000003      0.000256
      4.18552     10.71897     13.05669        -0.000057      0.000061      0.000261
      3.75372      8.83126      6.17886         0.000023     -0.000209     -0.000150
      7.21690      4.16212     10.92083        -0.000371      0.000228      0.000379
      2.98084      1.25458      0.93188         0.000219      0.000047      0.000320
      4.25588      2.89539      9.06697         0.000027     -0.000306      0.000146
      7.70506      1.96298      7.83404         0.000330      0.000244      0.000209
      6.84032      0.25087      0.92781         0.000409      0.000237      0.000461
      3.92688      4.30781      1.25640        -0.000618     -0.000006     -0.000517
      6.31185      9.15036     11.02277         0.000502      0.000011      0.000418
      3.30768      5.17101     11.10968        -0.000478     -0.000438     -0.000388
      6.62621      7.52775      5.99293         0.000386      0.000530     -0.000362
 -----------------------------------------------------------------------------------
    total drift:                               -0.000308      0.000046     -0.000356
```

Strain 3 is ε₃ = 1%.

```
point 1
DAV:  10    -0.445979851485E+03    0.16627E-06   -0.23777E-06   888   0.625E-03
   1 F= -.44597985E+03 E0= -.44597985E+03  d E =-.182666E-18
  in kB      -2.40317    -2.69455    -5.98510    -0.04583    -0.01844     0.15299
  largest force 75.2 meV/Å
point 2
DAV:   8    -0.445985625562E+03    0.53133E-06   -0.50283E-06  1096   0.937E-03
   1 F= -.44598563E+03 E0= -.44598563E+03  d E =-.251595E-22
  in kB      -1.84898    -2.02873    -3.76988    -0.02853    -0.48282     0.27274
  largest force 4.9 meV/Å
point 3
DAV:   6    -0.445985642851E+03   -0.88832E-07   -0.25948E-07   712   0.261E-03
   1 F= -.44598564E+03 E0= -.44598564E+03  d E =-.815235E-22
  in kB      -1.85132    -2.02193    -3.89841    -0.03373    -0.43642     0.26280
  largest force 2.2 meV/Å
point 4
DAV:   5    -0.445985650944E+03   -0.78230E-06   -0.48246E-06  1040   0.811E-03
   1 F= -.44598565E+03 E0= -.44598565E+03  d E =-.108649E-21
  in kB      -1.84071    -2.00805    -3.87745    -0.02921    -0.46402     0.26438
  largest force 0.7 meV/Å
point 5
DAV:  14    -0.445985651146E+03    0.15643E-09   -0.20780E-09   576   0.288E-04
   1 F= -.44598565E+03 E0= -.44598565E+03  d E =-.367071E-21
  in kB      -1.84117    -2.00882    -3.87837    -0.02881    -0.46405     0.26479
  largest force 0.7 meV/Å
```

The last point's cell, positions and forces are:

```
  volume of cell :      866.05
      direct lattice vectors                 reciprocal lattice vectors
     6.997577600 -0.002942900 -0.000304600     0.142905121 -0.000771502 -0.026452500
     0.045253300  8.139196800  0.007088900     0.000050510  0.122885390 -0.026895762
     2.833189100  3.327558900 15.208770700     0.000002839 -0.000057293  0.065763540

 POSITION                                       TOTAL-FORCE (eV/Angst)
 -----------------------------------------------------------------------------------
      2.97674      8.40917     13.67247         0.000094      0.000038      0.000122
      6.53526      4.28641      8.47758         0.000024      0.000015     -0.000002
      3.05615      3.30904      6.68038        -0.000248     -0.000081     -0.000078
      3.47204      1.05728      3.54309         0.000005     -0.000083      0.000051
      1.82132      5.46285      7.68843        -0.000287      0.000056     -0.000172
      0.73426      5.18841      0.98914         0.000120      0.000055     -0.000489
      5.37960      4.51695      6.15586        -0.000361      0.000087      0.000609
      7.74859      9.80026     14.16401         0.000156     -0.000183     -0.000018
      2.25463      3.40328      4.21178         0.000246      0.000194      0.000027
      4.95785      6.87828      3.16973         0.000037     -0.000137      0.000068
      5.73373      2.34648      3.16937        -0.000145     -0.000157     -0.000216
      5.48516      6.74513      9.11508        -0.000077      0.000018     -0.000082
      5.22312      7.04906     13.19907        -0.000106      0.000062     -0.000249
      1.52329      7.57483      3.65371        -0.000119      0.000052     -0.000202
      8.75473      6.04295     14.10188         0.000109     -0.000092     -0.000100
      2.39688      8.28838     11.06317        -0.000066     -0.000013      0.000652
      4.17759     10.82033     13.17768        -0.000011      0.000024      0.000047
      3.77934      8.94622      6.22227         0.000076     -0.000024     -0.000457
      7.23846      4.17045     11.00609         0.000047      0.000118     -0.000601
      2.96027      1.29842      0.95362         0.000090     -0.000219      0.000524
      4.24719      2.93508      9.16283         0.000092      0.000301     -0.000193
      7.69342      1.96636      7.89451        -0.000202      0.000109      0.000241
      6.82477      0.25203      0.93311        -0.000242      0.000247      0.000066
      3.94140      4.35498      1.27431         0.000303      0.000447     -0.000056
      6.30075      9.24007     11.12547        -0.000463     -0.000274      0.000199
      3.32744      5.22082     11.24396         0.000552     -0.000148      0.000276
      6.61886      7.55785      6.06906         0.000380     -0.000411      0.000034
 -----------------------------------------------------------------------------------
    total drift:                                0.000572      0.000058     -0.000625
```

Strain 3 reversed is ε₃ = −1%.

```
point 1
DAV:   9    -0.445978657465E+03   -0.81699E-06   -0.94598E-06  1320   0.121E-02
   1 F= -.44597866E+03 E0= -.44597866E+03  d E =-.283886E-26
  in kB       2.12481     2.39959     6.08991     0.01680     0.13208    -0.10939
  largest force 84.7 meV/Å
point 2
DAV:   8    -0.445984701923E+03    0.69207E-06   -0.11165E-05  1376   0.114E-02
   1 F= -.44598470E+03 E0= -.44598470E+03  d E =-.882572E-21
  in kB       1.55896     1.69794     3.69595     0.00383     0.68121    -0.20292
  largest force 4.2 meV/Å
point 3
DAV:   6    -0.445984740350E+03   -0.39789E-07   -0.40672E-07   728   0.314E-03
   1 F= -.44598474E+03 E0= -.44598474E+03  d E =-.405358E-19
  in kB       1.55561     1.73017     3.73998    -0.00472     0.63097    -0.25162
  largest force 1.4 meV/Å
point 4
DAV:   5    -0.445984740383E+03   -0.40891E-08   -0.40508E-08   576   0.155E-03
   1 F= -.44598474E+03 E0= -.44598474E+03  d E =-.937213E-18
  in kB       1.55504     1.72929     3.73828    -0.00474     0.63152    -0.25121
  largest force 1.5 meV/Å
```

The last point's cell, positions and forces are:

```
  volume of cell :      848.90
      direct lattice vectors                 reciprocal lattice vectors
     6.997577600 -0.002942900 -0.000298600     0.142905121 -0.000771502 -0.026986894
     0.045253300  8.139196800  0.006948500     0.000050510  0.122885390 -0.027439111
     2.833189100  3.327558900 14.907606900     0.000002839 -0.000057293  0.067092097

 POSITION                                       TOTAL-FORCE (eV/Angst)
 -----------------------------------------------------------------------------------
      2.97435      8.41194     13.39322         0.000081     -0.000014      0.000205
      6.54260      4.31179      8.31223        -0.000141      0.000080      0.000007
      3.07457      3.32233      6.55202         0.000246      0.000144      0.000000
      3.47306      1.02882      3.47434        -0.000246     -0.000112      0.000041
      1.83379      5.48371      7.54287        -0.000297     -0.000637      0.000114
      0.71830      5.16595      0.99868         0.000192     -0.000212     -0.000689
      5.38449      4.54062      6.00403         0.000062     -0.000462      0.000241
      7.74503      9.80411     13.88434         0.000116     -0.000474      0.000121
      2.23922      3.38155      4.10975        -0.000083     -0.000479     -0.000126
      4.96730      6.86547      3.10341        -0.000227     -0.000007      0.000145
      5.74262      2.30995      3.14844        -0.000236      0.000086     -0.000310
      5.48732      6.75526      8.93703         0.000182     -0.000176     -0.000408
      5.22118      7.05082     12.94181        -0.000126      0.000165     -0.000239
      1.55503      7.51618      3.58033         0.000081     -0.000038     -0.000227
      8.74494      6.05049     13.82221         0.000460     -0.000143      0.000338
      2.40167      8.29923     10.79634         0.000018      0.000062      0.000651
      4.17093     10.81911     12.91020        -0.000144     -0.000067      0.000011
      3.75455      8.93608      6.13721        -0.000180      0.000605     -0.000235
      7.22120      4.18932     10.83218         0.000133     -0.000070     -0.001100
      2.97612      1.27695      0.90186        -0.000132      0.000489      0.001009
      4.24883      2.94284      8.98607        -0.000174      0.000272     -0.000375
      7.68486      1.99280      7.74303        -0.000046      0.000021     -0.000317
      6.83995      0.24283      0.90897         0.001272     -0.000551      0.000457
      3.93062      4.33508      1.25325        -0.000284      0.000096      0.000752
      6.31762      9.25295     10.89863         0.000519     -0.000126     -0.000199
      3.30335      5.23736     11.00253        -0.000750      0.000469     -0.000186
      6.60933      7.59783      5.94035        -0.000296      0.001080      0.000317
 -----------------------------------------------------------------------------------
    total drift:                                0.000397      0.000391     -0.000141
```

Strain 4 is ε₄ = 1.5%.

```
point 1
DAV:  10    -0.445983041703E+03   -0.11810E-06   -0.20203E-06   864   0.578E-03
   1 F= -.44598304E+03 E0= -.44598304E+03  d E =-.282385E-12
  in kB      -0.26728    -0.24596    -0.23929    -0.09784    -3.13434    -0.02112
  largest force 47.1 meV/Å
point 2
DAV:   9    -0.445988479772E+03    0.78967E-06   -0.38288E-06   992   0.885E-03
   1 F= -.44598848E+03 E0= -.44598848E+03  d E =-.168965E-27
  in kB      -0.54530    -0.78328    -1.00334    -0.14610    -1.68089    -0.04296
  largest force 13.1 meV/Å
point 3
DAV:   6    -0.445988542994E+03   -0.51107E-06   -0.15120E-06   856   0.554E-03
   1 F= -.44598854E+03 E0= -.44598854E+03  d E =-.788516E-28
  in kB      -0.48547    -0.78687    -0.91604    -0.15611    -1.81226    -0.05408
  largest force 3.9 meV/Å
point 4
DAV:   6    -0.445988558136E+03   -0.13771E-06   -0.51355E-07   728   0.322E-03
   1 F= -.44598856E+03 E0= -.44598856E+03  d E =-.419701E-27
  in kB      -0.51334    -0.80930    -0.94809    -0.16406    -1.76720    -0.05526
  largest force 1.5 meV/Å
point 5
DAV:  14    -0.445988558220E+03   -0.22010E-09   -0.42222E-10   576   0.203E-04
   1 F= -.44598856E+03 E0= -.44598856E+03  d E =-.160069E-26
  in kB      -0.51231    -0.80804    -0.94662    -0.16395    -1.76729    -0.05514
  largest force 1.2 meV/Å
```

The last point's cell, positions and forces are:

```
  volume of cell :      857.43
      direct lattice vectors                 reciprocal lattice vectors
     6.997577600 -0.002945200 -0.000323700     0.142905121 -0.000571157 -0.026712742
     0.045253300  8.139249400  0.068062700     0.000050510  0.123096051 -0.028087940
     2.833189100  3.440495300 15.083145500     0.000002839 -0.000555483  0.066425342

 POSITION                                       TOTAL-FORCE (eV/Angst)
 -----------------------------------------------------------------------------------
      2.98081      8.50976     13.59688         0.000022      0.000044     -0.000020
      6.53597      4.38319      8.41609        -0.000168      0.000019     -0.000108
      3.06288      3.37616      6.63511         0.000180     -0.000198     -0.000202
      3.46071      1.04375      3.52931         0.000051      0.000130      0.000311
      1.82009      5.54409      7.62377         0.000173     -0.000120      0.000039
      0.72684      5.16055      1.03559        -0.000000      0.000009      0.000120
      5.37261      4.60462      6.10517         0.000551      0.000081      0.000040
      7.75388      9.90726     14.09135        -0.000405      0.000233     -0.000294
      2.24902      3.40982      4.17367        -0.000042      0.000285     -0.000197
      4.96260      6.87873      3.18934        -0.000348      0.000074     -0.000031
      5.74782      2.30614      3.20929        -0.000207     -0.000083     -0.000537
      5.49250      6.83491      9.06785         0.000245     -0.000002      0.000075
      5.22114      7.14081     13.12794        -0.000071     -0.000090      0.000412
      1.54896      7.51843      3.67830         0.000175     -0.000261     -0.000332
      8.74858      6.14737     14.00866        -0.000265      0.000115     -0.000123
      2.40661      8.39507     10.99302         0.000096      0.000163     -0.000107
      4.18658     10.91711     13.12884         0.000019     -0.000139     -0.000057
      3.73391      8.97998      6.26852        -0.000101     -0.000190      0.000134
      7.23791      4.26266     10.93943         0.000201     -0.000426      0.000098
      2.97006      1.29772      0.95070        -0.000117      0.000438     -0.000204
      4.23960      3.02832      9.09793        -0.000033     -0.000290      0.000230
      7.67646      2.05713      7.83773         0.000584     -0.000476     -0.000029
      6.83907      0.23633      0.92608        -0.000058      0.000008      0.000001
      3.95231      4.34650      1.30920        -0.000030      0.000364      0.000183
      6.31044      9.33192     11.07503        -0.000215     -0.000508     -0.000165
      3.31810      5.32546     11.15851         0.000075      0.000038     -0.000078
      6.60738      7.67845      6.04660        -0.000313      0.000781      0.000841
 -----------------------------------------------------------------------------------
    total drift:                               -0.000082      0.000772     -0.000490
```

Strain 4 reversed is ε₄ = −1.5%.

```
point 1
DAV:  10    -0.445982094877E+03    0.13060E-08   -0.15631E-06   816   0.540E-03
   1 F= -.44598209E+03 E0= -.44598209E+03  d E =-.276323E-17
  in kB      -0.08344    -0.05511    -0.01212     0.05897     3.26441     0.02645
  largest force 48.0 meV/Å
point 2
DAV:   9    -0.445987729094E+03    0.40016E-06   -0.45686E-06  1024   0.817E-03
   1 F= -.44598773E+03 E0= -.44598773E+03  d E =-.177537E-14
  in kB       0.10407     0.46198     0.69905     0.13306     1.76266     0.08637
  largest force 11.2 meV/Å
point 3
DAV:   6    -0.445987800122E+03   -0.25417E-06   -0.45262E-07   768   0.343E-03
   1 F= -.44598780E+03 E0= -.44598780E+03  d E =-.871400E-14
  in kB       0.16152     0.46994     0.68238     0.12212     1.84579     0.04816
  largest force 2.3 meV/Å
point 4
DAV:   5    -0.445987800290E+03   -0.81127E-08   -0.55773E-08   576   0.161E-03
   1 F= -.44598780E+03 E0= -.44598780E+03  d E =-.427139E-13
  in kB       0.16168     0.47109     0.68291     0.12249     1.84562     0.04787
  largest force 2.9 meV/Å
```

The last point's cell, positions and forces are:

```
  volume of cell :      857.43
      direct lattice vectors                 reciprocal lattice vectors
     6.997577600 -0.002940600 -0.000279500     0.142905121 -0.000971935 -0.026724315
     0.045253300  8.139144200 -0.054025300     0.000050509  0.122688555 -0.026244555
     2.833189100  3.214622500 15.033232100     0.000002838  0.000440891  0.066424482

 POSITION                                       TOTAL-FORCE (eV/Angst)
 -----------------------------------------------------------------------------------
      2.97118      8.31147     13.46891        -0.000065      0.000074     -0.000009
      6.54143      4.21318      8.37462         0.000040      0.000052     -0.000050
      3.06695      3.25430      6.59939        -0.000314      0.000017      0.000068
      3.48408      1.04371      3.48771         0.000300      0.000227     -0.000097
      1.83411      5.40066      7.61017         0.000223      0.000420     -0.000276
      0.72737      5.19538      0.95220         0.000052     -0.000226      0.000021
      5.39164      4.44912      6.05643         0.000285      0.000988     -0.000218
      7.74012      9.69664     13.95587         0.000087      0.000268     -0.000507
      2.24671      3.37807      4.14863        -0.000309      0.000554      0.000075
      4.96096      6.86535      3.08053        -0.000119     -0.000259      0.001030
      5.72879      2.35187      3.10819        -0.000183      0.000323     -0.000717
      5.47992      6.66512      8.98329        -0.000235     -0.000005     -0.000015
      5.22350      6.95886     13.01239        -0.000098     -0.000201     -0.000050
      1.52587      7.57853      3.55756         0.000543     -0.000374     -0.000003
      8.75206      5.94596     13.91557        -0.000132      0.000161     -0.000555
      2.39208      8.19213     10.86748        -0.000006      0.000466     -0.000130
      4.16193     10.72319     12.95939         0.000118     -0.000024     -0.000407
      3.80156      8.90296      6.08919         0.000101     -0.000641      0.000532
      7.22117      4.09732     10.89918        -0.000033     -0.000109     -0.000180
      2.96638      1.27836      0.90545        -0.000328      0.000316      0.000081
      4.25526      2.84805      9.05154         0.000009      0.000359      0.000181
      7.70138      1.89909      7.80130        -0.000064      0.000310      0.000207
      6.82670      0.25820      0.91468        -0.000428      0.000302     -0.000335
      3.92035      4.34350      1.21666        -0.000218     -0.000045      0.000316
      6.30857      9.16109     10.94871        -0.000059     -0.000054     -0.000138
      3.31252      5.13272     11.08711         0.000271     -0.000322     -0.000022
      6.62022      7.47565      5.96093         0.000562     -0.002577      0.001201
 -----------------------------------------------------------------------------------
    total drift:                                0.001071      0.000139     -0.000468
```

Strain 5 is ε₅ = 1.5%.

```
point 1
DAV:  10    -0.445984186058E+03    0.12555E-06   -0.23378E-06   864   0.555E-03
   1 F= -.44598419E+03 E0= -.44598419E+03  d E =-.734351E-12
  in kB      -0.13243    -0.27577     0.07088    -0.08067     0.03405    -2.78709
  largest force 55.4 meV/Å
point 2
DAV:   8    -0.445988194385E+03    0.24099E-06   -0.23318E-06   816   0.639E-03
   1 F= -.44598819E+03 E0= -.44598819E+03  d E =-.169558E-29
  in kB      -0.17750    -0.47738     0.23135    -0.20011     0.01075    -1.73205
  largest force 5.3 meV/Å
point 3
DAV:   6    -0.445988218418E+03   -0.67703E-07   -0.31730E-07   696   0.355E-03
   1 F= -.44598822E+03 E0= -.44598822E+03  d E =-.122433E-28
  in kB      -0.20001    -0.47490     0.25257    -0.17994     0.01323    -1.80253
  largest force 2.0 meV/Å
point 4
DAV:   5    -0.445988218483E+03   -0.33615E-08   -0.28189E-08   576   0.109E-03
   1 F= -.44598822E+03 E0= -.44598822E+03  d E =-.467719E-28
  in kB      -0.19987    -0.47416     0.25193    -0.18022     0.01347    -1.80191
  largest force 1.8 meV/Å
```

The last point's cell, positions and forces are:

```
  volume of cell :      857.43
      direct lattice vectors                 reciprocal lattice vectors
     6.997575300 -0.002942900  0.052180200     0.143113549 -0.000771502 -0.027790377
     0.045305900  8.139196800  0.007358100     0.000254259  0.122885390 -0.027166627
     2.946125500  3.327558900 15.079437700    -0.000495348 -0.000057293  0.066424891

 POSITION                                       TOTAL-FORCE (eV/Angst)
 -----------------------------------------------------------------------------------
      3.07421      8.40841     13.55563        -0.000086     -0.000180     -0.000151
      6.60220      4.30017      8.44133         0.000106     -0.000105     -0.000022
      3.12973      3.31795      6.64303        -0.000113      0.000067      0.000440
      3.49980      1.03849      3.53292        -0.000008     -0.000069     -0.000035
      1.88850      5.47518      7.61956         0.000535     -0.000026     -0.000730
      0.71799      5.17197      0.99550        -0.000220     -0.000002      0.000417
      5.45150      4.52047      6.11659         0.001313     -0.000610     -0.001025
      7.84889      9.80608     14.08726        -0.000136      0.000237      0.000482
      2.27554      3.38801      4.19544         0.000074     -0.000017      0.000309
      4.99137      6.87257      3.18516        -0.000018      0.000001      0.000314
      5.75818      2.33602      3.18687        -0.000307      0.000194     -0.000089
      5.55015      6.75128      9.06546         0.000009     -0.000160     -0.000485
      5.31739      7.04522     13.09788        -0.000143      0.000051     -0.000040
      1.56828      7.53536      3.61391         0.000019     -0.000191     -0.000497
      8.84575      6.04639     14.03455        -0.000108      0.000072      0.000182
      2.49264      8.29584     10.95265         0.000420      0.000487      0.000158
      4.27696     10.82057     13.07299         0.000222      0.000016      0.000120
      3.80231      8.93730      6.20467        -0.000295     -0.000440     -0.000596
      7.29850      4.19068     10.96809        -0.000433      0.000419     -0.000199
      2.98345      1.29405      0.95311        -0.000077     -0.000075      0.000669
      4.31276      2.93621      9.10722        -0.000242     -0.000106     -0.000206
      7.74568      1.97371      7.88639        -0.000023     -0.000555      0.000736
      6.84832      0.24638      0.96814         0.000426     -0.000268      0.000029
      3.93273      4.35469      1.30708        -0.001022      0.001019      0.000803
      6.40455      9.24921     11.05300         0.001300      0.000358     -0.000561
      3.39221      5.22778     11.15510        -0.000795     -0.000409      0.000087
      6.65411      7.58137      6.05572        -0.000398      0.000292     -0.000113
 -----------------------------------------------------------------------------------
    total drift:                                0.000715     -0.000376     -0.000420
```

Strain 5 reversed is ε₅ = −1.5%.

```
point 1
DAV:  10    -0.445984148663E+03   -0.17873E-06   -0.21277E-06   864   0.584E-03
   1 F= -.44598415E+03 E0= -.44598415E+03  d E =-.221929E-12
  in kB      -0.17532    -0.10887    -0.32127     0.04811     0.08309     2.79507
  largest force 52.6 meV/Å
point 2
DAV:   8    -0.445988149486E+03   -0.16803E-06   -0.19778E-06   864   0.679E-03
   1 F= -.44598815E+03 E0= -.44598815E+03  d E =-.590226E-12
  in kB      -0.16577     0.11844    -0.47829     0.14206     0.13098     1.68379
  largest force 10.1 meV/Å
point 3
DAV:   6    -0.445988226364E+03   -0.55503E-06   -0.14595E-06   848   0.504E-03
   1 F= -.44598823E+03 E0= -.44598823E+03  d E =-.920328E-12
  in kB      -0.09820     0.10694    -0.52122     0.15978     0.12576     1.78968
  largest force 4.3 meV/Å
point 4
DAV:   5    -0.445988225903E+03   -0.68959E-06   -0.51469E-06  1104   0.814E-03
   1 F= -.44598823E+03 E0= -.44598823E+03  d E =-.203214E-11
  in kB      -0.11232     0.11787    -0.52048     0.15187     0.13365     1.77281
  largest force 0.8 meV/Å
point 5
DAV:  14    -0.445988226100E+03    0.15825E-09   -0.15473E-09   576   0.285E-04
   1 F= -.44598823E+03 E0= -.44598823E+03  d E =-.679429E-11
  in kB      -0.11192     0.11835    -0.52017     0.15168     0.13370     1.77303
  largest force 0.7 meV/Å
```

The last point's cell, positions and forces are:

```
  volume of cell :      857.43
      direct lattice vectors                 reciprocal lattice vectors
     6.997579900 -0.002942900 -0.052783400     0.142712770 -0.000771503 -0.025646679
     0.045200700  8.139196800  0.006679300    -0.000153234  0.122885390 -0.027165869
     2.720252700  3.327558900 15.036939900     0.000501025 -0.000057293  0.066424933

 POSITION                                       TOTAL-FORCE (eV/Angst)
 -----------------------------------------------------------------------------------
      2.87650      8.41256     13.50993         0.000010     -0.000038      0.000056
      6.47463      4.29879      8.34750        -0.000022     -0.000003     -0.000024
      2.99935      3.31348      6.58986        -0.000107     -0.000083     -0.000139
      3.44576      1.04687      3.48540         0.000089      0.000064     -0.000037
      1.76583      5.47287      7.61240         0.000127     -0.000200      0.000254
      0.73781      5.18332      0.99071        -0.000149     -0.000029      0.000263
      5.31035      4.53904      6.04338         0.000445     -0.000292     -0.000118
      7.64406      9.79768     13.96210         0.000016      0.000062     -0.000220
      2.21862      3.39570      4.12517        -0.000100      0.000463     -0.000016
      4.93593      6.86998      3.08964        -0.000067      0.000282      0.000001
      5.71904      2.31929      3.13269        -0.000122      0.000341     -0.000255
      5.42223      6.75010      8.98688        -0.000207     -0.000418     -0.000308
      5.12583      7.05336     13.04199         0.000081      0.000057      0.000198
      1.51224      7.55225      3.61960         0.000033      0.000127      0.000304
      8.65381      6.04700     13.89013         0.000115     -0.000043     -0.000445
      2.30380      8.29220     10.90743         0.000003     -0.000120     -0.000118
      4.06996     10.81992     13.01429         0.000096     -0.000227      0.000181
      3.73316      8.94603      6.15515         0.000252      0.000242      0.000085
      7.16158      4.16794     10.86841         0.000067      0.000031      0.000309
      2.95339      1.28148      0.90369        -0.000556      0.000286     -0.000216
      4.18217      2.94239      9.04048         0.000028      0.000161     -0.000122
      7.63286      1.98743      7.74771        -0.000148     -0.000303      0.000544
      6.81768      0.24799      0.87446        -0.000341      0.000346      0.000115
      3.94146      4.33471      1.22282         0.000230     -0.000378     -0.000320
      6.21189      9.24371     10.97251        -0.000466     -0.000261      0.000164
      3.23738      5.23099     11.09013         0.000352      0.000099     -0.000036
      6.57465      7.57429      5.95333         0.000340     -0.000166     -0.000098
 -----------------------------------------------------------------------------------
    total drift:                                0.000536     -0.000340     -0.000377
```

Strain 6 is ε₆ = 1.5%.

```
point 1
DAV:  10    -0.445984299115E+03   -0.73704E-07   -0.22822E-06   872   0.604E-03
   1 F= -.44598430E+03 E0= -.44598430E+03  d E =-.907366E-11
  in kB       0.00119    -0.30170    -0.22290    -2.75160    -0.01980    -0.06454
  largest force 53.8 meV/Å
point 2
DAV:   8    -0.445988752118E+03    0.38328E-06   -0.22568E-06   816   0.677E-03
   1 F= -.44598875E+03 E0= -.44598875E+03  d E =-.180854E-11
  in kB       0.02729    -0.31476    -0.20332    -1.60801    -0.08154    -0.16844
  largest force 3.0 meV/Å
point 3
DAV:   6    -0.445988759541E+03   -0.81489E-07   -0.20472E-07   712   0.261E-03
   1 F= -.44598876E+03 E0= -.44598876E+03  d E =-.824157E-11
  in kB       0.02920    -0.32754    -0.20771    -1.66608    -0.06543    -0.15377
  largest force 1.7 meV/Å
point 4
DAV:   5    -0.445988759640E+03   -0.88294E-08   -0.44028E-08   576   0.159E-03
   1 F= -.44598876E+03 E0= -.44598876E+03  d E =-.469530E-30
  in kB       0.03007    -0.32686    -0.20709    -1.66620    -0.06547    -0.15421
  largest force 2.1 meV/Å
```

The last point's cell, positions and forces are:

```
  volume of cell :      857.43
      direct lattice vectors                 reciprocal lattice vectors
     6.997555500  0.049538900 -0.000301600     0.142918947 -0.001843395 -0.026717025
     0.106297300  8.139536200  0.007018700    -0.000871179  0.122891924 -0.027164720
     2.858145800  3.348807800 15.058188800     0.000003269 -0.000057317  0.066421176

 POSITION                                       TOTAL-FORCE (eV/Angst)
 -----------------------------------------------------------------------------------
      3.03745      8.43432     13.53368        -0.000005     -0.000018     -0.000114
      6.56615      4.33658      8.39984         0.000062     -0.000160      0.000086
      3.10743      3.34444      6.60672        -0.000198     -0.000037      0.000036
      3.47986      1.07476      3.50323         0.000149      0.000136      0.000212
      1.85770      5.47463      7.62694        -0.000542     -0.000483      0.000623
      0.76350      5.17545      0.99548        -0.000028      0.000216      0.000317
      5.41333      4.57224      6.08122        -0.000179      0.000505     -0.000543
      7.81022      9.86650     14.02827        -0.000879      0.000610      0.000467
      2.26353      3.42668      4.16282        -0.000323      0.001338     -0.000017
      5.03607      6.91098      3.13486         0.000930     -0.000010     -0.000344
      5.74967      2.36760      3.16316        -0.000156      0.000027      0.000035
      5.52545      6.78912      9.02466        -0.000569     -0.000788      0.000078
      5.27821      7.08158     13.06377        -0.000050     -0.000409     -0.000507
      1.61255      7.56498      3.61167         0.000705      0.000211     -0.000443
      8.80139      6.12340     13.96181         0.000282      0.000693     -0.000015
      2.46680      8.32621     10.92954         0.000238      0.000553      0.000500
      4.24262     10.84720     13.04722        -0.000840     -0.000284      0.000448
      3.83716      8.96942      6.17436         0.000425     -0.000569     -0.001148
      7.26347      4.21583     10.92196         0.000099     -0.000500      0.000638
      2.97342      1.32849      0.92848        -0.000251      0.000651      0.000108
      4.26959      2.96915      9.07139         0.000047     -0.000024     -0.000029
      7.70028      2.01926      7.82098        -0.000117     -0.001238     -0.000266
      6.83444      0.29669      0.91787         0.000323      0.000309     -0.000229
      3.96753      4.38666      1.26762         0.000226      0.001086      0.000429
      6.37417      9.28371     11.01218        -0.000483     -0.000888      0.000237
      3.35015      5.25780     11.12273        -0.000412      0.000394     -0.000263
      6.68410      7.61640      6.00404         0.001545     -0.001322     -0.000299
 -----------------------------------------------------------------------------------
    total drift:                                0.001129     -0.000212     -0.001421
```

Strain 6 reversed is ε₆ = −1.5%.

```
point 1
DAV:  10    -0.445984534358E+03    0.61409E-08   -0.22177E-06   864   0.588E-03
   1 F= -.44598453E+03 E0= -.44598453E+03  d E =-.657362E-18
  in kB      -0.25386     0.04230    -0.13392     2.71897     0.13685     0.06386
  largest force 60.6 meV/Å
point 2
DAV:   8    -0.445988910319E+03   -0.31135E-06   -0.33260E-06   960   0.788E-03
   1 F= -.44598891E+03 E0= -.44598891E+03  d E =-.646866E-13
  in kB      -0.31914    -0.04231    -0.17166     1.57415     0.20192     0.18204
  largest force 5.5 meV/Å
point 3
DAV:   6    -0.445988928295E+03   -0.68141E-07   -0.24168E-07   744   0.264E-03
   1 F= -.44598893E+03 E0= -.44598893E+03  d E =-.495817E-12
  in kB      -0.34817    -0.06891    -0.14778     1.63416     0.19521     0.17725
  largest force 2.0 meV/Å
point 4
DAV:   5    -0.445988928328E+03   -0.46311E-08   -0.35807E-08   576   0.133E-03
   1 F= -.44598893E+03 E0= -.44598893E+03  d E =-.219083E-11
  in kB      -0.34929    -0.06960    -0.14865     1.63410     0.19562     0.17763
  largest force 2.3 meV/Å
```

The last point's cell, positions and forces are:

```
  volume of cell :      857.43
      direct lattice vectors                 reciprocal lattice vectors
     6.997599700 -0.055424700 -0.000301600     0.142907372  0.000300303 -0.026717025
    -0.015790700  8.138857400  0.007018700     0.000972204  0.122892682 -0.027164720
     2.808232400  3.306310000 15.058188800     0.000002409 -0.000057275  0.066421176

 POSITION                                       TOTAL-FORCE (eV/Angst)
 -----------------------------------------------------------------------------------
      2.91431      8.38634     13.53179        -0.000007     -0.000063      0.000026
      6.51188      4.26072      8.39080         0.000032      0.000062     -0.000111
      3.03005      3.29171      6.62337         0.000031      0.000107     -0.000068
      3.46445      1.01151      3.51402         0.000120     -0.000088     -0.000208
      1.79816      5.47031      7.60513         0.000345      0.000057     -0.000098
      0.68952      5.17894      0.99182        -0.000072     -0.000313     -0.000129
      5.35551      4.48458      6.07696         0.000734     -0.000297     -0.000096
      7.68343      9.73755     14.01890         0.000316     -0.000327     -0.000551
      2.23154      3.36024      4.15771         0.000143     -0.000905      0.000039
      4.88831      6.83216      3.14073        -0.000301      0.000043      0.000016
      5.72662      2.28883      3.15418        -0.000163     -0.000117      0.000233
      5.44561      6.71099      9.02558         0.000781      0.000106      0.000260
      5.16675      7.01761     13.07700        -0.000094      0.000295     -0.000033
      1.46483      7.52579      3.62193        -0.000606      0.000150      0.000479
      8.69868      5.96908     13.96214         0.000213     -0.000005      0.000232
      2.33221      8.26096     10.93097        -0.000075      0.000182     -0.000438
      4.10648     10.79242     13.04104         0.000162      0.000017     -0.000366
      3.69434      8.91546      6.18493        -0.000286      0.000301      0.000538
      7.19435      4.14568     10.91674        -0.000034      0.000086     -0.000311
      2.96322      1.24610      0.92753         0.000122     -0.000069      0.000069
      4.22404      2.90922      9.07610        -0.000109      0.000034      0.000132
      7.67305      1.93561      7.82324         0.000120      0.000163      0.000340
      6.82935      0.19725      0.92402        -0.000431     -0.000086      0.000318
      3.90516      4.30330      1.25966        -0.000053     -0.001143     -0.000696
      6.24417      9.20910     11.01069         0.000382      0.000661     -0.000145
      3.28086      5.19977     11.12400         0.000532     -0.000220     -0.000024
      6.54251      7.54140      6.00552        -0.001802      0.001370      0.000589
 -----------------------------------------------------------------------------------
    total drift:                               -0.000441     -0.000063     -0.000221
```

### From the stresses to their changes

With a finite basis, VASP's normal stresses carry an offset, which its energies don't, and which falls as one over the volume. It can be read from any strain that changes the volume, provided that both its cells settled and stayed in the same state. Between the two signs, Simpson's rule gives the work per volume as (σ₊ + 4σ₀ + σ₋)·ε/3, and the excess of that over the rise in energy per volume, divided by the change in relative volume, is the offset.

| strain | work (MPa) | rise in energy (MPa) | change in relative volume | offset (GPa) |
| --- | --- | --- | --- | --- |
| 1 | 0.29 | -0.17 | 0.020 | 0.023 |
| 2 | 0.38 | -0.08 | 0.020 | 0.023 |
| 3 | 0.31 | -0.17 | 0.020 | 0.024 |

Their median, 0.023 GPa, times the unstrained volume over the cell's own, is taken off every normal stress from here on. The values span 0.001 GPa. That leaves the unstrained cell with a stress of -0.004 -0.003 -0.004 -0.006 0.000 0.002 GPa.

Strain 1. Less the offset, the relaxed stress is 0.315 0.152 0.162 0.015 0.002 -0.012 GPa, and the opposite strain's -0.352 -0.171 -0.181 -0.027 -0.003 0.013. Half their difference is 0.333 0.162 0.172 0.021 0.003 -0.012 GPa. From the first points, with the atoms clamped, it is 0.543 0.221 0.226 0.006 -0.001 -0.008 GPa. The atoms relaxed away from where the strain put them. Taking half the difference between the two signs, the root mean square and the largest shift of each element are, in mÅ: Mg 10.3 and 14.7; Br 15.4 and 27.4; Ba 17.6 and 21.2.

Strain 2. Less the offset, the relaxed stress is 0.151 0.260 0.178 0.036 0.019 0.009 GPa, and the opposite strain's -0.170 -0.274 -0.199 -0.049 -0.022 -0.008. Half their difference is 0.160 0.267 0.188 0.043 0.020 0.009 GPa. From the first points, with the atoms clamped, it is 0.222 0.569 0.255 0.006 0.006 0.012 GPa. The atoms relaxed away from where the strain put them. Taking half the difference between the two signs, the root mean square and the largest shift of each element are, in mÅ: Mg 11.4 and 16.7; Br 23.8 and 43.3; Ba 18.6 and 31.8.

Strain 3. Less the offset, the relaxed stress is 0.161 0.178 0.365 0.046 -0.026 0.003 GPa, and the opposite strain's -0.179 -0.197 -0.397 -0.063 0.025 0.000. Half their difference is 0.170 0.187 0.381 0.055 -0.026 0.001 GPa. From the first points, with the atoms clamped, it is 0.227 0.255 0.604 0.008 -0.013 0.003 GPa. The atoms relaxed away from where the strain put them. Taking half the difference between the two signs, the root mean square and the largest shift of each element are, in mÅ: Mg 11.6 and 14.3; Br 17.9 and 33.4; Ba 14.7 and 21.0.

Strain 4. Less the offset, the relaxed stress is 0.028 0.057 0.071 0.177 0.006 0.016 GPa, and the opposite strain's -0.040 -0.070 -0.092 -0.185 -0.005 -0.012. Half their difference is 0.034 0.064 0.081 0.181 0.005 0.014 GPa. From the first points, with the atoms clamped, it is 0.009 0.010 0.011 0.320 0.002 0.008 GPa. The atoms relaxed away from where the strain put them. Taking half the difference between the two signs, the root mean square and the largest shift of each element are, in mÅ: Mg 21.4 and 31.6; Br 29.0 and 58.5; Ba 30.1 and 58.4.

Strain 5. Less the offset, the relaxed stress is -0.003 0.024 -0.049 -0.001 0.180 0.018 GPa, and the opposite strain's -0.012 -0.035 0.029 -0.013 -0.177 -0.015. Half their difference is 0.004 0.030 -0.039 0.006 0.179 0.017 GPa. From the first points, with the atoms clamped, it is -0.002 0.008 -0.020 0.002 0.279 0.006 GPa. The atoms relaxed away from where the strain put them. Taking half the difference between the two signs, the root mean square and the largest shift of each element are, in mÅ: Mg 8.7 and 16.1; Br 14.3 and 26.9; Ba 13.6 and 21.2.

Strain 6. Less the offset, the relaxed stress is -0.026 0.009 -0.003 0.007 0.015 0.167 GPa, and the opposite strain's 0.012 -0.016 -0.008 -0.020 -0.018 -0.163. Half their difference is -0.019 0.013 0.003 0.013 0.017 0.165 GPa. From the first points, with the atoms clamped, it is -0.013 0.017 0.004 0.008 0.006 0.274 GPa. The atoms relaxed away from where the strain put them. Taking half the difference between the two signs, the root mean square and the largest shift of each element are, in mÅ: Mg 11.3 and 16.5; Br 14.7 and 22.6; Ba 11.7 and 18.5.

### Checks

The energies give a second estimate of each strain's stiffness, ε·Cε/|ε|², which owes nothing to the stresses. It can be much noisier, since the number of plane waves changes in steps with the cell, and so is only a check against gross errors. The sag is the work done on a cell, by the trapezoid rule, less its rise in energy, as a mean over the two signs. It is near zero if the response is linear, and large if the atoms or electrons fell into another state.

| strain | stiffness from the stresses (GPa) | from the energies (GPa) | mean sag (meV/atom) | largest shift of an atom (mÅ) | largest stress that the fit misses (GPa) |
| --- | --- | --- | --- | --- | --- |
| 1 | 33.3 | 33.0 | 0.003 | 27.8 | 0.001 |
| 2 | 26.7 | 26.4 | 0.003 | 44.8 | 0.001 |
| 3 | 38.1 | 38.1 | 0.000 | 33.9 | 0.001 |
| 4 | 12.0 | 12.0 | 0.002 | 61.1 | 0.001 |
| 5 | 11.9 | 11.9 | 0.000 | 29.2 | 0.000 |
| 6 | 11.0 | 10.9 | 0.003 | 23.3 | 0.001 |

To test the k-mesh, strain 1's relaxed cells were calculated again on a 4×3×2 mesh, without relaxing further. Less the offset, the stress came out, in GPa, as:

```
strain 1          0.3146 0.1575 0.1610 0.0156 0.0027 -0.0117
strain 1 reversed -0.3518 -0.1662 -0.1826 -0.0264 -0.0026 0.0131
```

Divided by the strain's smallest component, 1%, the change in half their difference moves a constant by at most 0.01 GPa.

To test the strain's size, strain 6 was repeated at half of it.

For ε₆ = 0.75%, the points were:

```
point 1
DAV:  10    -0.445992571871E+03   -0.89512E-08   -0.19922E-06   856   0.605E-03
   1 F= -.44599257E+03 E0= -.44599257E+03  d E =-.115058E-12
  in kB      -0.12811    -0.28817    -0.23063    -1.38376     0.02089    -0.02883
  largest force 27.6 meV/Å
point 2
DAV:   6    -0.445993684388E+03   -0.69553E-06   -0.57598E-06  1112   0.945E-03
   1 F= -.44599368E+03 E0= -.44599368E+03  d E =-.229839E-12
  in kB      -0.10189    -0.28103    -0.21503    -0.81673    -0.00937    -0.08067
  largest force 3.1 meV/Å
point 3
DAV:   6    -0.445993673536E+03   -0.92223E-07   -0.31627E-07   672   0.400E-03
   1 F= -.44599367E+03 E0= -.44599367E+03  d E =-.130530E-11
  in kB      -0.09585    -0.27623    -0.21515    -0.86353     0.00965    -0.07480
  largest force 2.5 meV/Å
point 4
DAV:   5    -0.445993673606E+03    0.30996E-08   -0.31464E-08   576   0.112E-03
   1 F= -.44599367E+03 E0= -.44599367E+03  d E =-.493117E-11
  in kB      -0.09569    -0.27633    -0.21520    -0.86362     0.00959    -0.07528
  largest force 2.2 meV/Å
```

For ε₆ = −0.75%, the points were:

```
point 1
DAV:  10    -0.445992725503E+03   -0.61669E-07   -0.20371E-06   848   0.590E-03
   1 F= -.44599273E+03 E0= -.44599273E+03  d E =-.189319E-11
  in kB      -0.26088    -0.11960    -0.18987     1.35147     0.09898     0.03553
  largest force 29.5 meV/Å
point 2
DAV:   6    -0.445993811465E+03   -0.72501E-06   -0.52839E-06  1032   0.963E-03
   1 F= -.44599381E+03 E0= -.44599381E+03  d E =-.237108E-29
  in kB      -0.28168    -0.14761    -0.19132     0.77380     0.13138     0.08692
  largest force 3.2 meV/Å
point 3
DAV:   6    -0.445993807700E+03   -0.64325E-07   -0.19900E-07   696   0.255E-03
   1 F= -.44599381E+03 E0= -.44599381E+03  d E =-.279152E-29
  in kB      -0.27737    -0.14358    -0.17431     0.83010     0.11465     0.08437
  largest force 2.5 meV/Å
point 4
DAV:   5    -0.445993807731E+03   -0.69631E-08   -0.49913E-08   600   0.136E-03
   1 F= -.44599381E+03 E0= -.44599381E+03  d E =-.336559E-29
  in kB      -0.27870    -0.14476    -0.17524     0.82987     0.11499     0.08469
  largest force 2.2 meV/Å
```

Less the offset, the relaxed stress is -0.014 0.004 -0.002 -0.001 0.008 0.086 GPa, and the opposite strain's 0.005 -0.009 -0.006 -0.011 -0.008 -0.083. Half their difference is -0.009 0.007 0.002 0.005 0.008 0.085 GPa. Doubled, that is -0.018 0.013 0.004 0.011 0.016 0.169 GPa, against the whole strain's -0.019 0.013 0.003 0.013 0.017 0.165. The difference has a part of 0.0007 GPa that is common to the three normal stresses, and at most 0.0043 GPa besides. The first is read as noise in the pressure, which any strain would have, and over a normal strain of 1% it is 0.07 GPa in a constant. The second holds noise as well as any curvature, and over the whole strain's smallest component, 1.5%, it is 0.29 GPa.

### The tensor

A least-squares fit of a tensor with the crystal's symmetry to all these stresses has 15 to spare. It leaves at most 0.10 GPa unexplained in a constant, and a standard deviation of 0.06 GPa. With the atoms relaxed it is, in GPa:

```
    33.3     16.1     17.1      2.2      0.3     -1.3
    16.1     26.7     18.8      4.3      2.0      0.9
    17.1     18.8     38.1      5.4     -2.6      0.2
     2.2      4.3      5.4     12.0      0.4      0.9
     0.3      2.0     -2.6      0.4     11.9      1.1
    -1.3      0.9      0.2      0.9      1.1     11.0
```

With the atoms clamped it is:

```
    54.3     22.1     22.6      0.6     -0.1     -0.8
    22.1     56.9     25.5      0.6      0.6      1.1
    22.6     25.5     60.4      0.8     -1.3      0.3
     0.6      0.6      0.8     21.3      0.2      0.5
    -0.1      0.6     -1.3      0.2     18.6      0.4
    -0.8      1.1      0.3      0.5      0.4     18.2
```

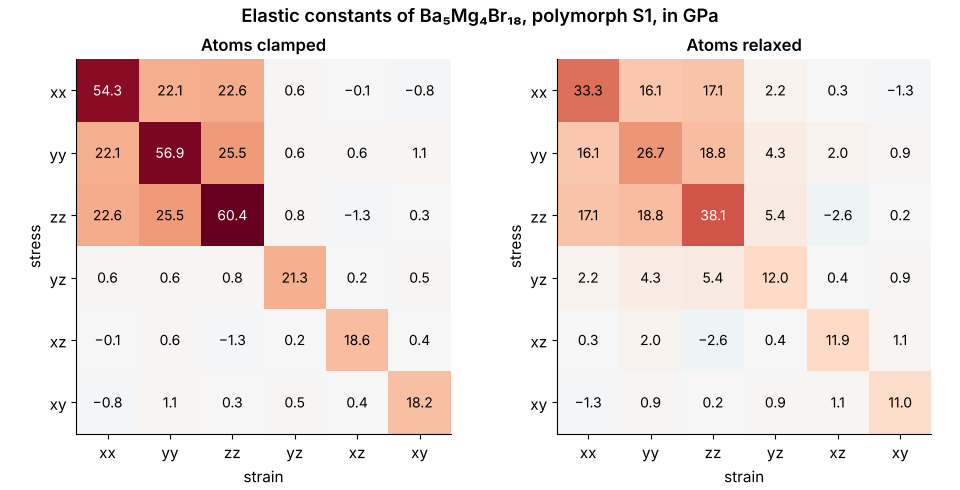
The elastic constants of polymorph S1 in GPa, with the atoms carried along by the strain (left) and after they relax (right). The atoms' own relaxation lowers the six diagonal constants by 36 to 53%.

The error bar of a constant is taken as the root of the summed squares of the fit's scatter, the change with the mesh and the change with the size of the strain, which is √(0.06² + 0.01² + 0.29²) = 0.29 GPa. A constant with an index of 1, 2 or 3 also has the noise in the pressure, which makes √(0.29² + 0.07²) = 0.30 GPa. It covers those alone, as far as the runs here test them. It leaves out the cutoff, the Fourier grids, the limit on forces, the stress left in the unstrained cell, the functional's error and the effect of temperature.

A crystal is mechanically stable if every strain costs energy, which needs all six eigenvalues to be positive in Kelvin's form, where each shear's row and column is multiplied by √2. They are 10.6, 15.9, 19.9, 24.6, 27.1 and 70.0 GPa. It is mechanically stable, since the tensor's least eigenvalue is 10.6 GPa, for a strain in the proportions ε₁ = −0.31, ε₂ = 1, ε₃ = −0.52, ε₄ = −0.07, ε₅ = −0.47, ε₆ = −0.1. This tests uniform strains only. The atoms relax within each strained cell's own size and symmetry, so an unstable vibration need not show.

### A polycrystal's moduli

The compliance is the tensor's inverse. In 1/TPa it is:

```
   45.59   -20.61   -10.86     3.38    -0.73     6.77
  -20.61    70.46   -25.24    -8.88   -15.97    -5.09
  -10.86   -25.24    46.01   -10.30    14.80    -0.63
    3.38    -8.88   -10.30    90.77    -3.10    -5.98
   -0.73   -15.97    14.80    -3.10    90.63    -7.93
    6.77    -5.09    -0.63    -5.98    -7.93    93.37
```

Voigt's bound gives every grain the same strain. With A = C₁₁ + C₂₂ + C₃₃ = 98.1, B = C₁₂ + C₁₃ + C₂₃ = 52.0 and D = C₄₄ + C₅₅ + C₆₆ = 35.0 GPa, the bulk modulus is (A + 2B)/9 = 22.4 GPa and the shear modulus (A − B + 3D)/15 = 10.1 GPa. Reuss's bound gives every grain the same stress. The same sums of the compliance are A′ = 162.07, B′ = -56.71 and D′ = 274.77 per TPa, so the bulk modulus is 1/(A′ + 2B′) = 20.6 GPa and the shear modulus 15/(4A′ − 4B′ + 3D′) = 8.8 GPa.

Hill's means of the two bounds are K = 21.5 GPa and G = 9.4 GPa. Young's modulus is then 9KG/(3K + G) = 24.7 GPa, and Poisson's ratio (3K − 2G)/(6K + 2G) = 0.308. The universal index of anisotropy comes from the ratios of the bounds, as 5 × 10.068/8.826 + 22.447/20.554 − 6 = 0.80, where an isotropic solid has 0.

Pugh's ratio K/G is 2.28. The larger it is, the more easily the crystal shears for its resistance to compression.

### How it depends on direction

Written with four indices, C_ijkl is the entry of Voigt's matrix, and S_ijkl is that of the compliance above, halved for each of its two pairs of indices that is a shear. Along a unit vector n, Young's modulus is 1/(S_ijkl n_i n_j n_k n_l), and the linear compressibility, by which a pressure shortens that direction, is S_ijkk n_i n_j. The shear modulus and Poisson's ratio also depend on a second direction at right angles, so the table has their ranges. The squares of the three sound speeds are the eigenvalues of C_ijkl n_j n_l over the density. The directions are those of the conventional cell.

| direction | Young's modulus (GPa) | linear compressibility (1/TPa) | shear modulus (GPa) | Poisson's ratio | sound speeds (km/s) |
| --- | --- | --- | --- | --- | --- |
| [1 0 0] | 21.9 | 14.13 | 10.0 to 11.9 | 0.23 to 0.46 | 1.54, 1.71, 2.79 |
| [0 1 0] | 14.2 | 24.60 | 10.2 to 11.6 | 0.21 to 0.44 | 1.54, 1.64, 2.55 |
| [0 0 1] | 23.2 | 7.20 | 9.3 to 12.7 | 0.27 to 0.56 | 1.48, 1.74, 3.16 |
| [1 1 0] | 22.7 | 20.63 | 6.1 to 12.0 | 0.08 to 0.45 | 1.21, 1.65, 2.83 |
| [1 −1 0] | 22.5 | 19.67 | 6.6 to 10.7 | 0.12 to 0.43 | 1.27, 1.64, 2.81 |
| [1 0 1] | 22.1 | 8.51 | 9.2 to 11.7 | 0.18 to 0.63 | 1.49, 1.66, 3.07 |
| [1 0 −1] | 30.3 | 8.15 | 8.1 to 11.8 | 0.19 to 0.56 | 1.39, 1.69, 3.25 |
| [0 1 1] | 36.3 | 7.71 | 5.7 to 12.7 | 0.25 to 0.47 | 1.18, 1.73, 3.36 |
| [0 1 −1] | 19.6 | 15.44 | 8.2 to 12.2 | 0.28 to 0.42 | 1.53, 1.69, 2.72 |
| [1 1 1] | 34.8 | 8.71 | 6.1 to 10.5 | 0.28 to 0.41 | 1.24, 1.61, 3.30 |
| [1 1 −1] | 24.6 | 16.27 | 8.0 to 9.9 | 0.17 to 0.43 | 1.44, 1.55, 2.90 |
| [1 −1 1] | 20.2 | 14.43 | 8.6 to 10.4 | 0.21 to 0.49 | 1.50, 1.64, 2.75 |
| [1 −1 −1] | 35.0 | 8.17 | 6.3 to 12.9 | 0.24 to 0.48 | 1.26, 1.75, 3.34 |

Over all directions, given as Cartesian unit vectors, Young's modulus runs from 14.0 GPa along (-0.04, 1.00, -0.08) to 37.6 GPa along (0.36, 0.65, 0.67), and the linear compressibility runs from 6.42 per TPa along (0.09, 0.39, 0.91) to 28.11 per TPa along (0.06, 0.91, -0.40). The shear modulus runs from 5.4 to 13.5 GPa, and Poisson's ratio from 0.07 to 0.68.

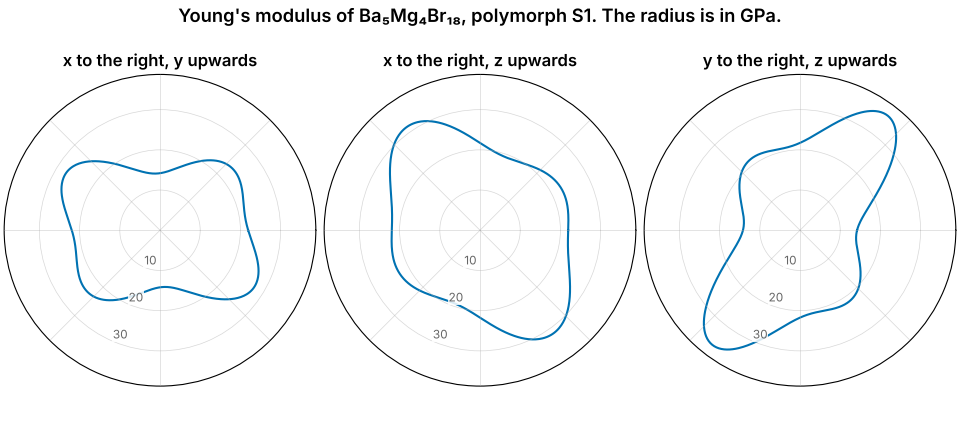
Young's modulus of polymorph S1 along each direction in the three Cartesian planes. An isotropic solid would give three equal circles. Over all directions, in these planes or not, it runs from 14.0 to 37.6 GPa.

### Sound and the Debye temperature

With the standard atomic masses, the cell's 2222.13 u in 857.48 Å³ make a density ρ of 4.303 g/cm³. In a polycrystal the longitudinal speed is √((K + 4G/3)/ρ) = 2.815 km/s and the transverse √(G/ρ) = 1.482 km/s. With these as v_l and v_t, Debye's mean speed is v = [(2/v_t³ + 1/v_l³)/3]^(−1/3) = 1.657 km/s. Averaging the single crystal's own 1/v³ over directions gives 1.635 km/s instead. With 27 atoms in the cell, Debye's wave number is k_D = (6π² N/V)^(1/3) = 1.2308 per Å, and the Debye temperature is ħ k_D v/k_B = 156 K. It governs the lattice's heat capacity at low temperatures, and ignores the optical branches.

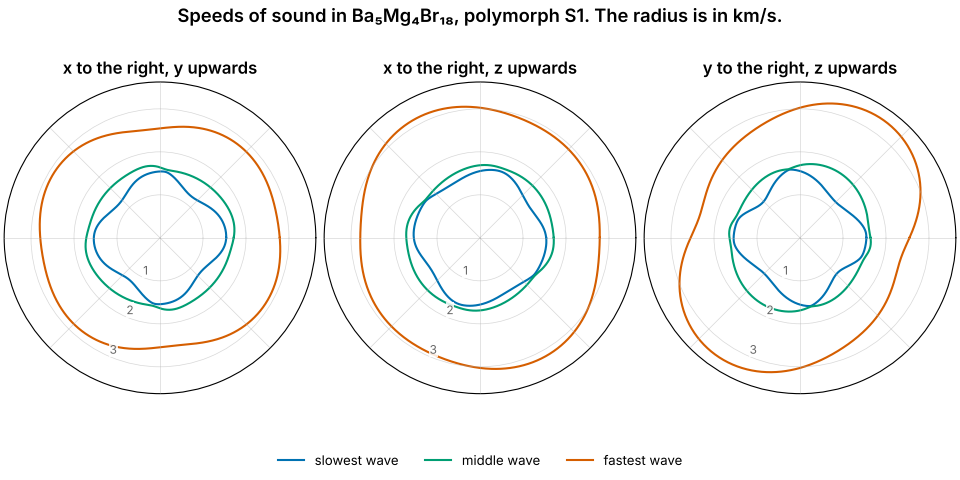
The phase speeds of the three sound waves of polymorph S1 along each direction in the three Cartesian planes. In these planes the slowest falls to 1.18 km/s, and the fastest reaches 3.36 km/s.

For error bars, the working above was repeated on 1,000 tensors. In each, every independent constant was shifted by a Gaussian draw with a standard deviation of 0.29 GPa. The noise in the pressure, 0.07 GPa, was drawn once for all the constants whose indices are both at most 3, and separately for each that has one such index. Half the range that holds the middle 68% of the results gives K = 21.5 ± 0.2 GPa, G = 9.4 ± 0.1 GPa, a Young's modulus of 24.7 ± 0.3 GPa, a Poisson's ratio of 0.308 ± 0.003, a longitudinal speed of 2.81 ± 0.01 km/s, a transverse speed of 1.48 ± 0.01 km/s and a Debye temperature of 156 ± 1 K. These leave out the uncertainty of Hill's mean itself, which the bounds put within ±0.9 GPa for K and ±0.6 GPa for G.

### Films

A film that is held to a substrate has an equal strain e in its plane and no stress on its faces. Its energy per volume is M e², where M is the plane's biaxial modulus, and its strain along the normal is proportional to e. The tensor gives these for the low-index planes:

| plane | biaxial modulus (GPa) | normal strain over e | energy at a misfit of 2% (meV/atom) |
| --- | --- | --- | --- |
| (1 0 0) | 34.5 | -1.00 | 2.7 |
| (0 1 0) | 32.6 | -1.31 | 2.6 |
| (0 0 1) | 28.3 | -0.95 | 2.2 |
| (1 1 0) | 40.1 | -0.96 | 3.2 |
| (1 0 1) | 35.6 | -0.95 | 2.8 |
| (1 0 −1) | 37.8 | -0.83 | 3.0 |
| (1 −1 0) | 40.3 | -0.83 | 3.2 |
| (0 1 1) | 29.9 | -1.10 | 2.4 |
| (0 1 −1) | 44.8 | -1.07 | 3.6 |
| (1 1 1) | 39.7 | -0.87 | 3.1 |
| (1 1 −1) | 42.9 | -0.90 | 3.4 |
| (1 −1 1) | 46.5 | -0.77 | 3.7 |
| (1 −1 −1) | 36.0 | -0.82 | 2.9 |

### How far to trust it

These are the constants of a perfect crystal at 0 K without vibrations. Warming usually softens a crystal, and pores soften a polycrystal much more. No error bar here covers the functional's own error. The cell has no centre of inversion, so a strain may polarise it. These constants are at zero electric field, and the sound speeds leave out the stiffening that such a polarisation would bring.

## Ideal strength of Ba5Mg4Br18, polymorph S1

The ideal strength is the highest stress that a perfect crystal bears before it gives way. A real one fails at its flaws far sooner, but the ideal strength sets the limit, and shows which bonds go first and whether shear or tension is the easier way to fail.

The settings and the unstrained structure are those of the elastic constants: VASP with plane waves up to 600 eV and r²SCAN+rVV10, in a cell of 27 atoms with a 3×2×1 k-mesh. There is no spin polarisation or spin–orbit coupling. A load is applied in steps, each to the last one's relaxed cell. One strain is imposed, and the other five and the atoms relax until those stresses match the unstrained cell's, to forces under 10 meV/Å, or 20 after eight points. A relaxation starts from a guess in the open learned potential PET-OMat, where that stays near the start. That guess could break a bond too soon, so where the stress falls by over 3% straight after its highest, the step is done again without it. A load ends once its stress has fallen by about 2% from its highest, or after twelve steps, or at a step that doesn't settle. So only the first peak is found, which may be a slip or a change of structure rather than a fracture. The first pull is across the most widely spaced planes. The shear slides the most widely spaced planes along their shortest repeat, in one sense only. The cell keeps whatever symmetry the load leaves it, so a weaker way of failing that breaks that symmetry, or needs a larger cell, would be missed. The numbers of k-points and of points in the Fourier grids stay as they were, so along a stretch the k-mesh gets finer and the grids coarser.

For each point the listings have VASP's last cycle, its energy in eV and its stress, and then the largest force. The stress is in kbar, in the order xx, yy, zz, xy, yz, zx, and is positive in compression. In the tables it is multiplied by −0.1 and resolved on the load. It is the true stress, and the strain is the engineering one. Normal stresses first have the finite basis's offset taken off, which is 0.023 GPa, with tension positive, times the unstrained volume over the cell's own. The unstrained cell keeps a stress of -0.004 -0.003 -0.004 -0.006 0.000 0.002 GPa, with tension positive and in the order xx, yy, zz, yz, xz, xy. Indices are the conventional cell's, and Cartesian directions refer to the frame that has x along a and y in the plane of a and b. The unstrained cell's last point was:

```
DAV:   5    -0.445995388712E+03   -0.46384E-08   -0.27913E-08   576   0.106E-03
   1 F= -.44599539E+03 E0= -.44599539E+03  d E =-.993053E-11
  in kB      -0.19554    -0.20539    -0.19824    -0.01598     0.05988     0.00448
```

Gaps are followed on the k-mesh alone, whose points are in the calculated cell's reciprocal vectors, so the true one may be smaller.

The levels, in eV, are:

```
on the mesh  k = 0.0000 0.0000 0.0000  highest filled 0.5596  lowest empty 5.3261
```

The gap is 5.3261 − 0.5596 = 4.7665 eV.

### The pull across (0 0 1)

In Cartesian axes the pull is along (0.00, 0.00, 1.00). Each step adds a strain of 3% to the last cell. At step 6 the stress fell when the relaxation started from the guess, so that run is set aside, and from that step on the listings are of runs without one.

Step 1:

```
point 1
DAV:  10    -0.445946042380E+03    0.22270E-07   -0.20670E-06   840   0.556E-03
   1 F= -.44594604E+03 E0= -.44594604E+03  d E =-.114146E-12
  in kB       0.04695    -0.03692    -5.92726     0.02162     0.08065    -0.04294
  largest force 12.9 meV/Å
point 2
DAV:   8    -0.445946365701E+03   -0.69751E-07   -0.12238E-06   672   0.595E-03
   1 F= -.44594637E+03 E0= -.44594637E+03  d E =-.541627E-11
  in kB      -0.15734    -0.17071    -6.22179    -0.01493     0.07405     0.00689
  largest force 1.7 meV/Å
```

The last point's cell, positions and forces are:

```
  volume of cell :      863.23
      direct lattice vectors                 reciprocal lattice vectors
     6.948596720 -0.003246114  0.034642112     0.144046461 -0.000877146 -0.026661643
     0.044535402  8.011557693 -0.022959416     0.000187448  0.124744378 -0.025909707
     2.890622893  3.217430325 15.511491033    -0.000321424  0.000186600  0.064489529

 POSITION                                       TOTAL-FORCE (eV/Angst)
 -----------------------------------------------------------------------------------
      3.01908      8.22105     13.92974         0.000026      0.000002     -0.000091
      6.52010      4.18650      8.66447        -0.000064      0.000411     -0.000310
      3.04699      3.21548      6.81840        -0.000193      0.000761     -0.000118
      3.47233      1.04343      3.63085        -0.000052     -0.000046     -0.000001
      1.85277      5.36930      7.84475        -0.000041      0.000490     -0.000123
      0.71346      5.08964      0.95780         0.000018     -0.000153     -0.000422
      5.39177      4.38251      6.31622        -0.000551     -0.000330     -0.000485
      7.75978      9.62008     14.44657         0.000305     -0.000343      0.000443
      2.25116      3.35908      4.33917         0.000984     -0.000012     -0.000313
      4.95746      6.75165      3.24702         0.000124      0.000271     -0.000524
      5.70663      2.36536      3.22409        -0.000078     -0.000393     -0.000665
      5.45547      6.62259      9.27029        -0.000052      0.000375      0.000613
      5.25496      6.85839     13.45225        -0.000098      0.000370      0.000674
      1.51387      7.44783      3.66984        -0.000292      0.000504     -0.000970
      8.74098      5.87140     14.38045         0.000171     -0.000284      0.000249
      2.44941      8.12926     11.30551        -0.000359      0.000100      0.001283
      4.23946     10.61626     13.44515        -0.000355     -0.000316      0.000626
      3.78393      8.74710      6.28400         0.000771     -0.000151     -0.001501
      7.21967      4.09305     11.20891        -0.000407     -0.000165      0.000637
      2.96628      1.26505      1.01591         0.000198     -0.000248      0.000606
      4.26695      2.81335      9.33997         0.000341     -0.000042      0.000381
      7.71506      1.88079      8.10056        -0.000647      0.000311      0.000556
      6.77235      0.27270      0.99176        -0.000073     -0.000790     -0.000249
      3.91790      4.32084      1.29390        -0.000315      0.000457     -0.000726
      6.29855      9.03654     11.35474        -0.000866      0.000681      0.001247
      3.37609      5.06435     11.47225         0.000404     -0.000956      0.000403
      6.64560      7.39654      6.18858         0.001104     -0.000502     -0.001221
 -----------------------------------------------------------------------------------
    total drift:                               -0.000250     -0.001673      0.000384
```

The levels, in eV, are:

```
on the mesh  k = 0.0000 0.0000 0.0000  highest filled 0.5914  lowest empty 5.2666
```

The gap is 5.2666 − 0.5914 = 4.6752 eV.

Step 2:

```
point 1
DAV:  10    -0.445807121083E+03    0.50934E-07   -0.25752E-06   896   0.615E-03
   1 F= -.44580712E+03 E0= -.44580712E+03  d E =-.400763E-20
  in kB       0.06179    -0.04537   -10.95894     0.01478     0.05755     0.00275
  largest force 14.6 meV/Å
point 2
DAV:   8    -0.445807632895E+03   -0.51341E-07   -0.33384E-06   904   0.545E-03
   1 F= -.44580763E+03 E0= -.44580763E+03  d E =-.232837E-19
  in kB      -0.14526    -0.18250   -11.20598    -0.00644     0.08162     0.01164
  largest force 3.2 meV/Å
```

The last point's cell, positions and forces are:

```
  volume of cell :      870.42
      direct lattice vectors                 reciprocal lattice vectors
     6.899314800 -0.003155296  0.073523991     0.145225799 -0.001029996 -0.026681831
     0.044312957  7.899930509 -0.063770365     0.000319119  0.126383657 -0.024521543
     2.957182737  3.092308637 15.976195845    -0.000667069  0.000509211  0.062618036

 POSITION                                       TOTAL-FORCE (eV/Angst)
 -----------------------------------------------------------------------------------
      3.08217      8.04032     14.32706        -0.000152     -0.000162      0.000250
      6.50729      4.06447      8.94236        -0.000019      0.000687     -0.000131
      3.03054      3.10116      7.02645        -0.000362      0.000346     -0.000196
      3.46690      1.04532      3.75945         0.000787     -0.000281      0.000104
      1.88067      5.25406      8.07940         0.000004      0.000510     -0.001403
      0.71534      5.02777      0.91033        -0.000914     -0.003034     -0.000452
      5.39973      4.22788      6.56337        -0.000467      0.000411     -0.001070
      7.79279      9.44347     14.87895         0.000738     -0.000398      0.000391
      2.23821      3.31223      4.54934         0.000524     -0.000155     -0.001668
      4.93507      6.64919      3.32509         0.000564     -0.000114     -0.000393
      5.66355      2.40927      3.29317        -0.000032     -0.000573     -0.000028
      5.43497      6.48205      9.52863        -0.000815      0.000068      0.000313
      5.30493      6.67383     13.83002        -0.000430     -0.000075      0.000686
      1.47781      7.37864      3.72091         0.000083     -0.000624     -0.000660
      8.75397      5.69887     14.81933         0.000392     -0.000104      0.000722
      2.50841      7.96079     11.68395         0.000158      0.000290      0.001609
      4.32019     10.41680     13.83840        -0.000165      0.000134      0.000976
      3.80689      8.55136      6.38605         0.000517     -0.001069     -0.001151
      7.22387      3.98977     11.50867        -0.000288      0.000441      0.000807
      2.95868      1.25172      1.10349         0.000840      0.001680      0.000538
      4.29258      2.68051      9.62671         0.000326      0.000175      0.000725
      7.73707      1.76776      8.38335        -0.000565      0.000659      0.000514
      6.71167      0.30557      1.06753        -0.000610      0.001514     -0.000127
      3.91291      4.30352      1.29372         0.000729     -0.000133     -0.000108
      6.29638      8.82805     11.68504        -0.000572     -0.000061      0.000327
      3.44275      4.89397     11.83203        -0.000076     -0.000098      0.000644
      6.68166      7.20877      6.37035        -0.000196     -0.000031     -0.001218
 -----------------------------------------------------------------------------------
    total drift:                               -0.000406     -0.000997      0.000175
```

The levels, in eV, are:

```
on the mesh  k = 0.0000 0.0000 0.0000  highest filled 0.6029  lowest empty 5.1900
```

The gap is 5.1900 − 0.6029 = 4.5871 eV.

Step 3:

```
point 1
DAV:  10    -0.445602110886E+03   -0.15129E-06   -0.30220E-06   904   0.675E-03
   1 F= -.44560211E+03 E0= -.44560211E+03  d E =-.155887E-11
  in kB       0.07535     0.09108   -14.00945     0.02379     0.00653     0.02424
  largest force 13.6 meV/Å
point 2
DAV:   8    -0.445602620352E+03   -0.11551E-06   -0.20316E-06   768   0.532E-03
   1 F= -.44560262E+03 E0= -.44560262E+03  d E =-.237951E-26
  in kB      -0.14804    -0.13461   -14.10745    -0.01720     0.06076     0.00048
  largest force 2.6 meV/Å
```

The last point's cell, positions and forces are:

```
  volume of cell :      878.55
      direct lattice vectors                 reciprocal lattice vectors
     6.847690595 -0.000699055  0.113549417     0.146477532 -0.001313125 -0.026717341
     0.047044719  7.801540257 -0.125514215     0.000391723  0.127810055 -0.022836328
     3.026362718  2.929556659 16.448016448    -0.001008223  0.000984379  0.060807785

 POSITION                                       TOTAL-FORCE (eV/Angst)
 -----------------------------------------------------------------------------------
      3.16952      7.85823     14.70371        -0.000024      0.000198     -0.000285
      6.51011      3.90860      9.23450         0.000298     -0.000386     -0.000026
      3.03565      2.93977      7.26645         0.000177      0.000113      0.000617
      3.43463      1.05436      3.88685         0.000049      0.000064     -0.000175
      1.92732      5.10040      8.34973         0.000158     -0.000874      0.001121
      0.72398      5.00147      0.83571        -0.000126      0.000540     -0.000715
      5.42133      4.03888      6.82954         0.000334     -0.001273      0.000013
      7.84722      9.27222     15.27658         0.000277      0.000124      0.000281
      2.18962      3.24142      4.83951         0.000736     -0.000887      0.000808
      4.85481      6.56748      3.30882        -0.000433      0.001144     -0.002262
      5.57320      2.48314      3.34745        -0.000856      0.000557     -0.002070
      5.42340      6.30440      9.79806         0.000055     -0.001001      0.000689
      5.37474      6.47950     14.19523        -0.000432      0.000169      0.000824
      1.39357      7.35843      3.76698        -0.000593      0.001405     -0.001359
      8.78684      5.51677     15.25385        -0.000050      0.000235      0.000630
      2.58515      7.76774     12.04740        -0.000168     -0.000373      0.001258
      4.42196     10.20506     14.19837         0.000118     -0.000302      0.000659
      3.85068      8.32153      6.46374         0.000180      0.000817     -0.001269
      7.23591      3.85493     11.82424         0.000143     -0.000183      0.000845
      2.91368      1.26148      1.18039        -0.000873      0.000369     -0.000551
      4.32937      2.51160      9.93170         0.000652      0.000155      0.000409
      7.76646      1.61021      8.69542         0.000861      0.000074     -0.000161
      6.62589      0.35905      1.14565        -0.000606      0.000131      0.000225
      3.91689      4.29208      1.19250         0.000088      0.000173     -0.001093
      6.31236      8.59850     11.98780        -0.000430     -0.000210      0.001014
      3.51486      4.69819     12.18974         0.000711     -0.000357      0.000291
      6.74985      6.98567      6.56722        -0.000246     -0.000423      0.000282
 -----------------------------------------------------------------------------------
    total drift:                               -0.000622      0.000826      0.000437
```

The levels, in eV, are:

```
on the mesh  k = 0.0000 0.0000 0.0000  highest filled 0.5845  lowest empty 5.1037
```

The gap is 5.1037 − 0.5845 = 4.5192 eV.

Step 4:

```
point 1
DAV:   9    -0.445374241142E+03   -0.90236E-06   -0.13480E-05  1344   0.132E-02
   1 F= -.44537424E+03 E0= -.44537424E+03  d E =-.163697E-12
  in kB       0.04189     0.23327   -14.85993    -0.10171     0.04505     0.01289
  largest force 20.4 meV/Å
point 2
DAV:   8    -0.445375967050E+03   -0.13485E-05   -0.83403E-06  1224   0.125E-02
   1 F= -.44537597E+03 E0= -.44537597E+03  d E =-.639924E-23
  in kB      -0.16148    -0.10249   -15.01673    -0.03530     0.06876     0.00660
  largest force 6.0 meV/Å
```

The last point's cell, positions and forces are:

```
  volume of cell :      888.29
      direct lattice vectors                 reciprocal lattice vectors
     6.781335448  0.001032848  0.163310306     0.148113184 -0.001714049 -0.026963490
     0.049245974  7.737280528 -0.221340127     0.000477573  0.128650761 -0.020644486
     3.112787055  2.704694213 16.926919510    -0.001422746  0.001698803  0.059067686

 POSITION                                       TOTAL-FORCE (eV/Angst)
 -----------------------------------------------------------------------------------
      3.25168      7.65778     15.03486         0.000524      0.000535     -0.000556
      6.58784      3.68443      9.57120         0.002131      0.000440     -0.001027
      3.14649      2.69970      7.57077         0.000007      0.000897     -0.001112
      3.32721      1.08692      3.99710        -0.001677      0.000632      0.000654
      2.07929      4.87593      8.71911        -0.000613     -0.000487     -0.000095
      0.66917      5.05123      0.71099        -0.000198     -0.000591     -0.001296
      5.52850      3.79108      7.14514         0.000257     -0.000519      0.000272
      7.87063      9.08146     15.59256         0.000525     -0.000730      0.002739
      2.18835      3.20223      5.23890         0.000258     -0.002514     -0.001464
      4.60663      6.55077      3.11274        -0.000416      0.000393     -0.005929
      5.38077      2.60528      3.35045        -0.002147     -0.001004     -0.004574
      5.49266      6.07337     10.09107         0.000012      0.000104      0.002661
      5.44257      6.25510     14.55903         0.000037      0.000115      0.001013
      1.16289      7.49046      3.84474        -0.000839      0.000700     -0.004106
      8.81532      5.29867     15.65058        -0.000340     -0.000108      0.001328
      2.69813      7.52663     12.36066        -0.000406     -0.000171      0.003569
      4.50516      9.97656     14.49521        -0.000183     -0.001177      0.002295
      3.96808      8.06465      6.46995        -0.000056     -0.000255     -0.002657
      7.26773      3.65459     12.18820         0.001053      0.001147      0.002270
      2.74824      1.31849      1.22525        -0.000291     -0.000882      0.000138
      4.43556      2.26135     10.25433         0.002293      0.000685      0.001819
      7.92109      9.11972      8.84307         0.001024      0.000863      0.000694
      6.43455      0.43762      1.20152         0.000958     -0.000752      0.000838
      3.84170      4.28901      0.97326        -0.003415      0.003278      0.000803
      6.36168      8.33819     12.30651         0.000961     -0.000785      0.001088
      3.61561      4.45946     12.51354         0.000414     -0.000387      0.000830
      6.94209      6.69934      6.84297         0.000128      0.000575     -0.000195
 -----------------------------------------------------------------------------------
    total drift:                                0.000443     -0.000392     -0.000171
```

The levels, in eV, are:

```
on the mesh  k = 0.0000 0.0000 0.0000  highest filled 0.4696  lowest empty 4.9921
```

The gap is 4.9921 − 0.4696 = 4.5225 eV.

Step 5:

```
point 1
DAV:  10    -0.445119954921E+03   -0.67335E-06   -0.72068E-06  1152   0.918E-03
   1 F= -.44511995E+03 E0= -.44511995E+03  d E =-.146728E-14
  in kB       0.03137     0.09229   -16.08507    -0.03408     0.06477     0.11941
  largest force 13.2 meV/Å
point 2
DAV:   8    -0.445121404419E+03   -0.71391E-06   -0.72017E-06  1160   0.113E-02
   1 F= -.44512140E+03 E0= -.44512140E+03  d E =-.227536E-30
  in kB      -0.13553    -0.09969   -15.93511    -0.03921     0.09439     0.03948
  largest force 6.2 meV/Å
point 3
DAV:   9    -0.445122522084E+03    0.48907E-06   -0.15822E-06   840   0.650E-03
   1 F= -.44512252E+03 E0= -.44512252E+03  d E =-.876039E-22
  in kB      -0.30999    -0.29335   -15.74507    -0.04899     0.11627    -0.02498
  largest force 10.8 meV/Å
point 4
DAV:   9    -0.445123554303E+03   -0.20078E-06   -0.31634E-06   952   0.602E-03
   1 F= -.44512355E+03 E0= -.44512355E+03  d E =-.112119E-18
  in kB      -0.30288    -0.30512   -15.60737    -0.04258     0.11107    -0.04556
  largest force 7.9 meV/Å
point 5
DAV:  11    -0.445124893771E+03   -0.53909E-06   -0.16018E-06   800   0.555E-03
   1 F= -.44512489E+03 E0= -.44512489E+03  d E =-.116814E-12
  in kB      -0.27175    -0.33459   -15.26874    -0.02820     0.09903    -0.06788
  largest force 28.9 meV/Å
point 6
DAV:   9    -0.445125379456E+03   -0.11722E-06   -0.11070E-06   768   0.428E-03
   1 F= -.44512538E+03 E0= -.44512538E+03  d E =-.153624E-12
  in kB      -0.19000    -0.20779   -15.27255    -0.00747     0.03197    -0.05317
  largest force 7.9 meV/Å
```

The last point's cell, positions and forces are:

```
  volume of cell :      900.90
      direct lattice vectors                 reciprocal lattice vectors
     6.702009911 -0.034956035  0.293096617     0.150471059 -0.000818588 -0.028956810
     0.002158764  7.713907874 -0.206848815     0.001565727  0.129088337 -0.020406582
     3.382590024  2.725449155 17.500231872    -0.002501606  0.001539505  0.057385872

 POSITION                                       TOTAL-FORCE (eV/Angst)
 -----------------------------------------------------------------------------------
      3.53480      7.66301     15.61697         0.000090     -0.000036     -0.000453
      6.62654      3.68771      9.99578        -0.004102     -0.000696      0.003415
      3.12194      2.73836      7.66010        -0.003785     -0.000212     -0.003432
      3.30071      1.03917      4.14124         0.000142      0.002489     -0.001323
      2.14120      4.90196      8.85681         0.002376     -0.002769      0.001675
      0.69263      5.01553      0.73689         0.000444      0.000149     -0.000197
      5.54015      3.74339      7.53229         0.001513     -0.001512     -0.000184
      8.09997      9.05699     16.35645         0.000034     -0.000153      0.000196
      2.18199      3.19554      5.34569         0.002695     -0.002646      0.004697
      4.50182      6.47406      3.28627        -0.000038      0.000472      0.001289
      5.35905      2.55520      3.52402         0.000279      0.000318      0.001346
      5.53681      6.06060     10.51980         0.001224      0.000721     -0.003758
      5.72094      6.27809     15.07245         0.000085      0.000593     -0.001259
      1.07643      7.45396      4.02771         0.001580     -0.003520      0.000715
      9.03493      5.25193     16.37628         0.000070      0.000699     -0.000569
      2.89689      7.52184     12.94860        -0.000726     -0.000463      0.000041
      4.80934      9.95401     15.05733        -0.000083     -0.000235     -0.000730
      3.90920      8.04610      6.65499         0.002807     -0.001836      0.003212
      7.45948      3.68281     12.60341        -0.000807      0.000551     -0.001463
      2.75521      1.25865      1.35746         0.002496     -0.001688      0.001839
      4.55431      2.28892     10.79600        -0.000013      0.000319      0.000598
      7.94244      9.10229      9.25096         0.000573      0.000822     -0.000643
      6.37838      0.37574      1.37846         0.001270      0.000929      0.000007
      3.83016      4.22967      1.12846         0.000328      0.002618     -0.001539
      6.49539      8.32207     12.72159        -0.002373     -0.000078     -0.002467
      3.84974      4.44376     13.12205        -0.000663     -0.000625     -0.000754
      6.89478      6.71811      7.22203        -0.005418      0.005788     -0.000258
 -----------------------------------------------------------------------------------
    total drift:                                0.000209     -0.000886     -0.002010
```

The levels, in eV, are:

```
on the mesh  k = 0.0000 0.0000 0.0000  highest filled 0.3926  lowest empty 4.8379
```

The gap is 4.8379 − 0.3926 = 4.4453 eV.

Step 6:

```
point 1
DAV:  10    -0.444770912405E+03    0.11709E-05   -0.83370E-06  1184   0.104E-02
   1 F= -.44477091E+03 E0= -.44477091E+03  d E =-.321089E-17
  in kB      -5.84541    -6.33498   -26.67175    -0.06411    -0.01916     0.92375
  largest force 275.4 meV/Å
point 2
DAV:   9    -0.444868577194E+03    0.67914E-06   -0.58540E-06  1080   0.104E-02
   1 F= -.44486858E+03 E0= -.44486858E+03  d E =-.727944E-19
  in kB      -0.51985    -0.16637   -16.20063    -0.04867     0.01070     0.57118
  largest force 47.8 meV/Å
point 3
DAV:  10    -0.444877374433E+03   -0.86913E-06   -0.32389E-06   848   0.658E-03
   1 F= -.44487737E+03 E0= -.44487737E+03  d E =-.161511E-16
  in kB      -0.19500    -0.11334   -14.80867    -0.01824     0.15252    -0.17437
  largest force 24.0 meV/Å
point 4
DAV:   9    -0.444880102807E+03   -0.17256E-06   -0.59306E-06  1000   0.786E-03
   1 F= -.44488010E+03 E0= -.44488010E+03  d E =-.431568E-14
  in kB      -0.16913    -0.15068   -14.53115     0.07138     0.08942    -0.27226
  largest force 16.1 meV/Å
point 5
DAV:  10    -0.444882069966E+03   -0.85511E-07   -0.69236E-06  1088   0.788E-03
   1 F= -.44488207E+03 E0= -.44488207E+03  d E =-.336470E-11
  in kB      -0.26501    -0.24016   -14.21412     0.04762     0.06270    -0.17829
  largest force 19.3 meV/Å
point 6
DAV:   6    -0.444882725562E+03    0.11909E-05   -0.70088E-06  1056   0.131E-02
   1 F= -.44488273E+03 E0= -.44488273E+03  d E =-.511431E-30
  in kB      -0.19178    -0.18197   -14.40948    -0.02032     0.09478    -0.12177
  largest force 6.9 meV/Å
```

The last point's cell, positions and forces are:

```
  volume of cell :      910.03
      direct lattice vectors                 reciprocal lattice vectors
     6.606218166 -0.039412140  0.449706898     0.153512935 -0.000649024 -0.031499453
    -0.008456761  7.686094310 -0.199580778     0.002140355  0.129585907 -0.020085074
     3.726510152  2.744564985 18.104638693    -0.003789562  0.001444642  0.055795476

 POSITION                                       TOTAL-FORCE (eV/Angst)
 -----------------------------------------------------------------------------------
      3.86905      7.67479     16.18090        -0.004334      0.000694      0.002029
      6.66307      3.70339     10.43081         0.002210     -0.001439      0.000637
      3.19454      2.74177      7.87901        -0.001465      0.002810      0.000009
      3.38448      1.02211      4.37512         0.001591     -0.002502     -0.001627
      2.24850      4.90869      9.07833        -0.001220     -0.001403      0.000515
      0.78694      4.98580      0.70205         0.000026      0.000951     -0.000469
      5.61670      3.69056      7.92808         0.004309      0.003620     -0.000472
      8.36823      9.05341     17.21530         0.005067     -0.001960      0.003291
      2.29036      3.19553      5.55801         0.001110      0.001992     -0.001901
      4.59041      6.45457      3.52656        -0.003007     -0.000487     -0.000446
      5.45408      2.52670      3.74944        -0.002787      0.000739     -0.001798
      5.55074      6.05427     10.92053         0.001380     -0.001399     -0.003244
      5.99874      6.28507     15.49139         0.000707      0.001077      0.000054
      1.16670      7.40200      4.25764         0.002141     -0.001482     -0.002237
      9.26439      5.26929     17.14951         0.001831      0.000247      0.000154
      3.08480      7.55084     13.52918         0.002840     -0.001316     -0.000761
      5.14973      9.94128     15.57349        -0.000828      0.000616      0.000604
      3.95756      8.00601      6.90502        -0.001018     -0.002751     -0.001306
      7.57995      3.71862     13.01402        -0.000432      0.001032     -0.000605
      2.82794      1.24517      1.58380        -0.000107      0.001806     -0.000145
      4.62635      2.32198     11.28653         0.003054     -0.000807      0.001700
      7.98110      9.07573      9.69809        -0.001656     -0.000339      0.004757
      6.38248      0.37402      1.53102        -0.003179     -0.001561     -0.001522
      3.87230      4.22736      1.41669         0.000393     -0.000855      0.001752
      6.62814      8.29154     13.07730        -0.004171      0.004446     -0.003143
      4.01339      4.43952     13.68625        -0.000146      0.000173      0.001016
      6.92787      6.71841      7.62024        -0.002307     -0.001901      0.003157
 -----------------------------------------------------------------------------------
    total drift:                               -0.003724      0.001486      0.005571
```

The levels, in eV, are:

```
on the mesh  k = 0.0000 0.0000 0.0000  highest filled 0.3754  lowest empty 4.7256
```

The gap is 4.7256 − 0.3754 = 4.3502 eV.

The table follows the longest of each kind of bond that the unstrained crystal has, which are the contacts within 1.2 times an atom's nearest distance and under 1 Å longer than the sum of the covalent radii, or else under 1.1 times that sum, counting only a cation's distances to anions. Together, the steps are:

| strain (%) | stress (GPa) | energy (meV/atom) | volume (Å³/atom) | space group | gap on the mesh (eV) | longest Ba–Br (Å) | longest Mg–Br (Å) |
| --- | --- | --- | --- | --- | --- | --- | --- |
| 0.00 | -0.004 | 0.00 | 31.759 | P1 | 4.766 | 3.818 | 2.980 |
| 3.00 | 0.599 | 1.82 | 31.971 | P1 | 4.675 | 3.946 | 2.921 |
| 6.09 | 1.098 | 6.95 | 32.238 | P1 | 4.587 | 4.081 | 2.921 |
| 9.29 | 1.388 | 14.55 | 32.539 | P1 | 4.519 | 4.175 | 2.993 |
| 12.60 | 1.479 | 22.94 | 32.900 | P1 | 4.522 | 4.702 | 3.009 |
| 16.02 | 1.505 | 32.22 | 33.367 | P1 | 4.445 | 4.644 | 3.477 |
| 19.60 | 1.419 | 41.21 | 33.705 | P1 | 4.350 | 4.957 | 3.720 |

In the relaxed steps the other five stresses stay within 0.013 GPa of the unstrained cell's. The first step's rise in stress over its strain is 20.1 GPa, where the elastic tensor, calculated separately, gives 21.7 for a very small one. The work of a step is the mean of stress times volume at its two ends, times its logarithmic strain, summed over the components. Up to step 5 that comes to 32.1 meV per atom, against a rise in energy of 32.2.

The highest stress is 1.51 GPa, at step 5, so the peak lies at a strain between 12.6 and 19.6%. If the curve bends downwards, no step rises by more than the one before it, so the peak is at most 2 × 1.479 − 1.388 = 1.57 GPa. The strength is then 1.51 to 1.57 GPa. At step 6 the bond that has stretched most in proportion, which need not be the longest, is Ba–Br, from 3.38 Å at rest to 4.72. By the last relaxed step a new bond has formed, Ba–Br, from 4.02 Å at rest to 3.65, so the structure is rearranging and not only stretching. A contact that was no bond at rest counts as a new one once it comes from beyond 1.25 to within 1.15 times its atom's nearest distance at rest, or from beyond 1.5 to within 1.2, if it is then under 1 Å longer than the sum of the covalent radii.

### The pull along [0 1 0]

In Cartesian axes the pull is along (0.01, 1.00, 0.00). Each step adds a strain of 3% to the last cell. At step 6 the stress fell when the relaxation started from the guess, so that run is set aside, and from that step on the listings are of runs without one.

Step 1:

```
point 1
DAV:  10    -0.445960659603E+03    0.21758E-06   -0.17095E-06   816   0.603E-03
   1 F= -.44596066E+03 E0= -.44596066E+03  d E =-.126077E-22
  in kB       0.01242    -4.56984     0.03135    -0.01500     0.06299     0.03286
  largest force 9.1 meV/Å
point 2
DAV:   8    -0.445961072863E+03   -0.50352E-06   -0.18197E-06   760   0.560E-03
   1 F= -.44596107E+03 E0= -.44596107E+03  d E =-.232428E-20
  in kB      -0.18323    -4.59923    -0.15719    -0.03881     0.03926     0.00982
  largest force 2.1 meV/Å
```

The last point's cell, positions and forces are:

```
  volume of cell :      866.14
      direct lattice vectors                 reciprocal lattice vectors
     6.939170909 -0.008873086 -0.024565048     0.144014719 -0.000675086 -0.026511717
     0.037802545  8.383436155 -0.008125379     0.000056009  0.119256163 -0.027254837
     2.754411268  3.398413463 14.875745312     0.000237849  0.000064025  0.067164855

 POSITION                                       TOTAL-FORCE (eV/Angst)
 -----------------------------------------------------------------------------------
      2.90795      8.64573     13.35919        -0.000060     -0.000044     -0.000376
      6.46056      4.37661      8.27287         0.000195     -0.000566     -0.000194
      3.01292      3.38515      6.52692         0.000693     -0.000659     -0.000063
      3.42939      1.09296      3.44133        -0.000562      0.000220      0.000636
      1.78652      5.56461      7.51305        -0.000116     -0.001249      0.000111
      0.74180      5.39745      0.99562        -0.000005      0.000969     -0.000431
      5.30125      4.65198      5.96906         0.000151     -0.000821      0.001236
      7.60527     10.00813     13.82774         0.000185      0.000161      0.000620
      2.20946      3.45990      4.08014        -0.000106     -0.001213     -0.001272
      4.86215      7.10086      3.05967        -0.000397      0.000728     -0.001460
      5.69410      2.35054      3.08947         0.000186      0.000745     -0.001971
      5.44984      6.87932      8.93853         0.000649     -0.000316      0.000917
      5.16152      7.29852     12.89484        -0.000365      0.000139      0.001150
      1.47964      7.86327      3.57375         0.000381      0.001638     -0.001069
      8.67555      6.23022     13.80291        -0.000127      0.000186      0.000627
      2.32991      8.46992     10.76078        -0.000069     -0.000734      0.001451
      4.04554     11.09847     12.83010        -0.000139     -0.000273      0.001213
      3.73995      9.25082      6.10143         0.000603      0.001690     -0.001057
      7.15091      4.22181     10.79199        -0.000082     -0.000623      0.000866
      2.91693      1.36045      0.86684        -0.000024      0.000838     -0.000092
      4.15065      3.05285      8.97277         0.000358     -0.000607      0.000851
      7.55341      2.02710      7.66355        -0.000321     -0.000812     -0.000604
      6.73512      0.22970      0.85609        -0.000105      0.000235      0.000298
      3.92830      4.43728      1.25120        -0.000616      0.000365     -0.001874
      6.19617      9.51591     10.81362        -0.000071     -0.000157      0.000812
      3.26836      5.38706     11.01176         0.000308      0.000057      0.000517
      6.50314      7.72172      5.93463        -0.000543      0.000104     -0.000842
 -----------------------------------------------------------------------------------
    total drift:                                0.001460      0.001321     -0.000307
```

The levels, in eV, are:

```
on the mesh  k = 0.0000 0.0000 0.0000  highest filled 0.5193  lowest empty 5.2178
```

The gap is 5.2178 − 0.5193 = 4.6985 eV.

Step 2:

```
point 1
DAV:  10    -0.445851195540E+03    0.28243E-06   -0.20230E-06   856   0.638E-03
   1 F= -.44585120E+03 E0= -.44585120E+03  d E =-.190169E-13
  in kB       0.00854    -9.26246     0.13010    -0.09769     0.02289     0.06201
  largest force 10.6 meV/Å
point 2
DAV:   8    -0.445851837479E+03   -0.44266E-06   -0.15672E-06   776   0.629E-03
   1 F= -.44585184E+03 E0= -.44585184E+03  d E =-.123604E-10
  in kB      -0.16068    -9.47547    -0.14483    -0.06862     0.03582     0.01148
  largest force 2.8 meV/Å
```

The last point's cell, positions and forces are:

```
  volume of cell :      874.85
      direct lattice vectors                 reciprocal lattice vectors
     6.884627248 -0.012177280 -0.047332004     0.145068951 -0.000641348 -0.026336096
     0.033595229  8.635029333 -0.025229094     0.000016701  0.115727408 -0.027344454
     2.681710669  3.469988787 14.687350863     0.000467533  0.000196723  0.067953955

 POSITION                                       TOTAL-FORCE (eV/Angst)
 -----------------------------------------------------------------------------------
      2.84750      8.88854     13.18262        -0.000335     -0.000078     -0.000540
      6.39576      4.44992      8.14640         0.000356     -0.000914      0.000192
      2.95980      3.44903      6.43851         0.000365     -0.000989      0.000158
      3.38675      1.14856      3.37166        -0.000506      0.000368      0.000588
      1.75073      5.65853      7.40534        -0.000038     -0.001892      0.000460
      0.75542      5.62523      1.00065        -0.000438      0.000636     -0.000113
      5.22570      4.77328      5.85687        -0.000621     -0.001035     -0.000294
      7.48023     10.22773     13.62691         0.000108      0.000032      0.000756
      2.16751      3.52283      4.00030         0.000197     -0.001622     -0.001605
      4.76511      7.33967      2.97687        -0.000571      0.000884     -0.001807
      5.64372      2.38720      3.00949         0.000103      0.001204     -0.001792
      5.42347      7.01472      8.85001         0.000602     -0.000461      0.001387
      5.10226      7.54944     12.71739        -0.000379      0.000014      0.000640
      1.41924      8.20067      3.53154         0.000206      0.001638     -0.000904
      8.60532      6.42394     13.63746         0.000074      0.000398      0.000682
      2.27122      8.65444     10.58991         0.000215     -0.000437      0.001137
      3.93309     11.38288     12.61607        -0.000394     -0.000065      0.000634
      3.73246      9.56815      6.01506        -0.000003      0.002467     -0.001287
      7.08543      4.26541     10.66128        -0.000172     -0.000549      0.000735
      2.86517      1.43285      0.80225        -0.000037      0.000763     -0.000443
      4.07439      3.16621      8.86897         0.000624     -0.000140      0.001022
      7.44439      2.07793      7.50677         0.000349     -0.000406     -0.000425
      6.63953      0.22456      0.79143        -0.000028      0.000753      0.000138
      3.90913      4.54271      1.23239         0.000744     -0.000712      0.000366
      6.09711      9.78756     10.61566        -0.000028     -0.000215      0.000598
      3.22672      5.54524     10.89399         0.000035      0.000503      0.000554
      6.39240      7.86332      5.85220        -0.000428     -0.000146     -0.000838
 -----------------------------------------------------------------------------------
    total drift:                                0.000554      0.001242     -0.000588
```

The levels, in eV, are:

```
on the mesh  k = 0.0000 0.0000 0.0000  highest filled 0.4746  lowest empty 5.0928
```

The gap is 5.0928 − 0.4746 = 4.6182 eV.

Step 3:

```
point 1
DAV:  10    -0.445660867553E+03    0.67121E-07   -0.43487E-06  1048   0.728E-03
   1 F= -.44566087E+03 E0= -.44566087E+03  d E =-.726762E-11
  in kB       0.00994   -14.16459     0.14767    -0.09501     0.03166     0.00386
  largest force 10.5 meV/Å
point 2
DAV:   8    -0.445661377043E+03   -0.54493E-06   -0.89358E-07   760   0.790E-03
   1 F= -.44566138E+03 E0= -.44566138E+03  d E =-.704259E-22
  in kB      -0.13511   -14.32016    -0.11572    -0.09973     0.04229     0.00775
  largest force 2.2 meV/Å
```

The last point's cell, positions and forces are:

```
  volume of cell :      883.34
      direct lattice vectors                 reciprocal lattice vectors
     6.831651972 -0.011394598 -0.067084139     0.146118837 -0.000690485 -0.026222203
     0.034728085  8.894156074 -0.040685199    -0.000082516  0.112307998 -0.027479311
     2.618176362  3.548754285 14.495903673     0.000675977  0.000312016  0.068786529

 POSITION                                       TOTAL-FORCE (eV/Angst)
 -----------------------------------------------------------------------------------
      2.79809      9.14508     13.00764        -0.000120     -0.000129     -0.000367
      6.34522      4.52787      8.02008         0.000396     -0.000713     -0.000013
      2.90051      3.50642      6.35852        -0.000059     -0.000540      0.000280
      3.34281      1.21225      3.30455         0.000122      0.000583      0.000106
      1.72347      5.76346      7.29762         0.000368      0.000207     -0.000775
      0.76876      5.85398      1.01226        -0.000479     -0.000114     -0.000310
      5.15596      4.88948      5.74511        -0.000361     -0.000436      0.000065
      7.37297     10.46783     13.42895         0.000087     -0.000572      0.000473
      2.12533      3.58619      3.92414         0.000366     -0.000910     -0.001235
      4.67074      7.58700      2.89053        -0.000368      0.000473     -0.001375
      5.58975      2.43604      2.92204        -0.000521      0.000263     -0.000552
      5.40173      7.16907      8.75752         0.001188      0.000008      0.001622
      5.04786      7.80889     12.53936        -0.000461      0.000351      0.000661
      1.36180      8.55427      3.49891         0.000033      0.001684     -0.001046
      8.53871      6.63417     13.46667         0.001075      0.000320      0.001118
      2.22611      8.85943     10.41979         0.000432     -0.000219      0.001469
      3.84177     11.67804     12.41043        -0.000235      0.000080      0.000599
      3.75215      9.89579      5.92649        -0.000707      0.000273     -0.000611
      7.02970      4.32685     10.53348        -0.000327     -0.000190      0.001004
      2.81199      1.50206      0.73766         0.000593      0.000278     -0.000371
      4.02038      3.28630      8.76598         0.000177     -0.000115      0.000547
      7.37272      2.15047      7.35902        -0.000440      0.000288     -0.000802
      6.54605      0.22823      0.72972         0.000092      0.000269     -0.000546
      3.88402      4.65733      1.21153         0.001153     -0.001561     -0.000129
      6.01445     10.07282     10.42366         0.000418      0.000789      0.000532
      3.19070      5.71515     10.76855        -0.000586      0.000458      0.000562
      6.27789      7.98987      5.75364        -0.001837     -0.000826     -0.000906
 -----------------------------------------------------------------------------------
    total drift:                               -0.000697      0.000545     -0.000811
```

The levels, in eV, are:

```
on the mesh  k = 0.0000 0.0000 0.0000  highest filled 0.4297  lowest empty 4.9579
```

The gap is 4.9579 − 0.4297 = 4.5282 eV.

Step 4:

```
point 1
DAV:  10    -0.445396425470E+03   -0.74406E-06   -0.89317E-06  1192   0.913E-03
   1 F= -.44539643E+03 E0= -.44539643E+03  d E =-.123077E-19
  in kB       0.08768   -17.65549     0.18988    -0.14625    -0.03910     0.06959
  largest force 11.0 meV/Å
point 2
DAV:   8    -0.445397194644E+03   -0.10215E-05   -0.95346E-07   768   0.600E-03
   1 F= -.44539719E+03 E0= -.44539719E+03  d E =-.116324E-20
  in kB      -0.12392   -18.03392    -0.11439    -0.11167     0.05033     0.00722
  largest force 2.2 meV/Å
```

The last point's cell, positions and forces are:

```
  volume of cell :      891.82
      direct lattice vectors                 reciprocal lattice vectors
     6.777059818  0.000968598 -0.077587505     0.147255748 -0.000974350 -0.026291978
     0.051328165  9.160933465 -0.052015419    -0.000332353  0.109003938 -0.027669379
     2.579922122  3.641471656 14.314643691     0.000796940  0.000390809  0.069615483

 POSITION                                       TOTAL-FORCE (eV/Angst)
 -----------------------------------------------------------------------------------
      2.78514      9.42266     12.84633        -0.000080     -0.000299     -0.000072
      6.32401      4.63893      7.91997         0.001123     -0.000485     -0.000558
      2.85417      3.56543      6.29615         0.000145      0.000531      0.000475
      3.29053      1.29281      3.24958        -0.000378      0.000397      0.000363
      1.72248      5.89559      7.19290         0.000544     -0.000484     -0.000514
      0.78605      6.07513      1.03448        -0.000777     -0.000106     -0.000405
      5.11402      4.98313      5.63979        -0.000883     -0.000751     -0.000173
      7.30391     10.73819     13.25057        -0.000195      0.000159      0.000585
      2.08895      3.66059      3.86254         0.000219     -0.000742     -0.001276
      4.57145      7.83858      2.79273        -0.000076     -0.000356     -0.001753
      5.53025      2.49784      2.83026         0.000547     -0.000655     -0.001008
      5.39380      7.34977      8.66064        -0.000740      0.001638      0.001345
      5.02352      8.08608     12.36828        -0.000072      0.000073     -0.000309
      1.30972      8.93099      3.49561        -0.000287      0.001928     -0.000176
      8.49709      6.87305     13.30873         0.001058      0.000367      0.001526
      2.21558      9.09314     10.26152         0.000484      0.000569      0.000517
      3.79803     11.98183     12.23333         0.000298     -0.000451     -0.000417
      3.82290     10.23817      5.84359         0.000504      0.000030      0.000414
      6.98947      4.43839     10.43856        -0.000031     -0.000409      0.000920
      2.75244      1.56734      0.68098        -0.000236      0.000069      0.000620
      4.00098      3.42754      8.67702         0.000583      0.000024      0.000721
      7.35457      2.28028      7.25914        -0.001313      0.000450     -0.000337
      6.45300      0.23819      0.68075         0.000402      0.000017     -0.000736
      3.85725      4.77993      1.18693         0.000573     -0.000380      0.000331
      5.97326     10.39068     10.25065        -0.000456     -0.000068      0.000300
      3.17609      5.91095     10.64481        -0.001339      0.000092      0.000911
      6.14638      8.06897      5.62635         0.000385     -0.001160     -0.001292
 -----------------------------------------------------------------------------------
    total drift:                               -0.000285     -0.000899     -0.000121
```

The levels, in eV, are:

```
on the mesh  k = 0.0000 0.0000 0.0000  highest filled 0.3834  lowest empty 4.8210
```

The gap is 4.8210 − 0.3834 = 4.4376 eV.

Step 5:

```
point 1
DAV:  10    -0.445079289983E+03   -0.12012E-05   -0.71044E-06  1160   0.907E-03
   1 F= -.44507929E+03 E0= -.44507929E+03  d E =-.112932E-16
  in kB      -0.02499   -19.56730     0.20647    -0.15877     0.01614     0.06602
  largest force 22.7 meV/Å
point 2
DAV:   9    -0.445081159699E+03    0.13955E-06   -0.44008E-06  1072   0.573E-03
   1 F= -.44508116E+03 E0= -.44508116E+03  d E =-.223919E-22
  in kB      -0.19932   -20.34707    -0.19626    -0.14020     0.06599    -0.00704
  largest force 3.6 meV/Å
```

The last point's cell, positions and forces are:

```
  volume of cell :      899.89
      direct lattice vectors                 reciprocal lattice vectors
     6.733679236  0.019673463 -0.083836920     0.148181236 -0.001366567 -0.026503499
     0.076931863  9.435657608 -0.056392555    -0.000657840  0.105818945 -0.028005031
     2.558233985  3.750053568 14.109743331     0.000877830  0.000414808  0.070603606

 POSITION                                       TOTAL-FORCE (eV/Angst)
 -----------------------------------------------------------------------------------
      2.79684      9.72573     12.66920         0.000090     -0.000935      0.000216
      6.33189      4.79150      7.82405        -0.001614      0.001977     -0.002391
      2.86429      3.64585      6.22291        -0.001739      0.000908      0.000141
      3.23719      1.36781      3.19874        -0.000621     -0.001451      0.001800
      1.74283      6.05224      7.06947         0.002507      0.000777     -0.002461
      0.79280      6.26638      1.07853         0.001311     -0.000718     -0.001897
      5.10736      5.08036      5.51780        -0.000406     -0.001464     -0.000197
      7.26764     11.02936     13.05901         0.000143      0.000856      0.000393
      2.06123      3.73036      3.80513        -0.000040     -0.000112     -0.002033
      4.47717      8.10437      2.68707        -0.000833      0.000223     -0.001642
      5.47373      2.55418      2.73691        -0.000267     -0.001951      0.000306
      5.41203      7.53630      8.53736        -0.001025      0.001029      0.000625
      5.01222      8.37648     12.17086        -0.000239     -0.000411      0.000670
      1.26821      9.30214      3.51052        -0.000829      0.001188      0.000565
      8.46765      7.14517     13.11963         0.002439     -0.000671      0.001370
      2.22341      9.36946     10.07193        -0.000357      0.001016      0.000961
      3.79614     12.26194     12.06616        -0.001027      0.000785      0.000169
      3.91538     10.58456      5.77415         0.002213     -0.000491     -0.002152
      6.98134      4.58257     10.34734         0.000468      0.000348      0.002182
      2.68549      1.62472      0.62920         0.001647     -0.000914      0.001707
      4.01072      3.60506      8.58815         0.000369      0.001422      0.000072
      7.36578      2.45261      7.17882        -0.001765      0.000014      0.000544
      6.37648      0.24308      0.63735         0.000983     -0.002117      0.000064
      3.83325      4.90364      1.16370         0.001875      0.002415     -0.000120
      5.96123     10.73839     10.06851        -0.000407     -0.001126      0.000778
      3.13922      6.17054     10.46777        -0.001144     -0.000913     -0.001210
      6.03022      8.16929      5.47704        -0.001729      0.000315      0.001540
 -----------------------------------------------------------------------------------
    total drift:                               -0.000041     -0.000497      0.000187
```

The levels, in eV, are:

```
on the mesh  k = 0.0000 0.0000 0.0000  highest filled 0.3455  lowest empty 4.6956
```

The gap is 4.6956 − 0.3455 = 4.3501 eV.

Step 6:

```
point 1
DAV:  10    -0.444649955799E+03   -0.80269E-06   -0.63475E-06  1160   0.851E-03
   1 F= -.44464996E+03 E0= -.44464996E+03  d E =-.111931E-18
  in kB      -5.80878   -30.78438    -6.35967    -0.03405     0.18743     0.19040
  largest force 230.4 meV/Å
point 2
DAV:  11    -0.444731347706E+03    0.98983E-06   -0.62780E-06  1072   0.938E-03
   1 F= -.44473135E+03 E0= -.44473135E+03  d E =-.103594E-13
  in kB       0.13534   -21.11691    -0.49101    -0.10712    -0.10967    -0.15505
  largest force 115.9 meV/Å
point 3
DAV:  10    -0.444734886064E+03   -0.70679E-06   -0.39512E-06  1000   0.698E-03
   1 F= -.44473489E+03 E0= -.44473489E+03  d E =-.518319E-20
  in kB       0.40824   -20.27053     0.72992    -0.36514     0.13446     0.05139
  largest force 113.2 meV/Å
point 4
DAV:  10    -0.444742484153E+03   -0.33074E-06   -0.37698E-06   952   0.826E-03
   1 F= -.44474248E+03 E0= -.44474248E+03  d E =-.195704E-19
  in kB      -0.41180   -20.38619    -0.19888    -0.22429     0.01787     0.13949
  largest force 61.9 meV/Å
point 5
DAV:   9    -0.444740671394E+03   -0.46278E-06   -0.10555E-05  1240   0.975E-03
   1 F= -.44474067E+03 E0= -.44474067E+03  d E =-.513438E-16
  in kB      -0.35155   -20.58825    -0.67826     0.00618    -0.04461    -0.02129
  largest force 99.2 meV/Å
point 6
DAV:   9    -0.444744938133E+03   -0.11574E-06   -0.32545E-06   992   0.643E-03
   1 F= -.44474494E+03 E0= -.44474494E+03  d E =-.145318E-18
  in kB      -0.30967   -20.21057    -0.17791    -0.24083     0.09754     0.08598
  largest force 24.1 meV/Å
point 7
DAV:   8    -0.444746163932E+03   -0.12210E-05   -0.44810E-06   992   0.857E-03
   1 F= -.44474616E+03 E0= -.44474616E+03  d E =-.338033E-18
  in kB      -0.17109   -19.95397    -0.20971    -0.13025     0.04743    -0.00359
  largest force 9.1 meV/Å
point 8
DAV:   6    -0.444746600989E+03    0.69031E-06   -0.77090E-06  1064   0.121E-02
   1 F= -.44474660E+03 E0= -.44474660E+03  d E =-.117963E-18
  in kB      -0.20534   -19.84347    -0.20289    -0.13291     0.04061     0.01077
  largest force 11.1 meV/Å
point 9
DAV:   8    -0.444746762425E+03   -0.11349E-05   -0.12538E-05  1448   0.114E-02
   1 F= -.44474676E+03 E0= -.44474676E+03  d E =-.374189E-19
  in kB      -0.26100   -19.59035    -0.16958    -0.11630     0.02393     0.02754
  largest force 12.6 meV/Å
```

The last point's cell, positions and forces are:

```
  volume of cell :      904.40
      direct lattice vectors                 reciprocal lattice vectors
     6.730455084  0.008095439 -0.111977363     0.148139262 -0.001040604 -0.026467650
     0.059618756  9.718737898 -0.048416826    -0.000602158  0.102754414 -0.028764359
     2.486748294  3.868196126 13.766231181     0.001202877  0.000352930  0.072325063

 POSITION                                       TOTAL-FORCE (eV/Angst)
 -----------------------------------------------------------------------------------
      2.74111     10.02881     12.41397         0.003363      0.002199      0.001591
      6.32565      4.93135      7.63165        -0.003113      0.002424      0.001237
      2.88013      3.70017      6.09377        -0.000588      0.000465      0.000522
      3.20911      1.37765      3.10262         0.001424     -0.004134     -0.001606
      1.71108      6.21932      6.81683         0.001983      0.000327     -0.003260
      0.74708      6.37672      1.19710        -0.001704     -0.004326     -0.005370
      5.06824      5.20420      5.31435         0.000290      0.001938      0.003416
      7.20470     11.28936     12.74244         0.002449     -0.003416     -0.002184
      2.03495      3.72905      3.70386        -0.000480      0.006650      0.001366
      4.35937      8.42748      2.55559        -0.003293      0.005870     -0.000044
      5.43378      2.57124      2.62180        -0.001276     -0.003032      0.002845
      5.48679      7.67549      8.36043        -0.002363     -0.002693      0.002777
      4.90841      8.65593     11.84986        -0.003056      0.002420     -0.000030
      1.18939      9.64635      3.49065         0.000384     -0.002365     -0.002794
      8.36046      7.43670     12.74148         0.002394      0.004973     -0.004007
      2.17097      9.76638      9.73263         0.000036      0.004652      0.001577
      3.78007     12.46301     11.86581        -0.001536     -0.007651      0.003910
      3.94198     10.89993      5.71931        -0.000480     -0.000429     -0.000047
      7.05566      4.63991     10.13504         0.001765      0.001985     -0.002730
      2.61784      1.67363      0.54404         0.000905     -0.002375      0.000003
      3.99571      3.84364      8.45469         0.000092      0.004734     -0.000416
      7.34937      2.60462      6.97517         0.000009     -0.000473     -0.000792
      6.33594      0.24357      0.53697        -0.000340      0.003314     -0.003388
      3.80262      4.99885      1.14687         0.002014      0.001705     -0.002231
      5.87399     11.09071      9.78178        -0.000962     -0.002642     -0.000796
      2.91494      6.60329     10.05063         0.007628     -0.008418      0.005376
      5.92375      8.32301      5.28595        -0.005546     -0.001701      0.005077
 -----------------------------------------------------------------------------------
    total drift:                                0.000554     -0.000511      0.001194
```

The levels, in eV, are:

```
on the mesh  k = 0.0000 0.0000 0.0000  highest filled 0.3417  lowest empty 4.5888
```

The gap is 4.5888 − 0.3417 = 4.2471 eV.

The table follows the longest of each kind of bond that the unstrained crystal has, which are the contacts within 1.2 times an atom's nearest distance and under 1 Å longer than the sum of the covalent radii, or else under 1.1 times that sum, counting only a cation's distances to anions. Together, the steps are:

| strain (%) | stress (GPa) | energy (meV/atom) | volume (Å³/atom) | space group | gap on the mesh (eV) | longest Ba–Br (Å) | longest Mg–Br (Å) |
| --- | --- | --- | --- | --- | --- | --- | --- |
| 0.00 | -0.003 | 0.00 | 31.759 | P1 | 4.766 | 3.818 | 2.980 |
| 3.00 | 0.437 | 1.27 | 32.079 | P1 | 4.699 | 3.804 | 2.987 |
| 6.09 | 0.925 | 5.32 | 32.402 | P1 | 4.618 | 3.790 | 2.975 |
| 9.27 | 1.409 | 12.37 | 32.716 | P1 | 4.528 | 3.769 | 2.918 |
| 12.55 | 1.781 | 22.16 | 33.030 | P1 | 4.438 | 3.932 | 2.960 |
| 15.93 | 2.013 | 33.86 | 33.329 | P1 | 4.350 | 4.305 | 2.981 |
| 19.41 | 1.937 | 46.25 | 33.496 | P1 | 4.247 | 4.572 | 2.961 |

In the relaxed steps the other five stresses stay within 0.008 GPa of the unstrained cell's. The first step's rise in stress over its strain is 14.7 GPa, where the elastic tensor, calculated separately, gives 14.2 for a very small one. The work of a step is the mean of stress times volume at its two ends, times its logarithmic strain, summed over the components. Up to step 5 that comes to 33.8 meV per atom, against a rise in energy of 33.9.

The highest stress is 2.01 GPa, at step 5, so the peak lies at a strain between 12.6 and 19.4%. If the curve bends downwards, no step rises by more than the one before it, so the peak is at most 2 × 2.013 − 1.781 = 2.24 GPa. The strength is then 2.01 to 2.24 GPa. At step 6 the bond that has stretched most in proportion, which need not be the longest, is Ba–Br, from 3.32 Å at rest to 4.57.

### The pull along [1 0 0]

In Cartesian axes the pull is along (1.00, 0.00, 0.00). Each step adds a strain of 3% to the last cell. At step 5 the stress fell when the relaxation started from the guess, so that run is set aside, and from that step on the listings are of runs without one.

Step 1:

```
point 1
DAV:  10    -0.445947662184E+03   -0.17533E-06   -0.27955E-06   896   0.675E-03
   1 F= -.44594766E+03 E0= -.44594766E+03  d E =-.208332E-25
  in kB      -5.64613    -0.05997     0.16304     0.07503     0.05355    -0.05122
  largest force 9.1 meV/Å
point 2
DAV:   8    -0.445948007776E+03   -0.10337E-06   -0.99183E-07   672   0.423E-03
   1 F= -.44594801E+03 E0= -.44594801E+03  d E =-.388159E-20
  in kB      -5.86641    -0.16965    -0.15272    -0.01560     0.05422    -0.00112
  largest force 1.5 meV/Å
```

The last point's cell, positions and forces are:

```
  volume of cell :      865.91
      direct lattice vectors                 reciprocal lattice vectors
     7.207522944  0.018919071  0.001206699     0.138751548 -0.001187691 -0.026930177
     0.071217588  8.035135639  0.012561696    -0.000322205  0.124499157 -0.027438154
     2.931426310  3.304105993 14.957780498    -0.000010923 -0.000104460  0.066880054

 POSITION                                       TOTAL-FORCE (eV/Angst)
 -----------------------------------------------------------------------------------
      3.09136      8.32559     13.44284        -0.000119      0.000266     -0.000085
      6.76933      4.24988      8.35077        -0.000325     -0.000468      0.000096
      3.26177      3.33585      6.55834         0.000408      0.000072     -0.000229
      3.57158      1.02608      3.48352         0.000118      0.000190     -0.000017
      1.88478      5.39738      7.56708         0.000513     -0.000575     -0.000172
      0.77688      5.09913      0.99598        -0.000062     -0.000162     -0.000128
      5.59365      4.48659      6.03469         0.000021     -0.000104     -0.000597
      8.06139      9.74173     13.94535         0.000377     -0.000461      0.000364
      2.35075      3.38223      4.13719         0.000016     -0.000680     -0.000915
      5.13300      6.80084      3.10254         0.000022      0.000421     -0.000927
      5.85159      2.33340      3.12106        -0.000217     -0.000228     -0.000748
      5.66867      6.67908      8.96924         0.001128     -0.000080      0.000406
      5.34171      6.95245     12.97198        -0.000565      0.000684      0.000106
      1.62429      7.44694      3.64407         0.000122      0.000034     -0.000481
      9.01463      6.01202     13.87055         0.000637      0.000076      0.000734
      2.47927      8.23010     10.85507        -0.000351     -0.000223      0.001015
      4.34494     10.70335     12.96251        -0.000423     -0.000370      0.000281
      3.90682      8.84350      6.15530        -0.000359      0.000637     -0.000646
      7.48291      4.16178     10.85960        -0.000647      0.000131      0.001032
      3.02760      1.26705      0.92422         0.000193      0.000061     -0.000226
      4.43727      2.90857      9.01680         0.000600      0.000040      0.000503
      7.90876      1.93135      7.81180         0.000417      0.000246     -0.000344
      7.09112      0.27742      0.94070         0.000068     -0.000554     -0.000107
      3.99608      4.31736      1.21699        -0.000173     -0.000024      0.000054
      6.57484      9.13661     10.97121         0.000586      0.000753      0.000553
      3.36858      5.17443     11.00902        -0.000786     -0.000498      0.000770
      6.79151      7.54447      5.95315        -0.001202      0.000817     -0.000292
 -----------------------------------------------------------------------------------
    total drift:                               -0.000510     -0.000314     -0.000791
```

The levels, in eV, are:

```
on the mesh  k = 0.0000 0.0000 0.0000  highest filled 0.3079  lowest empty 5.2048
```

The gap is 5.2048 − 0.3079 = 4.8969 eV.

Step 2:

```
point 1
DAV:  10    -0.445821702779E+03   -0.38310E-07   -0.21114E-06   816   0.663E-03
   1 F= -.44582170E+03 E0= -.44582170E+03  d E =-.475658E-22
  in kB      -9.76172     0.07396     0.21755     0.04434     0.04092    -0.05096
  largest force 15.1 meV/Å
point 2
DAV:   8    -0.445822293660E+03    0.87939E-07   -0.46046E-06  1048   0.851E-03
   1 F= -.44582229E+03 E0= -.44582229E+03  d E =-.112977E-19
  in kB     -10.17778    -0.21310    -0.16103    -0.03358     0.05408     0.00103
  largest force 4.7 meV/Å
```

The last point's cell, positions and forces are:

```
  volume of cell :      876.50
      direct lattice vectors                 reciprocal lattice vectors
     7.423876185  0.051363556  0.004579054     0.134729791 -0.001809752 -0.027152601
     0.108639606  7.943749708  0.009604131    -0.000854277  0.125930132 -0.027554809
     3.040747070  3.274291450 14.869793451    -0.000040937 -0.000080779  0.067276588

 POSITION                                       TOTAL-FORCE (eV/Angst)
 -----------------------------------------------------------------------------------
      3.22426      8.24261     13.36102         0.000462      0.000042      0.000265
      7.02286      4.19891      8.32662        -0.000894      0.000670     -0.000164
      3.52119      3.38371      6.48484         0.002387      0.000508     -0.000729
      3.66505      1.02555      3.45461         0.000627     -0.000054      0.000773
      1.97351      5.29119      7.53222         0.000699     -0.000871     -0.000085
      0.83737      5.03229      0.99750         0.001357      0.002901     -0.000941
      5.87087      4.43554      5.98320         0.001301     -0.001068     -0.001066
      8.39870      9.68870     13.87933         0.001023     -0.000684      0.000165
      2.49616      3.41137      4.11152         0.001764     -0.000731     -0.000764
      5.29532      6.74343      3.06617         0.000361      0.000856     -0.001625
      5.96095      2.34394      3.06598        -0.000905     -0.000347     -0.000717
      5.87414      6.60455      8.91408         0.000530     -0.000542      0.000230
      5.47636      6.86238     12.87219        -0.000749      0.000168      0.000902
      1.69938      7.40381      3.67211        -0.000344      0.001102     -0.000731
      9.31158      5.98626     13.79354         0.000454      0.000396      0.000693
      2.57500      8.16688     10.78885        -0.000114      0.000324      0.001940
      4.52470     10.59257     12.88381        -0.000638      0.000012      0.000641
      4.05598      8.77518      6.12312        -0.001613      0.002249     -0.000923
      7.75407      4.14421     10.82003         0.000014     -0.000084      0.001355
      3.07550      1.25805      0.91731        -0.001035     -0.004537      0.000120
      4.64582      2.88895      8.96604         0.000548     -0.000072      0.000580
      8.09199      1.85575      7.83273        -0.000075     -0.000782     -0.000116
      7.34133      0.31464      0.95884         0.000158      0.000684     -0.000478
      4.06704      4.30168      1.16004        -0.000628     -0.000767     -0.001219
      6.85571      9.03326     10.93407         0.000255      0.000254      0.001603
      3.43522      5.11393     10.90611        -0.000477      0.000193      0.000499
      6.96909      7.51697      5.90134        -0.004470      0.000181     -0.000208
 -----------------------------------------------------------------------------------
    total drift:                               -0.002037      0.000456     -0.000484
```

The levels, in eV, are:

```
on the mesh  k = 0.0000 0.0000 0.0000  highest filled 0.1927  lowest empty 5.0516
```

The gap is 5.0516 − 0.1927 = 4.8589 eV.

Step 3:

```
point 1
DAV:  10    -0.445628829468E+03   -0.59865E-07   -0.30225E-06   952   0.660E-03
   1 F= -.44562883E+03 E0= -.44562883E+03  d E =-.334388E-20
  in kB     -13.48602     0.09928     0.09174     0.02032     0.04116    -0.06889
  largest force 15.4 meV/Å
point 2
DAV:   8    -0.445629397784E+03   -0.89398E-07   -0.29816E-06   880   0.701E-03
   1 F= -.44562940E+03 E0= -.44562940E+03  d E =-.574076E-17
  in kB     -13.93251    -0.15395    -0.15144    -0.00331     0.06141     0.00058
  largest force 3.2 meV/Å
```

The last point's cell, positions and forces are:

```
  volume of cell :      885.48
      direct lattice vectors                 reciprocal lattice vectors
     7.646668877  0.060619202  0.020774929     0.130866737 -0.002011007 -0.027566700
     0.122244808  7.830218193  0.009110764    -0.000937600  0.127757205 -0.027678776
     3.167808705  3.230297699 14.802810471    -0.000183087 -0.000075809  0.067610463

 POSITION                                       TOTAL-FORCE (eV/Angst)
 -----------------------------------------------------------------------------------
      3.36310      8.12573     13.30006         0.000303      0.000273      0.000552
      7.28970      4.13882      8.31370        -0.000546      0.000518     -0.000160
      3.74841      3.39205      6.44859         0.001368      0.000428     -0.000092
      3.74783      1.00546      3.44268         0.000529     -0.000893      0.000180
      2.09709      5.17665      7.52360        -0.000047      0.000477     -0.000379
      0.88596      4.94217      1.00222        -0.000277     -0.000487     -0.001158
      6.14121      4.35718      5.95460        -0.000308     -0.000206     -0.000455
      8.74712      9.58097     13.84760         0.000563     -0.000401     -0.000145
      2.65816      3.42570      4.09579         0.003209      0.000009      0.000039
      5.41989      6.63730      3.04987         0.000737     -0.000275     -0.000850
      6.06639      2.31879      3.02979        -0.001692      0.000549     -0.000542
      6.09730      6.51842      8.87062         0.000335     -0.000381      0.000382
      5.61500      6.73770     12.79098        -0.000470      0.000668      0.000611
      1.73042      7.34020      3.71182         0.000405      0.001091     -0.001037
      9.62742      5.90673     13.74441         0.000337      0.000197      0.000458
      2.67398      8.07545     10.74026        -0.000669     -0.000516      0.001399
      4.70133     10.44539     12.83170        -0.000131      0.000157      0.000625
      4.16121      8.65686      6.11249        -0.000131      0.000736     -0.001050
      8.03418      4.11448     10.79787        -0.000035      0.000215      0.000875
      3.12854      1.21220      0.91888         0.000078      0.000700      0.000164
      4.89451      2.84206      8.93898         0.000357     -0.000213      0.000366
      8.32648      1.78605      7.84396        -0.001145     -0.000727      0.000212
      7.59225      0.32930      0.99221         0.000046     -0.000232     -0.000029
      4.13331      4.25166      1.11321        -0.000414     -0.000709     -0.001585
      7.14717      8.89024     10.92824        -0.000723     -0.000003      0.001528
      3.51549      5.01923     10.81609         0.000122      0.000518      0.000462
      7.10416      7.48406      5.85221        -0.001801     -0.001493     -0.000370
 -----------------------------------------------------------------------------------
    total drift:                               -0.001106     -0.000200     -0.000496
```

The levels, in eV, are:

```
on the mesh  k = 0.0000 0.0000 0.0000  highest filled 0.1332  lowest empty 4.9081
```

The gap is 4.9081 − 0.1332 = 4.7749 eV.

Step 4:

```
point 1
DAV:  10    -0.445378216748E+03   -0.91279E-06   -0.47460E-06  1064   0.805E-03
   1 F= -.44537822E+03 E0= -.44537822E+03  d E =-.319400E-25
  in kB     -16.95514    -0.06536     0.06022     0.04096    -0.03298     0.12636
  largest force 17.9 meV/Å
point 2
DAV:   7    -0.445378941182E+03    0.13138E-05   -0.12778E-05  1176   0.109E-02
   1 F= -.44537894E+03 E0= -.44537894E+03  d E =-.145282E-24
  in kB     -16.87252    -0.16030    -0.14845    -0.00616     0.06097    -0.00417
  largest force 5.2 meV/Å
```

The last point's cell, positions and forces are:

```
  volume of cell :      892.38
      direct lattice vectors                 reciprocal lattice vectors
     7.876079827  0.046863876  0.053014039     0.127167586 -0.001825934 -0.028228141
     0.113340625  7.700006418  0.012524754    -0.000585516  0.129923963 -0.027863689
     3.318220481  3.176775251 14.743071537    -0.000456780 -0.000103809  0.067953647

 POSITION                                       TOTAL-FORCE (eV/Angst)
 -----------------------------------------------------------------------------------
      3.51413      7.97937     13.24808        -0.000107      0.000159      0.000096
      7.56806      4.06768      8.30758        -0.000357     -0.000615      0.000046
      3.98064      3.38095      6.42341        -0.000409      0.000023     -0.000014
      3.81330      0.96351      3.44824         0.000332     -0.000079      0.000246
      2.28330      5.04931      7.53457         0.000087     -0.000867     -0.000611
      0.91572      4.82225      1.01451         0.000745      0.000543     -0.000005
      6.42336      4.26801      5.93383        -0.004406      0.001108      0.000386
      9.11077      9.42318     13.83690         0.000388     -0.000076      0.001058
      2.82800      3.42367      4.08529        -0.001158     -0.002422     -0.002052
      5.49995      6.48760      3.06252         0.000437      0.000227     -0.002317
      6.17002      2.25492      3.01723         0.002066     -0.000680      0.000819
      6.34143      6.42144      8.82775         0.000309     -0.000413      0.001211
      5.77136      6.59233     12.71853        -0.002465     -0.000079     -0.000011
      1.71512      7.25748      3.76628         0.000959     -0.000481     -0.001476
      9.97304      5.77509     13.71861        -0.002235      0.003943     -0.002167
      2.78396      7.95787     10.69737        -0.000026     -0.000539      0.000425
      4.88032     10.26718     12.80021         0.000377      0.000717      0.001047
      4.21513      8.50773      6.12833         0.000253     -0.000564     -0.000175
      8.32825      4.07994     10.78488         0.001410     -0.001892      0.000809
      3.18463      1.13757      0.93089        -0.000178      0.000430     -0.000037
      5.18032      2.77353      8.92681         0.000305      0.000649      0.000902
      8.71154      9.41726      7.86562        -0.000442     -0.000039      0.000358
      7.84527      0.31339      1.04363        -0.000425      0.001117     -0.000804
      4.19208      4.17271      1.07801         0.001025      0.000114      0.000426
      7.45635      8.71614     10.93069         0.002994     -0.002730      0.003222
      3.61916      4.89238     10.73982        -0.000078      0.000401     -0.000152
      7.19195      7.47934      5.80562         0.000598      0.002046     -0.001231
 -----------------------------------------------------------------------------------
    total drift:                               -0.001140      0.000412     -0.000525
```

The levels, in eV, are:

```
on the mesh  k = 0.0000 0.0000 0.0000  highest filled 0.1060  lowest empty 4.7857
```

The gap is 4.7857 − 0.1060 = 4.6797 eV.

Step 5:

```
point 1
DAV:  10    -0.444994802837E+03   -0.67551E-06   -0.51511E-06  1072   0.807E-03
   1 F= -.44499480E+03 E0= -.44499480E+03  d E =-.132768E-21
  in kB     -29.06772    -5.68163    -5.91212     0.43574    -0.16305    -0.05439
  largest force 154.9 meV/Å
point 2
DAV:   9    -0.445081832906E+03   -0.68345E-06   -0.87276E-06  1216   0.966E-03
   1 F= -.44508183E+03 E0= -.44508183E+03  d E =-.380899E-20
  in kB     -18.98694    -0.47857    -0.00586    -0.06054     0.00333    -0.03357
  largest force 68.9 meV/Å
point 3
DAV:   9    -0.445087764544E+03   -0.12735E-05   -0.12844E-06   808   0.580E-03
   1 F= -.44508776E+03 E0= -.44508776E+03  d E =-.471232E-18
  in kB     -18.74941    -0.04789    -0.08805    -0.05226     0.05803     0.01980
  largest force 26.9 meV/Å
point 4
DAV:   9    -0.445090427795E+03   -0.10838E-05   -0.14582E-06   832   0.621E-03
   1 F= -.44509043E+03 E0= -.44509043E+03  d E =-.158333E-14
  in kB     -17.53900     0.11260    -0.26451     0.20156    -0.01993    -0.10626
  largest force 59.5 meV/Å
point 5
DAV:   9    -0.445092667507E+03   -0.14802E-06   -0.12963E-06   768   0.765E-03
   1 F= -.44509267E+03 E0= -.44509267E+03  d E =-.102511E-12
  in kB     -17.25662    -0.08762    -0.18822     0.09099     0.00280    -0.01028
  largest force 34.0 meV/Å
point 6
DAV:   8    -0.445094654944E+03    0.31029E-06   -0.11002E-05  1424   0.107E-02
   1 F= -.44509465E+03 E0= -.44509465E+03  d E =-.394270E-12
  in kB     -16.51285    -0.21389     0.02671    -0.03385     0.06500    -0.04768
  largest force 26.1 meV/Å
point 7
DAV:  10    -0.445095933828E+03   -0.86557E-06   -0.99581E-06  1360   0.106E-02
   1 F= -.44509593E+03 E0= -.44509593E+03  d E =-.322458E-12
  in kB     -14.75021    -0.32321     0.11879    -0.05482     0.01943    -0.08767
  largest force 84.3 meV/Å
point 8
DAV:   9    -0.445096016898E+03    0.14437E-06   -0.63542E-06  1184   0.922E-03
   1 F= -.44509602E+03 E0= -.44509602E+03  d E =-.140403E-11
  in kB     -16.37395    -0.34428    -0.06438    -0.05347     0.06425    -0.01081
  largest force 15.0 meV/Å
point 9
DAV:   9    -0.445097497087E+03   -0.86065E-07   -0.18136E-06   808   0.578E-03
   1 F= -.44509750E+03 E0= -.44509750E+03  d E =-.264458E-11
  in kB     -15.90119    -0.33511    -0.22197    -0.01049     0.05049    -0.01867
  largest force 15.1 meV/Å
point 10
DAV:   9    -0.445098064958E+03    0.26711E-06   -0.41643E-06  1104   0.679E-03
   1 F= -.44509806E+03 E0= -.44509806E+03  d E =-.183795E-11
  in kB     -15.14970    -0.29298    -0.32846     0.01437     0.04647    -0.06698
  largest force 20.5 meV/Å
point 11
DAV:   6    -0.445098397950E+03   -0.33170E-06   -0.12229E-05  1328   0.119E-02
   1 F= -.44509840E+03 E0= -.44509840E+03  d E =-.718080E-11
  in kB     -15.29440    -0.21536    -0.23209     0.00089     0.05671    -0.07251
  largest force 6.3 meV/Å
```

The last point's cell, positions and forces are:

```
  volume of cell :      892.44
      direct lattice vectors                 reciprocal lattice vectors
     8.112686365  0.012887718  0.134449114     0.123751570 -0.001417341 -0.029300385
     0.086205114  7.434021660  0.004487057     0.000242800  0.134530503 -0.027546142
     3.552655690  3.035867663 14.857957094    -0.001119897 -0.000027802  0.067577461

 POSITION                                       TOTAL-FORCE (eV/Angst)
 -----------------------------------------------------------------------------------
      3.74020      7.65673     13.35670         0.000241      0.000072     -0.001309
      7.70037      3.80861      8.51663        -0.000852      0.001699      0.000695
      4.17660      3.40768      6.20518         0.001359     -0.002246     -0.001815
      3.87225      0.86384      3.50084        -0.000740      0.000578      0.000525
      2.76160      4.90299      7.62082        -0.003289      0.001938      0.000440
      0.89553      4.57692      1.03211        -0.000154     -0.002136      0.001703
      6.72198      4.02596      6.04821         0.001620      0.002098     -0.003775
      9.55680      9.08248     14.02812        -0.001409     -0.000417      0.001263
      2.86221      3.34575      4.00872        -0.001091      0.000227      0.002192
      5.56304      6.17628      3.21350         0.000019     -0.000154      0.002860
      6.22847      2.19549      3.03524        -0.000661      0.000243      0.000171
      6.59074      6.17121      8.91597         0.000996     -0.001067     -0.001818
      6.01612      6.27179     12.82822         0.001293     -0.000227      0.001823
      1.64086      7.04853      3.87106        -0.001102      0.000798     -0.000581
     10.38597      5.47535     13.86149        -0.000715     -0.000228      0.001860
      3.01207      7.68620     10.79693        -0.000165      0.001901      0.000020
      5.13254      9.88971     12.99171        -0.000183      0.000465      0.002449
      4.26796      8.28320      6.19007         0.000853      0.002987     -0.003073
      8.72857      3.98143     10.88827         0.003709      0.002863      0.001125
      3.27226      0.96129      0.97933        -0.000610     -0.002164      0.002317
      5.60071      2.44441      9.19632         0.003120     -0.003937     -0.002703
      8.99858      1.62604      7.99521        -0.000941     -0.003914     -0.004793
      8.11363      0.31511      1.16622         0.000542      0.002383     -0.000107
      4.21341      4.03917      1.03794        -0.001000      0.001152     -0.000264
      7.91319      8.28975     11.10965        -0.000092     -0.001752     -0.002739
      3.83973      4.59045     10.78909        -0.000619     -0.002852     -0.001329
      7.28955      7.40697      5.91555        -0.000128      0.001691      0.004862
 -----------------------------------------------------------------------------------
    total drift:                                0.002034      0.000045      0.006002
```

The levels, in eV, are:

```
on the mesh  k = 0.0000 0.0000 0.0000  highest filled 0.1680  lowest empty 4.7618
```

The gap is 4.7618 − 0.1680 = 4.5938 eV.

The table follows the longest of each kind of bond that the unstrained crystal has, which are the contacts within 1.2 times an atom's nearest distance and under 1 Å longer than the sum of the covalent radii, or else under 1.1 times that sum, counting only a cation's distances to anions. Together, the steps are:

| strain (%) | stress (GPa) | energy (meV/atom) | volume (Å³/atom) | space group | gap on the mesh (eV) | longest Ba–Br (Å) | longest Mg–Br (Å) |
| --- | --- | --- | --- | --- | --- | --- | --- |
| 0.00 | -0.004 | 0.00 | 31.759 | P1 | 4.766 | 3.818 | 2.980 |
| 3.00 | 0.564 | 1.75 | 32.071 | P1 | 4.897 | 3.755 | 3.186 |
| 6.09 | 0.995 | 6.41 | 32.463 | P1 | 4.859 | 3.681 | 3.527 |
| 9.28 | 1.371 | 13.56 | 32.796 | P1 | 4.775 | 3.857 | 3.753 |
| 12.55 | 1.665 | 22.83 | 33.051 | P1 | 4.680 | 4.202 | 3.929 |
| 15.94 | 1.507 | 33.22 | 33.053 | P1 | 4.594 | 4.737 | 4.098 |

In the relaxed steps the other five stresses stay within 0.008 GPa of the unstrained cell's. The first step's rise in stress over its strain is 18.9 GPa, where the elastic tensor, calculated separately, gives 21.9 for a very small one. The work of a step is the mean of stress times volume at its two ends, times its logarithmic strain, summed over the components. Up to step 4 that comes to 22.7 meV per atom, against a rise in energy of 22.8.

The highest stress is 1.66 GPa, at step 4, so the peak lies at a strain between 9.3 and 15.9%. If the curve bends downwards, no step rises by more than the one before it, so the peak is at most 2 × 1.665 − 1.371 = 1.96 GPa. The strength is then 1.66 to 1.96 GPa. At step 5 the bond that has stretched most in proportion, which need not be the longest, is Mg–Br, from 2.98 Å at rest to 4.10.

### The shear on (0 0 −1) along [1 0 0]

In Cartesian axes the plane's normal is (0.00, 0.00, -1.00), and the side that it faces slides along (1.00, 0.00, 0.00). Each step adds a strain of 4% to the last cell. Step 7, where the stress falls, started without a guess.

Step 1:

```
point 1
DAV:  10    -0.445947798458E+03   -0.14910E-06   -0.21681E-06   864   0.646E-03
   1 F= -.44594780E+03 E0= -.44594780E+03  d E =-.471185E-16
  in kB      -0.22279    -0.16443    -0.19150    -0.00942     0.06925     4.37443
  largest force 7.2 meV/Å
point 2
DAV:   8    -0.445948034201E+03    0.86231E-07   -0.98541E-07   696   0.565E-03
   1 F= -.44594803E+03 E0= -.44594803E+03  d E =-.137551E-13
  in kB      -0.17237    -0.16128    -0.17271    -0.01792     0.05147     4.40159
  largest force 1.8 meV/Å
```

The last point's cell, positions and forces are:

```
  volume of cell :      858.58
      direct lattice vectors                 reciprocal lattice vectors
     6.996558270  0.008677466 -0.000294417     0.142927757 -0.000990687 -0.021112099
     0.058788628  8.194344111  0.013475606    -0.000152565  0.122081559 -0.027407801
     2.236210038  3.366104026 14.981065418     0.000002946 -0.000109833  0.066775165

 POSITION                                       TOTAL-FORCE (eV/Angst)
 -----------------------------------------------------------------------------------
      2.45621      8.49103     13.46496        -0.000059      0.000138     -0.000229
      6.20938      4.34075      8.35551         0.000158     -0.000287     -0.000057
      2.76863      3.34227      6.57201         0.000402      0.000207     -0.000437
      3.32736      1.06765      3.49722        -0.000505      0.000199      0.000223
      1.51749      5.50746      7.60095        -0.000126     -0.000593      0.000300
      0.75267      5.24208      1.00592        -0.000198      0.000198     -0.000348
      5.07145      4.61103      6.05206        -0.000963      0.000202      0.000253
      7.20305      9.86948     13.95200        -0.000021     -0.000339      0.000777
      2.08810      3.42040      4.08733         0.000364     -0.000928     -0.001362
      4.83786      6.93064      3.09385         0.000263      0.000414     -0.001005
      5.62530      2.31116      3.19876         0.000393     -0.000488     -0.001384
      5.15647      6.79936      9.00004         0.000380     -0.000367      0.000341
      4.71866      7.13595     13.03171        -0.000304      0.000199      0.000659
      1.41287      7.62234      3.64684         0.000167      0.000316     -0.000741
      8.23413      6.12656     13.88833        -0.000031     -0.000086      0.000224
      1.93964      8.35199     10.85478        -0.000569     -0.000130      0.001030
      3.64227     10.90290     12.97683        -0.000084     -0.000359      0.000797
      3.57058      9.03566      6.17693         0.000683      0.000966     -0.000861
      6.84679      4.17509     10.87999        -0.000298     -0.000653      0.000418
      2.90191      1.30273      0.91171         0.000324      0.000369      0.000200
      3.89260      2.99724      9.02815        -0.000006      0.000502      0.000346
      7.37770      2.03937      7.72754        -0.000569     -0.000228     -0.000411
      6.77142      0.25655      0.92218         0.001058     -0.000317     -0.000007
      3.93693      4.35003      1.24561         0.000037     -0.000078      0.000731
      5.84384      9.32041     10.97090        -0.001160     -0.000149      0.001244
      2.89281      5.29198     11.05260        -0.000038      0.000299      0.000608
      6.39501      7.63325      5.97904         0.000700      0.000993     -0.001310
 -----------------------------------------------------------------------------------
    total drift:                                0.001400      0.001245      0.000658
```

The levels, in eV, are:

```
on the mesh  k = 0.0000 0.0000 0.0000  highest filled 0.5416  lowest empty 5.3106
```

The gap is 5.3106 − 0.5416 = 4.7690 eV.

Step 2:

```
point 1
DAV:  10    -0.445809734920E+03   -0.27599E-06   -0.17275E-06   864   0.596E-03
   1 F= -.44580973E+03 E0= -.44580973E+03  d E =-.914127E-14
  in kB      -0.11645    -0.04670    -0.15770     0.00830     0.01476     8.45615
  largest force 9.5 meV/Å
```

The last point's cell, positions and forces are:

```
  volume of cell :      860.58
      direct lattice vectors                 reciprocal lattice vectors
     6.993346400  0.020193200 -0.000274000     0.142995948 -0.001209741 -0.015433908
     0.071938000  8.238577200  0.020752700    -0.000351775  0.121452766 -0.027595456
     1.641868900  3.400534400 14.945458600     0.000003110 -0.000168667  0.066947993

 POSITION                                       TOTAL-FORCE (eV/Angst)
 -----------------------------------------------------------------------------------
      1.92860      8.55781     13.43643         0.000599      0.001002      0.002991
      5.88330      4.38037      8.33172        -0.001669     -0.001018      0.000150
      2.46098      3.36333      6.54044         0.002329     -0.002843      0.000983
      3.17961      1.08797      3.50072         0.002528      0.003553     -0.000752
      1.20959      5.54679      7.60438        -0.001088      0.003709      0.001656
      0.78413      5.30700      1.01172         0.002818      0.000611     -0.003061
      4.75114      4.70087      6.04382         0.003419     -0.005407     -0.000175
      6.65480      9.92664     13.92973        -0.001099     -0.002030     -0.002162
      1.92691      3.43485      4.02664         0.001136     -0.001358      0.003222
      4.72234      6.97930      3.05990        -0.001451     -0.001340      0.001888
      5.50724      2.29264      3.25007        -0.002772      0.000107      0.009090
      4.83056      6.83937      9.00560         0.000846     -0.001414      0.003516
      4.20338      7.20130     13.03316        -0.001133      0.002995     -0.000398
      1.29359      7.66948      3.68644         0.000837      0.002796     -0.003087
      7.70743      6.19707     13.85770         0.000918      0.000528      0.001402
      1.46768      8.39702     10.82021        -0.000241      0.002363     -0.002072
      3.10960     10.97155     12.94535        -0.000980     -0.001208     -0.001288
      3.38763      9.12222      6.18938        -0.001690     -0.000151     -0.003580
      6.47810      4.14344     10.85347         0.003862      0.002042     -0.002243
      2.83134      1.31999      0.91027        -0.001028      0.001254      0.000575
      3.54767      3.05600      9.00058        -0.002657     -0.002843     -0.002766
      7.09358      2.11360      7.62447         0.000832     -0.000121     -0.008751
      6.70936      0.27095      0.93113         0.001211     -0.002922     -0.001026
      3.93757      4.35546      1.24626        -0.000828      0.000627      0.000378
      5.35651      9.37178     10.97457         0.001218      0.000104      0.002319
      2.47303      5.34218     11.01342        -0.002898     -0.001016      0.000962
      6.18674      7.68636      5.96549        -0.003020      0.001982      0.002227
 -----------------------------------------------------------------------------------
    total drift:                                0.000430      0.000041     -0.001195
```

The levels, in eV, are:

```
on the mesh  k = 0.0000 0.0000 0.0000  highest filled 0.5313  lowest empty 5.2798
```

The gap is 5.2798 − 0.5313 = 4.7485 eV.

Step 3:

```
point 1
DAV:  10    -0.445590272786E+03   -0.44688E-06   -0.21776E-06   864   0.604E-03
   1 F= -.44559027E+03 E0= -.44559027E+03  d E =-.151372E-29
  in kB       0.03241     0.09358    -0.01970    -0.00309     0.00110    11.98278
  largest force 18.3 meV/Å
point 2
DAV:   8    -0.445590957962E+03   -0.51787E-06   -0.96276E-07   736   0.661E-03
   1 F= -.44559096E+03 E0= -.44559096E+03  d E =-.315609E-24
  in kB      -0.15150    -0.15584    -0.15838    -0.03712     0.05306    11.87789
  largest force 2.1 meV/Å
```

The last point's cell, positions and forces are:

```
  volume of cell :      864.78
      direct lattice vectors                 reciprocal lattice vectors
     6.995880875  0.036498735 -0.000258721     0.142948903 -0.001534589 -0.009721458
     0.090520393  8.282624847  0.023593513    -0.000631365  0.120820408 -0.027675495
     1.052457417  3.426540928 14.934930116     0.000003474 -0.000190893  0.067000678

 POSITION                                       TOTAL-FORCE (eV/Angst)
 -----------------------------------------------------------------------------------
      1.40697      8.61887     13.42791         0.000129      0.000031     -0.000140
      5.57208      4.41508      8.31599         0.000188      0.000062     -0.000075
      2.17026      3.38601      6.51272        -0.000533     -0.000775      0.000000
      3.02796      1.11475      3.51237        -0.000234      0.000338      0.000328
      0.90595      5.59132      7.62261        -0.000034     -0.001020     -0.000027
      0.83839      5.39015      1.00648        -0.000009      0.000581     -0.000126
      4.44578      4.79114      6.04396        -0.000170      0.000249     -0.000341
      6.11846      9.97730     13.93208         0.000188     -0.000101      0.000603
      1.76692      3.44978      3.97772        -0.000099     -0.001056     -0.000446
      4.61680      7.02478      3.03040         0.000101      0.000420     -0.000520
      5.38220      2.27474      3.31751        -0.000220     -0.000575     -0.000943
      4.51000      6.86326      9.04111        -0.000197      0.000055     -0.000576
      3.68671      7.25527     13.05529        -0.000636      0.000343      0.001080
      1.17882      7.71696      3.72534        -0.000310      0.001680      0.000110
      7.18700      6.26788     13.86305        -0.000528     -0.000035      0.000020
      0.99164      8.43275     10.80752        -0.000342     -0.000244      0.000968
      2.59005     11.03307     12.92384        -0.000042     -0.000279      0.001263
      3.21657      9.20876      6.20452         0.001033      0.001333     -0.001233
      6.14013      4.08096     10.82468         0.000482     -0.000643     -0.000151
      2.75438      1.34567      0.91877         0.000116     -0.000072      0.000828
      3.21548      3.11151      8.98016        -0.000350      0.000137     -0.000494
      6.83638      2.19664      7.49771         0.000826     -0.000449     -0.000412
      6.64556      0.29175      0.94724         0.000554      0.000057      0.000141
      3.94491      4.36522      1.25559         0.000114     -0.000772     -0.000261
      4.86316      9.41124     11.00016        -0.000387     -0.000119      0.000432
      2.05699      5.38154     10.99052         0.000136     -0.000124      0.001091
      5.98972      7.74419      5.95410         0.000228      0.000978     -0.001122
 -----------------------------------------------------------------------------------
    total drift:                                0.001442      0.001372     -0.001294
```

The levels, in eV, are:

```
on the mesh  k = 0.0000 0.0000 0.0000  highest filled 0.5062  lowest empty 5.2187
```

The gap is 5.2187 − 0.5062 = 4.7125 eV.

Step 4:

```
point 1
DAV:  10    -0.445300092310E+03   -0.32443E-06   -0.16924E-06   848   0.534E-03
   1 F= -.44530009E+03 E0= -.44530009E+03  d E =-.240650E-19
  in kB      -0.01950     0.01372    -0.03201     0.03134     0.09669    14.83317
  largest force 12.6 meV/Å
point 2
DAV:   8    -0.445300591361E+03   -0.15643E-08   -0.16833E-06   704   0.628E-03
   1 F= -.44530059E+03 E0= -.44530059E+03  d E =-.101374E-17
  in kB      -0.15352    -0.18555    -0.16726    -0.03801     0.05656    14.90206
  largest force 2.3 meV/Å
```

The last point's cell, positions and forces are:

```
  volume of cell :      869.13
      direct lattice vectors                 reciprocal lattice vectors
     6.997992575  0.047569640 -0.000189672     0.142909937 -0.001754011 -0.003992262
     0.102908988  8.303247705  0.035751175    -0.000820306  0.120564736 -0.027815821
     0.460736977  3.457758577 14.973701720     0.000003769 -0.000287882  0.066850116

 POSITION                                       TOTAL-FORCE (eV/Angst)
 -----------------------------------------------------------------------------------
      0.89773      8.66712     13.46727        -0.000170     -0.000241     -0.000481
      5.24815      4.45354      8.33335         0.000036     -0.000140      0.000228
      1.88343      3.41531      6.50675        -0.000620     -0.000221      0.000134
      2.85224      1.15169      3.54412        -0.000394      0.000555      0.000203
      0.58500      5.63586      7.66624         0.000036     -0.000852     -0.000049
      0.91171      5.46291      0.99977        -0.000410     -0.000058      0.000140
      4.13616      4.87894      6.06939        -0.000270      0.000234     -0.000170
      5.59680     10.01481     13.97413         0.000676     -0.000428      0.000338
      1.58295      3.46243      3.95752        -0.000859     -0.001242     -0.001690
      4.51147      7.03223      3.01363         0.001103     -0.000979     -0.000757
      5.23779      2.24553      3.40055        -0.000089      0.000466     -0.000034
      4.15629      6.87332      9.11224         0.000224     -0.000049      0.000340
      3.17331      7.28942     13.11903        -0.001337      0.000248      0.000886
      1.06275      7.72229      3.77991        -0.000117      0.000686     -0.000732
      6.66174      6.32581     13.93572         0.000060      0.000537      0.000386
      0.51489      8.44528     10.84877        -0.000131     -0.000235      0.000955
      2.10033     11.06963     12.94576        -0.000696      0.000103      0.000212
      3.02304      9.27455      6.25014         0.000372      0.000712     -0.000673
      5.79100      4.02787     10.82786         0.000913     -0.000509     -0.000212
      2.66552      1.36883      0.94658        -0.000805      0.000693      0.000492
      2.87496      3.16340      8.98512        -0.000171     -0.000776     -0.000757
      6.56662      2.26932      7.43403         0.000290      0.000606     -0.001083
      6.57409      0.30229      0.97737         0.001565      0.001294      0.000687
      3.96543      4.36156      1.25536         0.001313     -0.000837      0.000250
      4.37431      9.43071     11.05357        -0.000313      0.000372      0.000594
      1.64622      5.40397     11.00590        -0.000043      0.000258      0.000456
      5.78793      7.80512      5.94894        -0.000162     -0.000197      0.000335
 -----------------------------------------------------------------------------------
    total drift:                                0.000438      0.000337      0.001846
```

The levels, in eV, are:

```
on the mesh  k = 0.0000 0.0000 0.0000  highest filled 0.4786  lowest empty 5.1472
```

The gap is 5.1472 − 0.4786 = 4.6686 eV.

Step 5:

```
point 1
DAV:   9    -0.444974248977E+03   -0.71237E-06   -0.71569E-06  1248   0.884E-03
   1 F= -.44497425E+03 E0= -.44497425E+03  d E =-.141674E-23
  in kB       0.05177    -0.09894    -0.13468    -0.05727    -0.05976    15.18414
  largest force 22.8 meV/Å
point 2
DAV:   8    -0.444974993826E+03   -0.62726E-07   -0.15292E-06   680   0.490E-03
   1 F= -.44497499E+03 E0= -.44497499E+03  d E =-.358319E-18
  in kB      -0.14821    -0.15715    -0.16459    -0.03462     0.05766    15.21046
  largest force 2.1 meV/Å
```

The last point's cell, positions and forces are:

```
  volume of cell :      877.71
      direct lattice vectors                 reciprocal lattice vectors
     6.971963482  0.076535792  0.000266485     0.143457678 -0.002379933  0.001713993
     0.135986850  8.274534929  0.107630169    -0.001329889  0.121243955 -0.028398137
    -0.123077613  3.573735474 15.263589404     0.000006873 -0.000854902  0.065715607

 POSITION                                       TOTAL-FORCE (eV/Angst)
 -----------------------------------------------------------------------------------
      0.53079      8.73388     13.75284        -0.000226      0.000301     -0.000444
      4.84766      4.55676      8.51266         0.000187     -0.000027     -0.000171
      1.48122      3.53619      6.71716        -0.000845     -0.000006     -0.000120
      2.44849      1.50200      3.74688        -0.000885      0.001878      0.000401
      0.19324      5.74175      7.87401         0.000060      0.000198     -0.000209
      1.13027      5.43602      1.00144         0.000483      0.000740     -0.000660
      3.74322      5.02280      6.25661        -0.000327      0.000705     -0.000176
      5.20107     10.08596     14.21558        -0.000066     -0.000435      0.000527
      1.14657      3.66731      4.17705         0.000566     -0.000121     -0.000254
      4.60022      6.78202      2.99740        -0.000709      0.000722     -0.000666
      4.97181      2.16020      3.56583        -0.000342     -0.000974     -0.001838
      3.72335      6.92728      9.37063         0.000091     -0.000085      0.000154
      2.76040      7.31207     13.38336        -0.000310     -0.000096      0.000777
      1.07080      7.71612      3.94461        -0.000071      0.000972     -0.001669
      6.22272      6.38660     14.25030         0.000283     -0.000059      0.000985
      0.13332      8.49877     11.13771         0.000101     -0.000417      0.001640
      1.75587     11.11943     13.24281        -0.000254     -0.000115      0.000998
      2.77182      9.41807      6.47870         0.001222      0.000113     -0.000883
      5.40886      4.06933     10.99842        -0.000047     -0.000440      0.000826
      2.48470      1.48668      1.12469         0.000550      0.000289      0.000576
      2.47811      3.25507      9.17285         0.000005     -0.000132      0.000506
      6.17980      2.36544      7.56707        -0.000709     -0.000832     -0.000903
      6.65498      8.48743      1.14297        -0.000440     -0.000100      0.000068
      4.17817      4.28873      1.14070         0.000765     -0.001240      0.000632
      3.96083      9.46585     11.29999         0.000084      0.000030      0.000406
      1.25559      5.45926     11.21919         0.000017     -0.000222     -0.000072
      5.52362      7.88461      5.94094         0.000816     -0.000647     -0.000429
 -----------------------------------------------------------------------------------
    total drift:                                0.000403     -0.000246     -0.001399
```

The levels, in eV, are:

```
on the mesh  k = 0.0000 0.0000 0.0000  highest filled 0.3811  lowest empty 5.0293
```

The gap is 5.0293 − 0.3811 = 4.6482 eV.

Step 6:

```
point 1
DAV:   9    -0.444622221941E+03   -0.81382E-06   -0.45984E-06  1032   0.778E-03
   1 F= -.44462222E+03 E0= -.44462222E+03  d E =-.710501E-20
  in kB       0.09045     0.05956     0.05240     0.08860     0.01989    17.22830
  largest force 20.9 meV/Å
point 2
DAV:   8    -0.444623088399E+03    0.29726E-06   -0.70129E-06  1160   0.930E-03
   1 F= -.44462309E+03 E0= -.44462309E+03  d E =-.388320E-14
  in kB      -0.20885    -0.18550    -0.19114    -0.01178     0.07098    17.06539
  largest force 2.9 meV/Å
```

The last point's cell, positions and forces are:

```
  volume of cell :      886.47
      direct lattice vectors                 reciprocal lattice vectors
     6.993850074  0.096201944  0.000534520     0.143021120 -0.002829628  0.007376661
     0.156067990  8.239033330  0.134529477    -0.001674179  0.121870676 -0.028508824
    -0.725428148  3.603531805 15.447124617     0.000009631 -0.001061278  0.064984996

 POSITION                                       TOTAL-FORCE (eV/Angst)
 -----------------------------------------------------------------------------------
      0.02063      8.71750     13.94143         0.000944     -0.000421     -0.001107
      4.52286      4.57327      8.61863        -0.000738     -0.000011      0.000053
      1.19265      3.56182      6.79675        -0.001269     -0.000311      0.001748
      2.26892      1.61234      3.82035         0.000721     -0.001474     -0.000028
     -0.15685      5.76844      8.01415        -0.000190     -0.000861     -0.000305
      1.20999      5.43966      1.01252        -0.000038     -0.000769     -0.000342
      3.43194      5.11564      6.37895         0.000258      0.000591     -0.000509
      4.71595     10.09408     14.38994         0.000987     -0.001033      0.000135
      0.90737      3.72901      4.24915         0.000032      0.002041     -0.002122
      4.57830      6.72596      3.01273         0.000425      0.000603     -0.001310
      4.81697      2.17995      3.63634        -0.000194      0.000243     -0.000063
      3.32482      6.88919      9.58253        -0.000085      0.000167      0.001466
      2.23279      7.28273     13.58147        -0.000131      0.000732      0.000253
      0.98830      7.72622      4.03112        -0.000389      0.001010     -0.001314
      5.68313      6.40638     14.45651         0.000613     -0.000485     -0.000662
     -0.35616      8.45109     11.32395         0.000993     -0.000899      0.001120
      1.29437     11.08296     13.40507         0.000233     -0.000450      0.000877
      2.61380      9.45998      6.57302        -0.000747      0.001663      0.000360
      5.07360      3.99634     11.07759         0.000133     -0.000581      0.001118
      2.37714      1.54796      1.19836        -0.000574      0.001180     -0.000513
      2.14098      3.26790      9.26286        -0.000789      0.000251      0.000781
      5.92973      2.41929      7.58545        -0.000594      0.000583     -0.001108
      6.65405      8.44685      1.20195         0.001870     -0.000429     -0.001044
      4.23845      4.26044      1.11933        -0.000527     -0.000447      0.002250
      3.48992      9.42514     11.48926        -0.000080     -0.000098      0.000609
      0.84465      5.43872     11.32748         0.000433     -0.000041      0.001311
      5.36366      7.90238      5.95406        -0.001298     -0.000753     -0.001655
 -----------------------------------------------------------------------------------
    total drift:                               -0.001505      0.000861     -0.000426
```

The levels, in eV, are:

```
on the mesh  k = 0.0000 0.0000 0.0000  highest filled 0.3429  lowest empty 4.8866
```

The gap is 4.8866 − 0.3429 = 4.5437 eV.

Step 7:

```
point 1
DAV:   9    -0.444170278083E+03   -0.29785E-06   -0.98283E-06  1296   0.982E-03
   1 F= -.44417028E+03 E0= -.44417028E+03  d E =-.642926E-23
  in kB       0.41152     0.05074     2.37192    -0.02813     0.61942    23.84978
  largest force 139.6 meV/Å
point 2
DAV:  12    -0.444218361635E+03   -0.44813E-07   -0.77788E-07   672   0.632E-03
   1 F= -.44421836E+03 E0= -.44421836E+03  d E =-.941149E-11
  in kB       0.02536     0.21218     0.37582     0.08818     0.08959    18.51642
  largest force 52.4 meV/Å
point 3
DAV:   9    -0.444221870191E+03   -0.12690E-06   -0.47649E-06   992   0.749E-03
   1 F= -.44422187E+03 E0= -.44422187E+03  d E =-.633068E-23
  in kB      -0.32816    -0.17459    -0.34909     0.00464     0.05810    19.22521
  largest force 22.0 meV/Å
point 4
DAV:   6    -0.444222510690E+03    0.22408E-06   -0.56532E-06   936   0.967E-03
   1 F= -.44422251E+03 E0= -.44422251E+03  d E =-.131431E-21
  in kB      -0.22468    -0.16612    -0.22569     0.00313     0.08645    19.18662
  largest force 8.8 meV/Å
point 5
DAV:   9    -0.444222527924E+03    0.23626E-06   -0.61247E-06  1096   0.865E-03
   1 F= -.44422253E+03 E0= -.44422253E+03  d E =-.903524E-19
  in kB      -0.09389    -0.17484    -0.17556    -0.01543     0.11456    18.96695
  largest force 25.4 meV/Å
point 6
DAV:   9    -0.444223218483E+03    0.16764E-07   -0.75909E-07   672   0.368E-03
   1 F= -.44422322E+03 E0= -.44422322E+03  d E =-.108859E-19
  in kB      -0.12635    -0.16019    -0.14249     0.00544     0.10813    18.87867
  largest force 18.4 meV/Å
point 7
DAV:   9    -0.444224588771E+03   -0.17309E-06   -0.14175E-06   800   0.461E-03
   1 F= -.44422459E+03 E0= -.44422459E+03  d E =-.138996E-16
  in kB      -0.16266    -0.20080    -0.15000     0.01186     0.07440    18.81476
  largest force 8.3 meV/Å
point 8
DAV:  10    -0.444228380203E+03    0.28074E-06   -0.10084E-05  1256   0.987E-03
   1 F= -.44422838E+03 E0= -.44422838E+03  d E =-.608571E-11
  in kB      -0.22908    -0.13848    -0.21105    -0.08102     0.09874    18.41695
  largest force 25.7 meV/Å
point 9
DAV:  11    -0.444234287742E+03   -0.27042E-06   -0.65105E-06  1176   0.827E-03
   1 F= -.44423429E+03 E0= -.44423429E+03  d E =-.469164E-27
  in kB      -0.24662    -0.04770    -0.27487    -0.15799     0.14919    17.70796
  largest force 41.5 meV/Å
point 10
DAV:  11    -0.444238151499E+03   -0.12896E-06   -0.25466E-06   800   0.549E-03
   1 F= -.44423815E+03 E0= -.44423815E+03  d E =-.113416E-29
  in kB      -0.28279    -0.01505    -0.39282    -0.01195     0.21405    16.88977
  largest force 59.6 meV/Å
point 11
DAV:   9    -0.444240555049E+03    0.47401E-07   -0.61766E-06  1176   0.716E-03
   1 F= -.44424056E+03 E0= -.44424056E+03  d E =-.276546E-27
  in kB      -0.31132    -0.17248    -0.51064     0.27605     0.23758    16.90901
  largest force 28.5 meV/Å
point 12
DAV:   9    -0.444241834639E+03   -0.14874E-06   -0.41738E-06  1048   0.651E-03
   1 F= -.44424183E+03 E0= -.44424183E+03  d E =-.225765E-24
  in kB      -0.22738    -0.32676    -0.27302     0.01053     0.20646    16.59404
  largest force 33.3 meV/Å
point 13
DAV:   8    -0.444242360096E+03   -0.11570E-05   -0.60440E-06  1152   0.878E-03
   1 F= -.44424236E+03 E0= -.44424236E+03  d E =-.258296E-25
  in kB      -0.04126    -0.16264    -0.05566     0.08167    -0.01189    16.80032
  largest force 13.9 meV/Å
```

The last point's cell, positions and forces are:

```
  volume of cell :      887.33
      direct lattice vectors                 reciprocal lattice vectors
     6.919553572  0.097042970  0.002058693     0.144555484 -0.002954393  0.013254508
     0.148015491  8.410800833  0.260466609    -0.001672044  0.119874478 -0.030686755
    -1.329419812  3.916498078 15.371811748     0.000008972 -0.002030809  0.065572335

 POSITION                                       TOTAL-FORCE (eV/Angst)
 -----------------------------------------------------------------------------------
     -0.36228      8.98178     13.91055        -0.002653      0.001907      0.000804
      4.04688      4.79741      8.62431        -0.000578     -0.000813      0.001777
      0.67079      3.75893      6.86429         0.000546      0.000661      0.002511
      1.86806      1.93018      3.91912        -0.001017      0.004940     -0.001123
     -0.59780      6.02458      8.00552        -0.001522      0.004827     -0.005455
      1.35767      5.33305      1.09654         0.005364     -0.006058     -0.000842
      2.94377      5.38536      6.39836         0.001602      0.001895     -0.006708
      4.25045     10.30791     14.31462         0.003394      0.004609      0.002814
      0.44868      4.00625      4.29875        -0.006728     -0.000111      0.004034
      4.55163      7.04611      2.77074        -0.004539     -0.003313      0.002449
      4.37182      2.44585      3.98909        -0.000189     -0.000992      0.005678
      2.90766      7.11390      9.65531        -0.000786      0.001761      0.000478
      1.84753      7.61302     13.59725        -0.002603     -0.003945     -0.004248
      0.79678      8.09266      4.10802         0.003605     -0.001878      0.001974
      5.22043      6.65196     14.26747         0.001811     -0.001821     -0.001961
     -0.65280      8.83715     11.27813        -0.000022     -0.004645      0.003271
      0.85510     11.45943     13.56007        -0.001652      0.002253      0.002065
      2.07803      9.83394      6.81179        -0.000911      0.000101     -0.000073
      4.61598      4.16659     11.07233         0.001177     -0.002516      0.003786
      2.33319      1.80503      1.31509        -0.001203      0.006140     -0.000509
      1.63506      3.57809      9.31624        -0.000546     -0.002375      0.003521
      5.36643      2.60928      7.64345         0.001353      0.001023      0.001604
      0.10495      8.27850      0.98183        -0.001716     -0.003494     -0.008265
      4.52194      4.26724      1.26708         0.005164      0.009279     -0.001543
      3.03979      9.73455     11.41266         0.002016      0.000486     -0.007665
      0.36965      5.74211     11.39690         0.003368      0.005342     -0.001609
      4.83652      8.13574      5.90082        -0.002736     -0.013263      0.003236
 -----------------------------------------------------------------------------------
    total drift:                                0.002765     -0.001507      0.000230
```

The levels, in eV, are:

```
on the mesh  k = 0.0000 0.0000 0.0000  highest filled 0.5075  lowest empty 4.7576
```

The gap is 4.7576 − 0.5075 = 4.2501 eV.

Step 8:

```
point 1
DAV:   9    -0.443798306659E+03    0.57215E-06   -0.11777E-05  1280   0.104E-02
   1 F= -.44379831E+03 E0= -.44379831E+03  d E =-.828816E-27
  in kB       0.65096     0.23953     2.18321     0.11353     0.55862    23.27351
  largest force 155.2 meV/Å
point 2
DAV:  12    -0.443855622233E+03    0.59087E-06   -0.43108E-06   952   0.939E-03
   1 F= -.44385562E+03 E0= -.44385562E+03  d E =-.632831E-24
  in kB      -0.33859     0.08690     0.03542     0.14759     0.19180    18.29996
  largest force 44.4 meV/Å
point 3
DAV:   9    -0.443861519793E+03   -0.51259E-06   -0.10358E-05  1192   0.832E-03
   1 F= -.44386152E+03 E0= -.44386152E+03  d E =-.126837E-15
  in kB      -0.35861    -0.18903    -0.40861     0.00096     0.18329    18.04321
  largest force 17.6 meV/Å
point 4
DAV:  10    -0.443866353836E+03   -0.48389E-07   -0.97930E-06  1248   0.100E-02
   1 F= -.44386635E+03 E0= -.44386635E+03  d E =-.195553E-26
  in kB      -0.26578    -0.30751    -0.55048    -0.15278     0.25392    17.34268
  largest force 37.1 meV/Å
point 5
DAV:   9    -0.443869775658E+03    0.16508E-06   -0.13049E-05  1280   0.112E-02
   1 F= -.44386978E+03 E0= -.44386978E+03  d E =-.732335E-22
  in kB      -0.11799    -0.18700    -0.45423    -0.00175     0.13879    17.27155
  largest force 24.4 meV/Å
point 6
DAV:   9    -0.443872895226E+03   -0.18635E-06   -0.59185E-06  1136   0.766E-03
   1 F= -.44387290E+03 E0= -.44387290E+03  d E =-.125299E-19
  in kB      -0.00731    -0.02617    -0.01287     0.09282    -0.00249    17.21795
  largest force 30.1 meV/Å
point 7
DAV:  11    -0.443879444418E+03   -0.21921E-06   -0.27311E-06   848   0.734E-03
   1 F= -.44387944E+03 E0= -.44387944E+03  d E =-.163712E-17
  in kB       0.20462     0.20007     0.53970     0.14303    -0.12289    16.74895
  largest force 60.6 meV/Å
point 8
DAV:  11    -0.443885013217E+03   -0.36013E-06   -0.51818E-06  1072   0.808E-03
   1 F= -.44388501E+03 E0= -.44388501E+03  d E =-.905877E-16
  in kB       0.62284     0.24451     0.89909     0.05550    -0.29551    16.25767
  largest force 86.6 meV/Å
point 9
DAV:   9    -0.443890925260E+03    0.50541E-06   -0.12207E-06   792   0.537E-03
   1 F= -.44389093E+03 E0= -.44389093E+03  d E =-.242018E-15
  in kB      -0.17805    -0.00181     0.58208     0.07102    -0.24124    16.16660
  largest force 59.0 meV/Å
point 10
DAV:  11    -0.443900208870E+03   -0.63719E-06   -0.69514E-06  1104   0.828E-03
   1 F= -.44390021E+03 E0= -.44390021E+03  d E =-.177147E-16
  in kB      -0.16407     0.00713     0.39323     0.21018    -0.24607    15.70535
  largest force 56.5 meV/Å
point 11
DAV:  10    -0.443903543347E+03   -0.56863E-06   -0.67782E-06  1120   0.818E-03
   1 F= -.44390354E+03 E0= -.44390354E+03  d E =-.360921E-14
  in kB      -0.72831    -0.37760    -0.69764     0.07047    -0.13611    15.97306
  largest force 65.4 meV/Å
point 12
DAV:  10    -0.443899395623E+03   -0.73625E-06   -0.71414E-06  1144   0.765E-03
   1 F= -.44389940E+03 E0= -.44389940E+03  d E =-.439534E-15
  in kB       0.37303    -0.94984    -0.66771    -0.16950    -0.61413    15.63897
  largest force 101.6 meV/Å
point 13
DAV:  10    -0.443908287538E+03    0.45298E-07   -0.11853E-05  1192   0.946E-03
   1 F= -.44390829E+03 E0= -.44390829E+03  d E =-.737974E-13
  in kB      -0.19742    -0.48365    -0.07666    -0.11048     0.01861    16.01123
  largest force 32.9 meV/Å
point 14
DAV:   9    -0.443910839580E+03    0.22826E-06   -0.10895E-06   784   0.470E-03
   1 F= -.44391084E+03 E0= -.44391084E+03  d E =-.148828E-14
  in kB      -0.09943    -0.32525    -0.13312     0.07562    -0.10950    15.79320
  largest force 34.5 meV/Å
point 15
DAV:   9    -0.443912661746E+03    0.32591E-06   -0.31255E-06   952   0.653E-03
   1 F= -.44391266E+03 E0= -.44391266E+03  d E =-.295068E-16
  in kB      -0.04650    -0.42800    -0.26308    -0.00553    -0.26264    15.46602
  largest force 46.8 meV/Å
point 16
DAV:   9    -0.443915447257E+03    0.22346E-07   -0.14110E-06   816   0.581E-03
   1 F= -.44391545E+03 E0= -.44391545E+03  d E =-.290494E-17
  in kB      -0.11382    -0.44799    -0.30541    -0.04404    -0.27519    15.11089
  largest force 49.3 meV/Å
point 17
DAV:  10    -0.443924213895E+03   -0.10967E-05   -0.90806E-06  1256   0.840E-03
   1 F= -.44392421E+03 E0= -.44392421E+03  d E =-.103003E-17
  in kB      -0.46570    -0.30032    -0.22814    -0.07445    -0.10181    14.26161
  largest force 45.9 meV/Å
point 18
DAV:  10    -0.443933598552E+03   -0.82196E-06   -0.68097E-06  1120   0.730E-03
   1 F= -.44393360E+03 E0= -.44393360E+03  d E =-.107394E-16
  in kB      -0.57995    -0.12008    -0.01131    -0.03118     0.02360    13.42101
  largest force 61.2 meV/Å
```

The last point's cell, positions and forces are:

```
  volume of cell :      887.82
      direct lattice vectors                 reciprocal lattice vectors
     6.766118698 -0.099707010  0.003436480     0.147799937  0.000977026  0.019059330
    -0.107352884  8.627703813  0.390216219     0.001746657  0.117403387 -0.032633561
    -2.014928209  4.311741250 15.404192237    -0.000077218 -0.002974259  0.065739808

 POSITION                                       TOTAL-FORCE (eV/Angst)
 -----------------------------------------------------------------------------------
     -0.88006      9.35262     13.97511         0.001037      0.000844     -0.006483
      3.16294      5.08913      8.80816        -0.010728      0.014553      0.021662
     -0.23386      3.94968      6.98288        -0.009620     -0.018885      0.023230
      1.42131      2.04897      4.12361        -0.003526      0.016009     -0.022828
      5.49484      6.18463      7.92553         0.004981      0.006938     -0.014221
      1.54896      5.38104      1.11710        -0.000029      0.002239     -0.004149
      2.13583      5.40972      6.47393        -0.005143      0.011135     -0.018467
      3.63287     10.57000     14.35378        -0.009251     -0.005317     -0.005033
     -0.01567      4.17643      4.10446        -0.025567      0.002299     -0.001904
      4.51908      7.24382      2.51953        -0.003762      0.008229     -0.002602
      3.82699      2.42937      4.66475         0.004882     -0.033054      0.038925
      2.17376      7.52056      9.51433        -0.014477      0.014173      0.000135
      1.33288      8.00789     13.62580         0.010087     -0.002665      0.024309
      0.92196      8.15575      4.17748        -0.032500     -0.051315      0.007812
      4.60514      6.84011     14.42303        -0.008956     -0.002694     -0.004951
     -1.17959      9.20422     11.35562        -0.006987      0.004392      0.002862
      0.27843     11.94107     13.61423         0.002365     -0.000454      0.004201
      0.37645     10.15945      6.93520        -0.021294      0.026974      0.043067
      3.69996      4.72030     11.34353         0.009037      0.009657      0.022745
      2.40683      2.00037      1.57394         0.007936     -0.006237     -0.013177
      0.81418      3.80352      9.42307         0.010056     -0.021137     -0.018437
      4.23787      2.77563      8.20063         0.009580     -0.019296      0.005081
      0.45955      8.36435      0.91208         0.037556      0.016940     -0.004858
      4.71874      4.20986      1.38717         0.020584      0.001088     -0.001832
      2.45845     10.20046     11.34196         0.005501      0.010599     -0.041193
     -0.11696      6.08826     11.49192        -0.009632      0.004830     -0.013645
      4.04615      7.97247      5.62780         0.037871      0.010153     -0.020250
 -----------------------------------------------------------------------------------
    total drift:                               -0.000168     -0.000248     -0.001003
```

The levels, in eV, are:

```
on the mesh  k = 0.0000 0.0000 0.0000  highest filled 0.6653  lowest empty 4.6437
```

The gap is 4.6437 − 0.6653 = 3.9784 eV.

The table follows the longest of each kind of bond that the unstrained crystal has, which are the contacts within 1.2 times an atom's nearest distance and under 1 Å longer than the sum of the covalent radii, or else under 1.1 times that sum, counting only a cation's distances to anions. Together, the steps are:

| strain (%) | stress (GPa) | energy (meV/atom) | volume (Å³/atom) | space group | gap on the mesh (eV) | longest Ba–Br (Å) | longest Mg–Br (Å) |
| --- | --- | --- | --- | --- | --- | --- | --- |
| 0.00 | 0.000 | 0.00 | 31.759 | P1 | 4.766 | 3.818 | 2.980 |
| 4.00 | 0.440 | 1.75 | 31.799 | P1 | 4.769 | 3.722 | 2.959 |
| 7.97 | 0.846 | 6.88 | 31.873 | P1 | 4.748 | 3.914 | 2.892 |
| 11.95 | 1.188 | 14.98 | 32.029 | P1 | 4.713 | 4.184 | 2.851 |
| 15.92 | 1.490 | 25.73 | 32.190 | P1 | 4.669 | 4.406 | 2.935 |
| 19.82 | 1.521 | 37.79 | 32.508 | P1 | 4.648 | 4.480 | 3.710 |
| 23.93 | 1.707 | 50.83 | 32.832 | P1 | 4.544 | 4.740 | 3.911 |
| 27.72 | 1.680 | 64.93 | 32.864 | P1 | 4.250 | 5.084 | 4.390 |
| 31.17 | 1.342 | 76.36 | 32.882 | P1 | 3.978 | 6.101 | 5.102 |

At step 8 the atoms were still moving when the relaxation stopped, with a force of 61 meV/Å, so that row is no relaxed state. In the relaxed steps the other five stresses stay within 0.016 GPa of the unstrained cell's. The first step's rise in stress over its strain is 11.0 GPa, where the elastic tensor, calculated separately, gives 11.0 for a very small one. The work of a step is the mean of stress times volume at its two ends, times its logarithmic strain, summed over the components. Up to step 6 that comes to 50.8 meV per atom, against a rise in energy of 50.8.

The highest stress is 1.71 GPa, at step 6, so the peak lies at a strain between 19.8 and 27.7%. The curve doesn't bend steadily downwards before it, so the steps set no upper limit, and the strength is at least that. At step 7 the bond that has stretched most in proportion, which need not be the longest, is Mg–Br, from 2.75 Å at rest to 4.39. By the last relaxed step a new bond has formed, Ba–Br, from 4.14 Å at rest to 3.20, so the structure is rearranging and not only stretching. A contact that was no bond at rest counts as a new one once it comes from beyond 1.25 to within 1.15 times its atom's nearest distance at rest, or from beyond 1.5 to within 1.2, if it is then under 1 Å longer than the sum of the covalent radii.

### All the loads

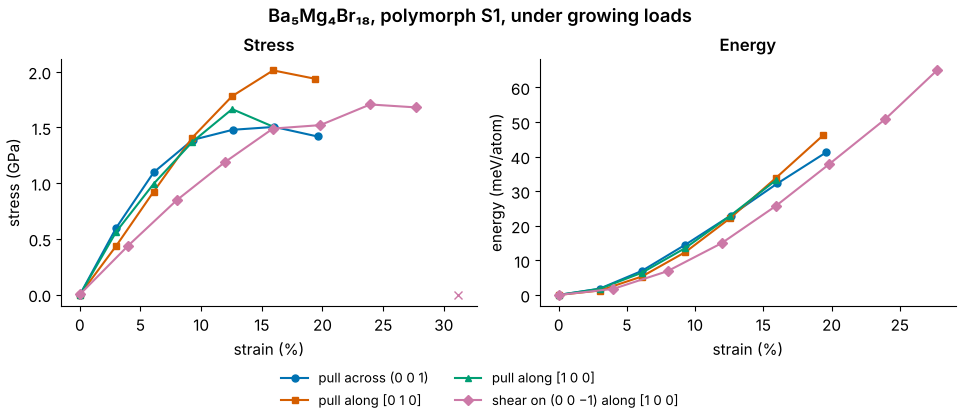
The stress (left) and the energy (right) of polymorph S1 along each load, with the other strains and the atoms relaxed at every step. A curve's peak, which lies near its highest point, is its ideal strength. A cross at zero stress marks the strain of a further step, which isn't drawn since its atoms didn't settle.

In the shear on (0 0 −1) along [1 0 0], the atoms were still moving when the last step stopped, with a force of 61 meV/Å. By then one Ba–Br contact had come from 4.14 Å at rest to a bond's 3.15, so the structure may have been changing into another. These strengths are for a perfect crystal at 0 K, with its symmetry kept, and along these loads alone. The weakest direction may be another, and vibrations and flaws would lower them all. Their ranges come from the steps' size alone, and leave out the k-mesh and the functional's error.

## Vibrations at the zone centre, in DFT: polymorph S1 of Ba5Mg4Br18

### The relaxed cell

Frequencies are curvatures of the energy at its minimum, and a low one moves a lot with a small error in the structure. So the cell and the atoms were relaxed again with the settings that give the forces: r²SCAN+rVV10 in our DFT code, with projector-augmented waves up to 500 eV and a mesh of 4×3×2 k-points through Γ. All the runs here are without spin polarisation or spin–orbit coupling. Our DFT code's steps follow, between which the energy can also shift slightly as the basis follows the cell. The aim was forces under 0.004 eV/Å and stresses under 0.01 GPa.

| Step | Energy above the lowest (meV/atom) | Largest force component (eV/Å) | Pressure (GPa) |
| --- | --- | --- | --- |
| 1 | 0.051 | 0.0270 | 0.013 |
| 2 | 0.046 | 0.0319 | 0.005 |
| 3 | 0.004 | 0.0113 | -0.003 |
| 4 | 0.000 | 0.0035 | 0.000 |

The volume went from 31.779 to 31.718 Å³ per atom. The total energy at rest is -3252.5813 eV per atom, which compares only with runs of the same build and settings. The space group is P1 and the point group 1. The gap on this mesh is 4.78 eV. The primitive cell that it returned, averaged over that symmetry, has these vectors, as rows in Å. They fix the Cartesian axes x, y and z of every tensor below:

```
 6.9976  -0.0045   0.0000
 0.0434   8.1293   0.0122
 2.8332   3.3325  15.0594
```

| Atom | Fractional coordinates in the primitive cell |
| --- | --- |
| Mg1 | 0.05729 0.66601 0.89834 |
| Mg2 | 0.70660 0.30140 0.55750 |
| Mg3 | 0.25802 0.22808 0.43937 |
| Mg4 | 0.40166 0.03231 0.23302 |
| Br1 | 0.05354 0.46713 0.50564 |
| Br2 | 0.07332 0.60850 0.06581 |
| Br3 | 0.60337 0.39216 0.40343 |
| Br4 | 0.72473 0.82434 0.93097 |
| Br5 | 0.20740 0.30425 0.27586 |
| Br6 | 0.62049 0.75863 0.20792 |
| Br7 | 0.73430 0.20028 0.20973 |
| Br8 | 0.53710 0.58562 0.59908 |
| Br9 | 0.39194 0.51107 0.86769 |
| Br10 | 0.11749 0.82750 0.23981 |
| Br11 | 0.87248 0.36353 0.92700 |
| Br12 | 0.04445 0.72287 0.72531 |
| Br13 | 0.24018 0.97590 0.86584 |
| Br14 | 0.36568 0.93032 0.41016 |
| Br15 | 0.73800 0.21785 0.72532 |
| Br16 | 0.39856 0.13273 0.06143 |
| Br17 | 0.36214 0.11480 0.60276 |
| Br18 | 0.88847 0.03145 0.51938 |
| Ba1 | 0.95189 0.00523 0.06124 |
| Ba2 | 0.52559 0.49950 0.08350 |
| Ba3 | 0.60038 0.83766 0.73107 |
| Ba4 | 0.17243 0.34084 0.73846 |
| Ba5 | 0.77887 0.76930 0.39828 |

### Displaced cells and force constants

Each atom that symmetry doesn't relate to an earlier one was moved by 0.015 Å, in as many directions as its site's symmetry needs, and in both senses unless symmetry turns one into the other. That takes 162 cells, where there would be 162 without symmetry. Our DFT code returned these energies in eV (at zero smearing) and forces along x, y and z in eV/Å, with the shifts in Å:

```
at rest; energy -87819.695660
Mg1 0.00038 0.00044 0.00030
Mg2 0.00016 -0.00113 -0.00217
Mg3 -0.00006 -0.00062 -0.00262
Mg4 -0.00032 0.00275 0.00103
Br1 -0.00028 0.00090 0.00125
Br2 -0.00055 0.00029 -0.00071
Br3 0.00010 0.00036 0.00053
Br4 -0.00045 0.00010 -0.00071
Br5 0.00076 -0.00049 -0.00044
Br6 -0.00017 -0.00037 -0.00071
Br7 0.00026 -0.00075 -0.00140
Br8 -0.00065 0.00089 0.00117
Br9 0.00020 -0.00037 0.00043
Br10 0.00062 -0.00065 -0.00200
Br11 -0.00019 0.00037 -0.00033
Br12 0.00007 -0.00010 0.00113
Br13 -0.00009 0.00007 0.00037
Br14 0.00031 -0.00021 0.00039
Br15 0.00092 -0.00003 0.00127
Br16 -0.00034 -0.00029 -0.00191
Br17 0.00011 -0.00031 0.00172
Br18 -0.00037 -0.00031 0.00136
Ba1 0.00066 0.00007 0.00348
Ba2 -0.00041 -0.00009 0.00326
Ba3 -0.00061 0.00016 -0.00182
Ba4 0.00022 -0.00059 -0.00334
Ba5 -0.00027 -0.00008 0.00045

Mg1 moved by 0.01500 -0.00001 0.00000; energy -87819.695189
Mg1 -0.06317 0.00715 -0.00018
Mg2 0.00036 -0.00126 -0.00243
Mg3 -0.00021 -0.00064 -0.00295
Mg4 -0.00009 0.00275 0.00082
Br1 -0.00021 0.00079 0.00138
Br2 0.00540 -0.00031 0.00739
Br3 0.00009 0.00038 0.00074
Br4 0.01587 -0.00996 -0.00267
Br5 0.00063 -0.00050 -0.00014
Br6 0.00009 -0.00042 0.00002
Br7 0.00025 -0.00072 -0.00096
Br8 -0.00076 0.00081 0.00199
Br9 0.01929 -0.01156 -0.00103
Br10 0.00071 -0.00090 -0.00168
Br11 0.00795 0.00577 -0.00184
Br12 0.00531 -0.00140 0.00507
Br13 0.00625 0.00315 -0.00059
Br14 0.00026 -0.00013 0.00053
Br15 0.00024 0.00026 0.00099
Br16 -0.00127 0.00026 -0.00226
Br17 0.00019 -0.00015 0.00227
Br18 -0.00054 -0.00025 0.00158
Ba1 -0.00437 0.00091 0.00125
Ba2 0.00557 0.00252 0.00111
Ba3 0.00796 0.00326 -0.00281
Ba4 -0.00555 0.00015 -0.00557
Ba5 -0.00025 0.00002 -0.00001

Mg1 moved by -0.01500 0.00001 0.00000; energy -87819.695178
Mg1 0.06392 -0.00619 0.00081
Mg2 -0.00004 -0.00101 -0.00191
Mg3 0.00008 -0.00059 -0.00230
Mg4 -0.00056 0.00275 0.00126
Br1 -0.00036 0.00101 0.00112
Br2 -0.00659 0.00089 -0.00891
Br3 0.00011 0.00034 0.00031
Br4 -0.01814 0.01106 0.00158
Br5 0.00090 -0.00047 -0.00074
Br6 -0.00044 -0.00033 -0.00146
Br7 0.00026 -0.00079 -0.00183
Br8 -0.00054 0.00098 0.00036
Br9 -0.01743 0.00989 0.00159
Br10 0.00053 -0.00039 -0.00232
Br11 -0.00839 -0.00534 0.00125
Br12 -0.00514 0.00120 -0.00273
Br13 -0.00637 -0.00277 0.00127
Br14 0.00036 -0.00030 0.00025
Br15 0.00160 -0.00032 0.00156
Br16 0.00059 -0.00085 -0.00157
Br17 0.00003 -0.00048 0.00117
Br18 -0.00021 -0.00037 0.00114
Ba1 0.00571 -0.00079 0.00572
Ba2 -0.00640 -0.00273 0.00551
Ba3 -0.00915 -0.00291 -0.00094
Ba4 0.00596 -0.00131 -0.00110
Ba5 -0.00028 -0.00018 0.00092

Mg1 moved by 0.00008 0.01500 0.00002; energy -87819.695210
Mg1 0.00674 -0.06037 -0.00778
Mg2 0.00026 -0.00102 -0.00236
Mg3 -0.00025 -0.00065 -0.00295
Mg4 -0.00037 0.00280 0.00072
Br1 -0.00023 0.00085 0.00139
Br2 -0.00096 0.00407 -0.00062
Br3 -0.00003 0.00023 0.00062
Br4 -0.00987 0.01154 0.00059
Br5 0.00066 -0.00037 -0.00057
Br6 -0.00017 -0.00048 -0.00105
Br7 0.00019 -0.00114 -0.00100
Br8 -0.00041 0.00095 0.00080
Br9 -0.00886 0.01105 0.00107
Br10 0.00065 -0.00052 -0.00149
Br11 0.00921 0.01336 -0.00025
Br12 -0.00076 0.00431 0.00108
Br13 0.00694 0.01021 0.00128
Br14 0.00027 -0.00012 0.00051
Br15 0.00001 -0.00109 0.00164
Br16 -0.00134 -0.00152 -0.00146
Br17 0.00032 -0.00078 0.00233
Br18 -0.00047 -0.00017 0.00122
Ba1 -0.00130 0.00976 0.00787
Ba2 0.00110 -0.00540 0.00070
Ba3 0.00112 -0.00634 -0.00532
Ba4 -0.00224 0.01077 0.00255
Ba5 -0.00021 0.00006 0.00047

Mg1 moved by -0.00008 -0.01500 -0.00002; energy -87819.695196
Mg1 -0.00579 0.06146 0.00847
Mg2 0.00006 -0.00124 -0.00198
Mg3 0.00013 -0.00058 -0.00230
Mg4 -0.00028 0.00270 0.00136
Br1 -0.00034 0.00095 0.00112
Br2 -0.00021 -0.00350 -0.00110
Br3 0.00023 0.00049 0.00043
Br4 0.00850 -0.01116 -0.00189
Br5 0.00087 -0.00061 -0.00031
Br6 -0.00018 -0.00026 -0.00038
Br7 0.00032 -0.00037 -0.00180
Br8 -0.00088 0.00083 0.00154
Br9 0.00971 -0.01196 -0.00031
Br10 0.00059 -0.00078 -0.00252
Br11 -0.01038 -0.01410 -0.00014
Br12 0.00093 -0.00451 0.00139
Br13 -0.00648 -0.00878 -0.00079
Br14 0.00035 -0.00031 0.00027
Br15 0.00183 0.00104 0.00092
Br16 0.00065 0.00094 -0.00238
Br17 -0.00011 0.00015 0.00113
Br18 -0.00027 -0.00045 0.00151
Ba1 0.00260 -0.00960 -0.00081
Ba2 -0.00192 0.00525 0.00583
Ba3 -0.00232 0.00660 0.00167
Ba4 0.00270 -0.01198 -0.00934
Ba5 -0.00033 -0.00022 0.00044

Mg1 moved by 0.00271 0.00319 0.01440; energy -87819.694984
Mg1 -0.01031 -0.01898 -0.08837
Mg2 -0.00010 -0.00090 -0.00053
Mg3 -0.00031 -0.00012 0.00155
Mg4 -0.00047 0.00326 0.00244
Br1 -0.00027 0.00048 -0.00026
Br2 0.00715 0.00143 0.04250
Br3 -0.00030 0.00055 -0.00117
Br4 -0.00103 0.00278 0.00732
Br5 0.00053 -0.00017 -0.00321
Br6 0.00018 -0.00156 -0.00235
Br7 0.00089 -0.00002 -0.00250
Br8 0.00003 -0.00001 -0.00054
Br9 -0.00022 0.00222 0.00752
Br10 0.00079 -0.00169 -0.00413
Br11 0.00084 0.00255 0.00663
Br12 0.00306 -0.00047 0.02579
Br13 0.00020 0.00121 0.00698
Br14 0.00017 -0.00028 -0.00170
Br15 0.00040 0.00002 0.00188
Br16 -0.00098 0.00002 -0.00094
Br17 0.00045 0.00018 0.00034
Br18 -0.00032 0.00017 -0.00056
Ba1 -0.00155 0.00849 0.00291
Ba2 0.00148 -0.00416 0.00225
Ba3 0.00259 -0.00460 -0.00435
Ba4 -0.00244 0.00974 -0.00326
Ba5 -0.00044 -0.00014 0.00576

Mg1 moved by -0.00271 -0.00319 -0.01440; energy -87819.694975
Mg1 0.01084 0.01987 0.08808
Mg2 0.00042 -0.00137 -0.00379
Mg3 0.00019 -0.00111 -0.00679
Mg4 -0.00018 0.00224 -0.00038
Br1 -0.00029 0.00133 0.00276
Br2 -0.00749 -0.00081 -0.04067
Br3 0.00049 0.00016 0.00223
Br4 0.00027 -0.00269 -0.00878
Br5 0.00100 -0.00080 0.00233
Br6 -0.00052 0.00081 0.00092
Br7 -0.00038 -0.00148 -0.00030
Br8 -0.00133 0.00180 0.00288
Br9 0.00047 -0.00285 -0.00661
Br10 0.00046 0.00039 0.00012
Br11 -0.00112 -0.00166 -0.00729
Br12 -0.00344 0.00019 -0.02590
Br13 -0.00046 -0.00119 -0.00624
Br14 0.00045 -0.00015 0.00248
Br15 0.00144 -0.00007 0.00066
Br16 0.00030 -0.00060 -0.00287
Br17 -0.00025 -0.00081 0.00310
Br18 -0.00041 -0.00079 0.00328
Ba1 0.00284 -0.00827 0.00403
Ba2 -0.00229 0.00396 0.00424
Ba3 -0.00383 0.00493 0.00076
Ba4 0.00291 -0.01104 -0.00340
Ba5 -0.00009 -0.00002 -0.00485

Mg2 moved by 0.01500 -0.00001 0.00000; energy -87819.695210
Mg1 0.00058 0.00053 -0.00003
Mg2 -0.06024 0.00140 -0.01093
Mg3 0.01292 -0.00497 -0.00081
Mg4 0.00054 0.00235 0.00098
Br1 0.01627 0.01182 -0.00320
Br2 -0.00056 0.00023 -0.00058
Br3 0.00873 0.00101 0.01513
Br4 -0.00040 0.00031 -0.00060
Br5 -0.00013 0.00001 0.00084
Br6 -0.00020 0.00009 -0.00091
Br7 0.00018 -0.00109 -0.00162
Br8 0.00533 -0.00165 -0.00026
Br9 0.00027 -0.00049 0.00084
Br10 0.00056 -0.00093 -0.00150
Br11 -0.00044 0.00027 -0.00012
Br12 -0.00076 -0.00059 0.00105
Br13 -0.00011 0.00016 0.00110
Br14 -0.00021 -0.00140 -0.00048
Br15 0.00667 0.00111 0.00841
Br16 -0.00048 -0.00023 -0.00170
Br17 0.00852 0.00591 -0.00122
Br18 0.00771 -0.00817 -0.00095
Ba1 0.00049 0.00006 0.00330
Ba2 -0.00010 0.00004 0.00321
Ba3 -0.00516 -0.00124 -0.00373
Ba4 0.00657 -0.00292 -0.00510
Ba5 -0.00654 -0.00162 -0.00111

Mg2 moved by -0.01500 0.00001 0.00000; energy -87819.695206
Mg1 0.00018 0.00034 0.00063
Mg2 0.06028 -0.00370 0.00726
Mg3 -0.01303 0.00369 -0.00453
Mg4 -0.00118 0.00315 0.00109
Br1 -0.01541 -0.00925 0.00519
Br2 -0.00054 0.00036 -0.00083
Br3 -0.00861 -0.00027 -0.01449
Br4 -0.00050 -0.00012 -0.00081
Br5 0.00165 -0.00098 -0.00172
Br6 -0.00014 -0.00083 -0.00052
Br7 0.00033 -0.00042 -0.00117
Br8 -0.00664 0.00360 0.00265
Br9 0.00013 -0.00026 0.00002
Br10 0.00069 -0.00038 -0.00251
Br11 0.00007 0.00048 -0.00055
Br12 0.00089 0.00039 0.00121
Br13 -0.00007 -0.00001 -0.00036
Br14 0.00083 0.00097 0.00127
Br15 -0.00490 -0.00116 -0.00588
Br16 -0.00020 -0.00036 -0.00213
Br17 -0.00933 -0.00713 0.00496
Br18 -0.00841 0.00725 0.00359
Ba1 0.00083 0.00007 0.00366
Ba2 -0.00071 -0.00022 0.00332
Ba3 0.00397 0.00157 0.00008
Ba4 -0.00616 0.00178 -0.00148
Ba5 0.00598 0.00145 0.00203

Mg2 moved by 0.00008 0.01500 0.00002; energy -87819.695182
Mg1 0.00026 0.00055 0.00055
Mg2 0.00217 -0.06257 0.00557
Mg3 -0.00287 -0.00961 0.00250
Mg4 -0.00014 0.00253 0.00195
Br1 0.00637 0.01257 -0.00108
Br2 -0.00049 0.00022 -0.00083
Br3 -0.00008 0.00469 -0.00238
Br4 -0.00052 0.00013 -0.00106
Br5 0.00138 0.00037 -0.00055
Br6 -0.00015 -0.00044 -0.00115
Br7 0.00024 -0.00041 -0.00142
Br8 -0.00619 0.01096 0.00139
Br9 0.00028 -0.00076 -0.00024
Br10 0.00028 -0.00089 -0.00191
Br11 -0.00002 0.00053 -0.00019
Br12 0.00097 -0.00129 0.00077
Br13 -0.00021 0.00000 0.00070
Br14 0.00215 -0.00184 -0.00101
Br15 0.00165 0.00404 0.00102
Br16 -0.00038 -0.00026 -0.00195
Br17 0.00415 0.00841 -0.00001
Br18 -0.01019 0.01902 0.00345
Ba1 0.00068 0.00007 0.00355
Ba2 -0.00032 -0.00010 0.00355
Ba3 0.00124 0.00948 -0.00589
Ba4 -0.00200 -0.00598 -0.00051
Ba5 0.00176 0.01057 -0.00480

Mg2 moved by -0.00008 -0.01500 -0.00002; energy -87819.695213
Mg1 0.00050 0.00033 0.00006
Mg2 -0.00224 0.06081 -0.00974
Mg3 0.00280 0.00844 -0.00777
Mg4 -0.00051 0.00297 0.00011
Br1 -0.00664 -0.01069 0.00348
Br2 -0.00060 0.00036 -0.00058
Br3 0.00039 -0.00403 0.00369
Br4 -0.00038 0.00006 -0.00035
Br5 0.00014 -0.00135 -0.00033
Br6 -0.00019 -0.00030 -0.00028
Br7 0.00028 -0.00110 -0.00137
Br8 0.00434 -0.00787 0.00127
Br9 0.00013 0.00002 0.00110
Br10 0.00096 -0.00041 -0.00209
Br11 -0.00036 0.00022 -0.00047
Br12 -0.00084 0.00108 0.00148
Br13 0.00003 0.00014 0.00004
Br14 -0.00153 0.00141 0.00180
Br15 0.00012 -0.00408 0.00127
Br16 -0.00030 -0.00033 -0.00188
Br17 -0.00425 -0.00918 0.00355
Br18 0.01034 -0.02136 -0.00117
Ba1 0.00064 0.00006 0.00341
Ba2 -0.00049 -0.00008 0.00298
Ba3 -0.00247 -0.00918 0.00234
Ba4 0.00242 0.00475 -0.00615
Ba5 -0.00228 -0.01070 0.00559

Mg2 moved by 0.00271 0.00319 0.01440; energy -87819.694962
Mg1 0.00014 0.00029 0.00201
Mg2 -0.01864 -0.00631 -0.08974
Mg3 0.00539 0.00297 -0.00694
Mg4 -0.00003 0.00346 0.00302
Br1 -0.00034 0.00182 0.00793
Br2 -0.00095 0.00020 -0.00270
Br3 0.01180 -0.00171 0.03604
Br4 -0.00073 0.00071 -0.00307
Br5 0.00017 -0.00154 -0.00288
Br6 -0.00029 0.00012 -0.00315
Br7 0.00022 -0.00108 -0.00350
Br8 -0.00343 0.00431 0.00800
Br9 0.00061 -0.00109 -0.00111
Br10 0.00072 -0.00054 -0.00331
Br11 -0.00007 -0.00020 -0.00263
Br12 -0.00010 -0.00068 0.00155
Br13 0.00054 0.00093 -0.00109
Br14 0.00003 -0.00123 0.00097
Br15 0.00852 0.00091 0.03705
Br16 -0.00070 -0.00028 -0.00383
Br17 0.00247 0.00042 0.00969
Br18 -0.00403 0.00676 0.00802
Ba1 0.00049 0.00031 0.00842
Ba2 -0.00037 -0.00044 0.00861
Ba3 -0.00221 -0.00483 -0.00308
Ba4 0.00206 0.00163 -0.00346
Ba5 -0.00128 -0.00492 -0.00081

Mg2 moved by -0.00271 -0.00319 -0.01440; energy -87819.695032
Mg1 0.00061 0.00058 -0.00141
Mg2 0.01957 0.00390 0.08501
Mg3 -0.00558 -0.00422 0.00175
Mg4 -0.00061 0.00204 -0.00094
Br1 -0.00038 -0.00011 -0.00537
Br2 -0.00015 0.00039 0.00129
Br3 -0.01290 0.00279 -0.03741
Br4 -0.00017 -0.00051 0.00166
Br5 0.00136 0.00057 0.00200
Br6 -0.00006 -0.00087 0.00172
Br7 0.00029 -0.00043 0.00071
Br8 0.00209 -0.00246 -0.00567
Br9 -0.00020 0.00034 0.00198
Br10 0.00052 -0.00077 -0.00070
Br11 -0.00030 0.00094 0.00197
Br12 0.00023 0.00048 0.00072
Br13 -0.00072 -0.00078 0.00183
Br14 0.00061 0.00081 -0.00021
Br15 -0.00592 -0.00117 -0.03180
Br16 0.00002 -0.00030 0.00001
Br17 -0.00213 -0.00096 -0.00628
Br18 0.00333 -0.00744 -0.00524
Ba1 0.00083 -0.00017 -0.00146
Ba2 -0.00044 0.00026 -0.00208
Ba3 0.00097 0.00511 -0.00060
Ba4 -0.00162 -0.00280 -0.00323
Ba5 0.00077 0.00478 0.00176

Mg3 moved by 0.01500 -0.00001 0.00000; energy -87819.695334
Mg1 0.00024 0.00025 0.00011
Mg2 0.01314 -0.00400 0.00180
Mg3 -0.04364 0.00823 -0.01164
Mg4 -0.00318 0.00569 -0.00123
Br1 0.00300 -0.00610 -0.00193
Br2 -0.00078 0.00054 -0.00086
Br3 0.01561 0.00633 -0.00832
Br4 -0.00039 0.00028 -0.00069
Br5 0.00959 -0.00230 0.00991
Br6 -0.00004 -0.00054 0.00041
Br7 0.00087 -0.00091 -0.00064
Br8 -0.00159 -0.00112 0.00003
Br9 0.00016 -0.00052 0.00044
Br10 0.00085 -0.00085 -0.00157
Br11 -0.00008 0.00020 -0.00035
Br12 0.00060 -0.00007 0.00175
Br13 -0.00002 0.00032 -0.00023
Br14 0.00344 -0.00643 0.00047
Br15 -0.00009 0.00009 0.00224
Br16 -0.00006 -0.00098 -0.00248
Br17 0.00155 -0.00153 0.00500
Br18 -0.00529 -0.00216 0.00399
Ba1 0.00110 0.00020 0.00306
Ba2 -0.00191 -0.00101 0.00407
Ba3 0.00228 -0.00014 -0.00355
Ba4 -0.00160 0.00145 -0.00332
Ba5 0.00624 0.00506 0.00356

Mg3 moved by -0.01500 0.00001 0.00000; energy -87819.695342
Mg1 0.00052 0.00063 0.00050
Mg2 -0.01281 0.00181 -0.00603
Mg3 0.04231 -0.01056 0.00636
Mg4 0.00251 -0.00017 0.00333
Br1 -0.00368 0.00823 0.00458
Br2 -0.00032 0.00005 -0.00056
Br3 -0.01388 -0.00473 0.00898
Br4 -0.00051 -0.00008 -0.00073
Br5 -0.00793 0.00134 -0.01093
Br6 -0.00030 -0.00022 -0.00184
Br7 -0.00036 -0.00060 -0.00214
Br8 0.00029 0.00290 0.00230
Br9 0.00024 -0.00022 0.00043
Br10 0.00039 -0.00046 -0.00244
Br11 -0.00030 0.00054 -0.00031
Br12 -0.00046 -0.00013 0.00050
Br13 -0.00017 -0.00017 0.00097
Br14 -0.00287 0.00600 0.00031
Br15 0.00194 -0.00015 0.00030
Br16 -0.00062 0.00039 -0.00136
Br17 -0.00126 0.00087 -0.00137
Br18 0.00423 0.00139 -0.00114
Ba1 0.00022 -0.00007 0.00391
Ba2 0.00109 0.00082 0.00247
Ba3 -0.00351 0.00045 -0.00007
Ba4 0.00203 -0.00264 -0.00336
Ba5 -0.00679 -0.00524 -0.00267

Mg3 moved by 0.00008 0.01500 0.00002; energy -87819.695185
Mg1 0.00036 0.00041 0.00083
Mg2 -0.00413 -0.01017 0.00440
Mg3 0.00892 -0.06256 -0.01247
Mg4 0.00130 0.00106 0.01014
Br1 -0.00478 0.01882 0.00674
Br2 -0.00056 0.00022 -0.00117
Br3 0.00835 0.00641 -0.00415
Br4 -0.00048 0.00012 -0.00102
Br5 -0.00059 0.00463 -0.00123
Br6 0.00025 -0.00192 -0.00196
Br7 0.00075 0.00029 -0.00249
Br8 0.00074 -0.00168 -0.00008
Br9 0.00014 -0.00061 0.00015
Br10 -0.00048 -0.00145 -0.00326
Br11 -0.00012 0.00034 -0.00063
Br12 0.00022 -0.00055 0.00064
Br13 -0.00010 0.00020 0.00024
Br14 -0.00311 0.02653 0.00090
Br15 0.00224 0.00153 0.00068
Br16 -0.00050 0.00003 -0.00166
Br17 -0.00168 0.00374 -0.00050
Br18 -0.00272 0.00381 0.00313
Ba1 0.00062 -0.00019 0.00422
Ba2 -0.00019 0.00032 0.00328
Ba3 -0.00040 0.00153 -0.00325
Ba4 0.00155 -0.00186 -0.00018
Ba5 -0.00557 0.01101 -0.00127

Mg3 moved by -0.00008 -0.01500 -0.00002; energy -87819.695197
Mg1 0.00040 0.00047 -0.00023
Mg2 0.00440 0.00787 -0.00873
Mg3 -0.00936 0.06257 0.00697
Mg4 -0.00196 0.00448 -0.00816
Br1 0.00349 -0.01582 -0.00364
Br2 -0.00054 0.00037 -0.00024
Br3 -0.00778 -0.00559 0.00512
Br4 -0.00042 0.00008 -0.00039
Br5 0.00223 -0.00565 0.00063
Br6 -0.00060 0.00119 0.00055
Br7 -0.00023 -0.00181 -0.00028
Br8 -0.00204 0.00346 0.00241
Br9 0.00027 -0.00014 0.00072
Br10 0.00174 0.00014 -0.00072
Br11 -0.00025 0.00041 -0.00003
Br12 -0.00009 0.00035 0.00162
Br13 -0.00008 -0.00005 0.00051
Br14 0.00445 -0.02938 -0.00056
Br15 -0.00039 -0.00157 0.00185
Br16 -0.00018 -0.00063 -0.00216
Br17 0.00187 -0.00433 0.00385
Br18 0.00190 -0.00449 -0.00037
Ba1 0.00070 0.00033 0.00274
Ba2 -0.00063 -0.00051 0.00326
Ba3 -0.00082 -0.00121 -0.00040
Ba4 -0.00110 0.00066 -0.00649
Ba5 0.00503 -0.01120 0.00218

Mg3 moved by 0.00271 0.00319 0.01440; energy -87819.695053
Mg1 0.00003 0.00008 0.00467
Mg2 0.00341 0.00137 -0.00587
Mg3 -0.01416 -0.02141 -0.07377
Mg4 -0.00381 0.01211 0.00509
Br1 -0.00157 0.00962 0.01011
Br2 -0.00135 0.00090 -0.00348
Br3 0.00178 0.00025 0.00574
Br4 -0.00067 0.00031 -0.00364
Br5 0.01694 -0.00386 0.03327
Br6 0.00044 -0.00053 -0.00043
Br7 0.00139 -0.00162 -0.00279
Br8 -0.00067 -0.00038 0.00238
Br9 0.00006 -0.00050 -0.00206
Br10 -0.00042 -0.00192 -0.00154
Br11 0.00060 0.00024 -0.00331
Br12 -0.00001 -0.00003 -0.00055
Br13 0.00078 0.00061 -0.00312
Br14 0.00059 0.00652 0.00546
Br15 -0.00056 -0.00054 -0.00041
Br16 -0.00041 -0.00159 -0.00491
Br17 0.00151 -0.00352 0.01351
Br18 -0.00108 0.00178 0.00676
Ba1 0.00097 0.00111 0.00821
Ba2 -0.00289 -0.00236 0.01126
Ba3 0.00187 -0.00284 0.00304
Ba4 -0.00055 0.00372 0.00331
Ba5 -0.00223 0.00248 -0.00695

Mg3 moved by -0.00271 -0.00319 -0.01440; energy -87819.695125
Mg1 0.00072 0.00079 -0.00408
Mg2 -0.00302 -0.00361 0.00147
Mg3 0.01472 0.02013 0.07017
Mg4 0.00319 -0.00670 -0.00305
Br1 0.00083 -0.00756 -0.00758
Br2 0.00025 -0.00031 0.00206
Br3 -0.00176 0.00039 -0.00463
Br4 -0.00023 -0.00012 0.00223
Br5 -0.01643 0.00308 -0.03711
Br6 -0.00079 -0.00022 -0.00102
Br7 -0.00089 0.00012 0.00000
Br8 -0.00064 0.00216 -0.00003
Br9 0.00034 -0.00024 0.00293
Br10 0.00167 0.00063 -0.00248
Br11 -0.00098 0.00051 0.00265
Br12 0.00015 -0.00017 0.00282
Br13 -0.00096 -0.00046 0.00386
Br14 0.00006 -0.00697 -0.00462
Br15 0.00239 0.00048 0.00296
Br16 -0.00026 0.00100 0.00108
Br17 -0.00071 0.00264 -0.00885
Br18 0.00033 -0.00239 -0.00402
Ba1 0.00035 -0.00098 -0.00125
Ba2 0.00208 0.00218 -0.00475
Ba3 -0.00307 0.00314 -0.00669
Ba4 0.00097 -0.00487 -0.00995
Ba5 0.00168 -0.00266 0.00789

Mg4 moved by 0.01500 -0.00001 0.00000; energy -87819.695081
Mg1 0.00061 0.00039 0.00011
Mg2 0.00101 -0.00095 -0.00206
Mg3 -0.00290 0.00102 -0.00611
Mg4 -0.07692 -0.01915 0.00069
Br1 -0.00054 0.00108 0.00226
Br2 -0.00172 -0.00023 -0.00111
Br3 0.00025 0.00025 0.00003
Br4 -0.00051 -0.00001 -0.00010
Br5 0.00872 -0.00582 -0.00069
Br6 0.00466 -0.00365 -0.00023
Br7 0.02599 0.01323 -0.00097
Br8 -0.00084 0.00065 0.00145
Br9 0.00027 -0.00020 0.00060
Br10 0.02231 0.02081 -0.00196
Br11 -0.00025 0.00046 0.00030
Br12 0.00003 -0.00009 0.00130
Br13 -0.00030 0.00006 0.00071
Br14 0.00441 -0.00144 0.00094
Br15 0.00086 -0.00010 0.00150
Br16 0.00516 0.00031 0.00261
Br17 0.00017 -0.00036 0.00162
Br18 -0.00040 -0.00051 0.00164
Ba1 0.00898 -0.00292 0.00227
Ba2 -0.00670 -0.00022 0.00064
Ba3 -0.00061 0.00013 -0.00221
Ba4 0.00023 -0.00058 -0.00383
Ba5 0.00803 -0.00218 0.00061

Mg4 moved by -0.01500 0.00001 0.00000; energy -87819.695094
Mg1 0.00015 0.00049 0.00048
Mg2 -0.00070 -0.00132 -0.00226
Mg3 0.00278 -0.00228 0.00086
Mg4 0.07575 0.02515 0.00163
Br1 -0.00003 0.00073 0.00024
Br2 0.00062 0.00082 -0.00029
Br3 -0.00005 0.00047 0.00101
Br4 -0.00039 0.00020 -0.00130
Br5 -0.00727 0.00513 -0.00011
Br6 -0.00485 0.00259 -0.00125
Br7 -0.02366 -0.01363 -0.00212
Br8 -0.00046 0.00114 0.00089
Br9 0.00014 -0.00054 0.00027
Br10 -0.02249 -0.02357 -0.00196
Br11 -0.00012 0.00029 -0.00095
Br12 0.00010 -0.00012 0.00096
Br13 0.00012 0.00008 0.00003
Br14 -0.00380 0.00103 -0.00034
Br15 0.00097 0.00004 0.00104
Br16 -0.00578 -0.00091 -0.00630
Br17 0.00005 -0.00026 0.00182
Br18 -0.00034 -0.00011 0.00108
Ba1 -0.00764 0.00301 0.00461
Ba2 0.00586 0.00001 0.00588
Ba3 -0.00061 0.00018 -0.00144
Ba4 0.00021 -0.00060 -0.00285
Ba5 -0.00856 0.00197 0.00037

Mg4 moved by 0.00008 0.01500 0.00002; energy -87819.695201
Mg1 0.00038 0.00048 0.00082
Mg2 -0.00024 -0.00135 -0.00129
Mg3 0.00286 -0.00235 0.00703
Mg4 -0.02259 -0.06383 0.00730
Br1 0.00025 -0.00038 0.00009
Br2 0.00035 -0.00101 -0.00141
Br3 -0.00114 -0.00102 0.00023
Br4 -0.00057 -0.00034 -0.00118
Br5 -0.00739 0.01256 -0.00193
Br6 -0.00591 0.00862 -0.00210
Br7 0.01230 0.01201 -0.00117
Br8 -0.00082 0.00047 0.00143
Br9 0.00021 -0.00038 0.00008
Br10 0.02137 0.02102 -0.00207
Br11 -0.00045 0.00044 -0.00015
Br12 0.00008 -0.00015 0.00099
Br13 0.00010 0.00027 0.00045
Br14 -0.00133 0.00595 -0.00217
Br15 0.00100 0.00002 0.00117
Br16 0.00012 0.00462 -0.00272
Br17 0.00018 0.00013 0.00213
Br18 0.00011 0.00077 0.00086
Ba1 -0.00040 -0.00679 0.00770
Ba2 0.00210 0.01207 -0.00221
Ba3 -0.00065 0.00009 -0.00151
Ba4 0.00043 -0.00063 -0.00319
Ba5 -0.00033 -0.00128 -0.00718

Mg4 moved by -0.00008 -0.01500 -0.00002; energy -87819.695117
Mg1 0.00038 0.00039 -0.00023
Mg2 0.00055 -0.00092 -0.00303
Mg3 -0.00297 0.00109 -0.01220
Mg4 0.02255 0.06950 -0.00534
Br1 -0.00081 0.00218 0.00240
Br2 -0.00144 0.00160 0.00000
Br3 0.00133 0.00174 0.00081
Br4 -0.00033 0.00053 -0.00022
Br5 0.00825 -0.01230 0.00137
Br6 0.00619 -0.01038 0.00049
Br7 -0.01128 -0.01337 -0.00172
Br8 -0.00047 0.00131 0.00090
Br9 0.00020 -0.00035 0.00079
Br10 -0.02128 -0.02296 -0.00186
Br11 0.00007 0.00032 -0.00051
Br12 0.00006 -0.00006 0.00127
Br13 -0.00028 -0.00013 0.00029
Br14 0.00194 -0.00633 0.00277
Br15 0.00084 -0.00007 0.00137
Br16 -0.00077 -0.00523 -0.00089
Br17 0.00003 -0.00075 0.00131
Br18 -0.00084 -0.00138 0.00186
Ba1 0.00173 0.00696 -0.00074
Ba2 -0.00288 -0.01220 0.00862
Ba3 -0.00057 0.00022 -0.00213
Ba4 0.00001 -0.00055 -0.00348
Ba5 -0.00020 0.00115 0.00810

Mg4 moved by 0.00271 0.00319 0.01440; energy -87819.695123
Mg1 0.00021 0.00013 0.00190
Mg2 0.00017 -0.00027 -0.00017
Mg3 -0.00215 0.00816 0.00134
Mg4 -0.01907 -0.00928 -0.07052
Br1 -0.00009 0.00100 0.00060
Br2 -0.00077 0.00013 -0.00008
Br3 -0.00067 -0.00083 0.00089
Br4 -0.00015 -0.00066 -0.00225
Br5 -0.00088 0.00239 0.00766
Br6 -0.00047 0.00264 0.00608
Br7 0.00501 0.00218 0.00511
Br8 -0.00071 0.00128 -0.00059
Br9 -0.00009 0.00037 -0.00183
Br10 0.00801 0.00617 0.00376
Br11 0.00053 0.00122 -0.00200
Br12 -0.00029 -0.00018 -0.00088
Br13 0.00005 -0.00042 -0.00171
Br14 0.00122 -0.00350 0.02433
Br15 0.00038 0.00003 -0.00062
Br16 0.00372 0.00013 0.02718
Br17 -0.00058 -0.00136 -0.00116
Br18 0.00091 -0.00093 -0.00048
Ba1 0.00291 0.00201 0.00335
Ba2 -0.00241 -0.00488 0.00003
Ba3 -0.00064 -0.00038 0.00317
Ba4 0.00009 0.00004 0.00141
Ba5 0.00576 -0.00519 -0.00453

Mg4 moved by -0.00271 -0.00319 -0.01440; energy -87819.695076
Mg1 0.00055 0.00074 -0.00129
Mg2 0.00014 -0.00199 -0.00416
Mg3 0.00199 -0.00929 -0.00657
Mg4 0.01884 0.01461 0.07283
Br1 -0.00047 0.00081 0.00191
Br2 -0.00032 0.00046 -0.00135
Br3 0.00086 0.00154 0.00017
Br4 -0.00076 0.00086 0.00083
Br5 0.00239 -0.00331 -0.00852
Br6 0.00009 -0.00335 -0.00751
Br7 -0.00468 -0.00381 -0.00795
Br8 -0.00059 0.00051 0.00293
Br9 0.00050 -0.00111 0.00269
Br10 -0.00665 -0.00737 -0.00765
Br11 -0.00091 -0.00048 0.00133
Br12 0.00043 -0.00002 0.00314
Br13 -0.00023 0.00057 0.00245
Br14 -0.00043 0.00281 -0.02148
Br15 0.00146 -0.00008 0.00316
Br16 -0.00489 -0.00041 -0.03349
Br17 0.00079 0.00073 0.00460
Br18 -0.00164 0.00030 0.00320
Ba1 -0.00160 -0.00190 0.00365
Ba2 0.00163 0.00472 0.00657
Ba3 -0.00058 0.00069 -0.00681
Ba4 0.00035 -0.00122 -0.00808
Ba5 -0.00625 0.00499 0.00538

Br1 moved by 0.01500 -0.00001 0.00000; energy -87819.695262
Mg1 0.00045 0.00049 0.00028
Mg2 0.01529 0.00489 -0.00629
Mg3 0.00335 -0.00495 -0.00367
Mg4 -0.00057 0.00328 0.00117
Br1 -0.05249 0.00203 0.00962
Br2 -0.00059 0.00031 -0.00072
Br3 0.01463 0.00284 0.00133
Br4 -0.00047 0.00020 -0.00077
Br5 0.00121 -0.00117 -0.00178
Br6 -0.00004 -0.00030 -0.00034
Br7 0.00036 -0.00084 -0.00128
Br8 0.00799 -0.00131 -0.00208
Br9 0.00034 -0.00027 0.00042
Br10 0.00022 -0.00069 -0.00174
Br11 -0.00030 0.00039 -0.00022
Br12 0.00018 -0.00007 0.00095
Br13 -0.00008 -0.00011 0.00056
Br14 0.00150 -0.00020 -0.00006
Br15 0.00172 0.00157 -0.00207
Br16 -0.00030 -0.00042 -0.00200
Br17 0.00581 -0.00469 0.00538
Br18 -0.00069 0.00361 0.00141
Ba1 0.00075 0.00013 0.00336
Ba2 -0.00060 -0.00028 0.00341
Ba3 -0.00123 0.00066 -0.00179
Ba4 0.00018 -0.00163 -0.00541
Ba5 0.00340 -0.00347 0.00232

Br1 moved by -0.01500 0.00001 0.00000; energy -87819.695264
Mg1 0.00031 0.00038 0.00031
Mg2 -0.01638 -0.00796 0.00248
Mg3 -0.00333 0.00336 -0.00174
Mg4 -0.00006 0.00222 0.00090
Br1 0.05333 0.00076 -0.00742
Br2 -0.00051 0.00028 -0.00069
Br3 -0.01445 -0.00221 -0.00040
Br4 -0.00043 -0.00001 -0.00064
Br5 0.00030 0.00021 0.00092
Br6 -0.00031 -0.00045 -0.00109
Br7 0.00015 -0.00067 -0.00151
Br8 -0.00936 0.00321 0.00453
Br9 0.00007 -0.00047 0.00045
Br10 0.00103 -0.00061 -0.00227
Br11 -0.00008 0.00035 -0.00044
Br12 -0.00005 -0.00013 0.00131
Br13 -0.00010 0.00025 0.00018
Br14 -0.00088 -0.00022 0.00084
Br15 0.00014 -0.00162 0.00462
Br16 -0.00038 -0.00016 -0.00182
Br17 -0.00553 0.00397 -0.00188
Br18 0.00001 -0.00417 0.00131
Ba1 0.00056 0.00000 0.00361
Ba2 -0.00021 0.00010 0.00311
Ba3 0.00000 -0.00036 -0.00186
Ba4 0.00028 0.00045 -0.00125
Ba5 -0.00413 0.00350 -0.00156

Br1 moved by 0.00008 0.01500 0.00002; energy -87819.695274
Mg1 0.00027 0.00039 -0.00012
Mg2 0.01055 0.01043 -0.00565
Mg3 -0.00681 0.01612 0.00352
Mg4 -0.00015 0.00146 0.00139
Br1 -0.00004 -0.05218 0.00084
Br2 -0.00053 0.00021 -0.00073
Br3 0.00011 -0.00095 0.00159
Br4 -0.00056 0.00014 -0.00071
Br5 -0.00011 0.00115 0.00287
Br6 -0.00035 -0.00064 -0.00119
Br7 0.00011 -0.00048 -0.00156
Br8 -0.00376 0.00196 0.00373
Br9 0.00032 -0.00029 0.00048
Br10 0.00096 -0.00009 -0.00292
Br11 -0.00023 0.00032 -0.00034
Br12 -0.00003 0.00062 0.00218
Br13 0.00013 0.00017 0.00023
Br14 -0.00039 0.00245 0.00037
Br15 0.00171 -0.00021 -0.00126
Br16 -0.00032 0.00003 -0.00181
Br17 -0.00465 0.00294 -0.00179
Br18 0.00584 0.01531 0.00060
Ba1 0.00072 -0.00011 0.00391
Ba2 -0.00013 0.00029 0.00295
Ba3 -0.00060 -0.00184 -0.00074
Ba4 -0.00012 0.00205 -0.00441
Ba5 -0.00195 0.00075 -0.00142

Br1 moved by -0.00008 -0.01500 -0.00002; energy -87819.695239
Mg1 0.00049 0.00048 0.00071
Mg2 -0.01068 -0.01279 0.00146
Mg3 0.00749 -0.01855 -0.00942
Mg4 -0.00049 0.00402 0.00069
Br1 -0.00072 0.05545 0.00220
Br2 -0.00057 0.00037 -0.00068
Br3 0.00009 0.00168 -0.00051
Br4 -0.00034 0.00005 -0.00070
Br5 0.00164 -0.00211 -0.00376
Br6 0.00000 -0.00011 -0.00026
Br7 0.00040 -0.00103 -0.00124
Br8 0.00245 -0.00022 -0.00138
Br9 0.00008 -0.00045 0.00039
Br10 0.00029 -0.00121 -0.00110
Br11 -0.00014 0.00042 -0.00033
Br12 0.00018 -0.00081 0.00010
Br13 -0.00031 -0.00002 0.00050
Br14 0.00103 -0.00282 0.00039
Br15 0.00014 0.00019 0.00378
Br16 -0.00036 -0.00061 -0.00202
Br17 0.00495 -0.00361 0.00529
Br18 -0.00675 -0.01628 0.00217
Ba1 0.00060 0.00024 0.00306
Ba2 -0.00068 -0.00047 0.00358
Ba3 -0.00061 0.00214 -0.00292
Ba4 0.00057 -0.00321 -0.00224
Ba5 0.00128 -0.00077 0.00223

Br1 moved by 0.00271 0.00319 0.01440; energy -87819.695475
Mg1 0.00049 0.00057 -0.00136
Mg2 0.00127 0.00033 0.00419
Mg3 -0.00398 0.00714 0.00690
Mg4 0.00064 0.00147 0.00054
Br1 -0.00165 -0.01096 -0.02435
Br2 -0.00034 0.00025 0.00027
Br3 0.00345 0.00201 0.00020
Br4 -0.00041 0.00005 0.00040
Br5 -0.00061 0.00294 0.00456
Br6 -0.00019 -0.00031 -0.00017
Br7 0.00011 -0.00070 -0.00077
Br8 -0.00178 0.00236 0.00095
Br9 0.00043 0.00004 0.00133
Br10 0.00074 -0.00092 -0.00123
Br11 -0.00051 0.00044 0.00086
Br12 0.00008 0.00070 0.00231
Br13 -0.00031 -0.00043 0.00139
Br14 0.00068 -0.00015 -0.00037
Br15 -0.00239 -0.00315 0.00569
Br16 -0.00037 -0.00008 -0.00069
Br17 0.00233 -0.00273 0.00103
Br18 0.00146 0.00279 -0.00172
Ba1 0.00050 -0.00008 0.00123
Ba2 0.00003 0.00038 0.00064
Ba3 -0.00052 0.00058 -0.00170
Ba4 -0.00111 -0.00065 -0.00545
Ba5 0.00196 -0.00188 0.00530

Br1 moved by -0.00271 -0.00319 -0.01440; energy -87819.695435
Mg1 0.00027 0.00030 0.00194
Mg2 -0.00088 -0.00255 -0.00850
Mg3 0.00410 -0.00870 -0.01215
Mg4 -0.00129 0.00405 0.00152
Br1 0.00084 0.01300 0.02674
Br2 -0.00076 0.00034 -0.00167
Br3 -0.00331 -0.00131 0.00085
Br4 -0.00049 0.00015 -0.00181
Br5 0.00216 -0.00398 -0.00553
Br6 -0.00016 -0.00044 -0.00124
Br7 0.00041 -0.00081 -0.00201
Br8 0.00050 -0.00058 0.00136
Br9 -0.00002 -0.00078 -0.00045
Br10 0.00050 -0.00038 -0.00278
Br11 0.00013 0.00031 -0.00152
Br12 0.00006 -0.00088 -0.00003
Br13 0.00012 0.00057 -0.00064
Br14 -0.00006 -0.00028 0.00115
Br15 0.00415 0.00305 -0.00308
Br16 -0.00031 -0.00051 -0.00314
Br17 -0.00211 0.00209 0.00238
Br18 -0.00217 -0.00333 0.00445
Ba1 0.00082 0.00021 0.00572
Ba2 -0.00085 -0.00057 0.00587
Ba3 -0.00069 -0.00027 -0.00192
Ba4 0.00159 -0.00055 -0.00108
Ba5 -0.00257 0.00182 -0.00442

Br2 moved by 0.01500 -0.00001 0.00000; energy -87819.695384
Mg1 0.00640 0.00000 0.00682
Mg2 0.00015 -0.00108 -0.00260
Mg3 -0.00030 -0.00062 -0.00342
Mg4 -0.00148 0.00366 0.00082
Br1 -0.00032 0.00093 0.00147
Br2 -0.03631 0.00939 -0.01394
Br3 0.00015 0.00037 0.00062
Br4 0.00881 -0.00345 0.00605
Br5 0.00138 -0.00113 0.00123
Br6 0.00272 -0.00270 -0.00322
Br7 0.00176 -0.00095 -0.00162
Br8 -0.00064 0.00090 0.00120
Br9 0.00159 -0.00267 -0.00544
Br10 0.00039 0.00161 0.00053
Br11 0.00216 0.00564 0.00371
Br12 -0.00022 0.00004 0.00153
Br13 -0.00055 0.00106 -0.00080
Br14 0.00064 -0.00056 0.00037
Br15 0.00107 -0.00012 0.00177
Br16 -0.00027 -0.00113 -0.00201
Br17 0.00019 -0.00034 0.00187
Br18 -0.00044 -0.00030 0.00161
Ba1 0.00374 -0.00281 0.00509
Ba2 0.00931 -0.00455 0.00462
Ba3 -0.00144 -0.00084 -0.00274
Ba4 0.00132 -0.00038 -0.00388
Ba5 0.00020 0.00002 0.00035

Br2 moved by -0.01500 0.00001 0.00000; energy -87819.695405
Mg1 -0.00559 0.00085 -0.00633
Mg2 0.00017 -0.00119 -0.00175
Mg3 0.00017 -0.00061 -0.00184
Mg4 0.00085 0.00185 0.00125
Br1 -0.00024 0.00088 0.00104
Br2 0.03444 -0.00855 0.01263
Br3 0.00005 0.00035 0.00043
Br4 -0.00984 0.00374 -0.00765
Br5 0.00015 0.00015 -0.00208
Br6 -0.00312 0.00203 0.00185
Br7 -0.00123 -0.00061 -0.00116
Br8 -0.00066 0.00088 0.00114
Br9 -0.00122 0.00191 0.00628
Br10 0.00083 -0.00293 -0.00455
Br11 -0.00250 -0.00494 -0.00442
Br12 0.00036 -0.00024 0.00074
Br13 0.00034 -0.00097 0.00160
Br14 -0.00002 0.00013 0.00041
Br15 0.00076 0.00007 0.00078
Br16 -0.00042 0.00052 -0.00182
Br17 0.00003 -0.00028 0.00157
Br18 -0.00029 -0.00032 0.00112
Ba1 -0.00242 0.00301 0.00192
Ba2 -0.00920 0.00408 0.00200
Ba3 0.00024 0.00115 -0.00091
Ba4 -0.00089 -0.00079 -0.00281
Ba5 -0.00074 -0.00018 0.00054

Br2 moved by 0.00008 0.01500 0.00002; energy -87819.695377
Mg1 -0.00016 0.00424 0.00092
Mg2 0.00010 -0.00120 -0.00225
Mg3 0.00018 -0.00069 -0.00204
Mg4 -0.00086 0.00146 0.00125
Br1 -0.00027 0.00082 0.00122
Br2 0.00839 -0.03829 -0.00720
Br3 0.00003 0.00032 0.00055
Br4 -0.00443 -0.00015 -0.00342
Br5 0.00019 0.00020 -0.00218
Br6 -0.00191 0.00032 0.00062
Br7 0.00086 0.00169 -0.00165
Br8 -0.00072 0.00084 0.00144
Br9 -0.00209 0.00033 0.00556
Br10 0.00169 0.00324 0.00337
Br11 0.00377 0.00750 0.00466
Br12 0.00019 -0.00041 0.00117
Br13 0.00067 0.00330 -0.00496
Br14 0.00038 0.00026 0.00042
Br15 0.00115 0.00025 0.00145
Br16 -0.00036 0.00153 -0.00194
Br17 0.00011 -0.00018 0.00157
Br18 -0.00033 -0.00021 0.00139
Ba1 -0.00308 0.01329 0.00220
Ba2 -0.00328 0.00228 0.00339
Ba3 -0.00077 0.00146 -0.00129
Ba4 0.00050 -0.00208 -0.00411
Ba5 0.00006 -0.00011 -0.00015

Br2 moved by -0.00008 -0.01500 -0.00002; energy -87819.695374
Mg1 0.00094 -0.00334 -0.00016
Mg2 0.00022 -0.00106 -0.00209
Mg3 -0.00030 -0.00054 -0.00322
Mg4 0.00021 0.00405 0.00081
Br1 -0.00030 0.00098 0.00129
Br2 -0.00908 0.03775 0.00565
Br3 0.00017 0.00040 0.00051
Br4 0.00353 0.00031 0.00201
Br5 0.00134 -0.00117 0.00131
Br6 0.00155 -0.00108 -0.00204
Br7 -0.00039 -0.00321 -0.00110
Br8 -0.00057 0.00095 0.00090
Br9 0.00250 -0.00104 -0.00469
Br10 -0.00042 -0.00448 -0.00727
Br11 -0.00424 -0.00679 -0.00546
Br12 -0.00005 0.00021 0.00109
Br13 -0.00084 -0.00314 0.00564
Br14 0.00024 -0.00069 0.00037
Br15 0.00068 -0.00030 0.00110
Br16 -0.00029 -0.00213 -0.00189
Br17 0.00010 -0.00045 0.00187
Br18 -0.00041 -0.00041 0.00134
Ba1 0.00408 -0.01205 0.00475
Ba2 0.00244 -0.00246 0.00318
Ba3 -0.00045 -0.00115 -0.00237
Ba4 -0.00007 0.00090 -0.00257
Ba5 -0.00060 -0.00005 0.00105

Br2 moved by 0.00271 0.00319 0.01440; energy -87819.695068
Mg1 0.00878 0.00128 0.04006
Mg2 0.00026 -0.00125 -0.00425
Mg3 -0.00020 -0.00108 -0.00528
Mg4 -0.00105 0.00196 0.00191
Br1 -0.00030 0.00086 0.00226
Br2 -0.01740 -0.01217 -0.07492
Br3 0.00030 0.00028 0.00138
Br4 0.00638 -0.00290 0.00134
Br5 0.00215 -0.00160 0.00276
Br6 -0.00200 0.00155 0.00031
Br7 -0.00028 -0.00155 -0.00139
Br8 -0.00100 0.00095 0.00270
Br9 -0.00466 0.00349 0.00778
Br10 0.00207 0.00700 0.00549
Br11 0.00459 0.00848 0.00248
Br12 0.00035 -0.00012 0.00201
Br13 -0.00077 -0.00452 0.00409
Br14 0.00078 -0.00018 0.00176
Br15 0.00101 0.00004 0.00249
Br16 -0.00030 -0.00040 -0.00335
Br17 0.00032 -0.00031 0.00314
Br18 -0.00068 -0.00012 0.00255
Ba1 0.00147 0.00030 0.00932
Ba2 0.00029 0.00005 0.00833
Ba3 -0.00026 0.00059 -0.00451
Ba4 -0.00014 -0.00079 -0.00590
Ba5 0.00033 0.00015 -0.00254

Br2 moved by -0.00271 -0.00319 -0.01440; energy -87819.695073
Mg1 -0.00880 -0.00043 -0.04267
Mg2 0.00006 -0.00101 -0.00008
Mg3 0.00007 -0.00016 0.00003
Mg4 0.00038 0.00354 0.00018
Br1 -0.00026 0.00094 0.00024
Br2 0.01712 0.01276 0.07671
Br3 -0.00010 0.00044 -0.00033
Br4 -0.00736 0.00314 -0.00277
Br5 -0.00058 0.00058 -0.00357
Br6 0.00163 -0.00228 -0.00174
Br7 0.00079 0.00004 -0.00142
Br8 -0.00030 0.00084 -0.00036
Br9 0.00518 -0.00431 -0.00705
Br10 -0.00075 -0.00805 -0.00928
Br11 -0.00507 -0.00790 -0.00323
Br12 -0.00021 -0.00008 0.00026
Br13 0.00060 0.00472 -0.00338
Br14 -0.00015 -0.00025 -0.00097
Br15 0.00083 -0.00009 0.00006
Br16 -0.00039 -0.00018 -0.00049
Br17 -0.00011 -0.00032 0.00030
Br18 -0.00006 -0.00050 0.00018
Ba1 -0.00014 -0.00022 -0.00235
Ba2 -0.00116 -0.00024 -0.00181
Ba3 -0.00096 -0.00028 0.00085
Ba4 0.00057 -0.00039 -0.00077
Ba5 -0.00086 -0.00031 0.00344

Br3 moved by 0.01500 -0.00001 0.00000; energy -87819.695300
Mg1 0.00037 0.00031 -0.00008
Mg2 0.00888 -0.00144 0.00939
Mg3 0.01395 0.00694 -0.00513
Mg4 -0.00018 0.00153 0.00049
Br1 0.01428 0.00088 0.00213
Br2 -0.00050 0.00022 -0.00049
Br3 -0.04789 -0.01620 -0.01028
Br4 -0.00042 0.00009 -0.00049
Br5 0.00605 0.00198 0.00414
Br6 -0.00078 -0.00104 -0.00009
Br7 -0.00015 -0.00077 -0.00179
Br8 -0.00163 0.00192 0.00265
Br9 0.00021 -0.00034 0.00069
Br10 0.00121 -0.00027 -0.00265
Br11 -0.00023 0.00036 -0.00013
Br12 0.00015 -0.00003 0.00150
Br13 -0.00008 0.00011 0.00029
Br14 0.00020 0.00291 0.00038
Br15 0.00086 -0.00004 0.00167
Br16 -0.00039 -0.00006 -0.00175
Br17 -0.00060 0.00249 -0.00562
Br18 0.00295 -0.00404 0.00413
Ba1 0.00069 -0.00013 0.00339
Ba2 -0.00013 0.00023 0.00248
Ba3 0.00015 -0.00044 -0.00252
Ba4 0.00007 0.00030 -0.00379
Ba5 0.00299 0.00456 0.00148

Br3 moved by -0.01500 0.00001 0.00000; energy -87819.695290
Mg1 0.00039 0.00056 0.00068
Mg2 -0.00845 -0.00085 -0.01319
Mg3 -0.01554 -0.00905 0.00027
Mg4 -0.00048 0.00400 0.00159
Br1 -0.01480 0.00101 0.00054
Br2 -0.00060 0.00036 -0.00093
Br3 0.04941 0.01780 0.01035
Br4 -0.00048 0.00010 -0.00093
Br5 -0.00462 -0.00303 -0.00514
Br6 0.00045 0.00028 -0.00132
Br7 0.00066 -0.00072 -0.00097
Br8 0.00032 -0.00019 -0.00038
Br9 0.00019 -0.00040 0.00017
Br10 0.00003 -0.00104 -0.00135
Br11 -0.00015 0.00039 -0.00053
Br12 -0.00001 -0.00017 0.00076
Br13 -0.00010 0.00004 0.00045
Br14 0.00043 -0.00335 0.00041
Br15 0.00097 -0.00001 0.00088
Br16 -0.00029 -0.00053 -0.00209
Br17 0.00088 -0.00310 0.00904
Br18 -0.00367 0.00336 -0.00136
Ba1 0.00064 0.00026 0.00357
Ba2 -0.00068 -0.00042 0.00406
Ba3 -0.00136 0.00075 -0.00112
Ba4 0.00035 -0.00148 -0.00288
Ba5 -0.00350 -0.00459 -0.00058

Br3 moved by 0.00008 0.01500 0.00002; energy -87819.695326
Mg1 0.00040 0.00030 0.00053
Mg2 0.00085 0.00325 -0.00553
Mg3 0.00532 0.00532 -0.00502
Mg4 -0.00043 0.00135 0.00013
Br1 0.00233 -0.00045 0.00280
Br2 -0.00054 0.00026 -0.00078
Br3 -0.01722 -0.04494 0.00646
Br4 -0.00041 0.00006 -0.00084
Br5 0.00295 0.00007 0.00193
Br6 -0.00069 0.00188 -0.00431
Br7 -0.00013 0.00196 0.00274
Br8 -0.00064 0.00545 0.00893
Br9 0.00010 -0.00029 0.00055
Br10 0.00150 -0.00036 -0.00282
Br11 -0.00018 0.00037 -0.00045
Br12 -0.00001 0.00019 0.00099
Br13 -0.00002 0.00015 -0.00009
Br14 0.00075 0.00532 0.00116
Br15 0.00074 -0.00035 0.00124
Br16 -0.00032 0.00003 -0.00201
Br17 0.00254 0.00209 -0.00807
Br18 -0.00376 0.00493 -0.00035
Ba1 0.00056 -0.00040 0.00406
Ba2 -0.00025 0.00052 0.00319
Ba3 -0.00032 -0.00156 -0.00132
Ba4 0.00040 0.00107 -0.00339
Ba5 0.00651 0.01377 0.00029

Br3 moved by -0.00008 -0.01500 -0.00002; energy -87819.695319
Mg1 0.00036 0.00057 0.00008
Mg2 -0.00058 -0.00546 0.00109
Mg3 -0.00587 -0.00669 -0.00015
Mg4 -0.00022 0.00413 0.00195
Br1 -0.00287 0.00221 -0.00030
Br2 -0.00056 0.00033 -0.00063
Br3 0.01738 0.04484 -0.00540
Br4 -0.00050 0.00013 -0.00058
Br5 -0.00142 -0.00102 -0.00280
Br6 0.00034 -0.00260 0.00281
Br7 0.00065 -0.00349 -0.00562
Br8 -0.00065 -0.00364 -0.00648
Br9 0.00030 -0.00046 0.00031
Br10 -0.00024 -0.00094 -0.00121
Br11 -0.00020 0.00037 -0.00022
Br12 0.00015 -0.00039 0.00127
Br13 -0.00016 0.00000 0.00083
Br14 -0.00020 -0.00585 -0.00038
Br15 0.00109 0.00030 0.00130
Br16 -0.00036 -0.00061 -0.00182
Br17 -0.00234 -0.00268 0.01156
Br18 0.00309 -0.00555 0.00316
Ba1 0.00076 0.00053 0.00292
Ba2 -0.00056 -0.00070 0.00334
Ba3 -0.00089 0.00187 -0.00232
Ba4 0.00004 -0.00224 -0.00326
Ba5 -0.00657 -0.01296 0.00057

Br3 moved by 0.00271 0.00319 0.01440; energy -87819.695096
Mg1 0.00059 0.00048 -0.00148
Mg2 0.01676 -0.00350 0.03506
Mg3 -0.00448 -0.00231 0.00406
Mg4 -0.00079 0.00196 0.00125
Br1 0.00375 0.00161 0.00102
Br2 -0.00045 0.00029 0.00015
Br3 -0.02290 -0.00618 -0.07365
Br4 -0.00032 0.00017 0.00057
Br5 0.00557 0.00222 0.00300
Br6 0.00016 -0.00385 0.00327
Br7 -0.00027 0.00388 0.00473
Br8 -0.00042 0.00977 0.01026
Br9 0.00019 -0.00032 0.00165
Br10 0.00096 -0.00047 -0.00244
Br11 -0.00048 0.00026 0.00088
Br12 -0.00009 -0.00023 0.00204
Br13 -0.00044 0.00004 0.00166
Br14 0.00082 0.00153 -0.00080
Br15 0.00129 -0.00004 0.00183
Br16 -0.00002 -0.00030 -0.00102
Br17 -0.00454 -0.00631 0.01027
Br18 0.00181 -0.00324 0.00090
Ba1 0.00120 -0.00033 0.00120
Ba2 -0.00050 0.00019 0.00065
Ba3 -0.00141 -0.00035 -0.00391
Ba4 0.00093 -0.00084 -0.00547
Ba5 0.00306 0.00588 0.00434

Br3 moved by -0.00271 -0.00319 -0.01440; energy -87819.695090
Mg1 0.00017 0.00039 0.00209
Mg2 -0.01511 0.00084 -0.03701
Mg3 0.00446 0.00111 -0.00938
Mg4 0.00015 0.00355 0.00080
Br1 -0.00424 0.00020 0.00148
Br2 -0.00065 0.00029 -0.00156
Br3 0.02175 0.00729 0.07246
Br4 -0.00058 0.00002 -0.00199
Br5 -0.00416 -0.00324 -0.00393
Br6 -0.00052 0.00321 -0.00477
Br7 0.00082 -0.00557 -0.00773
Br8 -0.00087 -0.00776 -0.00769
Br9 0.00021 -0.00042 -0.00078
Br10 0.00029 -0.00083 -0.00156
Br11 0.00010 0.00049 -0.00154
Br12 0.00023 0.00002 0.00022
Br13 0.00026 0.00010 -0.00093
Br14 -0.00019 -0.00196 0.00159
Br15 0.00054 -0.00001 0.00071
Br16 -0.00066 -0.00028 -0.00281
Br17 0.00467 0.00557 -0.00674
Br18 -0.00255 0.00262 0.00181
Ba1 0.00011 0.00047 0.00577
Ba2 -0.00031 -0.00037 0.00588
Ba3 0.00019 0.00065 0.00028
Ba4 -0.00050 -0.00034 -0.00118
Ba5 -0.00359 -0.00603 -0.00352

Br4 moved by 0.01500 -0.00001 0.00000; energy -87819.695225
Mg1 0.01806 -0.00934 -0.00170
Mg2 0.00021 -0.00120 -0.00245
Mg3 -0.00001 -0.00064 -0.00285
Mg4 -0.00038 0.00264 0.00139
Br1 -0.00030 0.00079 0.00132
Br2 0.00884 -0.00379 0.00565
Br3 0.00012 0.00040 0.00065
Br4 -0.05778 0.00531 -0.00407
Br5 0.00097 -0.00049 -0.00059
Br6 -0.00059 -0.00074 -0.00092
Br7 -0.00064 -0.00012 -0.00132
Br8 -0.00055 0.00135 0.00149
Br9 0.00432 0.00283 0.00192
Br10 0.00080 -0.00058 -0.00153
Br11 -0.00015 -0.00177 -0.00048
Br12 0.00087 -0.00206 -0.00286
Br13 0.01604 0.00246 -0.00296
Br14 0.00035 -0.00022 0.00053
Br15 0.00098 -0.00035 0.00147
Br16 0.00114 -0.00118 -0.00287
Br17 0.00036 -0.00051 0.00185
Br18 -0.00054 -0.00033 0.00160
Ba1 0.00658 0.00422 0.00800
Ba2 0.00066 0.00272 0.00086
Ba3 0.00087 0.00145 0.00083
Ba4 -0.00013 -0.00077 -0.00309
Ba5 -0.00009 -0.00008 0.00012

Br4 moved by -0.01500 0.00001 0.00000; energy -87819.695247
Mg1 -0.01594 0.00923 0.00196
Mg2 0.00011 -0.00107 -0.00188
Mg3 -0.00012 -0.00059 -0.00239
Mg4 -0.00027 0.00287 0.00068
Br1 -0.00027 0.00101 0.00118
Br2 -0.00981 0.00429 -0.00693
Br3 0.00007 0.00031 0.00040
Br4 0.05523 -0.00435 0.00292
Br5 0.00056 -0.00048 -0.00029
Br6 0.00024 -0.00001 -0.00053
Br7 0.00115 -0.00140 -0.00147
Br8 -0.00075 0.00043 0.00084
Br9 -0.00398 -0.00366 -0.00109
Br10 0.00045 -0.00072 -0.00248
Br11 -0.00025 0.00256 -0.00019
Br12 -0.00075 0.00186 0.00512
Br13 -0.01613 -0.00213 0.00354
Br14 0.00027 -0.00021 0.00024
Br15 0.00086 0.00030 0.00108
Br16 -0.00182 0.00061 -0.00094
Br17 -0.00014 -0.00011 0.00158
Br18 -0.00020 -0.00028 0.00113
Ba1 -0.00508 -0.00388 -0.00082
Ba2 -0.00146 -0.00293 0.00569
Ba3 -0.00213 -0.00115 -0.00457
Ba4 0.00058 -0.00043 -0.00358
Ba5 -0.00044 -0.00008 0.00079

Br4 moved by 0.00008 0.01500 0.00002; energy -87819.695341
Mg1 -0.00974 0.01169 0.00254
Mg2 0.00038 -0.00110 -0.00159
Mg3 0.00012 -0.00060 -0.00245
Mg4 -0.00043 0.00232 0.00035
Br1 -0.00018 0.00095 0.00117
Br2 -0.00410 0.00007 -0.00310
Br3 0.00009 0.00032 0.00062
Br4 0.00380 -0.04249 0.00082
Br5 0.00093 -0.00008 -0.00114
Br6 -0.00034 -0.00086 0.00005
Br7 -0.00036 0.00025 -0.00129
Br8 -0.00093 0.00119 0.00128
Br9 0.00330 0.00228 0.00216
Br10 0.00082 -0.00098 -0.00136
Br11 -0.00232 0.00993 -0.00093
Br12 -0.00140 0.00063 0.00456
Br13 0.00211 0.00017 -0.00189
Br14 0.00025 -0.00006 0.00044
Br15 0.00059 0.00109 -0.00109
Br16 -0.00065 0.00264 -0.00049
Br17 0.00005 -0.00042 0.00178
Br18 -0.00033 -0.00042 0.00136
Ba1 0.00426 0.00328 0.00659
Ba2 0.00354 0.00982 -0.00593
Ba3 0.00050 0.00320 0.00136
Ba4 0.00027 -0.00266 -0.00388
Ba5 -0.00023 -0.00018 0.00006

Br4 moved by -0.00008 -0.01500 -0.00002; energy -87819.695336
Mg1 0.01109 -0.01101 -0.00206
Mg2 -0.00006 -0.00117 -0.00275
Mg3 -0.00024 -0.00063 -0.00281
Mg4 -0.00022 0.00319 0.00170
Br1 -0.00039 0.00086 0.00133
Br2 0.00298 0.00054 0.00167
Br3 0.00010 0.00039 0.00044
Br4 -0.00518 0.04319 -0.00271
Br5 0.00060 -0.00089 0.00028
Br6 -0.00001 0.00010 -0.00148
Br7 0.00086 -0.00175 -0.00150
Br8 -0.00037 0.00060 0.00106
Br9 -0.00297 -0.00307 -0.00132
Br10 0.00043 -0.00033 -0.00263
Br11 0.00202 -0.00936 0.00026
Br12 0.00154 -0.00081 -0.00229
Br13 -0.00230 -0.00009 0.00263
Br14 0.00037 -0.00037 0.00034
Br15 0.00123 -0.00112 0.00358
Br16 -0.00006 -0.00317 -0.00330
Br17 0.00016 -0.00021 0.00167
Br18 -0.00041 -0.00020 0.00137
Ba1 -0.00278 -0.00302 0.00053
Ba2 -0.00453 -0.01032 0.01293
Ba3 -0.00171 -0.00285 -0.00500
Ba4 0.00015 0.00147 -0.00278
Ba5 -0.00030 0.00002 0.00084

Br4 moved by 0.00271 0.00319 0.01440; energy -87819.695292
Mg1 -0.00079 0.00237 0.00862
Mg2 0.00031 -0.00147 -0.00440
Mg3 0.00000 -0.00092 -0.00549
Mg4 0.00022 0.00217 -0.00058
Br1 -0.00032 0.00088 0.00237
Br2 0.00698 -0.00315 0.00132
Br3 0.00031 0.00023 0.00183
Br4 -0.01298 -0.00634 -0.04642
Br5 0.00061 -0.00061 0.00156
Br6 0.00008 0.00054 0.00287
Br7 0.00003 -0.00077 -0.00041
Br8 -0.00093 0.00203 0.00289
Br9 0.00300 0.00233 -0.00066
Br10 0.00059 -0.00078 -0.00066
Br11 -0.00007 0.00288 -0.00342
Br12 -0.00414 0.00402 0.00679
Br13 0.00116 -0.00128 -0.00205
Br14 0.00023 0.00005 0.00179
Br15 0.00116 -0.00154 0.00337
Br16 -0.00062 0.00046 -0.00187
Br17 0.00065 -0.00096 0.00311
Br18 -0.00080 -0.00031 0.00281
Ba1 0.00627 0.00451 0.01250
Ba2 -0.00336 -0.00520 0.01300
Ba3 0.00228 0.00266 0.00726
Ba4 0.00049 -0.00175 -0.00274
Ba5 -0.00037 -0.00006 -0.00336

Br4 moved by -0.00271 -0.00319 -0.01440; energy -87819.695312
Mg1 0.00160 -0.00151 -0.00804
Mg2 0.00000 -0.00079 0.00007
Mg3 -0.00013 -0.00032 0.00026
Mg4 -0.00086 0.00333 0.00266
Br1 -0.00024 0.00092 0.00014
Br2 -0.00801 0.00369 -0.00273
Br3 -0.00012 0.00049 -0.00078
Br4 0.01213 0.00659 0.04533
Br5 0.00092 -0.00036 -0.00246
Br6 -0.00043 -0.00127 -0.00423
Br7 0.00048 -0.00073 -0.00239
Br8 -0.00037 -0.00027 -0.00056
Br9 -0.00264 -0.00310 0.00155
Br10 0.00065 -0.00053 -0.00335
Br11 -0.00033 -0.00207 0.00277
Br12 0.00438 -0.00430 -0.00462
Br13 -0.00142 0.00140 0.00286
Br14 0.00039 -0.00047 -0.00101
Br15 0.00067 0.00152 -0.00085
Br16 -0.00006 -0.00102 -0.00195
Br17 -0.00044 0.00035 0.00033
Br18 0.00007 -0.00030 -0.00009
Ba1 -0.00456 -0.00400 -0.00517
Ba2 0.00243 0.00479 -0.00630
Ba3 -0.00388 -0.00250 -0.01172
Ba4 -0.00005 0.00059 -0.00397
Ba5 -0.00017 -0.00010 0.00428

Br5 moved by 0.01500 -0.00001 0.00000; energy -87819.695371
Mg1 0.00025 0.00034 0.00011
Mg2 -0.00073 -0.00051 -0.00276
Mg3 0.00861 -0.00210 0.01353
Mg4 0.00770 -0.00529 -0.00050
Br1 0.00018 0.00002 -0.00009
Br2 0.00006 -0.00028 0.00072
Br3 0.00547 0.00253 0.00416
Br4 -0.00025 0.00026 -0.00094
Br5 -0.03923 0.01305 -0.01525
Br6 -0.00011 -0.00031 -0.00083
Br7 0.01409 -0.00270 -0.00386
Br8 -0.00053 0.00102 0.00144
Br9 0.00012 -0.00033 0.00036
Br10 0.00079 -0.00002 -0.00162
Br11 -0.00007 0.00039 -0.00052
Br12 0.00001 -0.00009 0.00100
Br13 -0.00005 -0.00004 0.00032
Br14 0.00183 -0.00588 0.00481
Br15 0.00099 -0.00008 0.00114
Br16 -0.00079 -0.00044 -0.00210
Br17 0.00009 -0.00033 0.00185
Br18 0.00060 0.00028 -0.00031
Ba1 0.00012 0.00074 0.00374
Ba2 0.00346 0.00081 -0.00066
Ba3 -0.00081 0.00001 -0.00148
Ba4 0.00037 -0.00059 -0.00312
Ba5 -0.00218 -0.00047 0.00084

Br5 moved by -0.01500 0.00001 0.00000; energy -87819.695348
Mg1 0.00051 0.00054 0.00050
Mg2 0.00105 -0.00176 -0.00158
Mg3 -0.00891 0.00087 -0.01857
Mg4 -0.00829 0.01043 0.00244
Br1 -0.00073 0.00177 0.00258
Br2 -0.00116 0.00088 -0.00215
Br3 -0.00520 -0.00177 -0.00301
Br4 -0.00066 -0.00007 -0.00047
Br5 0.04076 -0.01362 0.01448
Br6 -0.00024 -0.00043 -0.00060
Br7 -0.01354 0.00103 0.00092
Br8 -0.00077 0.00077 0.00089
Br9 0.00028 -0.00041 0.00051
Br10 0.00048 -0.00127 -0.00239
Br11 -0.00031 0.00035 -0.00015
Br12 0.00013 -0.00011 0.00126
Br13 -0.00013 0.00018 0.00042
Br14 -0.00127 0.00545 -0.00402
Br15 0.00084 0.00003 0.00141
Br16 0.00011 -0.00014 -0.00171
Br17 0.00012 -0.00030 0.00158
Br18 -0.00134 -0.00090 0.00305
Ba1 0.00120 -0.00060 0.00323
Ba2 -0.00425 -0.00095 0.00704
Ba3 -0.00040 0.00030 -0.00215
Ba4 0.00006 -0.00059 -0.00355
Ba5 0.00166 0.00031 0.00005

Br5 moved by 0.00008 0.01500 0.00002; energy -87819.695373
Mg1 0.00036 0.00055 0.00060
Mg2 0.00065 -0.00026 -0.00355
Mg3 -0.00184 0.00456 -0.00697
Mg4 -0.00539 0.01456 0.00209
Br1 -0.00097 0.00253 0.00463
Br2 -0.00119 0.00098 -0.00188
Br3 0.00263 0.00089 0.00280
Br4 -0.00046 0.00050 -0.00093
Br5 0.01349 -0.03767 0.00290
Br6 0.00008 0.00117 -0.00048
Br7 -0.00219 -0.00069 0.00082
Br8 -0.00094 0.00154 0.00109
Br9 0.00019 -0.00044 0.00039
Br10 0.00222 0.00599 -0.00169
Br11 -0.00008 0.00004 -0.00035
Br12 0.00007 -0.00003 0.00123
Br13 -0.00002 0.00022 0.00046
Br14 -0.00692 0.00886 -0.00805
Br15 0.00075 -0.00018 0.00137
Br16 -0.00083 0.00075 0.00174
Br17 0.00013 -0.00074 0.00178
Br18 0.00008 -0.00086 0.00042
Ba1 0.00023 -0.00063 0.00277
Ba2 -0.00012 0.00154 0.00338
Ba3 -0.00057 0.00013 -0.00164
Ba4 -0.00005 -0.00050 -0.00381
Ba5 0.00071 -0.00283 0.00085

Br5 moved by -0.00008 -0.01500 -0.00002; energy -87819.695381
Mg1 0.00040 0.00032 0.00001
Mg2 -0.00033 -0.00200 -0.00077
Mg3 0.00167 -0.00574 0.00157
Mg4 0.00547 -0.01027 -0.00040
Br1 0.00041 -0.00073 -0.00210
Br2 0.00008 -0.00039 0.00044
Br3 -0.00245 -0.00020 -0.00175
Br4 -0.00044 -0.00031 -0.00049
Br5 -0.01268 0.03802 -0.00336
Br6 -0.00041 -0.00189 -0.00095
Br7 0.00267 -0.00078 -0.00359
Br8 -0.00035 0.00024 0.00125
Br9 0.00021 -0.00030 0.00047
Br10 -0.00101 -0.00735 -0.00234
Br11 -0.00030 0.00070 -0.00032
Br12 0.00006 -0.00017 0.00103
Br13 -0.00016 -0.00008 0.00028
Br14 0.00766 -0.00941 0.00900
Br15 0.00108 0.00012 0.00117
Br16 0.00016 -0.00134 -0.00560
Br17 0.00008 0.00012 0.00165
Br18 -0.00081 0.00025 0.00230
Ba1 0.00110 0.00075 0.00420
Ba2 -0.00070 -0.00172 0.00315
Ba3 -0.00064 0.00018 -0.00199
Ba4 0.00049 -0.00068 -0.00286
Ba5 -0.00124 0.00266 0.00003

Br5 moved by 0.00271 0.00319 0.01440; energy -87819.695144
Mg1 0.00064 0.00032 -0.00247
Mg2 0.00134 -0.00094 -0.00522
Mg3 0.01166 -0.00089 0.03434
Mg4 -0.00027 0.00229 0.00951
Br1 -0.00165 0.00431 0.00636
Br2 0.00100 -0.00133 0.00251
Br3 0.00610 0.00312 0.00380
Br4 -0.00056 -0.00047 0.00139
Br5 -0.01854 -0.00279 -0.06765
Br6 -0.00057 -0.00062 -0.00285
Br7 -0.00025 0.00146 -0.00214
Br8 -0.00108 0.00123 0.00243
Br9 0.00035 -0.00036 0.00210
Br10 0.00180 0.00227 -0.00458
Br11 -0.00082 0.00060 0.00132
Br12 0.00030 0.00000 0.00271
Br13 -0.00043 -0.00007 0.00206
Br14 0.00543 -0.00938 0.00149
Br15 0.00109 -0.00018 0.00283
Br16 -0.00163 0.00438 0.00452
Br17 0.00050 -0.00046 0.00333
Br18 -0.00226 -0.00200 0.00429
Ba1 -0.00007 -0.00089 0.00292
Ba2 -0.00060 0.00180 0.00467
Ba3 -0.00048 0.00046 -0.00561
Ba4 0.00005 -0.00085 -0.00716
Ba5 -0.00105 -0.00101 0.00511

Br5 moved by -0.00271 -0.00319 -0.01440; energy -87819.695169
Mg1 0.00011 0.00056 0.00307
Mg2 -0.00101 -0.00132 0.00088
Mg3 -0.01076 -0.00054 -0.03664
Mg4 -0.00027 0.00304 -0.00748
Br1 0.00107 -0.00244 -0.00376
Br2 -0.00213 0.00197 -0.00398
Br3 -0.00581 -0.00237 -0.00271
Br4 -0.00034 0.00067 -0.00281
Br5 0.01882 0.00214 0.06413
Br6 0.00022 -0.00012 0.00144
Br7 0.00066 -0.00296 -0.00059
Br8 -0.00022 0.00056 -0.00010
Br9 0.00006 -0.00038 -0.00123
Br10 -0.00055 -0.00356 0.00058
Br11 0.00044 0.00015 -0.00198
Br12 -0.00016 -0.00020 -0.00045
Br13 0.00025 0.00022 -0.00131
Br14 -0.00481 0.00891 -0.00077
Br15 0.00075 0.00013 -0.00028
Br16 0.00101 -0.00507 -0.00848
Br17 -0.00029 -0.00017 0.00011
Br18 0.00150 0.00135 -0.00153
Ba1 0.00139 0.00102 0.00401
Ba2 -0.00007 -0.00192 0.00161
Ba3 -0.00074 -0.00015 0.00197
Ba4 0.00038 -0.00033 0.00048
Ba5 0.00052 0.00083 -0.00417

Br6 moved by 0.01500 -0.00001 0.00000; energy -87819.695296
Mg1 0.00065 0.00044 0.00062
Mg2 0.00013 -0.00111 -0.00228
Mg3 0.00006 -0.00019 -0.00210
Mg4 0.00433 -0.00312 0.00122
Br1 -0.00015 0.00073 0.00125
Br2 0.00240 -0.00147 -0.00279
Br3 -0.00053 -0.00015 0.00110
Br4 -0.00086 -0.00007 -0.00032
Br5 0.00083 -0.00024 -0.00092
Br6 -0.04838 -0.00228 0.00130
Br7 -0.00078 0.00192 -0.00156
Br8 -0.00076 0.00086 0.00130
Br9 0.00038 -0.00058 0.00051
Br10 0.02904 -0.00060 -0.00456
Br11 -0.00066 0.00094 -0.00035
Br12 0.00007 -0.00008 0.00119
Br13 0.00008 -0.00010 0.00004
Br14 0.00066 -0.00150 -0.00132
Br15 0.00092 -0.00003 0.00132
Br16 0.00233 -0.00260 0.00037
Br17 0.00004 -0.00047 0.00172
Br18 -0.00017 0.00015 0.00145
Ba1 0.00670 0.00523 -0.00391
Ba2 0.00141 0.00418 0.00671
Ba3 -0.00067 0.00017 -0.00195
Ba4 0.00021 -0.00065 -0.00340
Ba5 0.00272 0.00062 0.00536

Br6 moved by -0.01500 0.00001 0.00000; energy -87819.695300
Mg1 0.00012 0.00043 -0.00002
Mg2 0.00019 -0.00115 -0.00205
Mg3 -0.00019 -0.00104 -0.00314
Mg4 -0.00517 0.00904 0.00092
Br1 -0.00041 0.00108 0.00125
Br2 -0.00344 0.00202 0.00132
Br3 0.00071 0.00088 -0.00007
Br4 -0.00004 0.00026 -0.00108
Br5 0.00070 -0.00073 0.00004
Br6 0.04811 0.00073 -0.00271
Br7 0.00126 -0.00347 -0.00123
Br8 -0.00054 0.00092 0.00105
Br9 0.00003 -0.00016 0.00036
Br10 -0.02801 -0.00046 0.00069
Br11 0.00028 -0.00018 -0.00032
Br12 0.00007 -0.00013 0.00107
Br13 -0.00026 0.00024 0.00070
Br14 -0.00002 0.00107 0.00209
Br15 0.00091 -0.00002 0.00123
Br16 -0.00301 0.00205 -0.00422
Br17 0.00017 -0.00015 0.00172
Br18 -0.00056 -0.00076 0.00127
Ba1 -0.00519 -0.00491 0.01061
Ba2 -0.00218 -0.00441 -0.00022
Ba3 -0.00054 0.00014 -0.00169
Ba4 0.00022 -0.00053 -0.00327
Ba5 -0.00319 -0.00074 -0.00431

Br6 moved by 0.00008 0.01500 0.00002; energy -87819.695278
Mg1 0.00034 0.00032 -0.00090
Mg2 0.00062 -0.00120 -0.00173
Mg3 -0.00022 -0.00217 -0.00241
Mg4 -0.00378 0.01277 0.00274
Br1 -0.00021 0.00064 0.00136
Br2 -0.00289 0.00100 0.00155
Br3 -0.00055 0.00259 -0.00347
Br4 -0.00081 -0.00037 0.00042
Br5 0.00082 0.00103 -0.00105
Br6 -0.00164 -0.05065 -0.00539
Br7 0.00322 0.01509 -0.00367
Br8 -0.00077 0.00065 0.00155
Br9 0.00038 -0.00003 0.00125
Br10 -0.00136 -0.00246 -0.00134
Br11 -0.00062 0.00138 -0.00017
Br12 0.00007 -0.00005 0.00136
Br13 -0.00002 -0.00046 0.00012
Br14 -0.00128 0.00258 0.00422
Br15 0.00099 -0.00004 0.00153
Br16 -0.00259 0.00481 -0.00529
Br17 0.00041 0.00008 0.00180
Br18 -0.00073 0.00018 0.00164
Ba1 0.00662 0.00776 -0.00112
Ba2 0.00336 0.00423 0.01088
Ba3 -0.00075 0.00026 -0.00258
Ba4 0.00020 -0.00075 -0.00373
Ba5 0.00118 0.00283 0.00242

Br6 moved by -0.00008 -0.01500 -0.00002; energy -87819.695294
Mg1 0.00042 0.00055 0.00151
Mg2 -0.00031 -0.00106 -0.00261
Mg3 0.00010 0.00094 -0.00284
Mg4 0.00241 -0.00619 -0.00049
Br1 -0.00036 0.00117 0.00114
Br2 0.00181 -0.00040 -0.00299
Br3 0.00077 -0.00190 0.00461
Br4 -0.00008 0.00058 -0.00183
Br5 0.00070 -0.00203 0.00019
Br6 0.00193 0.04897 0.00432
Br7 -0.00260 -0.01624 0.00087
Br8 -0.00053 0.00114 0.00078
Br9 0.00002 -0.00071 -0.00039
Br10 0.00263 0.00106 -0.00268
Br11 0.00025 -0.00064 -0.00050
Br12 0.00006 -0.00015 0.00090
Br13 -0.00016 0.00061 0.00062
Br14 0.00189 -0.00302 -0.00341
Br15 0.00084 -0.00001 0.00102
Br16 0.00186 -0.00540 0.00142
Br17 -0.00020 -0.00071 0.00163
Br18 -0.00001 -0.00081 0.00108
Ba1 -0.00512 -0.00754 0.00785
Ba2 -0.00437 -0.00484 -0.00474
Ba3 -0.00046 0.00005 -0.00105
Ba4 0.00023 -0.00043 -0.00292
Ba5 -0.00171 -0.00300 -0.00145

Br6 moved by 0.00271 0.00319 0.01440; energy -87819.695328
Mg1 0.00113 0.00009 -0.00160
Mg2 0.00006 -0.00156 -0.00440
Mg3 0.00101 -0.00209 -0.00211
Mg4 0.00033 0.00248 0.00840
Br1 0.00012 0.00036 0.00184
Br2 -0.00294 0.00141 0.00060
Br3 0.00044 -0.00272 0.00447
Br4 -0.00078 0.00069 0.00299
Br5 0.00068 0.00011 -0.00284
Br6 -0.00751 -0.01573 -0.04034
Br7 0.00080 0.00526 -0.00549
Br8 -0.00120 0.00078 0.00295
Br9 0.00047 -0.00022 0.00204
Br10 0.00469 0.00056 -0.00645
Br11 -0.00059 0.00048 0.00087
Br12 0.00008 0.00009 0.00252
Br13 -0.00048 -0.00006 0.00163
Br14 -0.00257 0.00515 0.00461
Br15 0.00120 -0.00012 0.00261
Br16 0.00166 -0.00174 -0.00226
Br17 0.00036 -0.00022 0.00367
Br18 -0.00051 0.00089 0.00275
Ba1 -0.00314 -0.00255 0.01259
Ba2 0.00370 0.00714 0.01408
Ba3 -0.00093 0.00031 -0.00541
Ba4 0.00040 -0.00096 -0.00633
Ba5 0.00352 0.00216 0.00862

Br6 moved by -0.00271 -0.00319 -0.01440; energy -87819.695354
Mg1 -0.00038 0.00079 0.00219
Mg2 0.00026 -0.00071 0.00007
Mg3 -0.00114 0.00084 -0.00310
Mg4 -0.00103 0.00314 -0.00630
Br1 -0.00068 0.00144 0.00066
Br2 0.00187 -0.00083 -0.00202
Br3 -0.00024 0.00337 -0.00336
Br4 -0.00011 -0.00051 -0.00448
Br5 0.00085 -0.00108 0.00194
Br6 0.00674 0.01522 0.03865
Br7 -0.00030 -0.00681 0.00268
Br8 -0.00010 0.00100 -0.00061
Br9 -0.00006 -0.00052 -0.00116
Br10 -0.00331 -0.00190 0.00236
Br11 0.00021 0.00026 -0.00153
Br12 0.00006 -0.00029 -0.00025
Br13 0.00030 0.00021 -0.00087
Br14 0.00312 -0.00548 -0.00375
Br15 0.00063 0.00007 -0.00006
Br16 -0.00235 0.00114 -0.00155
Br17 -0.00014 -0.00041 -0.00023
Br18 -0.00023 -0.00148 -0.00001
Ba1 0.00462 0.00280 -0.00579
Ba2 -0.00472 -0.00787 -0.00793
Ba3 -0.00028 0.00000 0.00176
Ba4 0.00003 -0.00022 -0.00035
Ba5 -0.00364 -0.00214 -0.00696

Br7 moved by 0.01500 -0.00001 0.00000; energy -87819.695210
Mg1 0.00038 0.00038 0.00098
Mg2 0.00009 -0.00115 -0.00218
Mg3 0.00055 -0.00012 -0.00167
Mg4 0.02360 0.01382 -0.00101
Br1 -0.00018 0.00076 0.00111
Br2 0.00095 0.00092 -0.00169
Br3 -0.00031 -0.00004 0.00011
Br4 -0.00135 -0.00051 -0.00064
Br5 0.01456 -0.00291 -0.00288
Br6 -0.00118 0.00257 -0.00059
Br7 -0.05994 -0.00881 -0.00120
Br8 -0.00071 0.00092 0.00121
Br9 0.00038 -0.00051 0.00057
Br10 0.00357 -0.00274 -0.00143
Br11 -0.00035 0.00084 -0.00101
Br12 0.00012 -0.00003 0.00104
Br13 0.00037 0.00020 -0.00025
Br14 0.00130 0.00107 -0.00271
Br15 0.00089 -0.00003 0.00119
Br16 0.00886 0.00309 0.00522
Br17 0.00006 -0.00040 0.00159
Br18 -0.00016 -0.00019 0.00128
Ba1 0.00162 -0.00300 0.00077
Ba2 0.00696 -0.00509 0.00853
Ba3 -0.00060 0.00021 -0.00167
Ba4 0.00007 -0.00062 -0.00308
Ba5 0.00046 0.00140 -0.00156

Br7 moved by -0.01500 0.00001 0.00000; energy -87819.695192
Mg1 0.00038 0.00050 -0.00038
Mg2 0.00023 -0.00111 -0.00215
Mg3 -0.00069 -0.00109 -0.00359
Mg4 -0.02605 -0.00950 0.00339
Br1 -0.00039 0.00105 0.00140
Br2 -0.00205 -0.00031 0.00026
Br3 0.00051 0.00074 0.00092
Br4 0.00045 0.00070 -0.00078
Br5 -0.01307 0.00209 0.00216
Br6 0.00086 -0.00325 -0.00082
Br7 0.06247 0.00821 -0.00164
Br8 -0.00059 0.00086 0.00113
Br9 0.00002 -0.00024 0.00030
Br10 -0.00227 0.00137 -0.00257
Br11 -0.00004 -0.00009 0.00036
Br12 0.00002 -0.00017 0.00122
Br13 -0.00055 -0.00005 0.00100
Br14 -0.00067 -0.00152 0.00350
Br15 0.00095 -0.00002 0.00136
Br16 -0.00965 -0.00374 -0.00919
Br17 0.00016 -0.00022 0.00185
Br18 -0.00058 -0.00043 0.00145
Ba1 -0.00030 0.00309 0.00615
Ba2 -0.00794 0.00515 -0.00224
Ba3 -0.00061 0.00010 -0.00197
Ba4 0.00037 -0.00056 -0.00359
Ba5 -0.00097 -0.00156 0.00247

Br7 moved by 0.00008 0.01500 0.00002; energy -87819.695281
Mg1 0.00042 0.00005 0.00115
Mg2 -0.00018 -0.00078 -0.00252
Mg3 -0.00021 0.00044 -0.00372
Mg4 0.01290 0.01535 -0.00111
Br1 -0.00037 0.00118 0.00126
Br2 -0.00070 0.00278 -0.00207
Br3 0.00007 0.00310 0.00491
Br4 0.00019 0.00109 -0.00107
Br5 -0.00102 -0.00047 0.00219
Br6 0.00248 0.01511 0.00158
Br7 -0.00830 -0.04960 -0.01208
Br8 -0.00057 0.00128 0.00113
Br9 0.00006 -0.00049 -0.00005
Br10 -0.00116 0.00103 -0.00226
Br11 0.00031 -0.00036 -0.00118
Br12 0.00004 -0.00001 0.00100
Br13 -0.00042 0.00063 0.00114
Br14 0.00215 -0.00038 -0.00225
Br15 0.00084 -0.00007 0.00112
Br16 0.00257 -0.00160 0.00061
Br17 0.00002 -0.00055 0.00164
Br18 -0.00030 -0.00068 0.00121
Ba1 -0.00376 0.01130 0.01251
Ba2 -0.00487 0.00368 -0.00178
Ba3 -0.00051 -0.00006 -0.00154
Ba4 0.00011 -0.00029 -0.00303
Ba5 0.00023 -0.00171 0.00322

Br7 moved by -0.00008 -0.01500 -0.00002; energy -87819.695301
Mg1 0.00035 0.00083 -0.00053
Mg2 0.00049 -0.00148 -0.00181
Mg3 0.00009 -0.00166 -0.00151
Mg4 -0.01421 -0.01002 0.00330
Br1 -0.00020 0.00063 0.00124
Br2 -0.00038 -0.00214 0.00062
Br3 0.00012 -0.00235 -0.00375
Br4 -0.00108 -0.00089 -0.00035
Br5 0.00257 -0.00056 -0.00307
Br6 -0.00292 -0.01621 -0.00304
Br7 0.00942 0.04871 0.00979
Br8 -0.00073 0.00051 0.00120
Br9 0.00034 -0.00026 0.00091
Br10 0.00246 -0.00236 -0.00175
Br11 -0.00068 0.00109 0.00052
Br12 0.00009 -0.00020 0.00126
Br13 0.00025 -0.00048 -0.00041
Br14 -0.00152 -0.00004 0.00301
Br15 0.00099 0.00002 0.00143
Br16 -0.00320 0.00104 -0.00439
Br17 0.00020 -0.00009 0.00180
Br18 -0.00044 0.00006 0.00151
Ba1 0.00531 -0.01151 -0.00602
Ba2 0.00385 -0.00364 0.00807
Ba3 -0.00071 0.00036 -0.00209
Ba4 0.00033 -0.00089 -0.00364
Ba5 -0.00076 0.00151 -0.00230

Br7 moved by 0.00271 0.00319 0.01440; energy -87819.695299
Mg1 0.00080 0.00073 -0.00067
Mg2 -0.00015 -0.00108 -0.00431
Mg3 0.00074 -0.00137 -0.00396
Mg4 0.00759 0.00781 0.00660
Br1 -0.00017 0.00078 0.00186
Br2 -0.00054 0.00065 -0.00105
Br3 -0.00039 0.00497 0.00689
Br4 -0.00041 0.00029 0.00019
Br5 0.00062 0.00120 -0.00117
Br6 0.00006 0.00134 -0.00377
Br7 -0.01245 -0.02312 -0.04106
Br8 -0.00089 0.00125 0.00266
Br9 0.00024 -0.00043 0.00126
Br10 0.00153 -0.00139 -0.00423
Br11 -0.00073 -0.00019 0.00207
Br12 0.00017 -0.00016 0.00220
Br13 -0.00060 0.00044 0.00203
Br14 -0.00295 -0.00207 0.00419
Br15 0.00115 -0.00003 0.00230
Br16 0.00858 0.00234 0.00180
Br17 0.00023 -0.00035 0.00304
Br18 -0.00064 -0.00001 0.00225
Ba1 -0.00532 0.01109 0.01950
Ba2 0.00504 -0.00493 0.01245
Ba3 -0.00057 0.00023 -0.00430
Ba4 0.00052 -0.00081 -0.00599
Ba5 -0.00146 0.00283 -0.00078

Br7 moved by -0.00271 -0.00319 -0.01440; energy -87819.695341
Mg1 -0.00004 0.00014 0.00126
Mg2 0.00046 -0.00118 -0.00003
Mg3 -0.00085 0.00014 -0.00126
Mg4 -0.00819 -0.00227 -0.00441
Br1 -0.00039 0.00103 0.00064
Br2 -0.00057 -0.00008 -0.00035
Br3 0.00055 -0.00407 -0.00563
Br4 -0.00050 -0.00010 -0.00159
Br5 0.00100 -0.00218 0.00024
Br6 -0.00040 -0.00202 0.00235
Br7 0.01289 0.02172 0.03868
Br8 -0.00041 0.00054 -0.00031
Br9 0.00017 -0.00032 -0.00038
Br10 -0.00028 0.00009 0.00021
Br11 0.00036 0.00094 -0.00277
Br12 -0.00003 -0.00004 0.00006
Br13 0.00042 -0.00029 -0.00129
Br14 0.00352 0.00161 -0.00339
Br15 0.00068 -0.00002 0.00025
Br16 -0.00944 -0.00297 -0.00570
Br17 -0.00002 -0.00028 0.00040
Br18 -0.00009 -0.00060 0.00047
Ba1 0.00701 -0.01153 -0.01304
Ba2 -0.00603 0.00500 -0.00607
Ba3 -0.00064 0.00009 0.00065
Ba4 -0.00009 -0.00037 -0.00069
Ba5 0.00092 -0.00297 0.00170

Br8 moved by 0.01500 -0.00001 0.00000; energy -87819.695441
Mg1 0.00027 0.00067 0.00097
Mg2 0.00614 -0.00655 -0.00503
Mg3 -0.00101 0.00079 -0.00276
Mg4 -0.00051 0.00258 0.00104
Br1 0.00843 -0.00231 -0.00093
Br2 -0.00053 0.00022 -0.00106
Br3 -0.00087 0.00038 0.00097
Br4 -0.00035 -0.00019 -0.00095
Br5 0.00089 -0.00078 -0.00084
Br6 -0.00028 -0.00049 -0.00124
Br7 0.00020 -0.00067 -0.00165
Br8 -0.02849 0.00409 0.00920
Br9 -0.00017 -0.00091 -0.00048
Br10 0.00132 -0.00053 -0.00281
Br11 0.00016 0.00018 -0.00116
Br12 0.00393 -0.00176 -0.00044
Br13 -0.00047 0.00076 0.00010
Br14 0.00064 -0.00099 0.00190
Br15 0.00373 -0.00503 0.00561
Br16 -0.00033 -0.00021 -0.00227
Br17 0.00036 0.00140 0.00259
Br18 0.00011 0.00094 0.00126
Ba1 0.00067 -0.00006 0.00431
Ba2 -0.00038 0.00003 0.00413
Ba3 0.00157 0.00518 0.00072
Ba4 0.00298 0.00186 -0.00725
Ba5 0.00201 0.00139 -0.00390

Br8 moved by -0.01500 0.00001 0.00000; energy -87819.695459
Mg1 0.00048 0.00020 -0.00038
Mg2 -0.00582 0.00404 0.00063
Mg3 0.00087 -0.00200 -0.00247
Mg4 -0.00013 0.00293 0.00102
Br1 -0.00892 0.00399 0.00332
Br2 -0.00056 0.00037 -0.00035
Br3 0.00108 0.00037 0.00014
Br4 -0.00056 0.00038 -0.00046
Br5 0.00064 -0.00019 -0.00004
Br6 -0.00007 -0.00025 -0.00019
Br7 0.00032 -0.00083 -0.00114
Br8 0.02744 -0.00189 -0.00694
Br9 0.00059 0.00016 0.00134
Br10 -0.00008 -0.00077 -0.00119
Br11 -0.00054 0.00057 0.00051
Br12 -0.00387 0.00161 0.00277
Br13 0.00030 -0.00062 0.00065
Br14 -0.00002 0.00057 -0.00114
Br15 -0.00193 0.00493 -0.00303
Br16 -0.00035 -0.00038 -0.00155
Br17 -0.00014 -0.00203 0.00085
Br18 -0.00085 -0.00155 0.00146
Ba1 0.00065 0.00019 0.00264
Ba2 -0.00043 -0.00021 0.00239
Ba3 -0.00285 -0.00488 -0.00437
Ba4 -0.00271 -0.00320 0.00080
Ba5 -0.00255 -0.00153 0.00471

Br8 moved by 0.00008 0.01500 0.00002; energy -87819.695299
Mg1 0.00029 0.00050 -0.00064
Mg2 -0.00213 0.00759 -0.00041
Mg3 -0.00209 -0.00318 -0.00299
Mg4 -0.00057 0.00234 0.00157
Br1 -0.00251 0.00201 0.00295
Br2 -0.00054 0.00023 -0.00063
Br3 0.00115 0.00489 0.00840
Br4 0.00002 0.00038 0.00035
Br5 0.00090 0.00016 -0.00026
Br6 -0.00020 -0.00061 -0.00076
Br7 0.00029 -0.00037 -0.00112
Br8 0.00181 -0.04880 -0.00487
Br9 -0.00024 -0.00127 0.00103
Br10 0.00120 -0.00061 -0.00270
Br11 -0.00009 -0.00022 -0.00079
Br12 -0.00120 0.00005 0.00281
Br13 -0.00075 0.00127 0.00054
Br14 -0.00057 0.00135 -0.00161
Br15 -0.00478 0.00939 -0.00581
Br16 -0.00024 -0.00022 -0.00180
Br17 0.00170 0.00640 0.00111
Br18 0.00105 0.00324 0.00053
Ba1 0.00074 -0.00026 0.00337
Ba2 -0.00057 0.00017 0.00276
Ba3 0.00278 0.00711 0.00552
Ba4 0.00414 0.00515 -0.00526
Ba5 0.00041 0.00330 -0.00129

Br8 moved by -0.00008 -0.01500 -0.00002; energy -87819.695267
Mg1 0.00046 0.00038 0.00124
Mg2 0.00306 -0.01120 -0.00428
Mg3 0.00196 0.00192 -0.00223
Mg4 -0.00008 0.00317 0.00049
Br1 0.00193 -0.00016 -0.00044
Br2 -0.00056 0.00035 -0.00077
Br3 -0.00096 -0.00419 -0.00747
Br4 -0.00091 -0.00020 -0.00174
Br5 0.00063 -0.00113 -0.00062
Br6 -0.00014 -0.00013 -0.00066
Br7 0.00022 -0.00114 -0.00167
Br8 -0.00384 0.05169 0.00702
Br9 0.00065 0.00051 -0.00018
Br10 0.00004 -0.00069 -0.00129
Br11 -0.00029 0.00097 0.00013
Br12 0.00133 -0.00027 -0.00054
Br13 0.00055 -0.00112 0.00021
Br14 0.00118 -0.00177 0.00235
Br15 0.00674 -0.00954 0.00848
Br16 -0.00044 -0.00037 -0.00203
Br17 -0.00155 -0.00715 0.00233
Br18 -0.00175 -0.00382 0.00216
Ba1 0.00058 0.00039 0.00358
Ba2 -0.00024 -0.00035 0.00376
Ba3 -0.00380 -0.00628 -0.00871
Ba4 -0.00385 -0.00641 -0.00126
Ba5 -0.00093 -0.00346 0.00216

Br8 moved by 0.00271 0.00319 0.01440; energy -87819.695303
Mg1 0.00113 0.00014 -0.00156
Mg2 -0.00067 -0.00014 0.00481
Mg3 -0.00175 -0.00211 -0.00107
Mg4 -0.00014 0.00289 -0.00072
Br1 -0.00238 0.00304 0.00109
Br2 -0.00052 0.00052 0.00071
Br3 0.00160 0.00859 0.00923
Br4 -0.00002 0.00021 0.00112
Br5 0.00108 -0.00048 0.00076
Br6 -0.00008 -0.00008 0.00086
Br7 0.00029 -0.00070 0.00010
Br8 0.00249 -0.01512 -0.04785
Br9 -0.00052 0.00019 0.00486
Br10 -0.00084 -0.00077 0.00050
Br11 -0.00056 0.00019 0.00086
Br12 -0.00136 0.00068 0.00214
Br13 -0.00064 0.00035 0.00143
Br14 0.00161 -0.00185 0.00180
Br15 0.00355 -0.00383 0.00109
Br16 -0.00019 -0.00053 -0.00060
Br17 0.00010 0.00200 -0.00113
Br18 -0.00007 -0.00016 -0.00056
Ba1 0.00062 -0.00005 0.00031
Ba2 -0.00070 -0.00001 -0.00012
Ba3 0.00312 0.00971 0.00946
Ba4 -0.00237 -0.00104 0.00224
Ba5 -0.00278 -0.00165 0.01023

Br8 moved by -0.00271 -0.00319 -0.01440; energy -87819.695267
Mg1 -0.00036 0.00073 0.00216
Mg2 0.00109 -0.00233 -0.00917
Mg3 0.00164 0.00087 -0.00420
Mg4 -0.00051 0.00261 0.00278
Br1 0.00179 -0.00122 0.00144
Br2 -0.00058 0.00006 -0.00212
Br3 -0.00142 -0.00810 -0.00842
Br4 -0.00088 -0.00001 -0.00253
Br5 0.00045 -0.00049 -0.00163
Br6 -0.00027 -0.00067 -0.00229
Br7 0.00022 -0.00081 -0.00289
Br8 -0.00415 0.01651 0.05050
Br9 0.00090 -0.00092 -0.00388
Br10 0.00210 -0.00054 -0.00453
Br11 0.00018 0.00055 -0.00153
Br12 0.00148 -0.00088 0.00012
Br13 0.00045 -0.00019 -0.00069
Br14 -0.00100 0.00145 -0.00103
Br15 -0.00171 0.00379 0.00140
Br16 -0.00049 -0.00005 -0.00322
Br17 0.00012 -0.00259 0.00457
Br18 -0.00067 -0.00045 0.00329
Ba1 0.00070 0.00018 0.00666
Ba2 -0.00012 -0.00017 0.00664
Ba3 -0.00417 -0.00881 -0.01271
Ba4 0.00271 -0.00019 -0.00883
Ba5 0.00250 0.00170 -0.00988

Br9 moved by 0.01500 -0.00001 0.00000; energy -87819.695222
Mg1 0.01802 -0.00846 -0.00127
Mg2 0.00023 -0.00106 -0.00178
Mg3 -0.00010 -0.00068 -0.00275
Mg4 -0.00026 0.00276 0.00072
Br1 -0.00015 0.00102 0.00143
Br2 0.00087 -0.00200 -0.00558
Br3 0.00011 0.00026 0.00054
Br4 0.00373 0.00325 0.00078
Br5 0.00069 -0.00050 -0.00027
Br6 0.00000 -0.00019 -0.00051
Br7 0.00044 -0.00089 -0.00136
Br8 -0.00103 0.00045 0.00061
Br9 -0.05826 0.00111 0.00098
Br10 0.00054 -0.00087 -0.00203
Br11 0.01661 0.00204 -0.00300
Br12 0.00849 -0.00344 0.00690
Br13 -0.00024 -0.00184 0.00035
Br14 0.00030 -0.00019 0.00043
Br15 0.00270 -0.00005 0.00046
Br16 -0.00016 -0.00078 -0.00134
Br17 -0.00079 0.00035 0.00185
Br18 -0.00007 -0.00040 0.00109
Ba1 0.00039 -0.00008 0.00360
Ba2 -0.00072 0.00049 0.00220
Ba3 0.00088 0.00519 -0.00606
Ba4 0.00822 0.00456 0.00358
Ba5 -0.00043 -0.00006 0.00044

Br9 moved by -0.01500 0.00001 0.00000; energy -87819.695208
Mg1 -0.01870 0.01034 0.00221
Mg2 0.00009 -0.00122 -0.00256
Mg3 -0.00002 -0.00055 -0.00250
Mg4 -0.00039 0.00275 0.00135
Br1 -0.00042 0.00078 0.00107
Br2 -0.00194 0.00259 0.00418
Br3 0.00009 0.00046 0.00052
Br4 -0.00456 -0.00297 -0.00216
Br5 0.00084 -0.00048 -0.00061
Br6 -0.00035 -0.00055 -0.00092
Br7 0.00008 -0.00061 -0.00143
Br8 -0.00027 0.00133 0.00175
Br9 0.06040 -0.00259 -0.00021
Br10 0.00071 -0.00043 -0.00197
Br11 -0.01705 -0.00149 0.00250
Br12 -0.00846 0.00330 -0.00476
Br13 0.00008 0.00196 0.00039
Br14 0.00032 -0.00024 0.00035
Br15 -0.00086 -0.00002 0.00207
Br16 -0.00054 0.00020 -0.00250
Br17 0.00101 -0.00098 0.00159
Br18 -0.00066 -0.00022 0.00163
Ba1 0.00091 0.00023 0.00335
Ba2 -0.00006 -0.00067 0.00436
Ba3 -0.00211 -0.00481 0.00236
Ba4 -0.00801 -0.00601 -0.01055
Ba5 -0.00010 -0.00010 0.00046

Br9 moved by 0.00008 0.01500 0.00002; energy -87819.695293
Mg1 -0.01053 0.01204 0.00245
Mg2 0.00005 -0.00153 -0.00280
Mg3 -0.00021 -0.00085 -0.00267
Mg4 -0.00015 0.00273 0.00177
Br1 -0.00018 0.00098 0.00164
Br2 -0.00284 0.00096 0.00362
Br3 0.00013 0.00044 0.00056
Br4 0.00286 0.00280 0.00094
Br5 0.00081 -0.00055 -0.00043
Br6 -0.00038 -0.00003 -0.00059
Br7 0.00012 -0.00086 -0.00140
Br8 -0.00119 0.00001 0.00205
Br9 0.00188 -0.04870 0.00629
Br10 0.00080 -0.00042 -0.00205
Br11 0.00201 0.00045 -0.00256
Br12 -0.00258 -0.00101 -0.00109
Br13 -0.00209 0.00976 -0.00053
Br14 0.00039 -0.00025 0.00047
Br15 0.00141 0.00288 0.00241
Br16 -0.00100 0.00166 -0.00537
Br17 -0.00058 0.00070 0.00186
Br18 -0.00008 0.00019 0.00077
Ba1 0.00062 -0.00182 0.00305
Ba2 -0.00010 0.00222 0.00428
Ba3 0.00593 0.01477 -0.01474
Ba4 0.00512 0.00331 0.00186
Ba5 -0.00020 0.00012 0.00021

Br9 moved by -0.00008 -0.01500 -0.00002; energy -87819.695307
Mg1 0.01069 -0.01098 -0.00174
Mg2 0.00027 -0.00074 -0.00152
Mg3 0.00009 -0.00038 -0.00256
Mg4 -0.00050 0.00277 0.00030
Br1 -0.00039 0.00082 0.00085
Br2 0.00174 -0.00041 -0.00503
Br3 0.00007 0.00027 0.00049
Br4 -0.00368 -0.00255 -0.00233
Br5 0.00072 -0.00042 -0.00046
Br6 0.00004 -0.00072 -0.00085
Br7 0.00039 -0.00064 -0.00139
Br8 -0.00011 0.00179 0.00029
Br9 -0.00111 0.04729 -0.00481
Br10 0.00044 -0.00089 -0.00196
Br11 -0.00238 0.00037 0.00190
Br12 0.00274 0.00079 0.00338
Br13 0.00185 -0.00946 0.00128
Br14 0.00023 -0.00018 0.00030
Br15 0.00044 -0.00298 0.00011
Br16 0.00034 -0.00227 0.00162
Br17 0.00079 -0.00133 0.00157
Br18 -0.00065 -0.00081 0.00194
Ba1 0.00071 0.00196 0.00390
Ba2 -0.00069 -0.00242 0.00228
Ba3 -0.00684 -0.01398 0.01048
Ba4 -0.00488 -0.00463 -0.00875
Ba5 -0.00033 -0.00029 0.00071

Br9 moved by 0.00271 0.00319 0.01440; energy -87819.695327
Mg1 0.00015 0.00186 0.00761
Mg2 0.00054 -0.00184 -0.00372
Mg3 -0.00010 -0.00095 -0.00510
Mg4 -0.00011 0.00241 -0.00108
Br1 -0.00025 0.00098 0.00225
Br2 -0.00648 0.00502 0.00678
Br3 0.00036 0.00047 0.00168
Br4 0.00246 0.00291 -0.00185
Br5 0.00069 -0.00054 0.00128
Br6 -0.00012 0.00053 0.00076
Br7 0.00039 -0.00127 -0.00049
Br8 -0.00170 0.00120 0.00560
Br9 -0.00939 -0.00476 -0.04371
Br10 0.00031 -0.00059 -0.00058
Br11 0.00153 -0.00110 -0.00284
Br12 0.00673 -0.00304 0.00288
Br13 0.00009 0.00274 -0.00250
Br14 0.00036 -0.00012 0.00167
Br15 0.00120 0.00031 0.00139
Br16 0.00037 -0.00282 0.00121
Br17 -0.00012 0.00003 0.00286
Br18 -0.00068 -0.00033 0.00250
Ba1 0.00083 -0.00093 0.00379
Ba2 -0.00108 0.00090 0.00316
Ba3 -0.00492 -0.00715 0.01019
Ba4 0.00890 0.00590 0.00943
Ba5 0.00004 0.00018 -0.00317

Br9 moved by -0.00271 -0.00319 -0.01440; energy -87819.695315
Mg1 0.00059 -0.00099 -0.00697
Mg2 -0.00022 -0.00042 -0.00063
Mg3 -0.00003 -0.00028 -0.00016
Mg4 -0.00053 0.00309 0.00315
Br1 -0.00031 0.00082 0.00025
Br2 0.00524 -0.00433 -0.00805
Br3 -0.00016 0.00024 -0.00062
Br4 -0.00331 -0.00268 0.00042
Br5 0.00084 -0.00043 -0.00216
Br6 -0.00023 -0.00125 -0.00218
Br7 0.00013 -0.00025 -0.00230
Br8 0.00042 0.00059 -0.00337
Br9 0.01014 0.00422 0.04476
Br10 0.00094 -0.00071 -0.00343
Br11 -0.00182 0.00187 0.00213
Br12 -0.00666 0.00288 -0.00062
Br13 -0.00025 -0.00266 0.00324
Br14 0.00026 -0.00030 -0.00088
Br15 0.00063 -0.00038 0.00115
Br16 -0.00104 0.00217 -0.00500
Br17 0.00034 -0.00066 0.00058
Br18 -0.00007 -0.00029 0.00024
Ba1 0.00048 0.00104 0.00321
Ba2 0.00040 -0.00102 0.00366
Ba3 0.00384 0.00767 -0.01390
Ba4 -0.00901 -0.00761 -0.01658
Ba5 -0.00058 -0.00035 0.00406

Br10 moved by 0.01500 -0.00001 0.00000; energy -87819.695036
Mg1 0.00047 0.00047 0.00044
Mg2 0.00009 -0.00148 -0.00197
Mg3 0.00017 -0.00173 -0.00350
Mg4 0.02279 0.02469 -0.00029
Br1 -0.00069 0.00124 0.00137
Br2 -0.00076 0.00135 0.00058
Br3 0.00068 0.00122 0.00057
Br4 -0.00027 0.00030 -0.00081
Br5 0.00091 0.00111 0.00039
Br6 0.02846 -0.00262 -0.00152
Br7 0.00316 -0.00256 -0.00061
Br8 0.00005 0.00147 -0.00061
Br9 0.00012 -0.00019 0.00008
Br10 -0.08403 -0.02549 0.01325
Br11 0.00003 -0.00008 -0.00030
Br12 0.00002 -0.00014 0.00099
Br13 -0.00022 0.00012 0.00038
Br14 0.00647 0.00273 0.00736
Br15 0.00090 0.00002 0.00114
Br16 0.00195 0.00460 -0.00863
Br17 0.00019 0.00008 0.00202
Br18 -0.00066 -0.00091 0.00116
Ba1 0.00661 -0.00266 0.01206
Ba2 -0.00121 -0.00037 0.00351
Ba3 -0.00067 0.00034 -0.00144
Ba4 0.00014 -0.00073 -0.00295
Ba5 0.01530 -0.00080 -0.02266

Br10 moved by -0.01500 0.00001 0.00000; energy -87819.695023
Mg1 0.00029 0.00041 0.00015
Mg2 0.00022 -0.00079 -0.00236
Mg3 -0.00029 0.00049 -0.00173
Mg4 -0.02201 -0.01770 0.00225
Br1 0.00013 0.00057 0.00112
Br2 -0.00031 -0.00075 -0.00196
Br3 -0.00050 -0.00051 0.00048
Br4 -0.00063 -0.00010 -0.00059
Br5 0.00060 -0.00211 -0.00128
Br6 -0.02859 0.00167 -0.00007
Br7 -0.00268 0.00110 -0.00220
Br8 -0.00136 0.00031 0.00297
Br9 0.00028 -0.00055 0.00079
Br10 0.08412 0.02267 -0.01762
Br11 -0.00041 0.00083 -0.00036
Br12 0.00011 -0.00007 0.00128
Br13 0.00004 0.00003 0.00036
Br14 -0.00581 -0.00310 -0.00649
Br15 0.00094 -0.00008 0.00140
Br16 -0.00265 -0.00515 0.00478
Br17 0.00002 -0.00071 0.00142
Br18 -0.00007 0.00030 0.00157
Ba1 -0.00539 0.00286 -0.00537
Ba2 0.00041 0.00020 0.00302
Ba3 -0.00055 -0.00003 -0.00220
Ba4 0.00029 -0.00045 -0.00373
Ba5 -0.01622 0.00066 0.02438

Br10 moved by 0.00008 0.01500 0.00002; energy -87819.695371
Mg1 0.00013 0.00057 -0.00076
Mg2 -0.00011 -0.00137 -0.00195
Mg3 -0.00026 -0.00141 -0.00375
Mg4 0.02261 0.02505 -0.00096
Br1 -0.00033 0.00146 0.00086
Br2 0.00170 0.00411 0.00578
Br3 0.00048 0.00065 0.00058
Br4 -0.00038 -0.00022 -0.00078
Br5 0.00142 0.00621 0.00101
Br6 -0.00011 -0.00209 0.00096
Br7 -0.00180 0.00096 -0.00216
Br8 -0.00052 0.00094 0.00100
Br9 -0.00002 -0.00014 0.00048
Br10 -0.02458 -0.03780 -0.00021
Br11 0.00026 0.00106 -0.00037
Br12 0.00005 -0.00011 0.00103
Br13 -0.00008 -0.00014 0.00029
Br14 0.00419 -0.00003 0.00416
Br15 0.00096 0.00005 0.00114
Br16 0.00342 0.00313 -0.00916
Br17 0.00008 -0.00012 0.00168
Br18 -0.00050 -0.00050 0.00127
Ba1 -0.00232 0.00422 -0.00273
Ba2 -0.00018 -0.00304 0.00294
Ba3 -0.00063 0.00018 -0.00167
Ba4 0.00027 -0.00060 -0.00296
Ba5 -0.00373 -0.00103 0.00426

Br10 moved by -0.00008 -0.01500 -0.00002; energy -87819.695394
Mg1 0.00064 0.00031 0.00137
Mg2 0.00043 -0.00089 -0.00239
Mg3 0.00013 0.00019 -0.00151
Mg4 -0.02203 -0.01893 0.00296
Br1 -0.00024 0.00034 0.00165
Br2 -0.00285 -0.00360 -0.00736
Br3 -0.00029 0.00007 0.00048
Br4 -0.00052 0.00042 -0.00063
Br5 0.00016 -0.00714 -0.00187
Br6 -0.00027 0.00145 -0.00238
Br7 0.00228 -0.00244 -0.00064
Br8 -0.00077 0.00085 0.00132
Br9 0.00042 -0.00061 0.00038
Br10 0.02447 0.03591 -0.00327
Br11 -0.00064 -0.00032 -0.00029
Br12 0.00009 -0.00009 0.00123
Br13 -0.00010 0.00029 0.00046
Br14 -0.00356 -0.00043 -0.00337
Br15 0.00087 -0.00010 0.00140
Br16 -0.00405 -0.00372 0.00524
Br17 0.00014 -0.00051 0.00176
Br18 -0.00024 -0.00013 0.00145
Ba1 0.00364 -0.00415 0.00966
Ba2 -0.00065 0.00287 0.00360
Ba3 -0.00058 0.00013 -0.00197
Ba4 0.00016 -0.00058 -0.00372
Ba5 0.00338 0.00079 -0.00355

Br10 moved by 0.00271 0.00319 0.01440; energy -87819.695177
Mg1 0.00065 0.00096 -0.00219
Mg2 0.00057 -0.00116 -0.00350
Mg3 0.00036 -0.00221 -0.00234
Mg4 0.00846 0.01112 0.00602
Br1 -0.00011 0.00020 0.00211
Br2 0.00228 0.00628 0.00661
Br3 -0.00034 -0.00019 0.00039
Br4 0.00005 0.00067 0.00039
Br5 0.00129 0.00153 -0.00271
Br6 0.00237 -0.00045 -0.00454
Br7 0.00091 -0.00098 -0.00367
Br8 -0.00127 0.00033 0.00362
Br9 0.00011 -0.00034 0.00182
Br10 -0.00426 -0.01143 -0.06162
Br11 -0.00030 -0.00057 0.00153
Br12 0.00020 -0.00010 0.00242
Br13 -0.00058 0.00011 0.00192
Br14 0.00742 0.00572 0.00661
Br15 0.00116 -0.00013 0.00256
Br16 -0.00505 -0.00648 0.00282
Br17 0.00039 -0.00006 0.00321
Br18 -0.00044 0.00048 0.00231
Ba1 0.00751 -0.00362 0.01656
Ba2 0.00008 -0.00018 0.00471
Ba3 -0.00061 0.00023 -0.00497
Ba4 0.00051 -0.00081 -0.00653
Ba5 -0.02136 0.00106 0.02644

Br10 moved by -0.00271 -0.00319 -0.01440; energy -87819.695233
Mg1 0.00011 -0.00010 0.00279
Mg2 -0.00026 -0.00110 -0.00083
Mg3 -0.00047 0.00097 -0.00287
Mg4 -0.00906 -0.00562 -0.00414
Br1 -0.00045 0.00160 0.00039
Br2 -0.00348 -0.00591 -0.00823
Br3 0.00053 0.00091 0.00065
Br4 -0.00095 -0.00048 -0.00180
Br5 0.00023 -0.00252 0.00181
Br6 -0.00286 -0.00025 0.00316
Br7 -0.00038 -0.00055 0.00091
Br8 -0.00002 0.00146 -0.00129
Br9 0.00029 -0.00041 -0.00095
Br10 0.00671 0.00992 0.05798
Br11 -0.00008 0.00134 -0.00221
Br12 -0.00006 -0.00011 -0.00016
Br13 0.00040 0.00003 -0.00118
Br14 -0.00659 -0.00601 -0.00567
Br15 0.00067 0.00008 -0.00002
Br16 0.00443 0.00599 -0.00666
Br17 -0.00018 -0.00057 0.00023
Br18 -0.00030 -0.00110 0.00040
Ba1 -0.00669 0.00403 -0.01035
Ba2 -0.00088 0.00000 0.00177
Ba3 -0.00060 0.00008 0.00133
Ba4 -0.00008 -0.00037 -0.00013
Ba5 0.02003 -0.00131 -0.02493

Br11 moved by 0.01500 -0.00001 0.00000; energy -87819.695370
Mg1 0.00859 0.01038 -0.00243
Mg2 -0.00010 -0.00096 -0.00204
Mg3 0.00005 -0.00055 -0.00183
Mg4 -0.00039 0.00249 0.00185
Br1 -0.00039 0.00086 0.00095
Br2 0.00176 0.00429 0.00301
Br3 0.00006 0.00037 0.00023
Br4 -0.00039 -0.00208 -0.00010
Br5 0.00089 -0.00038 -0.00114
Br6 -0.00064 -0.00080 -0.00095
Br7 0.00011 -0.00026 -0.00205
Br8 -0.00030 0.00099 0.00070
Br9 0.01706 0.00183 -0.00153
Br10 0.00084 -0.00020 -0.00226
Br11 -0.03845 -0.00792 0.00659
Br12 -0.00056 0.00059 0.00054
Br13 0.00025 -0.00120 0.00044
Br14 0.00034 -0.00021 0.00005
Br15 0.00152 0.00084 0.00306
Br16 0.00372 0.00155 -0.00424
Br17 0.00040 -0.00079 0.00110
Br18 -0.00030 -0.00021 0.00115
Ba1 0.00309 -0.00546 0.00655
Ba2 -0.00005 -0.00067 0.00183
Ba3 -0.00123 -0.00051 -0.00177
Ba4 0.00439 -0.00180 -0.00892
Ba5 -0.00026 -0.00021 0.00122

Br11 moved by -0.01500 0.00001 0.00000; energy -87819.695375
Mg1 -0.00777 -0.00910 0.00293
Mg2 0.00042 -0.00130 -0.00230
Mg3 -0.00017 -0.00068 -0.00341
Mg4 -0.00026 0.00301 0.00021
Br1 -0.00017 0.00095 0.00156
Br2 -0.00289 -0.00367 -0.00439
Br3 0.00014 0.00035 0.00082
Br4 -0.00048 0.00226 -0.00131
Br5 0.00064 -0.00060 0.00027
Br6 0.00030 0.00006 -0.00048
Br7 0.00042 -0.00125 -0.00075
Br8 -0.00100 0.00079 0.00164
Br9 -0.01659 -0.00239 0.00224
Br10 0.00040 -0.00111 -0.00175
Br11 0.03815 0.00815 -0.00703
Br12 0.00068 -0.00081 0.00175
Br13 -0.00043 0.00134 0.00031
Br14 0.00028 -0.00022 0.00073
Br15 0.00031 -0.00089 -0.00052
Br16 -0.00450 -0.00220 0.00050
Br17 -0.00019 0.00016 0.00234
Br18 -0.00043 -0.00041 0.00157
Ba1 -0.00183 0.00557 0.00043
Ba2 -0.00084 0.00056 0.00481
Ba3 0.00001 0.00080 -0.00187
Ba4 -0.00391 0.00057 0.00204
Ba5 -0.00028 0.00005 -0.00031

Br11 moved by 0.00008 0.01500 0.00002; energy -87819.695278
Mg1 0.00642 0.01495 -0.00173
Mg2 0.00005 -0.00098 -0.00278
Mg3 -0.00023 -0.00065 -0.00273
Mg4 -0.00024 0.00280 0.00189
Br1 -0.00026 0.00085 0.00133
Br2 0.00481 0.00746 0.00532
Br3 0.00008 0.00036 0.00041
Br4 -0.00264 0.00983 0.00015
Br5 0.00078 -0.00082 -0.00014
Br6 0.00038 0.00063 -0.00092
Br7 0.00072 -0.00147 -0.00191
Br8 -0.00084 0.00030 0.00115
Br9 0.00203 -0.00036 -0.00145
Br10 0.00018 0.00004 -0.00305
Br11 -0.00894 -0.05149 0.00553
Br12 0.00111 0.00270 -0.00514
Br13 -0.00138 0.00367 0.00117
Br14 0.00037 -0.00029 0.00034
Br15 0.00217 0.00106 0.00371
Br16 0.00151 -0.00017 -0.00379
Br17 0.00025 0.00026 0.00193
Br18 -0.00049 -0.00002 0.00132
Ba1 -0.00278 0.00586 -0.00215
Ba2 -0.00252 0.00419 0.00382
Ba3 0.00043 -0.00155 -0.00080
Ba4 -0.00058 0.00287 -0.00226
Ba5 -0.00038 -0.00005 0.00077

Br11 moved by -0.00008 -0.01500 -0.00002; energy -87819.695273
Mg1 -0.00480 -0.01256 0.00205
Mg2 0.00027 -0.00129 -0.00156
Mg3 0.00011 -0.00058 -0.00252
Mg4 -0.00041 0.00269 0.00018
Br1 -0.00030 0.00095 0.00118
Br2 -0.00581 -0.00682 -0.00664
Br3 0.00011 0.00036 0.00064
Br4 0.00167 -0.00945 -0.00155
Br5 0.00075 -0.00016 -0.00074
Br6 -0.00074 -0.00138 -0.00050
Br7 -0.00020 -0.00002 -0.00089
Br8 -0.00045 0.00149 0.00119
Br9 -0.00167 -0.00044 0.00234
Br10 0.00108 -0.00135 -0.00093
Br11 0.00759 0.05091 -0.00644
Br12 -0.00096 -0.00290 0.00733
Br13 0.00124 -0.00358 -0.00046
Br14 0.00026 -0.00013 0.00044
Br15 -0.00035 -0.00111 -0.00119
Br16 -0.00220 -0.00039 -0.00003
Br17 -0.00004 -0.00088 0.00151
Br18 -0.00025 -0.00060 0.00140
Ba1 0.00429 -0.00617 0.00951
Ba2 0.00161 -0.00429 0.00284
Ba3 -0.00164 0.00188 -0.00283
Ba4 0.00103 -0.00408 -0.00445
Ba5 -0.00016 -0.00011 0.00012

Br11 moved by 0.00271 0.00319 0.01440; energy -87819.695372
Mg1 0.00154 0.00506 0.00664
Mg2 0.00030 -0.00094 -0.00464
Mg3 -0.00010 -0.00089 -0.00541
Mg4 0.00028 0.00289 -0.00044
Br1 -0.00019 0.00088 0.00238
Br2 0.00496 0.00744 0.00232
Br3 0.00028 0.00025 0.00165
Br4 -0.00103 0.00117 -0.00336
Br5 0.00061 -0.00056 0.00118
Br6 -0.00015 -0.00008 0.00036
Br7 -0.00033 -0.00164 0.00113
Br8 -0.00143 0.00035 0.00252
Br9 0.00093 -0.00212 -0.00179
Br10 0.00060 -0.00047 -0.00041
Br11 -0.00237 -0.00610 -0.03781
Br12 -0.00099 -0.00465 0.00521
Br13 -0.00025 0.00156 -0.00154
Br14 0.00024 -0.00009 0.00181
Br15 0.00324 0.00248 0.00535
Br16 -0.00188 -0.00126 -0.00150
Br17 -0.00006 0.00063 0.00355
Br18 -0.00062 0.00001 0.00262
Ba1 0.00312 -0.00629 0.01162
Ba2 -0.00222 0.00166 0.00781
Ba3 -0.00104 0.00037 -0.00087
Ba4 -0.00323 0.00014 0.00441
Ba5 -0.00019 0.00020 -0.00277

Br11 moved by -0.00271 -0.00319 -0.01440; energy -87819.695379
Mg1 -0.00080 -0.00418 -0.00610
Mg2 0.00002 -0.00133 0.00031
Mg3 -0.00003 -0.00034 0.00018
Mg4 -0.00092 0.00262 0.00253
Br1 -0.00037 0.00093 0.00012
Br2 -0.00595 -0.00669 -0.00366
Br3 -0.00008 0.00047 -0.00060
Br4 0.00015 -0.00103 0.00194
Br5 0.00092 -0.00042 -0.00206
Br6 -0.00019 -0.00066 -0.00180
Br7 0.00084 0.00012 -0.00387
Br8 0.00014 0.00145 -0.00019
Br9 -0.00061 0.00136 0.00272
Br10 0.00065 -0.00084 -0.00361
Br11 0.00181 0.00702 0.03749
Br12 0.00115 0.00452 -0.00298
Br13 0.00007 -0.00142 0.00230
Br14 0.00038 -0.00034 -0.00103
Br15 -0.00148 -0.00262 -0.00294
Br16 0.00120 0.00067 -0.00234
Br17 0.00028 -0.00128 -0.00012
Br18 -0.00012 -0.00064 0.00010
Ba1 -0.00176 0.00622 -0.00457
Ba2 0.00123 -0.00170 -0.00108
Ba3 -0.00017 -0.00004 -0.00281
Ba4 0.00400 -0.00147 -0.01161
Ba5 -0.00035 -0.00036 0.00369

Br12 moved by 0.01500 -0.00001 0.00000; energy -87819.695348
Mg1 0.00560 -0.00043 0.00295
Mg2 -0.00067 -0.00022 -0.00238
Mg3 0.00047 -0.00046 -0.00283
Mg4 -0.00036 0.00276 0.00067
Br1 -0.00016 0.00080 0.00126
Br2 -0.00085 0.00041 -0.00039
Br3 0.00017 0.00028 0.00036
Br4 0.00038 -0.00137 -0.00497
Br5 0.00070 -0.00048 -0.00019
Br6 -0.00017 -0.00037 -0.00071
Br7 0.00030 -0.00078 -0.00130
Br8 0.00328 -0.00043 -0.00079
Br9 0.00873 -0.00313 0.00649
Br10 0.00058 -0.00067 -0.00186
Br11 -0.00080 0.00144 -0.00159
Br12 -0.04147 0.01543 -0.00483
Br13 0.00250 0.00384 0.00304
Br14 0.00025 -0.00021 0.00053
Br15 0.00072 -0.00070 0.00138
Br16 -0.00020 -0.00044 -0.00145
Br17 0.00227 0.00093 0.00073
Br18 0.00015 -0.00135 0.00298
Ba1 0.00144 0.00026 0.00318
Ba2 -0.00099 -0.00083 0.00264
Ba3 0.01500 -0.00711 -0.00157
Ba4 0.00363 -0.00672 -0.00162
Ba5 -0.00049 -0.00046 0.00027

Br12 moved by -0.01500 0.00001 0.00000; energy -87819.695340
Mg1 -0.00484 0.00133 -0.00223
Mg2 0.00098 -0.00204 -0.00195
Mg3 -0.00059 -0.00077 -0.00240
Mg4 -0.00029 0.00274 0.00141
Br1 -0.00040 0.00101 0.00124
Br2 -0.00026 0.00017 -0.00102
Br3 0.00002 0.00044 0.00068
Br4 -0.00125 0.00157 0.00357
Br5 0.00082 -0.00049 -0.00070
Br6 -0.00017 -0.00038 -0.00073
Br7 0.00021 -0.00073 -0.00150
Br8 -0.00452 0.00214 0.00306
Br9 -0.00822 0.00230 -0.00546
Br10 0.00067 -0.00063 -0.00216
Br11 0.00044 -0.00064 0.00086
Br12 0.04280 -0.01606 0.00693
Br13 -0.00272 -0.00365 -0.00224
Br14 0.00038 -0.00022 0.00025
Br15 0.00113 0.00067 0.00118
Br16 -0.00047 -0.00014 -0.00238
Br17 -0.00207 -0.00150 0.00268
Br18 -0.00089 0.00075 -0.00028
Ba1 -0.00011 -0.00014 0.00379
Ba2 0.00017 0.00064 0.00389
Ba3 -0.01755 0.00788 -0.00206
Ba4 -0.00321 0.00544 -0.00508
Ba5 -0.00005 0.00030 0.00066

Br12 moved by 0.00008 0.01500 0.00002; energy -87819.695309
Mg1 -0.00088 0.00485 -0.00074
Mg2 -0.00034 -0.00232 -0.00241
Mg3 -0.00003 -0.00107 -0.00245
Mg4 -0.00031 0.00271 0.00096
Br1 -0.00025 0.00162 0.00191
Br2 -0.00041 -0.00002 -0.00068
Br3 0.00017 0.00065 0.00032
Br4 -0.00241 0.00080 0.00382
Br5 0.00078 -0.00042 -0.00035
Br6 -0.00015 -0.00032 -0.00053
Br7 0.00033 -0.00066 -0.00149
Br8 -0.00231 0.00107 0.00225
Br9 -0.00312 -0.00125 -0.00179
Br10 0.00059 -0.00066 -0.00199
Br11 0.00050 0.00318 -0.00583
Br12 0.01522 -0.04659 0.00448
Br13 0.00332 0.00792 0.00408
Br14 0.00038 -0.00023 0.00046
Br15 0.00146 0.00197 0.00129
Br16 -0.00012 0.00003 -0.00177
Br17 0.00177 0.00387 0.00080
Br18 -0.00097 0.00053 -0.00024
Ba1 0.00082 -0.00119 0.00299
Ba2 -0.00052 0.00101 0.00357
Ba3 -0.00612 0.00271 -0.00115
Ba4 -0.00712 0.02150 -0.00561
Ba5 -0.00026 0.00030 0.00013

Br12 moved by -0.00008 -0.01500 -0.00002; energy -87819.695304
Mg1 0.00165 -0.00398 0.00130
Mg2 0.00065 0.00004 -0.00191
Mg3 -0.00009 -0.00016 -0.00278
Mg4 -0.00034 0.00280 0.00112
Br1 -0.00031 0.00018 0.00058
Br2 -0.00069 0.00060 -0.00074
Br3 0.00003 0.00008 0.00073
Br4 0.00151 -0.00064 -0.00524
Br5 0.00075 -0.00056 -0.00054
Br6 -0.00020 -0.00043 -0.00090
Br7 0.00019 -0.00085 -0.00130
Br8 0.00103 0.00074 0.00009
Br9 0.00350 0.00054 0.00265
Br10 0.00066 -0.00064 -0.00203
Br11 -0.00089 -0.00242 0.00522
Br12 -0.01575 0.04782 -0.00233
Br13 -0.00341 -0.00775 -0.00321
Br14 0.00024 -0.00020 0.00031
Br15 0.00035 -0.00202 0.00125
Br16 -0.00056 -0.00061 -0.00206
Br17 -0.00147 -0.00445 0.00256
Br18 0.00022 -0.00115 0.00295
Ba1 0.00051 0.00132 0.00398
Ba2 -0.00029 -0.00120 0.00297
Ba3 0.00492 -0.00240 -0.00253
Ba4 0.00810 -0.02420 -0.00096
Ba5 -0.00028 -0.00047 0.00079

Br12 moved by 0.00271 0.00319 0.01440; energy -87819.695283
Mg1 0.00507 0.00104 0.02691
Mg2 -0.00017 -0.00156 -0.00176
Mg3 0.00063 -0.00115 -0.00432
Mg4 -0.00016 0.00261 -0.00106
Br1 -0.00042 0.00202 0.00236
Br2 -0.00019 0.00028 0.00015
Br3 0.00048 0.00027 0.00132
Br4 -0.00459 0.00332 0.00524
Br5 0.00063 -0.00038 0.00120
Br6 -0.00011 -0.00014 0.00065
Br7 0.00019 -0.00087 -0.00028
Br8 -0.00184 0.00231 0.00200
Br9 0.00666 -0.00325 0.00222
Br10 0.00047 -0.00076 -0.00063
Br11 -0.00074 -0.00486 0.00382
Br12 -0.01018 -0.00407 -0.05108
Br13 0.00456 0.00801 0.00229
Br14 0.00035 -0.00015 0.00119
Br15 0.00094 0.00041 0.00006
Br16 -0.00041 -0.00018 -0.00071
Br17 -0.00078 -0.00136 0.00167
Br18 0.00100 -0.00217 0.00386
Ba1 0.00021 0.00014 0.00095
Ba2 -0.00010 0.00025 0.00060
Ba3 -0.00160 0.00083 0.00391
Ba4 0.00063 -0.00054 0.00209
Ba5 -0.00050 -0.00004 -0.00262

Br12 moved by -0.00271 -0.00319 -0.01440; energy -87819.695264
Mg1 -0.00377 -0.00012 -0.02394
Mg2 0.00050 -0.00070 -0.00259
Mg3 -0.00077 -0.00007 -0.00093
Mg4 -0.00049 0.00289 0.00314
Br1 -0.00014 -0.00025 0.00011
Br2 -0.00091 0.00030 -0.00156
Br3 -0.00029 0.00045 -0.00027
Br4 0.00360 -0.00306 -0.00654
Br5 0.00090 -0.00060 -0.00208
Br6 -0.00024 -0.00061 -0.00208
Br7 0.00032 -0.00064 -0.00251
Br8 0.00055 -0.00053 0.00034
Br9 -0.00617 0.00246 -0.00133
Br10 0.00078 -0.00054 -0.00338
Br11 0.00035 0.00555 -0.00445
Br12 0.00966 0.00360 0.05083
Br13 -0.00464 -0.00771 -0.00148
Br14 0.00027 -0.00028 -0.00041
Br15 0.00089 -0.00046 0.00250
Br16 -0.00027 -0.00040 -0.00312
Br17 0.00099 0.00072 0.00181
Br18 -0.00178 0.00161 -0.00119
Ba1 0.00111 -0.00001 0.00602
Ba2 -0.00071 -0.00043 0.00594
Ba3 0.00051 -0.00055 -0.00757
Ba4 -0.00023 -0.00052 -0.00877
Ba5 -0.00003 -0.00012 0.00353

Br13 moved by 0.01500 -0.00001 0.00000; energy -87819.695388
Mg1 0.00666 0.00694 -0.00198
Mg2 0.00014 -0.00125 -0.00147
Mg3 0.00001 -0.00063 -0.00173
Mg4 -0.00053 0.00294 0.00118
Br1 -0.00027 0.00112 0.00098
Br2 -0.00099 0.00106 -0.00152
Br3 0.00011 0.00043 0.00014
Br4 0.01558 0.00213 -0.00278
Br5 0.00080 -0.00042 -0.00081
Br6 -0.00001 -0.00030 -0.00117
Br7 0.00071 -0.00109 -0.00194
Br8 -0.00104 0.00024 0.00081
Br9 0.00004 -0.00234 0.00108
Br10 0.00049 -0.00064 -0.00249
Br11 0.00015 -0.00093 -0.00028
Br12 0.00270 0.00322 0.00467
Br13 -0.03623 -0.00145 0.00924
Br14 0.00035 -0.00033 0.00000
Br15 0.00376 0.00133 -0.00009
Br16 0.00030 0.00063 -0.00017
Br17 -0.00042 0.00012 0.00082
Br18 -0.00014 -0.00027 0.00081
Ba1 0.00345 -0.00096 -0.00004
Ba2 -0.00079 -0.00073 0.00360
Ba3 0.00290 -0.00312 -0.00744
Ba4 0.00258 -0.00560 -0.00076
Ba5 -0.00032 -0.00009 0.00134

Br13 moved by -0.01500 0.00001 0.00000; energy -87819.695391
Mg1 -0.00596 -0.00639 0.00266
Mg2 0.00018 -0.00101 -0.00285
Mg3 -0.00014 -0.00060 -0.00351
Mg4 -0.00011 0.00256 0.00089
Br1 -0.00029 0.00068 0.00152
Br2 -0.00010 -0.00045 0.00008
Br3 0.00009 0.00029 0.00091
Br4 -0.01659 -0.00211 0.00153
Br5 0.00073 -0.00055 -0.00007
Br6 -0.00034 -0.00044 -0.00026
Br7 -0.00020 -0.00042 -0.00085
Br8 -0.00027 0.00154 0.00152
Br9 0.00035 0.00161 -0.00020
Br10 0.00076 -0.00066 -0.00152
Br11 -0.00053 0.00169 -0.00039
Br12 -0.00253 -0.00346 -0.00243
Br13 0.03591 0.00219 -0.00857
Br14 0.00028 -0.00010 0.00078
Br15 -0.00187 -0.00134 0.00259
Br16 -0.00098 -0.00121 -0.00364
Br17 0.00062 -0.00074 0.00263
Br18 -0.00059 -0.00034 0.00191
Ba1 -0.00216 0.00113 0.00715
Ba2 -0.00002 0.00056 0.00292
Ba3 -0.00393 0.00325 0.00355
Ba4 -0.00208 0.00442 -0.00591
Ba5 -0.00022 -0.00008 -0.00043

Br13 moved by 0.00008 0.01500 0.00002; energy -87819.695297
Mg1 0.00304 0.00930 -0.00097
Mg2 0.00024 -0.00120 -0.00127
Mg3 0.00018 -0.00049 -0.00214
Mg4 -0.00034 0.00295 0.00048
Br1 -0.00046 0.00099 0.00074
Br2 0.00046 0.00350 -0.00638
Br3 0.00013 0.00043 0.00047
Br4 0.00194 0.00026 -0.00258
Br5 0.00066 -0.00033 -0.00061
Br6 -0.00034 -0.00091 -0.00070
Br7 0.00038 -0.00020 -0.00117
Br8 0.00004 0.00209 0.00105
Br9 -0.00166 0.00915 0.00147
Br10 0.00067 -0.00087 -0.00193
Br11 -0.00147 0.00402 0.00067
Br12 0.00379 0.00771 0.00686
Br13 -0.00174 -0.04836 0.00471
Br14 0.00026 -0.00024 0.00020
Br15 0.00182 -0.00017 -0.00018
Br16 0.00082 0.00086 0.00042
Br17 0.00040 -0.00101 0.00099
Br18 -0.00042 -0.00076 0.00157
Ba1 -0.00001 0.00312 0.00420
Ba2 0.00028 -0.00163 0.00409
Ba3 -0.00486 0.00618 0.00090
Ba4 -0.00353 0.00581 -0.01146
Ba5 -0.00025 -0.00019 0.00058

Br13 moved by -0.00008 -0.01500 -0.00002; energy -87819.695289
Mg1 -0.00297 -0.00975 0.00185
Mg2 0.00008 -0.00106 -0.00306
Mg3 -0.00031 -0.00073 -0.00310
Mg4 -0.00031 0.00255 0.00160
Br1 -0.00010 0.00081 0.00175
Br2 -0.00157 -0.00293 0.00504
Br3 0.00006 0.00028 0.00058
Br4 -0.00281 0.00000 0.00116
Br5 0.00087 -0.00064 -0.00028
Br6 -0.00001 0.00016 -0.00073
Br7 0.00013 -0.00131 -0.00163
Br8 -0.00133 -0.00029 0.00128
Br9 0.00213 -0.01006 -0.00061
Br10 0.00058 -0.00044 -0.00209
Br11 0.00106 -0.00323 -0.00130
Br12 -0.00374 -0.00795 -0.00468
Br13 0.00232 0.04953 -0.00365
Br14 0.00036 -0.00018 0.00058
Br15 0.00001 0.00010 0.00272
Br16 -0.00149 -0.00145 -0.00422
Br17 -0.00018 0.00037 0.00247
Br18 -0.00032 0.00014 0.00115
Ba1 0.00131 -0.00296 0.00281
Ba2 -0.00109 0.00143 0.00244
Ba3 0.00382 -0.00597 -0.00472
Ba4 0.00376 -0.00645 0.00432
Ba5 -0.00029 0.00002 0.00034

Br13 moved by 0.00271 0.00319 0.01440; energy -87819.695371
Mg1 0.00127 0.00465 0.00617
Mg2 0.00087 -0.00086 -0.00352
Mg3 -0.00057 -0.00071 -0.00571
Mg4 -0.00003 0.00291 -0.00122
Br1 -0.00014 0.00083 0.00211
Br2 -0.00159 -0.00401 0.00303
Br3 0.00003 -0.00005 0.00186
Br4 -0.00014 -0.00164 -0.00291
Br5 0.00070 -0.00035 0.00113
Br6 -0.00050 -0.00072 0.00057
Br7 -0.00024 0.00006 0.00017
Br8 -0.00084 0.00119 0.00216
Br9 -0.00026 0.00047 -0.00190
Br10 0.00062 -0.00078 -0.00050
Br11 -0.00033 0.00170 -0.00223
Br12 0.00384 0.00558 0.00360
Br13 0.00155 -0.00671 -0.03930
Br14 0.00028 0.00009 0.00172
Br15 0.00012 -0.00058 0.00152
Br16 0.00178 0.00220 0.00176
Br17 0.00027 -0.00121 0.00662
Br18 -0.00066 -0.00026 0.00236
Ba1 -0.00225 0.00132 0.00971
Ba2 -0.00057 -0.00010 0.00360
Ba3 -0.00545 0.00400 0.00620
Ba4 0.00234 -0.00711 0.00549
Ba5 -0.00011 0.00007 -0.00249

Br13 moved by -0.00271 -0.00319 -0.01440; energy -87819.695362
Mg1 -0.00049 -0.00377 -0.00551
Mg2 -0.00056 -0.00141 -0.00083
Mg3 0.00046 -0.00052 0.00046
Mg4 -0.00061 0.00260 0.00328
Br1 -0.00043 0.00098 0.00040
Br2 0.00046 0.00453 -0.00441
Br3 0.00017 0.00077 -0.00080
Br4 -0.00068 0.00184 0.00144
Br5 0.00083 -0.00062 -0.00201
Br6 0.00015 -0.00004 -0.00200
Br7 0.00074 -0.00155 -0.00295
Br8 -0.00046 0.00060 0.00018
Br9 0.00065 -0.00117 0.00277
Br10 0.00063 -0.00053 -0.00350
Br11 -0.00004 -0.00094 0.00155
Br12 -0.00378 -0.00592 -0.00140
Br13 -0.00173 0.00671 0.03983
Br14 0.00034 -0.00052 -0.00094
Br15 0.00171 0.00053 0.00104
Br16 -0.00240 -0.00270 -0.00547
Br17 -0.00005 0.00060 -0.00332
Br18 -0.00008 -0.00036 0.00037
Ba1 0.00330 -0.00105 -0.00229
Ba2 -0.00024 -0.00010 0.00296
Ba3 0.00450 -0.00386 -0.01004
Ba4 -0.00193 0.00612 -0.01221
Ba5 -0.00043 -0.00023 0.00338

Br14 moved by 0.01500 -0.00001 0.00000; energy -87819.695279
Mg1 0.00033 0.00040 0.00017
Mg2 -0.00035 0.00070 -0.00278
Mg3 0.00310 -0.00437 -0.00207
Mg4 0.00379 0.00107 0.00149
Br1 0.00091 0.00017 0.00158
Br2 -0.00022 0.00036 -0.00030
Br3 -0.00004 0.00082 0.00097
Br4 -0.00041 0.00004 -0.00078
Br5 0.00234 -0.00779 0.00621
Br6 0.00016 -0.00195 -0.00340
Br7 0.00124 0.00109 -0.00536
Br8 -0.00032 0.00000 0.00267
Br9 0.00019 -0.00029 0.00048
Br10 0.00676 0.00316 0.00321
Br11 -0.00016 0.00043 -0.00042
Br12 0.00000 -0.00003 0.00117
Br13 -0.00006 0.00002 0.00035
Br14 -0.05123 0.02480 -0.00137
Br15 0.00083 -0.00040 0.00106
Br16 -0.00057 -0.00014 -0.00180
Br17 -0.00017 0.00001 0.00231
Br18 0.00963 -0.00342 -0.00408
Ba1 -0.00014 0.00062 0.00364
Ba2 0.00085 0.00010 0.00289
Ba3 -0.00078 -0.00044 -0.00141
Ba4 0.00038 -0.00032 -0.00349
Ba5 0.02393 -0.01462 -0.00091

Br14 moved by -0.01500 0.00001 0.00000; energy -87819.695276
Mg1 0.00043 0.00048 0.00043
Mg2 0.00069 -0.00298 -0.00155
Mg3 -0.00321 0.00324 -0.00311
Mg4 -0.00442 0.00439 0.00058
Br1 -0.00146 0.00160 0.00094
Br2 -0.00088 0.00023 -0.00111
Br3 0.00020 -0.00013 0.00008
Br4 -0.00049 0.00016 -0.00063
Br5 -0.00076 0.00683 -0.00712
Br6 -0.00052 0.00121 0.00196
Br7 -0.00074 -0.00258 0.00255
Br8 -0.00098 0.00177 -0.00032
Br9 0.00021 -0.00045 0.00040
Br10 -0.00552 -0.00451 -0.00737
Br11 -0.00022 0.00032 -0.00023
Br12 0.00013 -0.00017 0.00110
Br13 -0.00013 0.00012 0.00040
Br14 0.05066 -0.02452 0.00222
Br15 0.00100 0.00035 0.00150
Br16 -0.00011 -0.00044 -0.00202
Br17 0.00036 -0.00067 0.00108
Br18 -0.01057 0.00294 0.00699
Ba1 0.00146 -0.00050 0.00332
Ba2 -0.00166 -0.00028 0.00362
Ba3 -0.00042 0.00075 -0.00225
Ba4 0.00005 -0.00086 -0.00318
Ba5 -0.02310 0.01367 0.00174

Br14 moved by 0.00008 0.01500 0.00002; energy -87819.695191
Mg1 0.00047 0.00053 0.00018
Mg2 -0.00103 -0.00273 -0.00265
Mg3 -0.00662 0.02855 -0.00036
Mg4 -0.00154 0.00887 -0.00333
Br1 -0.00028 0.00352 0.00074
Br2 -0.00089 0.00077 -0.00070
Br3 0.00326 0.00597 0.00053
Br4 -0.00045 0.00025 -0.00046
Br5 -0.00494 0.00871 -0.01099
Br6 -0.00145 0.00243 0.00440
Br7 0.00155 -0.00093 -0.00352
Br8 -0.00141 0.00245 -0.00072
Br9 0.00023 -0.00041 0.00054
Br10 0.00359 -0.00043 0.00354
Br11 -0.00018 0.00029 -0.00018
Br12 0.00007 -0.00012 0.00121
Br13 -0.00021 0.00004 0.00072
Br14 0.02496 -0.06283 -0.00312
Br15 0.00120 0.00040 0.00126
Br16 -0.00043 -0.00091 -0.00198
Br17 0.00166 0.00331 0.00880
Br18 -0.00485 -0.00070 0.00377
Ba1 0.00077 0.00125 0.00224
Ba2 -0.00132 -0.00162 0.00418
Ba3 -0.00086 0.00111 -0.00234
Ba4 0.00029 -0.00153 -0.00346
Ba5 -0.01157 0.00378 0.00173

Br14 moved by -0.00008 -0.01500 -0.00002; energy -87819.695210
Mg1 0.00029 0.00034 0.00041
Mg2 0.00135 0.00048 -0.00169
Mg3 0.00575 -0.02738 -0.00440
Mg4 0.00087 -0.00340 0.00542
Br1 -0.00032 -0.00175 0.00178
Br2 -0.00021 -0.00018 -0.00070
Br3 -0.00301 -0.00517 0.00053
Br4 -0.00045 -0.00006 -0.00094
Br5 0.00635 -0.00956 0.00992
Br6 0.00112 -0.00317 -0.00589
Br7 -0.00104 -0.00060 0.00075
Br8 0.00014 -0.00067 0.00309
Br9 0.00018 -0.00034 0.00034
Br10 -0.00233 -0.00084 -0.00757
Br11 -0.00020 0.00045 -0.00047
Br12 0.00006 -0.00008 0.00106
Br13 0.00002 0.00010 0.00003
Br14 -0.02373 0.05987 0.00348
Br15 0.00064 -0.00045 0.00129
Br16 -0.00025 0.00033 -0.00184
Br17 -0.00142 -0.00391 -0.00528
Br18 0.00410 0.00006 -0.00104
Ba1 0.00055 -0.00113 0.00471
Ba2 0.00051 0.00145 0.00234
Ba3 -0.00036 -0.00080 -0.00131
Ba4 0.00015 0.00036 -0.00322
Ba5 0.01123 -0.00395 -0.00078

Br14 moved by 0.00271 0.00319 0.01440; energy -87819.695235
Mg1 0.00052 0.00057 -0.00189
Mg2 -0.00104 -0.00249 -0.00132
Mg3 -0.00077 0.00539 0.00274
Mg4 0.00069 0.00148 0.02248
Br1 -0.00050 0.00133 0.00052
Br2 -0.00058 0.00043 0.00073
Br3 0.00073 0.00236 -0.00076
Br4 -0.00031 0.00016 0.00069
Br5 0.00407 -0.00804 0.00070
Br6 -0.00199 0.00356 0.00352
Br7 -0.00226 -0.00296 0.00234
Br8 0.00072 -0.00087 0.00260
Br9 0.00025 -0.00028 0.00171
Br10 0.00890 0.00359 0.00414
Br11 -0.00051 0.00032 0.00117
Br12 0.00019 -0.00002 0.00191
Br13 -0.00048 -0.00012 0.00188
Br14 -0.00514 -0.01216 -0.05535
Br15 0.00169 -0.00001 0.00217
Br16 -0.00015 -0.00038 -0.00098
Br17 0.00227 0.00738 0.01208
Br18 -0.00424 0.00119 0.00265
Ba1 0.00079 0.00031 0.00023
Ba2 -0.00075 -0.00028 0.00092
Ba3 -0.00111 0.00090 -0.00466
Ba4 0.00082 -0.00169 -0.00579
Ba5 -0.00182 0.00032 0.00556

Br14 moved by -0.00271 -0.00319 -0.01440; energy -87819.695214
Mg1 0.00024 0.00031 0.00249
Mg2 0.00134 0.00023 -0.00299
Mg3 0.00057 -0.00650 -0.00806
Mg4 -0.00150 0.00429 -0.02246
Br1 -0.00007 0.00048 0.00197
Br2 -0.00051 0.00016 -0.00214
Br3 -0.00054 -0.00166 0.00180
Br4 -0.00060 0.00003 -0.00211
Br5 -0.00256 0.00712 -0.00155
Br6 0.00170 -0.00439 -0.00505
Br7 0.00281 0.00148 -0.00515
Br8 -0.00199 0.00261 -0.00024
Br9 0.00016 -0.00046 -0.00084
Br10 -0.00787 -0.00502 -0.00832
Br11 0.00013 0.00043 -0.00184
Br12 -0.00006 -0.00018 0.00035
Br13 0.00030 0.00027 -0.00113
Br14 0.00625 0.01120 0.05822
Br15 0.00015 -0.00004 0.00037
Br16 -0.00054 -0.00020 -0.00284
Br17 -0.00200 -0.00776 -0.00836
Br18 0.00350 -0.00181 0.00005
Ba1 0.00053 -0.00019 0.00673
Ba2 -0.00005 0.00010 0.00560
Ba3 -0.00011 -0.00058 0.00102
Ba4 -0.00038 0.00049 -0.00088
Ba5 0.00110 -0.00040 -0.00466

Br15 moved by 0.01500 -0.00001 0.00000; energy -87819.695370
Mg1 -0.00030 -0.00047 0.00008
Mg2 0.00595 -0.00040 0.00401
Mg3 -0.00107 0.00070 -0.00425
Mg4 -0.00038 0.00283 0.00046
Br1 0.00049 0.00169 -0.00248
Br2 -0.00039 0.00053 -0.00069
Br3 0.00005 0.00018 0.00097
Br4 -0.00040 -0.00022 -0.00039
Br5 0.00084 -0.00065 -0.00024
Br6 -0.00017 -0.00030 -0.00043
Br7 0.00023 -0.00083 -0.00113
Br8 0.00220 -0.00486 0.00463
Br9 0.00199 0.00013 0.00030
Br10 0.00061 -0.00060 -0.00175
Br11 0.00042 0.00164 0.00175
Br12 -0.00014 0.00047 0.00107
Br13 0.00270 0.00094 -0.00116
Br14 0.00022 0.00006 0.00115
Br15 -0.03977 -0.01477 -0.01237
Br16 -0.00038 -0.00034 -0.00174
Br17 0.01002 0.00219 0.00783
Br18 -0.00095 -0.00090 0.00076
Ba1 0.00047 0.00047 0.00311
Ba2 -0.00019 -0.00022 0.00270
Ba3 0.00275 0.00651 -0.00011
Ba4 0.01459 0.00658 -0.00172
Ba5 0.00060 -0.00034 -0.00036

Br15 moved by -0.01500 0.00001 0.00000; energy -87819.695347
Mg1 0.00106 0.00134 0.00052
Mg2 -0.00562 -0.00184 -0.00852
Mg3 0.00096 -0.00194 -0.00098
Mg4 -0.00027 0.00267 0.00160
Br1 -0.00108 0.00012 0.00497
Br2 -0.00071 0.00006 -0.00071
Br3 0.00016 0.00054 0.00008
Br4 -0.00051 0.00042 -0.00103
Br5 0.00069 -0.00032 -0.00064
Br6 -0.00018 -0.00044 -0.00099
Br7 0.00029 -0.00068 -0.00166
Br8 -0.00345 0.00670 -0.00235
Br9 -0.00157 -0.00082 0.00059
Br10 0.00064 -0.00070 -0.00225
Br11 -0.00080 -0.00087 -0.00238
Br12 0.00027 -0.00065 0.00118
Br13 -0.00292 -0.00085 0.00195
Br14 0.00040 -0.00050 -0.00037
Br15 0.04059 0.01433 0.01505
Br16 -0.00030 -0.00025 -0.00208
Br17 -0.00996 -0.00291 -0.00457
Br18 0.00019 0.00034 0.00204
Ba1 0.00085 -0.00034 0.00384
Ba2 -0.00062 0.00004 0.00381
Ba3 -0.00394 -0.00631 -0.00349
Ba4 -0.01301 -0.00734 -0.00487
Ba5 -0.00115 0.00017 0.00125

Br15 moved by 0.00008 0.01500 0.00002; energy -87819.695317
Mg1 0.00066 -0.00064 0.00052
Mg2 0.00134 0.00292 -0.00206
Mg3 0.00006 0.00094 -0.00354
Mg4 -0.00039 0.00280 0.00109
Br1 0.00131 0.00069 -0.00224
Br2 -0.00064 0.00057 -0.00068
Br3 0.00008 0.00003 0.00059
Br4 -0.00077 0.00120 -0.00246
Br5 0.00071 -0.00064 -0.00055
Br6 -0.00018 -0.00039 -0.00080
Br7 0.00025 -0.00080 -0.00138
Br8 -0.00567 0.01039 -0.00402
Br9 0.00017 0.00256 0.00017
Br10 0.00067 -0.00057 -0.00213
Br11 0.00069 0.00146 0.00195
Br12 -0.00060 0.00190 0.00127
Br13 0.00125 -0.00006 -0.00043
Br14 -0.00007 0.00022 0.00039
Br15 -0.01359 -0.04542 0.00216
Br16 -0.00037 -0.00030 -0.00202
Br17 0.00373 -0.00097 0.00416
Br18 -0.00094 0.00248 0.00680
Ba1 0.00069 0.00056 0.00375
Ba2 -0.00036 -0.00047 0.00333
Ba3 0.00657 0.02098 -0.00120
Ba4 0.00603 0.00186 -0.00391
Ba5 -0.00063 -0.00131 0.00124

Br15 moved by -0.00008 -0.01500 -0.00002; energy -87819.695311
Mg1 0.00010 0.00151 0.00007
Mg2 -0.00102 -0.00519 -0.00218
Mg3 -0.00018 -0.00218 -0.00172
Mg4 -0.00025 0.00270 0.00097
Br1 -0.00188 0.00109 0.00475
Br2 -0.00046 0.00002 -0.00073
Br3 0.00012 0.00068 0.00047
Br4 -0.00012 -0.00102 0.00109
Br5 0.00082 -0.00033 -0.00033
Br6 -0.00017 -0.00036 -0.00063
Br7 0.00026 -0.00071 -0.00140
Br8 0.00424 -0.00853 0.00620
Br9 0.00019 -0.00331 0.00075
Br10 0.00057 -0.00073 -0.00187
Br11 -0.00105 -0.00071 -0.00259
Br12 0.00076 -0.00210 0.00099
Br13 -0.00144 0.00022 0.00118
Br14 0.00069 -0.00064 0.00039
Br15 0.01604 0.04675 0.00032
Br16 -0.00031 -0.00029 -0.00180
Br17 -0.00350 0.00037 -0.00072
Br18 0.00022 -0.00309 -0.00414
Ba1 0.00063 -0.00043 0.00320
Ba2 -0.00046 0.00029 0.00319
Ba3 -0.00831 -0.02212 -0.00240
Ba4 -0.00557 -0.00304 -0.00272
Ba5 0.00009 0.00115 -0.00034

Br15 moved by 0.00271 0.00319 0.01440; energy -87819.695200
Mg1 0.00004 0.00038 0.00090
Mg2 0.00792 -0.00024 0.03080
Mg3 0.00071 -0.00062 -0.00485
Mg4 -0.00013 0.00268 -0.00097
Br1 -0.00299 -0.00139 0.00534
Br2 -0.00006 0.00056 0.00039
Br3 0.00046 0.00023 0.00111
Br4 -0.00032 -0.00199 0.00156
Br5 0.00063 -0.00045 0.00113
Br6 -0.00013 -0.00012 0.00059
Br7 0.00017 -0.00093 -0.00027
Br8 0.00294 -0.00499 0.00131
Br9 -0.00026 0.00146 0.00037
Br10 0.00051 -0.00075 -0.00064
Br11 0.00187 0.00322 0.00389
Br12 -0.00002 0.00045 -0.00010
Br13 -0.00058 -0.00118 0.00071
Br14 0.00000 -0.00009 0.00147
Br15 -0.02222 -0.01150 -0.05816
Br16 -0.00026 -0.00036 -0.00110
Br17 0.00766 0.00175 0.00400
Br18 -0.00112 0.00596 0.00820
Ba1 0.00039 0.00020 0.00078
Ba2 0.00002 0.00013 0.00069
Ba3 0.00263 0.00785 0.00343
Ba4 0.00299 0.00032 0.00136
Ba5 -0.00087 -0.00059 -0.00193

Br15 moved by -0.00271 -0.00319 -0.01440; energy -87819.695145
Mg1 0.00071 0.00048 -0.00028
Mg2 -0.00839 -0.00180 -0.03782
Mg3 -0.00083 -0.00062 -0.00040
Mg4 -0.00052 0.00282 0.00304
Br1 0.00247 0.00324 -0.00288
Br2 -0.00104 0.00003 -0.00180
Br3 -0.00027 0.00049 -0.00006
Br4 -0.00058 0.00214 -0.00294
Br5 0.00089 -0.00052 -0.00201
Br6 -0.00022 -0.00062 -0.00202
Br7 0.00034 -0.00058 -0.00252
Br8 -0.00425 0.00682 0.00105
Br9 0.00065 -0.00218 0.00050
Br10 0.00074 -0.00055 -0.00336
Br11 -0.00216 -0.00236 -0.00442
Br12 0.00015 -0.00064 0.00235
Br13 0.00041 0.00133 0.00002
Br14 0.00062 -0.00034 -0.00069
Br15 0.02485 0.01124 0.06339
Br16 -0.00042 -0.00023 -0.00272
Br17 -0.00758 -0.00243 -0.00060
Br18 0.00041 -0.00672 -0.00563
Ba1 0.00093 -0.00006 0.00618
Ba2 -0.00083 -0.00031 0.00584
Ba3 -0.00385 -0.00755 -0.00700
Ba4 -0.00258 -0.00150 -0.00804
Ba5 0.00033 0.00044 0.00283

Br16 moved by 0.01500 -0.00001 0.00000; energy -87819.695373
Mg1 -0.00055 -0.00055 0.00003
Mg2 0.00002 -0.00118 -0.00250
Mg3 0.00022 -0.00078 -0.00270
Mg4 0.00513 0.00314 0.00443
Br1 -0.00024 0.00092 0.00120
Br2 -0.00047 0.00025 -0.00066
Br3 0.00004 0.00038 0.00087
Br4 0.00102 -0.00023 -0.00122
Br5 0.00032 -0.00099 -0.00166
Br6 0.00249 -0.00264 0.00139
Br7 0.00957 0.00211 0.00571
Br8 -0.00064 0.00100 0.00130
Br9 0.00040 -0.00105 0.00129
Br10 0.00295 0.00307 -0.00818
Br11 0.00396 0.00225 -0.00316
Br12 0.00020 0.00012 0.00098
Br13 0.00055 0.00121 0.00216
Br14 0.00008 -0.00030 0.00065
Br15 0.00088 -0.00006 0.00137
Br16 -0.03780 -0.01790 -0.00879
Br17 0.00011 -0.00039 0.00195
Br18 -0.00037 -0.00030 0.00150
Ba1 0.01057 0.00609 0.00423
Ba2 0.00322 0.00567 0.00510
Ba3 -0.00023 0.00008 -0.00212
Ba4 -0.00009 -0.00015 -0.00340
Ba5 -0.00132 0.00022 0.00022

Br16 moved by -0.01500 0.00001 0.00000; energy -87819.695379
Mg1 0.00130 0.00143 0.00057
Mg2 0.00030 -0.00109 -0.00182
Mg3 -0.00034 -0.00046 -0.00251
Mg4 -0.00580 0.00233 -0.00228
Br1 -0.00032 0.00088 0.00129
Br2 -0.00062 0.00032 -0.00074
Br3 0.00015 0.00034 0.00018
Br4 -0.00193 0.00038 -0.00021
Br5 0.00122 -0.00001 0.00071
Br6 -0.00285 0.00186 -0.00278
Br7 -0.00894 -0.00354 -0.00832
Br8 -0.00065 0.00079 0.00103
Br9 0.00002 0.00030 -0.00041
Br10 -0.00166 -0.00438 0.00419
Br11 -0.00426 -0.00143 0.00241
Br12 -0.00007 -0.00032 0.00127
Br13 -0.00073 -0.00109 -0.00145
Br14 0.00054 -0.00012 0.00012
Br15 0.00096 0.00001 0.00117
Br16 0.03796 0.01762 0.00483
Br17 0.00010 -0.00024 0.00148
Br18 -0.00036 -0.00032 0.00121
Ba1 -0.01027 -0.00634 0.00271
Ba2 -0.00405 -0.00575 0.00141
Ba3 -0.00098 0.00023 -0.00150
Ba4 0.00052 -0.00103 -0.00325
Ba5 0.00078 -0.00038 0.00069

Br16 moved by 0.00008 0.01500 0.00002; energy -87819.695323
Mg1 0.00092 -0.00080 0.00079
Mg2 0.00022 -0.00110 -0.00218
Mg3 -0.00075 -0.00028 -0.00391
Mg4 0.00033 0.00769 0.00016
Br1 -0.00041 0.00122 0.00143
Br2 -0.00138 0.00214 -0.00108
Br3 0.00033 0.00067 0.00040
Br4 -0.00131 0.00299 -0.00044
Br5 0.00061 0.00055 0.00429
Br6 -0.00245 0.00473 -0.00285
Br7 0.00371 -0.00210 0.00106
Br8 -0.00056 0.00097 0.00089
Br9 -0.00029 0.00161 -0.00253
Br10 0.00548 0.00277 -0.01015
Br11 0.00171 0.00047 -0.00173
Br12 -0.00008 0.00022 0.00120
Br13 0.00083 0.00123 0.00250
Br14 0.00046 -0.00084 0.00040
Br15 0.00087 -0.00003 0.00121
Br16 -0.01858 -0.04474 0.00136
Br17 0.00012 -0.00037 0.00171
Br18 -0.00050 -0.00052 0.00139
Ba1 0.00531 0.00276 0.00301
Ba2 0.00669 0.02056 0.00624
Ba3 -0.00058 -0.00035 -0.00189
Ba4 0.00023 0.00008 -0.00303
Ba5 -0.00092 0.00044 0.00175

Br16 moved by -0.00008 -0.01500 -0.00002; energy -87819.695339
Mg1 -0.00017 0.00168 -0.00018
Mg2 0.00009 -0.00117 -0.00215
Mg3 0.00062 -0.00095 -0.00132
Mg4 -0.00097 -0.00216 0.00187
Br1 -0.00016 0.00059 0.00107
Br2 0.00026 -0.00154 -0.00034
Br3 -0.00014 0.00004 0.00065
Br4 0.00046 -0.00283 -0.00103
Br5 0.00092 -0.00154 -0.00514
Br6 0.00216 -0.00547 0.00151
Br7 -0.00323 0.00054 -0.00386
Br8 -0.00073 0.00082 0.00145
Br9 0.00068 -0.00232 0.00334
Br10 -0.00427 -0.00406 0.00622
Br11 -0.00207 0.00026 0.00106
Br12 0.00022 -0.00043 0.00106
Br13 -0.00102 -0.00108 -0.00178
Br14 0.00016 0.00041 0.00037
Br15 0.00096 -0.00002 0.00133
Br16 0.01742 0.04276 -0.00532
Br17 0.00009 -0.00026 0.00173
Br18 -0.00024 -0.00010 0.00133
Ba1 -0.00402 -0.00264 0.00392
Ba2 -0.00699 -0.01934 0.00044
Ba3 -0.00063 0.00066 -0.00174
Ba4 0.00021 -0.00126 -0.00364
Ba5 0.00038 -0.00061 -0.00084

Br16 moved by 0.00271 0.00319 0.01440; energy -87819.695150
Mg1 0.00000 0.00045 0.00127
Mg2 0.00035 -0.00117 -0.00418
Mg3 -0.00070 -0.00032 -0.00586
Mg4 0.00532 0.00275 0.03242
Br1 -0.00039 0.00107 0.00250
Br2 -0.00080 0.00065 -0.00218
Br3 0.00030 0.00034 0.00144
Br4 -0.00129 0.00200 -0.00082
Br5 0.00045 0.00321 0.00617
Br6 0.00202 -0.00294 -0.00086
Br7 0.00966 0.00186 0.00235
Br8 -0.00097 0.00104 0.00248
Br9 0.00068 -0.00340 0.00368
Br10 -0.00439 -0.00617 0.00263
Br11 -0.00133 -0.00107 0.00013
Br12 0.00050 0.00014 0.00221
Br13 0.00185 0.00269 0.00390
Br14 0.00041 -0.00043 0.00136
Br15 0.00106 -0.00014 0.00208
Br16 -0.01782 -0.00936 -0.06379
Br17 0.00028 -0.00040 0.00310
Br18 -0.00070 -0.00028 0.00251
Ba1 0.00188 0.00045 0.00958
Ba2 0.00358 0.00923 0.00976
Ba3 -0.00010 0.00047 -0.00423
Ba4 -0.00006 -0.00070 -0.00596
Ba5 0.00018 0.00004 -0.00169

Br16 moved by -0.00271 -0.00319 -0.01440; energy -87819.695221
Mg1 0.00076 0.00044 -0.00070
Mg2 -0.00004 -0.00110 -0.00015
Mg3 0.00057 -0.00090 0.00062
Mg4 -0.00548 0.00241 -0.02788
Br1 -0.00018 0.00074 0.00000
Br2 -0.00029 -0.00008 0.00078
Br3 -0.00011 0.00038 -0.00039
Br4 0.00041 -0.00183 -0.00059
Br5 0.00105 -0.00409 -0.00693
Br6 -0.00236 0.00216 -0.00057
Br7 -0.00897 -0.00331 -0.00506
Br8 -0.00032 0.00075 -0.00015
Br9 -0.00029 0.00273 -0.00286
Br10 0.00560 0.00481 -0.00663
Br11 0.00094 0.00182 -0.00077
Br12 -0.00037 -0.00035 0.00005
Br13 -0.00211 -0.00264 -0.00328
Br14 0.00021 0.00000 -0.00059
Br15 0.00077 0.00009 0.00046
Br16 0.01651 0.00894 0.05752
Br17 -0.00007 -0.00023 0.00034
Br18 -0.00003 -0.00034 0.00021
Ba1 -0.00050 -0.00031 -0.00263
Ba2 -0.00435 -0.00925 -0.00331
Ba3 -0.00112 -0.00015 0.00059
Ba4 0.00050 -0.00049 -0.00071
Ba5 -0.00072 -0.00020 0.00261

Br17 moved by 0.01500 -0.00001 0.00000; energy -87819.695299
Mg1 0.00046 0.00065 0.00060
Mg2 0.00959 0.00335 -0.00253
Mg3 0.00130 -0.00239 -0.00146
Mg4 -0.00026 0.00283 0.00030
Br1 0.00535 -0.00388 0.00354
Br2 -0.00047 0.00030 -0.00050
Br3 -0.00067 0.00279 -0.00465
Br4 -0.00020 0.00004 -0.00017
Br5 0.00075 -0.00046 -0.00003
Br6 -0.00024 -0.00007 -0.00051
Br7 0.00021 -0.00084 -0.00124
Br8 -0.00041 0.00251 0.00075
Br9 -0.00070 -0.00105 0.00052
Br10 0.00071 -0.00068 -0.00172
Br11 0.00011 0.00052 -0.00060
Br12 0.00224 0.00149 -0.00055
Br13 -0.00061 0.00037 0.00056
Br14 0.00006 0.00134 0.00234
Br15 0.01099 0.00357 0.00661
Br16 -0.00033 -0.00028 -0.00173
Br17 -0.04841 0.00090 -0.00124
Br18 0.01408 -0.00057 -0.00177
Ba1 0.00056 -0.00003 0.00302
Ba2 -0.00035 0.00004 0.00291
Ba3 0.00543 -0.00423 0.00399
Ba4 0.00153 -0.00622 -0.00684
Ba5 -0.00071 0.00005 0.00040

Br17 moved by -0.01500 0.00001 0.00000; energy -87819.695303
Mg1 0.00030 0.00022 0.00000
Mg2 -0.00826 -0.00496 -0.00212
Mg3 -0.00150 0.00119 -0.00402
Mg4 -0.00038 0.00268 0.00177
Br1 -0.00598 0.00579 -0.00110
Br2 -0.00063 0.00029 -0.00091
Br3 0.00080 -0.00211 0.00574
Br4 -0.00070 0.00015 -0.00124
Br5 0.00078 -0.00051 -0.00085
Br6 -0.00011 -0.00067 -0.00092
Br7 0.00031 -0.00066 -0.00155
Br8 -0.00091 -0.00074 0.00158
Br9 0.00110 0.00031 0.00036
Br10 0.00054 -0.00062 -0.00229
Br11 -0.00048 0.00023 -0.00006
Br12 -0.00210 -0.00173 0.00283
Br13 0.00043 -0.00022 0.00015
Br14 0.00059 -0.00174 -0.00153
Br15 -0.00899 -0.00353 -0.00393
Br16 -0.00035 -0.00030 -0.00209
Br17 0.04733 -0.00202 0.00496
Br18 -0.01476 -0.00017 0.00433
Ba1 0.00076 0.00017 0.00394
Ba2 -0.00047 -0.00023 0.00362
Ba3 -0.00644 0.00432 -0.00737
Ba4 -0.00107 0.00506 0.00019
Ba5 0.00019 -0.00019 0.00052

Br17 moved by 0.00008 0.01500 0.00002; energy -87819.695282
Mg1 0.00055 -0.00003 0.00088
Mg2 0.00693 0.00772 -0.00465
Mg3 -0.00125 0.00339 -0.00648
Mg4 -0.00038 0.00320 -0.00015
Br1 -0.00461 0.00420 -0.00119
Br2 -0.00058 0.00042 -0.00072
Br3 0.00288 0.00271 -0.00673
Br4 -0.00065 -0.00001 -0.00131
Br5 0.00075 -0.00091 -0.00048
Br6 -0.00033 0.00002 -0.00067
Br7 0.00017 -0.00098 -0.00135
Br8 0.00110 0.00772 0.00172
Br9 0.00086 0.00063 0.00045
Br10 0.00102 -0.00046 -0.00185
Br11 -0.00066 0.00095 0.00064
Br12 0.00126 0.00402 -0.00108
Br13 0.00033 -0.00062 -0.00048
Br14 0.00064 0.00339 0.00738
Br15 0.00352 -0.00070 0.00314
Br16 -0.00041 -0.00035 -0.00197
Br17 0.00120 -0.05014 -0.00097
Br18 -0.00187 -0.00065 0.00338
Ba1 0.00057 0.00038 0.00360
Ba2 -0.00032 -0.00031 0.00333
Ba3 -0.00492 0.00330 -0.00547
Ba4 -0.00591 0.01544 0.01009
Ba5 0.00011 -0.00235 0.00095

Br17 moved by -0.00008 -0.01500 -0.00002; energy -87819.695294
Mg1 0.00021 0.00090 -0.00030
Mg2 -0.00619 -0.00985 0.00022
Mg3 0.00111 -0.00468 0.00122
Mg4 -0.00027 0.00230 0.00221
Br1 0.00397 -0.00235 0.00364
Br2 -0.00052 0.00016 -0.00068
Br3 -0.00268 -0.00205 0.00776
Br4 -0.00025 0.00020 -0.00008
Br5 0.00078 -0.00005 -0.00039
Br6 -0.00001 -0.00077 -0.00075
Br7 0.00035 -0.00052 -0.00143
Br8 -0.00234 -0.00583 0.00060
Br9 -0.00046 -0.00138 0.00043
Br10 0.00023 -0.00085 -0.00215
Br11 0.00028 -0.00020 -0.00128
Br12 -0.00119 -0.00431 0.00341
Br13 -0.00052 0.00077 0.00123
Br14 -0.00005 -0.00384 -0.00671
Br15 -0.00170 0.00063 -0.00062
Br16 -0.00027 -0.00024 -0.00185
Br17 -0.00114 0.04894 0.00384
Br18 0.00114 0.00009 -0.00066
Ba1 0.00075 -0.00024 0.00335
Ba2 -0.00049 0.00013 0.00317
Ba3 0.00385 -0.00306 0.00198
Ba4 0.00607 -0.01610 -0.01611
Ba5 -0.00065 0.00219 -0.00004

Br17 moved by 0.00271 0.00319 0.01440; energy -87819.695175
Mg1 0.00096 0.00095 -0.00112
Mg2 0.00020 -0.00022 0.00618
Mg3 0.00269 -0.00207 0.00726
Mg4 -0.00042 0.00325 -0.00229
Br1 0.00330 -0.00268 0.00059
Br2 -0.00040 0.00018 0.00076
Br3 -0.00643 -0.00802 0.00990
Br4 -0.00032 0.00011 0.00061
Br5 0.00089 -0.00052 0.00120
Br6 -0.00022 -0.00016 0.00126
Br7 0.00010 -0.00090 0.00000
Br8 0.00059 0.00202 -0.00167
Br9 0.00030 -0.00014 0.00154
Br10 0.00101 -0.00066 -0.00048
Br11 -0.00083 0.00072 0.00173
Br12 -0.00022 0.00024 0.00064
Br13 -0.00097 -0.00074 0.00559
Br14 0.00091 0.00745 0.01071
Br15 0.00929 0.00280 0.00330
Br16 -0.00013 -0.00032 -0.00055
Br17 -0.01091 -0.01310 -0.06389
Br18 0.00118 0.00112 0.00042
Ba1 0.00100 -0.00003 -0.00025
Ba2 -0.00041 -0.00007 -0.00004
Ba3 0.00418 -0.00307 0.00566
Ba4 -0.00587 0.01316 0.01210
Ba5 0.00052 0.00066 0.00087

Br17 moved by -0.00271 -0.00319 -0.01440; energy -87819.695123
Mg1 -0.00020 -0.00008 0.00173
Mg2 0.00014 -0.00203 -0.01055
Mg3 -0.00343 0.00111 -0.01371
Mg4 -0.00023 0.00224 0.00437
Br1 -0.00388 0.00450 0.00193
Br2 -0.00070 0.00041 -0.00217
Br3 0.00675 0.00889 -0.00897
Br4 -0.00058 0.00008 -0.00203
Br5 0.00064 -0.00046 -0.00208
Br6 -0.00013 -0.00059 -0.00270
Br7 0.00041 -0.00061 -0.00279
Br8 -0.00189 -0.00027 0.00400
Br9 0.00010 -0.00060 -0.00067
Br10 0.00023 -0.00065 -0.00353
Br11 0.00045 0.00002 -0.00239
Br12 0.00036 -0.00042 0.00161
Br13 0.00078 0.00087 -0.00471
Br14 -0.00033 -0.00812 -0.01021
Br15 -0.00731 -0.00281 -0.00073
Br16 -0.00055 -0.00027 -0.00327
Br17 0.01175 0.01183 0.06817
Br18 -0.00201 -0.00173 0.00235
Ba1 0.00033 0.00016 0.00721
Ba2 -0.00040 -0.00012 0.00657
Ba3 -0.00520 0.00317 -0.00914
Ba4 0.00598 -0.01371 -0.01832
Ba5 -0.00106 -0.00083 0.00001

Br18 moved by 0.01500 -0.00001 0.00000; energy -87819.695386
Mg1 0.00021 0.00033 0.00040
Mg2 0.00820 -0.01124 -0.00518
Mg3 -0.00468 -0.00282 -0.00204
Mg4 -0.00035 0.00322 0.00228
Br1 -0.00066 0.00719 0.00182
Br2 -0.00063 0.00034 -0.00103
Br3 0.00341 -0.00306 0.00292
Br4 -0.00062 0.00013 -0.00113
Br5 0.00173 -0.00004 -0.00268
Br6 0.00002 -0.00073 -0.00082
Br7 0.00047 -0.00068 -0.00174
Br8 -0.00017 0.00228 0.00108
Br9 0.00050 -0.00009 0.00000
Br10 0.00033 -0.00078 -0.00199
Br11 -0.00012 0.00026 -0.00058
Br12 0.00059 -0.00070 0.00262
Br13 0.00013 0.00002 0.00004
Br14 0.01052 -0.00480 -0.00463
Br15 0.00035 -0.00061 0.00069
Br16 -0.00035 -0.00042 -0.00223
Br17 0.01451 -0.00183 0.00110
Br18 -0.03622 0.00908 0.00466
Ba1 0.00071 0.00015 0.00404
Ba2 -0.00064 -0.00032 0.00409
Ba3 0.00052 0.00018 -0.00137
Ba4 -0.00012 -0.00007 -0.00325
Ba5 0.00235 0.00501 0.00294

Br18 moved by -0.01500 0.00001 0.00000; energy -87819.695399
Mg1 0.00054 0.00054 0.00020
Mg2 -0.00792 0.00938 0.00097
Mg3 0.00484 0.00175 -0.00336
Mg4 -0.00029 0.00228 -0.00019
Br1 0.00005 -0.00538 0.00069
Br2 -0.00048 0.00025 -0.00039
Br3 -0.00322 0.00384 -0.00190
Br4 -0.00028 0.00006 -0.00028
Br5 -0.00020 -0.00093 0.00179
Br6 -0.00037 -0.00002 -0.00061
Br7 0.00005 -0.00082 -0.00105
Br8 -0.00112 -0.00051 0.00126
Br9 -0.00009 -0.00065 0.00087
Br10 0.00091 -0.00053 -0.00202
Br11 -0.00025 0.00049 -0.00008
Br12 -0.00046 0.00049 -0.00035
Br13 -0.00031 0.00012 0.00070
Br14 -0.00968 0.00424 0.00523
Br15 0.00149 0.00054 0.00182
Br16 -0.00034 -0.00017 -0.00160
Br17 -0.01434 0.00134 0.00250
Br18 0.03510 -0.01021 -0.00187
Ba1 0.00061 -0.00002 0.00293
Ba2 -0.00017 0.00013 0.00244
Ba3 -0.00177 0.00013 -0.00219
Ba4 0.00056 -0.00113 -0.00343
Ba5 -0.00286 -0.00521 -0.00207

Br18 moved by 0.00008 0.01500 0.00002; energy -87819.695207
Mg1 0.00044 0.00058 0.00076
Mg2 -0.00799 0.01992 0.00244
Mg3 -0.00177 0.00359 -0.00109
Mg4 -0.00052 0.00382 0.00020
Br1 0.00369 0.01689 0.00020
Br2 -0.00054 0.00039 -0.00053
Br3 -0.00361 0.00561 -0.00300
Br4 -0.00048 -0.00001 -0.00068
Br5 0.00135 -0.00104 -0.00218
Br6 0.00028 0.00011 0.00031
Br7 0.00038 -0.00113 -0.00103
Br8 0.00058 0.00440 0.00032
Br9 0.00012 0.00013 0.00031
Br10 0.00002 -0.00083 -0.00103
Br11 -0.00009 0.00066 -0.00008
Br12 -0.00097 0.00075 -0.00081
Br13 -0.00006 -0.00038 0.00052
Br14 -0.00284 -0.00057 0.00261
Br15 0.00029 0.00276 0.00741
Br16 -0.00033 -0.00051 -0.00184
Br17 0.00001 -0.00071 0.00331
Br18 0.00955 -0.06043 -0.01378
Ba1 0.00064 0.00026 0.00283
Ba2 -0.00059 -0.00040 0.00329
Ba3 -0.00090 0.00252 -0.00047
Ba4 -0.00074 -0.00199 -0.00437
Ba5 0.00409 0.00560 0.00637

Br18 moved by -0.00008 -0.01500 -0.00002; energy -87819.695225
Mg1 0.00032 0.00030 -0.00015
Mg2 0.00734 -0.02042 -0.00630
Mg3 0.00183 -0.00470 -0.00427
Mg4 -0.00013 0.00167 0.00187
Br1 -0.00411 -0.01472 0.00228
Br2 -0.00056 0.00019 -0.00088
Br3 0.00374 -0.00488 0.00402
Br4 -0.00042 0.00020 -0.00073
Br5 0.00017 0.00006 0.00130
Br6 -0.00063 -0.00086 -0.00177
Br7 0.00013 -0.00038 -0.00177
Br8 -0.00192 -0.00267 0.00205
Br9 0.00029 -0.00087 0.00055
Br10 0.00124 -0.00047 -0.00299
Br11 -0.00029 0.00009 -0.00059
Br12 0.00111 -0.00094 0.00309
Br13 -0.00012 0.00052 0.00022
Br14 0.00343 0.00021 -0.00182
Br15 0.00153 -0.00281 -0.00481
Br16 -0.00035 -0.00008 -0.00199
Br17 0.00026 0.00003 0.00011
Br18 -0.00932 0.05805 0.01648
Ba1 0.00068 -0.00013 0.00414
Ba2 -0.00022 0.00022 0.00324
Ba3 -0.00033 -0.00225 -0.00315
Ba4 0.00118 0.00084 -0.00231
Ba5 -0.00485 -0.00622 -0.00582

Br18 moved by 0.00271 0.00319 0.01440; energy -87819.695413
Mg1 0.00058 0.00031 -0.00151
Mg2 -0.00225 0.00359 0.00474
Mg3 0.00120 0.00152 0.00237
Mg4 -0.00010 0.00258 -0.00071
Br1 0.00053 0.00460 -0.00181
Br2 -0.00033 0.00034 0.00041
Br3 0.00254 -0.00085 -0.00035
Br4 -0.00026 0.00007 0.00063
Br5 -0.00054 -0.00141 0.00219
Br6 0.00004 -0.00007 0.00079
Br7 0.00024 -0.00096 -0.00044
Br8 -0.00039 0.00111 -0.00077
Br9 -0.00002 -0.00078 0.00164
Br10 0.00025 -0.00080 -0.00079
Br11 -0.00035 0.00037 0.00099
Br12 0.00152 -0.00160 0.00357
Br13 -0.00057 0.00017 0.00139
Br14 -0.00384 0.00124 0.00177
Br15 0.00005 0.00578 0.00842
Br16 -0.00020 -0.00033 -0.00084
Br17 -0.00023 0.00128 0.00107
Br18 -0.00151 -0.02548 -0.02957
Ba1 0.00062 0.00002 0.00076
Ba2 -0.00028 0.00008 0.00052
Ba3 -0.00047 0.00197 -0.00031
Ba4 -0.00053 -0.00134 -0.00334
Ba5 0.00433 0.00858 0.00918

Br18 moved by -0.00271 -0.00319 -0.01440; energy -87819.695377
Mg1 0.00019 0.00056 0.00212
Mg2 0.00246 -0.00571 -0.00911
Mg3 -0.00126 -0.00274 -0.00767
Mg4 -0.00054 0.00292 0.00277
Br1 -0.00110 -0.00288 0.00429
Br2 -0.00077 0.00025 -0.00182
Br3 -0.00235 0.00155 0.00143
Br4 -0.00064 0.00012 -0.00204
Br5 0.00208 0.00046 -0.00309
Br6 -0.00039 -0.00068 -0.00222
Br7 0.00027 -0.00054 -0.00235
Br8 -0.00090 0.00067 0.00310
Br9 0.00042 0.00003 -0.00076
Br10 0.00100 -0.00050 -0.00322
Br11 -0.00002 0.00037 -0.00165
Br12 -0.00135 0.00135 -0.00127
Br13 0.00039 -0.00002 -0.00065
Br14 0.00449 -0.00165 -0.00097
Br15 0.00174 -0.00569 -0.00571
Br16 -0.00048 -0.00025 -0.00299
Br17 0.00050 -0.00191 0.00234
Br18 0.00105 0.02522 0.03225
Ba1 0.00070 0.00011 0.00620
Ba2 -0.00053 -0.00026 0.00600
Ba3 -0.00085 -0.00171 -0.00313
Ba4 0.00097 0.00017 -0.00330
Ba5 -0.00507 -0.00924 -0.00854

Ba1 moved by 0.01500 -0.00001 0.00000; energy -87819.695345
Mg1 -0.00467 -0.00149 -0.00060
Mg2 -0.00002 -0.00112 -0.00231
Mg3 0.00038 -0.00066 -0.00237
Mg4 0.00801 0.00165 0.00215
Br1 -0.00019 0.00096 0.00105
Br2 0.00253 -0.00332 0.00035
Br3 0.00012 0.00026 0.00112
Br4 0.00528 0.00347 0.00295
Br5 0.00022 -0.00092 -0.00102
Br6 0.00566 0.00537 -0.00702
Br7 0.00120 -0.00527 -0.00696
Br8 -0.00064 0.00097 0.00111
Br9 -0.00006 -0.00042 0.00068
Br10 0.00668 -0.00371 0.00505
Br11 0.00229 -0.00315 0.00252
Br12 0.00084 0.00006 0.00048
Br13 0.00274 -0.00062 -0.00296
Br14 -0.00049 -0.00010 0.00065
Br15 0.00073 0.00001 0.00102
Br16 0.01064 0.00449 -0.00367
Br17 0.00001 -0.00041 0.00210
Br18 -0.00032 -0.00033 0.00132
Ba1 -0.04284 0.00110 0.00528
Ba2 0.00457 0.00272 0.00340
Ba3 0.00129 -0.00014 -0.00103
Ba4 -0.00094 0.00083 -0.00358
Ba5 -0.00303 -0.00023 0.00031

Ba1 moved by -0.01500 0.00001 0.00000; energy -87819.695329
Mg1 0.00542 0.00237 0.00123
Mg2 0.00033 -0.00115 -0.00202
Mg3 -0.00050 -0.00057 -0.00286
Mg4 -0.00862 0.00387 0.00009
Br1 -0.00038 0.00084 0.00145
Br2 -0.00364 0.00389 -0.00176
Br3 0.00008 0.00046 -0.00006
Br4 -0.00638 -0.00349 -0.00458
Br5 0.00130 -0.00006 0.00011
Br6 -0.00624 -0.00632 0.00589
Br7 -0.00072 0.00381 0.00424
Br8 -0.00066 0.00082 0.00123
Br9 0.00046 -0.00033 0.00020
Br10 -0.00531 0.00234 -0.00882
Br11 -0.00264 0.00396 -0.00321
Br12 -0.00070 -0.00025 0.00178
Br13 -0.00287 0.00073 0.00358
Br14 0.00111 -0.00032 0.00013
Br15 0.00111 -0.00006 0.00153
Br16 -0.01020 -0.00474 -0.00020
Br17 0.00020 -0.00022 0.00133
Br18 -0.00042 -0.00029 0.00141
Ba1 0.04326 -0.00090 0.00128
Ba2 -0.00535 -0.00287 0.00313
Ba3 -0.00251 0.00045 -0.00260
Ba4 0.00137 -0.00201 -0.00308
Ba5 0.00249 0.00008 0.00060

Ba1 moved by 0.00008 0.01500 0.00002; energy -87819.695208
Mg1 0.00120 0.01009 0.00664
Mg2 0.00015 -0.00113 -0.00192
Mg3 0.00008 -0.00088 -0.00149
Mg4 -0.00327 -0.00413 0.00513
Br1 -0.00022 0.00073 0.00112
Br2 -0.00328 0.01239 -0.00265
Br3 -0.00010 -0.00010 0.00025
Br4 0.00355 0.00316 0.00222
Br5 0.00143 -0.00117 -0.00142
Br6 0.00484 0.00723 -0.00607
Br7 -0.00290 0.01081 0.00865
Br8 -0.00078 0.00057 0.00115
Br9 0.00004 -0.00226 -0.00013
Br10 -0.00208 0.00354 -0.00631
Br11 -0.00579 0.00665 -0.00734
Br12 0.00027 -0.00136 0.00145
Br13 -0.00111 0.00309 0.00111
Br14 0.00087 0.00098 0.00028
Br15 0.00132 0.00047 0.00122
Br16 0.00597 0.00241 -0.00327
Br17 0.00001 0.00000 0.00157
Br18 -0.00028 -0.00012 0.00125
Ba1 0.00162 -0.06021 0.00298
Ba2 -0.00276 0.01151 0.00235
Ba3 -0.00050 0.00143 0.00006
Ba4 0.00173 -0.00243 -0.00586
Ba5 -0.00002 -0.00126 -0.00096

Ba1 moved by -0.00008 -0.01500 -0.00002; energy -87819.695203
Mg1 -0.00045 -0.00924 -0.00620
Mg2 0.00016 -0.00114 -0.00243
Mg3 -0.00020 -0.00035 -0.00374
Mg4 0.00259 0.00960 -0.00310
Br1 -0.00035 0.00107 0.00138
Br2 0.00248 -0.01295 0.00130
Br3 0.00029 0.00082 0.00080
Br4 -0.00462 -0.00313 -0.00380
Br5 0.00010 0.00021 0.00052
Br6 -0.00535 -0.00807 0.00481
Br7 0.00318 -0.01197 -0.01098
Br8 -0.00052 0.00122 0.00120
Br9 0.00035 0.00152 0.00103
Br10 0.00334 -0.00483 0.00236
Br11 0.00520 -0.00541 0.00624
Br12 -0.00014 0.00116 0.00082
Br13 0.00095 -0.00299 -0.00039
Br14 -0.00024 -0.00140 0.00050
Br15 0.00052 -0.00052 0.00134
Br16 -0.00656 -0.00298 -0.00054
Br17 0.00021 -0.00062 0.00188
Br18 -0.00046 -0.00050 0.00147
Ba1 0.00013 0.06101 0.00402
Ba2 0.00191 -0.01173 0.00421
Ba3 -0.00072 -0.00111 -0.00370
Ba4 -0.00129 0.00123 -0.00084
Ba5 -0.00050 0.00110 0.00184

Ba1 moved by 0.00271 0.00319 0.01440; energy -87819.695182
Mg1 -0.00248 0.00626 0.00042
Mg2 -0.00005 -0.00107 0.00281
Mg3 -0.00036 0.00003 0.00231
Mg4 -0.00056 0.00515 0.00124
Br1 -0.00037 0.00129 -0.00112
Br2 0.00091 0.00111 0.00488
Br3 -0.00003 0.00080 -0.00182
Br4 0.00551 0.00409 0.00784
Br5 0.00105 -0.00140 -0.00118
Br6 -0.00507 -0.00203 0.00849
Br7 -0.00297 0.01002 0.01474
Br8 0.00013 0.00073 -0.00215
Br9 0.00024 -0.00119 0.00071
Br10 0.00973 -0.00648 0.01192
Br11 0.00200 -0.00449 0.00746
Br12 -0.00004 -0.00080 -0.00129
Br13 -0.00313 0.00120 0.00621
Br14 0.00043 -0.00112 -0.00260
Br15 0.00062 0.00036 -0.00148
Br16 0.00361 0.00065 0.00355
Br17 -0.00037 -0.00014 -0.00191
Br18 0.00019 -0.00090 -0.00135
Ba1 -0.00495 -0.01291 -0.06621
Ba2 -0.00066 0.00301 -0.00947
Ba3 -0.00102 0.00153 0.00509
Ba4 -0.00033 -0.00263 0.00354
Ba5 -0.00205 -0.00106 0.00940

Ba1 moved by -0.00271 -0.00319 -0.01440; energy -87819.695080
Mg1 0.00326 -0.00551 0.00019
Mg2 0.00036 -0.00120 -0.00716
Mg3 0.00023 -0.00126 -0.00756
Mg4 -0.00005 0.00035 0.00079
Br1 -0.00019 0.00052 0.00363
Br2 -0.00201 -0.00050 -0.00630
Br3 0.00022 -0.00008 0.00288
Br4 -0.00680 -0.00425 -0.00960
Br5 0.00047 0.00042 0.00031
Br6 0.00457 0.00118 -0.00978
Br7 0.00314 -0.01097 -0.01699
Br8 -0.00142 0.00105 0.00449
Br9 0.00016 0.00045 0.00015
Br10 -0.00799 0.00485 -0.01514
Br11 -0.00242 0.00547 -0.00825
Br12 0.00018 0.00062 0.00355
Br13 0.00322 -0.00120 -0.00594
Br14 0.00019 0.00070 0.00338
Br15 0.00122 -0.00041 0.00403
Br16 -0.00425 -0.00124 -0.00738
Br17 0.00058 -0.00049 0.00536
Br18 -0.00093 0.00028 0.00407
Ba1 0.00635 0.01331 0.07272
Ba2 -0.00015 -0.00322 0.01599
Ba3 -0.00019 -0.00125 -0.00874
Ba4 0.00076 0.00149 -0.01023
Ba5 0.00150 0.00087 -0.00846

Ba2 moved by 0.01500 -0.00001 0.00000; energy -87819.695415
Mg1 0.00635 0.00193 0.00073
Mg2 0.00046 -0.00105 -0.00221
Mg3 -0.00156 -0.00039 -0.00498
Mg4 -0.00659 0.00528 -0.00046
Br1 -0.00048 0.00118 0.00169
Br2 0.00820 -0.00249 -0.00106
Br3 0.00037 0.00051 0.00034
Br4 0.00062 0.00414 -0.00483
Br5 0.00460 -0.00024 -0.00144
Br6 0.00161 0.00351 0.00249
Br7 0.00781 -0.00530 0.00407
Br8 -0.00062 0.00073 0.00090
Br9 -0.00016 -0.00007 -0.00035
Br10 -0.00019 -0.00043 -0.00141
Br11 0.00027 -0.00174 -0.00182
Br12 -0.00051 -0.00022 0.00158
Br13 -0.00047 0.00075 0.00013
Br14 0.00156 -0.00113 -0.00001
Br15 0.00113 0.00002 0.00166
Br16 0.00331 0.00648 0.00002
Br17 0.00017 -0.00023 0.00168
Br18 -0.00061 -0.00049 0.00158
Ba1 0.00560 -0.00228 0.00281
Ba2 -0.03207 -0.00673 0.00328
Ba3 -0.00162 -0.00081 -0.00192
Ba4 0.00185 -0.00044 -0.00413
Ba5 0.00098 -0.00049 0.00165

Ba2 moved by -0.01500 0.00001 0.00000; energy -87819.695424
Mg1 -0.00563 -0.00104 -0.00029
Mg2 -0.00015 -0.00122 -0.00213
Mg3 0.00143 -0.00084 -0.00027
Mg4 0.00597 0.00024 0.00249
Br1 -0.00009 0.00062 0.00082
Br2 -0.01031 0.00333 -0.00038
Br3 -0.00018 0.00020 0.00071
Br4 -0.00150 -0.00392 0.00337
Br5 -0.00312 -0.00078 0.00068
Br6 -0.00197 -0.00419 -0.00389
Br7 -0.00709 0.00352 -0.00662
Br8 -0.00067 0.00106 0.00144
Br9 0.00052 -0.00067 0.00120
Br10 0.00144 -0.00090 -0.00261
Br11 -0.00052 0.00240 0.00101
Br12 0.00065 0.00001 0.00068
Br13 0.00029 -0.00062 0.00064
Br14 -0.00095 0.00071 0.00079
Br15 0.00070 -0.00007 0.00088
Br16 -0.00396 -0.00712 -0.00385
Br17 0.00005 -0.00040 0.00176
Br18 -0.00013 -0.00013 0.00115
Ba1 -0.00431 0.00245 0.00416
Ba2 0.03207 0.00662 0.00328
Ba3 0.00042 0.00113 -0.00172
Ba4 -0.00142 -0.00074 -0.00255
Ba5 -0.00153 0.00033 -0.00076

Ba2 moved by 0.00008 0.01500 0.00002; energy -87819.695178
Mg1 0.00305 -0.00490 -0.00322
Mg2 0.00029 -0.00114 -0.00254
Mg3 -0.00099 -0.00019 -0.00491
Mg4 -0.00047 0.01489 -0.00655
Br1 -0.00048 0.00128 0.00169
Br2 -0.00483 0.00267 -0.00028
Br3 0.00042 0.00097 0.00061
Br4 0.00248 0.01033 -0.00889
Br5 0.00166 0.00112 0.00099
Br6 0.00426 0.00442 0.00554
Br7 -0.00471 0.00279 -0.00626
Br8 -0.00052 0.00116 0.00116
Br9 0.00077 0.00194 0.00079
Br10 0.00035 -0.00360 -0.00141
Br11 -0.00076 0.00456 0.00055
Br12 -0.00067 0.00101 0.00138
Br13 -0.00073 -0.00144 0.00083
Br14 0.00051 -0.00176 0.00049
Br15 0.00079 -0.00041 0.00161
Br16 0.00517 0.01893 0.00215
Br17 0.00024 -0.00053 0.00176
Br18 -0.00059 -0.00062 0.00164
Ba1 0.00351 0.01164 0.00359
Ba2 -0.00744 -0.06394 0.01277
Ba3 -0.00176 -0.00099 -0.00409
Ba4 -0.00016 0.00055 -0.00208
Ba5 0.00062 0.00128 0.00267

Ba2 moved by -0.00008 -0.01500 -0.00002; energy -87819.695176
Mg1 -0.00226 0.00575 0.00386
Mg2 0.00003 -0.00112 -0.00179
Mg3 0.00085 -0.00104 -0.00035
Mg4 -0.00018 -0.00942 0.00880
Br1 -0.00009 0.00053 0.00081
Br2 0.00369 -0.00209 -0.00116
Br3 -0.00023 -0.00025 0.00043
Br4 -0.00319 -0.00981 0.00704
Br5 -0.00013 -0.00213 -0.00184
Br6 -0.00437 -0.00465 -0.00654
Br7 0.00544 -0.00454 0.00371
Br8 -0.00077 0.00063 0.00117
Br9 -0.00038 -0.00269 0.00004
Br10 0.00093 0.00230 -0.00264
Br11 0.00046 -0.00390 -0.00130
Br12 0.00080 -0.00121 0.00089
Br13 0.00056 0.00160 -0.00008
Br14 0.00012 0.00132 0.00028
Br15 0.00105 0.00035 0.00094
Br16 -0.00633 -0.02097 -0.00617
Br17 -0.00003 -0.00010 0.00167
Br18 -0.00015 0.00000 0.00108
Ba1 -0.00215 -0.01154 0.00334
Ba2 0.00636 0.06484 -0.00633
Ba3 0.00054 0.00129 0.00045
Ba4 0.00060 -0.00172 -0.00458
Ba5 -0.00116 -0.00142 -0.00174

Ba2 moved by 0.00271 0.00319 0.01440; energy -87819.695388
Mg1 -0.00012 -0.00286 -0.00038
Mg2 0.00019 -0.00086 0.00305
Mg3 0.00023 -0.00050 0.00433
Mg4 -0.00400 0.00062 -0.00253
Br1 -0.00022 0.00073 -0.00115
Br2 0.00147 0.00036 0.00414
Br3 -0.00054 0.00045 -0.00195
Br4 -0.00193 -0.00599 0.00886
Br5 -0.00212 -0.00001 0.00199
Br6 0.00451 0.00905 0.01004
Br7 0.00577 -0.00566 0.00791
Br8 0.00022 0.00044 -0.00231
Br9 -0.00083 0.00110 -0.00005
Br10 0.00065 -0.00156 -0.00026
Br11 -0.00158 0.00130 0.00411
Br12 -0.00079 0.00041 -0.00136
Br13 0.00004 0.00066 0.00050
Br14 0.00023 0.00018 -0.00213
Br15 0.00040 -0.00002 -0.00108
Br16 0.00328 0.00784 0.00493
Br17 -0.00019 -0.00026 -0.00154
Br18 0.00034 -0.00038 -0.00143
Ba1 0.00228 0.00122 -0.00918
Ba2 -0.00781 -0.00581 -0.03825
Ba3 -0.00082 -0.00216 0.00444
Ba4 0.00068 0.00178 0.00310
Ba5 0.00065 -0.00008 0.00620

Ba2 moved by -0.00271 -0.00319 -0.01440; energy -87819.695297
Mg1 0.00083 0.00378 0.00105
Mg2 0.00013 -0.00141 -0.00737
Mg3 -0.00037 -0.00075 -0.00957
Mg4 0.00336 0.00490 0.00456
Br1 -0.00035 0.00108 0.00365
Br2 -0.00256 0.00022 -0.00556
Br3 0.00073 0.00027 0.00299
Br4 0.00113 0.00639 -0.01046
Br5 0.00350 -0.00105 -0.00262
Br6 -0.00463 -0.00920 -0.01111
Br7 -0.00509 0.00391 -0.01057
Br8 -0.00151 0.00134 0.00465
Br9 0.00112 -0.00192 0.00062
Br10 0.00060 0.00025 -0.00374
Br11 0.00139 -0.00070 -0.00499
Br12 0.00093 -0.00062 0.00362
Br13 -0.00021 -0.00052 0.00023
Br14 0.00039 -0.00061 0.00291
Br15 0.00143 -0.00002 0.00362
Br16 -0.00401 -0.00860 -0.00871
Br17 0.00041 -0.00037 0.00497
Br18 -0.00108 -0.00024 0.00416
Ba1 -0.00095 -0.00110 0.01613
Ba2 0.00662 0.00549 0.04469
Ba3 -0.00038 0.00250 -0.00808
Ba4 -0.00026 -0.00298 -0.00977
Ba5 -0.00118 -0.00006 -0.00531

Ba3 moved by 0.01500 -0.00001 0.00000; energy -87819.695305
Mg1 0.00895 0.00210 0.00176
Mg2 -0.00440 0.00074 -0.00336
Mg3 0.00283 -0.00042 -0.00063
Mg4 -0.00032 0.00271 0.00101
Br1 -0.00090 0.00092 0.00146
Br2 -0.00139 0.00014 -0.00015
Br3 0.00085 0.00064 -0.00051
Br4 0.00108 0.00119 0.00203
Br5 0.00056 -0.00045 -0.00028
Br6 -0.00024 -0.00052 -0.00101
Br7 0.00026 -0.00065 -0.00138
Br8 0.00158 0.00414 0.00382
Br9 0.00169 0.00597 -0.00578
Br10 0.00056 -0.00068 -0.00199
Br11 -0.00081 0.00142 -0.00091
Br12 0.01706 -0.00593 -0.00184
Br13 0.00319 -0.00418 -0.00435
Br14 0.00013 -0.00047 -0.00004
Br15 0.00425 0.00740 0.00237
Br16 0.00003 -0.00028 -0.00146
Br17 0.00593 -0.00462 0.00634
Br18 0.00080 -0.00059 0.00138
Ba1 0.00256 0.00016 0.00267
Ba2 -0.00142 -0.00123 0.00348
Ba3 -0.04687 -0.00247 -0.00012
Ba4 0.00541 -0.00382 -0.00291
Ba5 -0.00136 -0.00123 0.00041

Ba3 moved by -0.01500 0.00001 0.00000; energy -87819.695329
Mg1 -0.00816 -0.00126 -0.00098
Mg2 0.00472 -0.00301 -0.00094
Mg3 -0.00296 -0.00081 -0.00461
Mg4 -0.00032 0.00279 0.00106
Br1 0.00034 0.00090 0.00105
Br2 0.00029 0.00045 -0.00126
Br3 -0.00066 0.00007 0.00156
Br4 -0.00192 -0.00099 -0.00334
Br5 0.00097 -0.00052 -0.00061
Br6 -0.00011 -0.00023 -0.00042
Br7 0.00025 -0.00085 -0.00141
Br8 -0.00284 -0.00240 -0.00148
Br9 -0.00130 -0.00678 0.00672
Br10 0.00069 -0.00063 -0.00202
Br11 0.00043 -0.00065 0.00022
Br12 -0.01549 0.00529 0.00401
Br13 -0.00364 0.00453 0.00538
Br14 0.00049 0.00004 0.00082
Br15 -0.00245 -0.00740 0.00017
Br16 -0.00071 -0.00031 -0.00237
Br17 -0.00595 0.00424 -0.00316
Br18 -0.00149 -0.00001 0.00129
Ba1 -0.00124 -0.00004 0.00430
Ba2 0.00061 0.00105 0.00304
Ba3 0.04460 0.00283 -0.00376
Ba4 -0.00494 0.00260 -0.00376
Ba5 0.00082 0.00107 0.00051

Ba3 moved by 0.00008 0.01500 0.00002; energy -87819.695125
Mg1 0.00349 -0.00602 -0.00382
Mg2 -0.00128 0.00823 -0.00924
Mg3 -0.00035 0.00076 -0.00597
Mg4 -0.00035 0.00269 0.00050
Br1 0.00021 -0.00108 0.00205
Br2 -0.00155 0.00160 -0.00036
Br3 -0.00050 -0.00135 0.00049
Br4 0.00087 0.00311 0.00111
Br5 0.00062 -0.00051 -0.00009
Br6 -0.00016 -0.00027 -0.00058
Br7 0.00031 -0.00096 -0.00129
Br8 0.00430 0.00729 0.00819
Br9 0.00505 0.01375 -0.01112
Br10 0.00081 -0.00063 -0.00197
Br11 -0.00085 -0.00134 0.00037
Br12 -0.00729 0.00247 0.00268
Br13 -0.00333 0.00619 0.00377
Br14 -0.00029 0.00074 0.00106
Br15 0.00762 0.02227 0.00333
Br16 -0.00041 -0.00080 -0.00146
Br17 -0.00421 0.00292 -0.00148
Br18 -0.00033 0.00210 0.00274
Ba1 0.00038 0.00133 0.00470
Ba2 -0.00138 -0.00122 0.00128
Ba3 -0.00339 -0.07155 0.00439
Ba4 0.00356 0.01173 -0.00205
Ba5 -0.00155 -0.00145 0.00278

Ba3 moved by -0.00008 -0.01500 -0.00002; energy -87819.695125
Mg1 -0.00276 0.00693 0.00439
Mg2 0.00157 -0.01048 0.00474
Mg3 0.00021 -0.00200 0.00072
Mg4 -0.00030 0.00282 0.00157
Br1 -0.00079 0.00290 0.00048
Br2 0.00046 -0.00102 -0.00106
Br3 0.00069 0.00207 0.00056
Br4 -0.00176 -0.00293 -0.00249
Br5 0.00091 -0.00046 -0.00079
Br6 -0.00019 -0.00047 -0.00084
Br7 0.00020 -0.00054 -0.00150
Br8 -0.00580 -0.00608 -0.00632
Br9 -0.00497 -0.01501 0.01258
Br10 0.00044 -0.00068 -0.00204
Br11 0.00047 0.00207 -0.00105
Br12 0.00750 -0.00266 -0.00041
Br13 0.00301 -0.00595 -0.00290
Br14 0.00091 -0.00117 -0.00027
Br15 -0.00528 -0.02083 -0.00079
Br16 -0.00027 0.00021 -0.00236
Br17 0.00426 -0.00343 0.00476
Br18 -0.00039 -0.00267 -0.00003
Ba1 0.00094 -0.00121 0.00225
Ba2 0.00057 0.00106 0.00525
Ba3 0.00251 0.07110 -0.00794
Ba4 -0.00317 -0.01287 -0.00460
Ba5 0.00102 0.00131 -0.00190

Ba3 moved by 0.00271 0.00319 0.01440; energy -87819.695217
Mg1 0.00172 -0.00401 -0.00201
Mg2 -0.00280 -0.00274 -0.00388
Mg3 -0.00127 -0.00165 0.00252
Mg4 -0.00070 0.00302 0.00591
Br1 -0.00026 0.00153 0.00132
Br2 -0.00180 0.00107 -0.00316
Br3 -0.00056 0.00053 -0.00175
Br4 0.00289 0.00405 0.00890
Br5 0.00102 -0.00031 -0.00422
Br6 -0.00031 -0.00110 -0.00414
Br7 0.00041 -0.00051 -0.00393
Br8 0.00318 0.00938 0.01209
Br9 -0.00257 -0.00838 0.01232
Br10 0.00101 -0.00050 -0.00524
Br11 -0.00040 0.00117 0.00047
Br12 0.00162 0.00010 0.00649
Br13 -0.00556 0.00338 0.00882
Br14 0.00055 -0.00055 -0.00235
Br15 0.00451 0.00647 0.00665
Br16 -0.00058 -0.00047 -0.00407
Br17 0.00562 -0.00394 0.00900
Br18 0.00028 0.00145 0.00261
Ba1 0.00170 0.00215 0.00997
Ba2 -0.00089 -0.00274 0.00964
Ba3 -0.00754 -0.00938 -0.05615
Ba4 0.00162 0.00087 -0.01462
Ba5 -0.00090 0.00111 0.00881

Ba3 moved by -0.00271 -0.00319 -0.01440; energy -87819.695272
Mg1 -0.00089 0.00483 0.00254
Mg2 0.00311 0.00049 -0.00042
Mg3 0.00115 0.00043 -0.00774
Mg4 0.00005 0.00248 -0.00385
Br1 -0.00032 0.00028 0.00117
Br2 0.00069 -0.00048 0.00175
Br3 0.00076 0.00018 0.00280
Br4 -0.00341 -0.00368 -0.00948
Br5 0.00051 -0.00066 0.00334
Br6 -0.00004 0.00036 0.00271
Br7 0.00010 -0.00099 0.00114
Br8 -0.00466 -0.00825 -0.01018
Br9 0.00286 0.00743 -0.01135
Br10 0.00023 -0.00080 0.00124
Br11 0.00001 -0.00042 -0.00111
Br12 -0.00155 -0.00029 -0.00422
Br13 0.00510 -0.00306 -0.00787
Br14 0.00007 0.00012 0.00313
Br15 -0.00267 -0.00647 -0.00418
Br16 -0.00009 -0.00012 0.00025
Br17 -0.00562 0.00353 -0.00572
Br18 -0.00093 -0.00203 -0.00011
Ba1 -0.00037 -0.00201 -0.00301
Ba2 0.00008 0.00253 -0.00311
Ba3 0.00663 0.00992 0.05228
Ba4 -0.00120 -0.00204 0.00796
Ba5 0.00038 -0.00130 -0.00795

Ba4 moved by 0.01500 -0.00001 0.00000; energy -87819.695350
Mg1 -0.00537 -0.00201 -0.00088
Mg2 0.00651 -0.00339 -0.00103
Mg3 -0.00187 0.00072 -0.00336
Mg4 -0.00032 0.00296 0.00085
Br1 -0.00035 0.00055 -0.00007
Br2 0.00055 0.00057 -0.00134
Br3 -0.00004 0.00054 0.00126
Br4 -0.00081 0.00017 -0.00038
Br5 0.00092 -0.00076 -0.00058
Br6 -0.00018 -0.00038 -0.00052
Br7 0.00011 -0.00086 -0.00102
Br8 0.00231 0.00497 -0.00302
Br9 0.00845 0.00472 0.00729
Br10 0.00055 -0.00059 -0.00169
Br11 0.00393 -0.00042 -0.00460
Br12 0.00351 -0.00772 0.00263
Br13 0.00222 -0.00361 0.00297
Br14 0.00048 -0.00015 0.00097
Br15 0.01409 0.00550 0.00030
Br16 -0.00064 -0.00028 -0.00215
Br17 0.00140 -0.00632 -0.00340
Br18 -0.00071 -0.00126 0.00087
Ba1 -0.00049 0.00158 0.00279
Ba2 0.00123 -0.00048 0.00352
Ba3 0.00456 0.00347 -0.00205
Ba4 -0.04137 0.00252 0.00366
Ba5 0.00134 -0.00002 -0.00100

Ba4 moved by -0.01500 0.00001 0.00000; energy -87819.695339
Mg1 0.00614 0.00288 0.00144
Mg2 -0.00623 0.00109 -0.00345
Mg3 0.00176 -0.00195 -0.00187
Mg4 -0.00033 0.00254 0.00122
Br1 -0.00025 0.00125 0.00257
Br2 -0.00166 0.00001 -0.00007
Br3 0.00024 0.00018 -0.00020
Br4 -0.00010 0.00004 -0.00104
Br5 0.00061 -0.00022 -0.00030
Br6 -0.00017 -0.00036 -0.00091
Br7 0.00040 -0.00065 -0.00177
Br8 -0.00337 -0.00301 0.00510
Br9 -0.00779 -0.00517 -0.00611
Br10 0.00070 -0.00071 -0.00231
Br11 -0.00437 0.00122 0.00412
Br12 -0.00333 0.00756 -0.00036
Br13 -0.00244 0.00372 -0.00223
Br14 0.00014 -0.00028 -0.00019
Br15 -0.01351 -0.00596 0.00222
Br16 -0.00004 -0.00030 -0.00168
Br17 -0.00120 0.00567 0.00680
Br18 -0.00003 0.00066 0.00188
Ba1 0.00182 -0.00145 0.00416
Ba2 -0.00204 0.00030 0.00299
Ba3 -0.00581 -0.00319 -0.00157
Ba4 0.04271 -0.00373 -0.01033
Ba5 -0.00187 -0.00014 0.00189

Ba4 moved by 0.00008 0.01500 0.00002; energy -87819.695075
Mg1 0.00108 0.01181 0.00855
Mg2 -0.00215 -0.00648 0.00179
Mg3 0.00197 -0.00187 0.00175
Mg4 -0.00031 0.00271 0.00170
Br1 -0.00133 0.00353 0.00079
Br2 -0.00034 -0.00120 -0.00063
Br3 0.00098 0.00200 -0.00026
Br4 -0.00061 -0.00197 -0.00145
Br5 0.00077 -0.00040 -0.00074
Br6 -0.00024 -0.00053 -0.00106
Br7 0.00023 -0.00046 -0.00169
Br8 0.00196 0.00672 -0.00109
Br9 0.00564 0.00368 0.00576
Br10 0.00048 -0.00066 -0.00221
Br11 -0.00136 0.00388 -0.00004
Br12 -0.00623 0.02353 -0.00285
Br13 -0.00497 0.00590 -0.00668
Br14 0.00058 -0.00116 -0.00059
Br15 0.00790 0.00242 0.00037
Br16 0.00009 0.00037 -0.00226
Br17 -0.00537 0.01518 0.01296
Br18 0.00016 -0.00174 0.00079
Ba1 0.00207 -0.00175 0.00149
Ba2 -0.00024 0.00103 0.00547
Ba3 -0.00376 0.01251 -0.00246
Ba4 0.00295 -0.07758 -0.01673
Ba5 0.00006 0.00053 -0.00070

Ba4 moved by -0.00008 -0.01500 -0.00002; energy -87819.695096
Mg1 -0.00032 -0.01090 -0.00777
Mg2 0.00250 0.00425 -0.00610
Mg3 -0.00211 0.00066 -0.00701
Mg4 -0.00034 0.00279 0.00037
Br1 0.00075 -0.00173 0.00169
Br2 -0.00076 0.00179 -0.00079
Br3 -0.00079 -0.00130 0.00133
Br4 -0.00027 0.00216 0.00001
Br5 0.00076 -0.00057 -0.00015
Br6 -0.00011 -0.00021 -0.00037
Br7 0.00028 -0.00105 -0.00110
Br8 -0.00312 -0.00485 0.00332
Br9 -0.00504 -0.00425 -0.00468
Br10 0.00076 -0.00065 -0.00180
Br11 0.00097 -0.00308 -0.00059
Br12 0.00587 -0.02216 0.00499
Br13 0.00501 -0.00637 0.00789
Br14 0.00004 0.00073 0.00137
Br15 -0.00616 -0.00247 0.00215
Br16 -0.00078 -0.00096 -0.00158
Br17 0.00588 -0.01637 -0.01014
Br18 -0.00090 0.00111 0.00194
Ba1 -0.00076 0.00191 0.00549
Ba2 -0.00056 -0.00123 0.00105
Ba3 0.00258 -0.01216 -0.00120
Ba4 -0.00281 0.07560 0.01007
Ba5 -0.00059 -0.00070 0.00162

Ba4 moved by 0.00271 0.00319 0.01440; energy -87819.695159
Mg1 -0.00266 0.00820 0.00103
Mg2 -0.00093 0.00004 -0.00147
Mg3 0.00007 0.00235 0.00412
Mg4 -0.00079 0.00291 0.00595
Br1 -0.00252 0.00037 -0.00074
Br2 -0.00083 -0.00071 -0.00311
Br3 -0.00017 0.00068 -0.00156
Br4 -0.00031 -0.00086 -0.00010
Br5 0.00100 -0.00097 -0.00428
Br6 -0.00025 -0.00079 -0.00365
Br7 0.00047 -0.00041 -0.00415
Br8 -0.00341 0.00096 0.00662
Br9 0.00985 0.00666 0.01359
Br10 0.00095 -0.00028 -0.00534
Br11 -0.00513 0.00212 0.00798
Br12 0.00107 0.00110 0.00619
Br13 0.00175 -0.00699 0.00939
Br14 0.00025 -0.00052 -0.00212
Br15 0.00636 0.00093 0.00546
Br16 -0.00038 0.00015 -0.00471
Br17 -0.00407 0.01421 0.01607
Br18 -0.00022 -0.00177 0.00133
Ba1 0.00051 -0.00249 0.01041
Ba2 -0.00083 0.00128 0.01009
Ba3 0.00006 0.00463 -0.01364
Ba4 -0.00027 -0.02906 -0.05976
Ba5 0.00044 -0.00173 0.00642

Ba4 moved by -0.00271 -0.00319 -0.01440; energy -87819.695260
Mg1 0.00340 -0.00719 -0.00044
Mg2 0.00123 -0.00231 -0.00280
Mg3 -0.00019 -0.00363 -0.00938
Mg4 0.00014 0.00259 -0.00387
Br1 0.00193 0.00144 0.00308
Br2 -0.00027 0.00128 0.00170
Br3 0.00037 0.00003 0.00260
Br4 -0.00059 0.00105 -0.00129
Br5 0.00053 0.00000 0.00340
Br6 -0.00009 0.00005 0.00222
Br7 0.00004 -0.00110 0.00136
Br8 0.00222 0.00089 -0.00436
Br9 -0.00891 -0.00690 -0.01224
Br10 0.00030 -0.00103 0.00133
Br11 0.00441 -0.00120 -0.00810
Br12 -0.00091 -0.00137 -0.00391
Br13 -0.00190 0.00691 -0.00857
Br14 0.00037 0.00009 0.00289
Br15 -0.00460 -0.00099 -0.00290
Br16 -0.00031 -0.00073 0.00087
Br17 0.00460 -0.01550 -0.01312
Br18 -0.00050 0.00116 0.00138
Ba1 0.00080 0.00258 -0.00342
Ba2 0.00003 -0.00145 -0.00356
Ba3 -0.00127 -0.00430 0.00999
Ba4 0.00017 0.02802 0.05263
Ba5 -0.00100 0.00158 -0.00550

Ba5 moved by 0.01500 -0.00001 0.00000; energy -87819.695208
Mg1 0.00039 0.00049 0.00010
Mg2 -0.00611 0.00093 -0.00252
Mg3 0.00643 -0.00592 -0.00468
Mg4 0.00797 0.00265 0.00568
Br1 0.00359 -0.00084 0.00334
Br2 -0.00008 0.00062 -0.00024
Br3 0.00333 0.00678 0.00194
Br4 -0.00027 0.00013 -0.00085
Br5 -0.00115 0.00049 -0.00111
Br6 0.00274 0.00103 0.00205
Br7 0.00096 -0.00026 -0.00288
Br8 0.00162 0.00154 -0.00210
Br9 0.00004 -0.00031 0.00078
Br10 0.01659 -0.00426 -0.02615
Br11 -0.00018 0.00026 -0.00022
Br12 -0.00015 -0.00009 0.00093
Br13 -0.00014 0.00009 0.00055
Br14 0.02309 -0.01138 -0.00294
Br15 0.00179 -0.00038 0.00056
Br16 -0.00139 -0.00093 -0.00110
Br17 -0.00035 0.00005 0.00254
Br18 0.00223 0.00419 0.00479
Ba1 -0.00210 0.00033 0.00209
Ba2 0.00086 0.00079 0.00378
Ba3 -0.00169 -0.00113 -0.00201
Ba4 0.00183 -0.00027 -0.00296
Ba5 -0.05982 0.00538 0.02065

Ba5 moved by -0.01500 0.00001 0.00000; energy -87819.695211
Mg1 0.00037 0.00038 0.00049
Mg2 0.00641 -0.00317 -0.00184
Mg3 -0.00659 0.00476 -0.00052
Mg4 -0.00862 0.00288 -0.00376
Br1 -0.00394 0.00244 -0.00069
Br2 -0.00102 -0.00003 -0.00116
Br3 -0.00317 -0.00623 -0.00088
Br4 -0.00063 0.00007 -0.00056
Br5 0.00268 -0.00148 0.00024
Br6 -0.00317 -0.00181 -0.00365
Br7 -0.00047 -0.00125 0.00009
Br8 -0.00294 0.00022 0.00454
Br9 0.00037 -0.00044 0.00010
Br10 -0.01492 0.00294 0.02128
Br11 -0.00019 0.00048 -0.00044
Br12 0.00029 -0.00011 0.00133
Br13 -0.00004 0.00005 0.00020
Br14 -0.02395 0.01169 0.00384
Br15 0.00004 0.00034 0.00198
Br16 0.00071 0.00035 -0.00272
Br17 0.00056 -0.00070 0.00089
Br18 -0.00298 -0.00471 -0.00203
Ba1 0.00342 -0.00019 0.00487
Ba2 -0.00166 -0.00097 0.00273
Ba3 0.00048 0.00143 -0.00165
Ba4 -0.00139 -0.00091 -0.00372
Ba5 0.06036 -0.00602 -0.01897

Ba5 moved by 0.00008 0.01500 0.00002; energy -87819.695343
Mg1 0.00048 0.00058 0.00021
Mg2 -0.00139 0.00950 -0.00921
Mg3 0.00512 0.01040 -0.00338
Mg4 -0.00237 0.00149 -0.00359
Br1 -0.00365 0.00160 -0.00012
Br2 -0.00045 0.00026 -0.00049
Br3 0.00447 0.01320 0.00294
Br4 -0.00045 0.00000 -0.00068
Br5 0.00035 -0.00321 -0.00070
Br6 0.00053 0.00254 0.00075
Br7 0.00174 -0.00235 0.00170
Br8 0.00083 0.00427 -0.00162
Br9 0.00022 -0.00017 0.00066
Br10 -0.00013 -0.00155 -0.00043
Br11 -0.00032 0.00040 -0.00003
Br12 -0.00032 0.00029 0.00115
Br13 -0.00009 -0.00003 0.00054
Br14 -0.01384 0.00367 0.00255
Br15 0.00066 -0.00125 0.00105
Br16 -0.00004 0.00024 -0.00196
Br17 0.00023 -0.00258 0.00298
Br18 0.00489 0.00587 0.00864
Ba1 0.00050 -0.00113 0.00279
Ba2 -0.00081 0.00129 0.00304
Ba3 -0.00177 -0.00123 -0.00002
Ba4 0.00028 0.00003 -0.00519
Ba5 0.00534 -0.04212 -0.00157

Ba5 moved by -0.00008 -0.01500 -0.00002; energy -87819.695341
Mg1 0.00028 0.00030 0.00041
Mg2 0.00173 -0.01181 0.00504
Mg3 -0.00526 -0.01169 -0.00185
Mg4 0.00169 0.00391 0.00566
Br1 0.00326 0.00005 0.00274
Br2 -0.00065 0.00032 -0.00093
Br3 -0.00474 -0.01354 -0.00187
Br4 -0.00045 0.00019 -0.00075
Br5 0.00116 0.00227 -0.00015
Br6 -0.00089 -0.00330 -0.00222
Br7 -0.00122 0.00087 -0.00448
Br8 -0.00212 -0.00248 0.00391
Br9 0.00018 -0.00057 0.00021
Br10 0.00124 0.00029 -0.00341
Br11 -0.00006 0.00035 -0.00064
Br12 0.00045 -0.00049 0.00110
Br13 -0.00009 0.00018 0.00019
Br14 0.01418 -0.00408 -0.00176
Br15 0.00117 0.00120 0.00149
Br16 -0.00063 -0.00080 -0.00187
Br17 0.00000 0.00196 0.00044
Br18 -0.00537 -0.00595 -0.00546
Ba1 0.00084 0.00123 0.00421
Ba2 0.00000 -0.00143 0.00348
Ba3 0.00055 0.00153 -0.00359
Ba4 0.00015 -0.00121 -0.00147
Ba5 -0.00540 0.04270 0.00158

Ba5 moved by 0.00271 0.00319 0.01440; energy -87819.695184
Mg1 -0.00005 0.00048 0.00563
Mg2 -0.00280 -0.00349 -0.00366
Mg3 0.00522 -0.00089 -0.01079
Mg4 0.00083 -0.00482 -0.00243
Br1 0.00155 -0.00105 0.00623
Br2 -0.00054 -0.00022 -0.00342
Br3 0.00264 0.00421 0.00509
Br4 -0.00074 -0.00029 -0.00440
Br5 0.00071 -0.00050 0.00385
Br6 0.00494 0.00222 0.00625
Br7 -0.00123 0.00165 -0.00249
Br8 -0.00420 -0.00001 0.01146
Br9 0.00016 -0.00055 -0.00302
Br10 -0.01889 0.00236 0.02280
Br11 0.00052 0.00068 -0.00368
Br12 -0.00024 -0.00033 -0.00188
Br13 0.00075 0.00016 -0.00268
Br14 0.00034 -0.00027 0.00530
Br15 0.00024 0.00042 -0.00130
Br16 -0.00069 0.00095 -0.00417
Br17 0.00000 -0.00026 0.00249
Br18 0.00370 0.00784 0.01076
Ba1 0.00000 -0.00149 0.01232
Ba2 0.00089 0.00245 0.00838
Ba3 -0.00110 0.00188 0.00643
Ba4 -0.00087 -0.00152 0.00280
Ba5 0.00886 -0.00962 -0.06588

Ba5 moved by -0.00271 -0.00319 -0.01440; energy -87819.695171
Mg1 0.00081 0.00039 -0.00503
Mg2 0.00313 0.00121 -0.00072
Mg3 -0.00530 -0.00035 0.00551
Mg4 -0.00151 0.01039 0.00455
Br1 -0.00204 0.00275 -0.00369
Br2 -0.00056 0.00081 0.00201
Br3 -0.00246 -0.00352 -0.00398
Br4 -0.00016 0.00048 0.00299
Br5 0.00081 -0.00046 -0.00475
Br6 -0.00571 -0.00318 -0.00843
Br7 0.00175 -0.00317 -0.00034
Br8 0.00263 0.00162 -0.00855
Br9 0.00024 -0.00019 0.00389
Br10 0.02091 -0.00362 -0.02748
Br11 -0.00089 0.00007 0.00302
Br12 0.00038 0.00013 0.00413
Br13 -0.00093 -0.00002 0.00342
Br14 0.00040 -0.00019 -0.00455
Br15 0.00159 -0.00046 0.00385
Br16 0.00001 -0.00154 0.00033
Br17 0.00023 -0.00038 0.00098
Br18 -0.00423 -0.00792 -0.00770
Ba1 0.00134 0.00164 -0.00539
Ba2 -0.00171 -0.00265 -0.00186
Ba3 -0.00012 -0.00154 -0.01004
Ba4 0.00130 0.00033 -0.00948
Ba5 -0.00988 0.00939 0.06732
```

The force constants are Φ(iα, jβ) = −ΔF(jβ)/Δu(iα), with the forces at rest taken off. In the first cell the force on Mg1 changes by -0.06355 eV/Å along its shift, so its spring that way is 0.06355/0.015 = 4.237 eV/Å² from this one sense. The two senses are averaged, and symmetry supplies the other atoms.

An exact Φ is symmetric, and each row sums to zero over the atoms, since moving the whole crystal costs nothing. The raw one is asymmetric by 0.00015 eV/Å² in root mean square and 0.0022 at most, and its sums miss zero by up to 0.0003. Both faults were taken out. That repair, weighted by the masses and applied to a mode's eigenvector, measures the mode's noise, which is taken as no less than the root-mean-square asymmetry divided by the mode's mean mass, weighted by the squared displacements. For the lowest mode its size is 4.48e-06 eV/Å²/amu, which is worth 521.47 × √4.48e-06 = 1.1 cm⁻¹. A mode whose frequency is under its own noise can't be told from zero.

Each site's own block of Φ gives the springs that hold it when all other atoms stand still, and the frequencies at which it would rattle alone:

| Site | Atoms | Principal springs (eV/Å²) | Lone frequencies (cm⁻¹) |
| --- | --- | --- | --- |
| Mg1 | 1 | 3.62 4.54 6.14 | 201 225 262 |
| Mg2 | 1 | 3.85 3.98 6.37 | 207 211 267 |
| Mg3 | 1 | 2.34 4.27 5.17 | 162 218 241 |
| Mg4 | 1 | 3.18 5.08 6.33 | 189 238 266 |
| Br1 | 1 | 1.69 3.57 3.72 | 76 110 113 |
| Br2 | 1 | 1.58 3.03 5.29 | 73 101 134 |
| Br3 | 1 | 1.79 4.20 5.27 | 78 120 134 |
| Br4 | 1 | 2.75 3.09 3.95 | 97 103 116 |
| Br5 | 1 | 1.60 3.01 5.02 | 74 101 131 |
| Br6 | 1 | 2.52 3.25 3.46 | 93 105 109 |
| Br7 | 1 | 2.09 3.43 4.44 | 84 108 123 |
| Br8 | 1 | 1.69 3.02 3.92 | 76 101 116 |
| Br9 | 1 | 2.80 3.55 3.97 | 98 110 116 |
| Br10 | 1 | 1.74 3.98 6.70 | 77 116 151 |
| Br11 | 1 | 2.16 2.64 3.95 | 86 95 116 |
| Br12 | 1 | 1.90 3.28 4.29 | 81 106 121 |
| Br13 | 1 | 2.01 2.99 3.59 | 83 101 111 |
| Br14 | 1 | 2.04 3.90 5.43 | 83 115 136 |
| Br15 | 1 | 1.64 3.55 4.63 | 75 110 126 |
| Br16 | 1 | 1.43 3.88 4.30 | 70 115 121 |
| Br17 | 1 | 3.09 3.36 4.56 | 103 107 125 |
| Br18 | 1 | 1.54 2.17 4.58 | 72 86 125 |
| Ba1 | 1 | 2.86 4.04 4.85 | 75 89 98 |
| Ba2 | 1 | 2.03 2.79 4.63 | 63 74 96 |
| Ba3 | 1 | 3.02 3.72 4.94 | 77 86 99 |
| Ba4 | 1 | 2.61 3.48 5.61 | 72 83 105 |
| Ba5 | 1 | 2.65 3.19 5.85 | 72 79 108 |

### The modes

Dividing Φ by the square roots of the two masses gives the dynamical matrix, whose eigenvalues are the squared frequencies. Three are the crystal's rigid translations, which leaves 78 optical modes. The matrix was first split by the point group's representations, so that each mode has a label however close two frequencies lie. By symmetry the optical modes are 78A, allowed in both Raman and infrared spectra.

For the highest mode the eigenvalue is 0.3055 eV/Å²/amu, and 521.47 × √0.3055 = 288.2 cm⁻¹. These are transverse frequencies, without the field of a long polar wave. The number of atoms that take part is the inverse of the sum of the squares of their shares of the kinetic energy.

| Mode | cm⁻¹ | THz | Symmetry | Allowed in | Atoms taking part | Kinetic energy and motion |
| --- | --- | --- | --- | --- | --- | --- |
| 1 | 26.6 | 0.80 | A | Raman and infrared | 13.5 | Br 62%, Ba 35% |
| 2 | 31.2 | 0.93 | A | Raman and infrared | 13.3 | Br 56%, Ba 41% |
| 3 | 34.3 | 1.03 | A | Raman and infrared | 16.0 | Br 57%, Ba 37% |
| 4 | 39.2 | 1.18 | A | Raman and infrared | 16.0 | Br 64%, Ba 31% |
| 5 | 41.7 | 1.25 | A | Raman and infrared | 12.9 | Br 62%, Ba 34% |
| 6 | 45.6 | 1.37 | A | Raman and infrared | 11.9 | Br 70%, Ba 28% |
| 7 | 47.4 | 1.42 | A | Raman and infrared | 9.5 | Br 60%, Ba 38% |
| 8 | 48.4 | 1.45 | A | Raman and infrared | 12.8 | Br 64%, Ba 32% |
| 9 | 52.4 | 1.57 | A | Raman and infrared | 8.5 | Br 61%, Ba 37% |
| 10 | 54.8 | 1.64 | A | Raman and infrared | 13.0 | Br 64%, Ba 34% |
| 11 | 56.4 | 1.69 | A | Raman and infrared | 7.9 | Br 71%, Ba 28% |
| 12 | 56.8 | 1.70 | A | Raman and infrared | 11.9 | Ba 51%, Br 48% |
| 13 | 58.9 | 1.77 | A | Raman and infrared | 8.0 | Ba 52%, Br 47% |
| 14 | 60.9 | 1.83 | A | Raman and infrared | 16.1 | Br 60%, Ba 36% |
| 15 | 63.4 | 1.90 | A | Raman and infrared | 12.7 | Br 82%, Ba 15% |
| 16 | 64.7 | 1.94 | A | Raman and infrared | 9.8 | Br 57%, Ba 41% |
| 17 | 67.0 | 2.01 | A | Raman and infrared | 14.7 | Br 66%, Ba 31% |
| 18 | 67.8 | 2.03 | A | Raman and infrared | 12.5 | Br 67%, Ba 29% |
| 19 | 69.8 | 2.09 | A | Raman and infrared | 9.3 | Br 71%, Ba 27% |
| 20 | 72.2 | 2.16 | A | Raman and infrared | 10.1 | Br 73%, Ba 25% |
| 21 | 73.3 | 2.20 | A | Raman and infrared | 12.5 | Br 80% |
| 22 | 74.9 | 2.24 | A | Raman and infrared | 11.8 | Br 69%, Ba 29% |
| 23 | 75.3 | 2.26 | A | Raman and infrared | 11.0 | Br 78%, Ba 18% |
| 24 | 79.7 | 2.39 | A | Raman and infrared | 15.6 | Br 84%, Ba 15% |
| 25 | 81.3 | 2.44 | A | Raman and infrared | 15.7 | Br 82%, Ba 17% |
| 26 | 82.2 | 2.46 | A | Raman and infrared | 17.0 | Br 82%, Ba 17% |
| 27 | 83.9 | 2.52 | A | Raman and infrared | 16.0 | Br 74%, Ba 24% |
| 28 | 84.8 | 2.54 | A | Raman and infrared | 12.1 | Br 66%, Ba 31% |
| 29 | 87.7 | 2.63 | A | Raman and infrared | 16.6 | Br 89% |
| 30 | 88.3 | 2.65 | A | Raman and infrared | 14.1 | Br 83%, Ba 16% |
| 31 | 89.8 | 2.69 | A | Raman and infrared | 16.7 | Br 74%, Ba 23% |
| 32 | 90.3 | 2.71 | A | Raman and infrared | 12.9 | Br 80%, Ba 16% |
| 33 | 92.4 | 2.77 | A | Raman and infrared | 16.5 | Br 84% |
| 34 | 92.9 | 2.79 | A | Raman and infrared | 11.8 | Br 80%, Ba 18% |
| 35 | 94.7 | 2.84 | A | Raman and infrared | 12.2 | Br 86% |
| 36 | 95.8 | 2.87 | A | Raman and infrared | 16.1 | Br 81%, Ba 15% |
| 37 | 96.8 | 2.90 | A | Raman and infrared | 10.6 | Br 87% |
| 38 | 97.9 | 2.93 | A | Raman and infrared | 13.6 | Br 81%, Ba 17% |
| 39 | 98.9 | 2.97 | A | Raman and infrared | 15.1 | Br 81% |
| 40 | 101.0 | 3.03 | A | Raman and infrared | 18.4 | Br 82%, Ba 16% |
| 41 | 103.2 | 3.09 | A | Raman and infrared | 15.3 | Br 86% |
| 42 | 104.8 | 3.14 | A | Raman and infrared | 16.6 | Br 70%, Ba 28% |
| 43 | 105.6 | 3.16 | A | Raman and infrared | 7.7 | Br 88% |
| 44 | 107.5 | 3.22 | A | Raman and infrared | 11.0 | Br 91% |
| 45 | 109.8 | 3.29 | A | Raman and infrared | 9.1 | Br 83%, Ba 16% |
| 46 | 110.0 | 3.30 | A | Raman and infrared | 20.3 | Br 80%, Ba 17% |
| 47 | 114.1 | 3.42 | A | Raman and infrared | 14.3 | Br 87% |
| 48 | 115.7 | 3.47 | A | Raman and infrared | 17.2 | Br 82%, Ba 17% |
| 49 | 118.9 | 3.57 | A | Raman and infrared | 10.0 | Br 82%, Ba 16% |
| 50 | 122.2 | 3.66 | A | Raman and infrared | 14.7 | Br 82%, Ba 17% |
| 51 | 122.6 | 3.67 | A | Raman and infrared | 15.5 | Br 85% |
| 52 | 123.5 | 3.70 | A | Raman and infrared | 16.7 | Br 84% |
| 53 | 123.7 | 3.71 | A | Raman and infrared | 15.1 | Br 86% |
| 54 | 126.6 | 3.79 | A | Raman and infrared | 14.6 | Br 90% |
| 55 | 128.0 | 3.84 | A | Raman and infrared | 12.5 | Br 86% |
| 56 | 128.6 | 3.86 | A | Raman and infrared | 13.7 | Br 84% |
| 57 | 129.3 | 3.88 | A | Raman and infrared | 11.0 | Br 89% |
| 58 | 132.3 | 3.97 | A | Raman and infrared | 13.8 | Br 78%, Ba 21% |
| 59 | 134.1 | 4.02 | A | Raman and infrared | 11.6 | Br 78%, Ba 20% |
| 60 | 135.3 | 4.06 | A | Raman and infrared | 12.3 | Br 85% |
| 61 | 138.2 | 4.14 | A | Raman and infrared | 13.1 | Br 75%, Ba 24% |
| 62 | 143.8 | 4.31 | A | Raman and infrared | 12.9 | Br 87% |
| 63 | 144.9 | 4.34 | A | Raman and infrared | 8.6 | Br 90% |
| 64 | 146.7 | 4.40 | A | Raman and infrared | 6.5 | Br 89% |
| 65 | 151.5 | 4.54 | A | Raman and infrared | 5.9 | Br 91% |
| 66 | 165.5 | 4.96 | A | Raman and infrared | 2.9 | Br 75%, Ba 17% |
| 67 | 171.0 | 5.13 | A | Raman and infrared | 2.6 | Mg 65%, Br 32%; stretches Mg–Br |
| 68 | 189.9 | 5.69 | A | Raman and infrared | 2.4 | Mg 83%; stretches Mg–Br |
| 69 | 204.4 | 6.13 | A | Raman and infrared | 3.8 | Mg 84%, Br 16%; stretches Mg–Br |
| 70 | 210.8 | 6.32 | A | Raman and infrared | 1.4 | Mg 89%; stretches Mg–Br |
| 71 | 225.1 | 6.75 | A | Raman and infrared | 1.5 | Mg 88%; stretches Mg–Br |
| 72 | 237.1 | 7.11 | A | Raman and infrared | 5.1 | Mg 88%; stretches Mg–Br |
| 73 | 239.1 | 7.17 | A | Raman and infrared | 2.1 | Mg 88%; stretches Mg–Br |
| 74 | 255.9 | 7.67 | A | Raman and infrared | 2.4 | Mg 88%; stretches Mg–Br |
| 75 | 263.4 | 7.90 | A | Raman and infrared | 2.6 | Mg 90%; stretches Mg–Br |
| 76 | 277.6 | 8.32 | A | Raman and infrared | 1.9 | Mg 88%; stretches Mg–Br |
| 77 | 282.2 | 8.46 | A | Raman and infrared | 1.6 | Mg 87%; stretches Mg–Br |
| 78 | 288.2 | 8.64 | A | Raman and infrared | 2.3 | Mg 88%; stretches Mg–Br |

The eigenvectors of the lowest and highest modes follow, weighted by mass and of unit length, with one partner of any degenerate set:

| Atom | 27 cm⁻¹ (A) | 31 cm⁻¹ (A) | 34 cm⁻¹ (A) | 282 cm⁻¹ (A) | 288 cm⁻¹ (A) |
| --- | --- | --- | --- | --- | --- |
| Mg1 | -0.030 0.026 -0.001 | 0.112 0.018 0.013 | 0.042 0.042 0.004 | 0.007 0.020 0.070 | -0.001 -0.042 -0.304 |
| Mg2 | 0.043 -0.113 0.029 | -0.019 -0.019 -0.006 | -0.141 -0.038 0.003 | -0.080 0.049 -0.258 | 0.188 -0.196 0.758 |
| Mg3 | 0.039 -0.055 0.029 | -0.047 0.034 -0.022 | -0.135 -0.065 0.030 | 0.057 0.006 0.066 | -0.045 -0.084 0.251 |
| Mg4 | 0.028 0.091 -0.023 | -0.091 0.058 -0.009 | 0.070 0.049 0.015 | -0.646 -0.578 0.187 | -0.167 -0.200 0.021 |
| Br1 | 0.097 -0.134 0.130 | -0.107 -0.016 -0.101 | -0.235 -0.092 0.022 | -0.001 -0.009 0.010 | 0.013 0.011 -0.044 |
| Br2 | -0.114 0.133 0.017 | 0.073 0.039 0.056 | 0.214 0.094 -0.020 | -0.006 -0.011 -0.032 | 0.018 -0.001 0.093 |
| Br3 | 0.123 -0.182 0.030 | -0.062 -0.069 -0.020 | -0.283 -0.046 0.039 | 0.016 -0.013 0.067 | -0.056 0.024 -0.215 |
| Br4 | -0.042 0.091 -0.058 | 0.178 0.013 -0.082 | 0.106 0.075 0.012 | 0.000 -0.003 -0.002 | -0.005 0.001 0.034 |
| Br5 | 0.007 0.104 0.092 | -0.081 0.108 -0.048 | 0.045 0.015 -0.042 | -0.014 0.015 -0.041 | -0.020 0.025 -0.048 |
| Br6 | -0.023 0.135 0.008 | -0.235 0.013 -0.032 | 0.154 0.065 -0.040 | -0.023 0.018 -0.018 | -0.007 -0.003 0.008 |
| Br7 | -0.051 0.262 -0.218 | -0.119 0.014 -0.015 | 0.144 0.055 0.048 | 0.147 0.101 -0.003 | 0.040 0.038 0.015 |
| Br8 | 0.063 -0.178 0.054 | -0.051 -0.054 0.016 | -0.219 -0.050 -0.018 | -0.003 -0.003 0.017 | 0.004 0.000 -0.034 |
| Br9 | -0.069 -0.014 0.070 | 0.230 0.058 0.038 | 0.003 -0.030 -0.047 | 0.003 -0.003 -0.001 | -0.007 0.007 0.024 |
| Br10 | -0.052 0.285 -0.025 | -0.211 0.177 0.076 | 0.141 0.074 0.053 | 0.202 0.177 -0.021 | 0.057 0.045 -0.005 |
| Br11 | -0.096 0.100 -0.062 | 0.194 0.003 0.053 | 0.058 0.074 0.061 | -0.005 -0.002 0.000 | -0.005 0.002 0.032 |
| Br12 | 0.037 -0.023 -0.025 | 0.187 -0.066 0.039 | -0.051 0.043 0.023 | -0.002 0.000 -0.006 | 0.009 -0.002 0.046 |
| Br13 | 0.000 -0.004 -0.001 | 0.250 -0.048 0.076 | 0.086 0.054 -0.009 | 0.000 0.002 0.001 | -0.008 -0.006 0.027 |
| Br14 | 0.197 0.001 -0.064 | -0.188 0.065 0.000 | 0.042 -0.010 0.021 | -0.002 0.018 -0.037 | 0.005 0.014 -0.023 |
| Br15 | 0.069 -0.174 0.035 | 0.119 0.027 -0.032 | -0.155 -0.044 -0.025 | 0.016 0.001 0.064 | -0.035 0.003 -0.160 |
| Br16 | -0.072 0.142 -0.033 | -0.089 0.022 -0.029 | 0.201 0.056 0.013 | 0.009 0.013 -0.019 | 0.004 0.007 0.019 |
| Br17 | 0.066 -0.111 0.046 | -0.040 0.008 0.027 | -0.213 -0.052 0.060 | 0.003 0.003 0.013 | -0.006 0.019 -0.054 |
| Br18 | 0.091 -0.183 -0.006 | -0.132 -0.085 0.037 | -0.201 -0.063 -0.124 | 0.003 0.003 0.008 | -0.008 0.010 -0.031 |
| Ba1 | -0.095 0.201 -0.078 | -0.099 -0.030 0.058 | 0.308 0.119 0.038 | 0.018 -0.036 0.013 | 0.004 -0.001 -0.029 |
| Ba2 | -0.204 0.242 -0.057 | 0.053 -0.012 -0.173 | 0.288 0.079 0.024 | -0.010 0.042 -0.014 | 0.001 0.010 -0.039 |
| Ba3 | -0.001 -0.181 0.026 | 0.249 0.001 -0.137 | -0.095 -0.077 -0.053 | -0.006 -0.008 -0.007 | 0.011 0.031 -0.012 |
| Ba4 | -0.008 -0.063 0.007 | 0.264 -0.090 0.226 | -0.239 0.008 0.021 | 0.007 -0.002 -0.012 | -0.011 -0.007 -0.001 |
| Ba5 | 0.096 -0.367 0.094 | -0.385 -0.066 -0.008 | -0.070 -0.290 -0.073 | 0.009 -0.016 -0.005 | 0.012 0.036 0.016 |

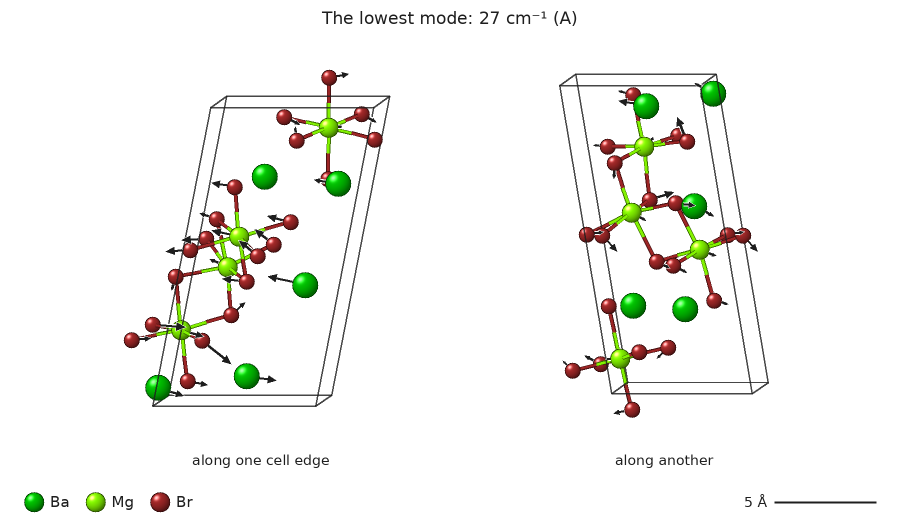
The lowest mode of polymorph S1 of Ba5Mg4Br18, at 27 cm⁻¹ (A). Its kinetic energy and motion: Br 62%, Ba 35%. The arrows give the atoms' displacements, much enlarged and seen along two edges of the cell. Those under 15% of the largest are left out.

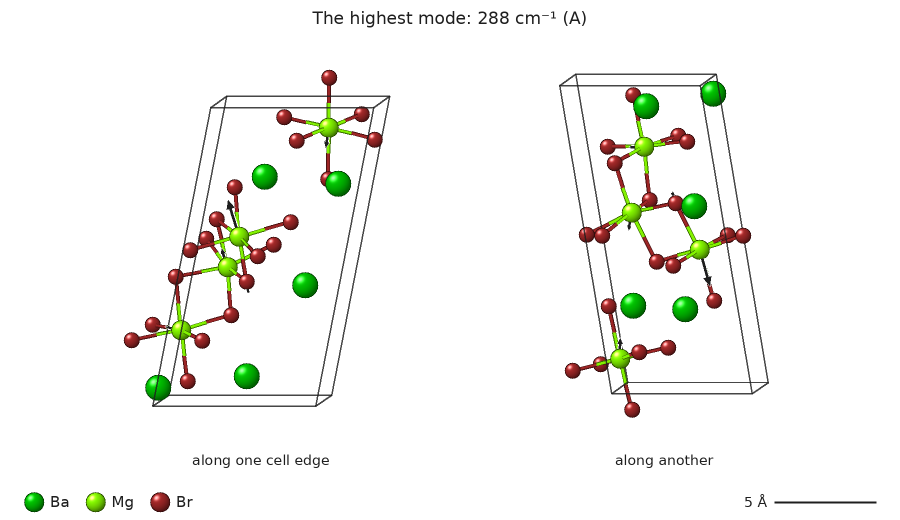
The highest mode of polymorph S1 of Ba5Mg4Br18, at 288 cm⁻¹ (A). Its kinetic energy and motion: Mg 88%; stretches Mg–Br. The arrows give the atoms' displacements, much enlarged and seen along two edges of the cell. Those under 15% of the largest are left out.

### Convergence and error bars

To test the settings, a mode was frozen in, by 0.03 Å for the atom that moves most, in both senses. The table has its normal coordinate Q in Å √amu, and the returned forces projected on it, in eV/(Å √amu). The frequency is 521.47 times the root of (F₋ − F₊)/2Q.

| Mode | k-mesh | Cutoff (eV) | Q | F₊ | F₋ | cm⁻¹ |
| --- | --- | --- | --- | --- | --- | --- |
| 46 cm⁻¹ (A) | 4×3×2 | 500 | 0.60422 | -0.004583 | 0.004700 | 45.71 |
| 46 cm⁻¹ (A) | 5×5×3 | 500 | 0.60422 | -0.004583 | 0.004700 | 45.71 |
| 46 cm⁻¹ (A) | 4×3×2 | 650 | 0.60422 | -0.004576 | 0.004705 | 45.70 |
| 288 cm⁻¹ (A) | 4×3×2 | 500 | 0.18382 | -0.055879 | 0.056606 | 288.45 |
| 288 cm⁻¹ (A) | 5×5×3 | 500 | 0.18382 | -0.055879 | 0.056607 | 288.45 |
| 288 cm⁻¹ (A) | 4×3×2 | 650 | 0.18382 | -0.055928 | 0.056622 | 288.53 |

So the mode at 46 cm⁻¹ (A) moves by 0.00 for the finer mesh, 0.01 for the higher cutoff, 0.11 for freezing the mode in place of single atoms and 0.03 for the noise in the force constants, which add in quadrature to ±0.2 cm⁻¹.

So the mode at 288 cm⁻¹ (A) moves by 0.00 for the finer mesh, 0.08 for the higher cutoff, 0.24 for freezing the mode in place of single atoms and 0.03 for the noise in the force constants, which add in quadrature to ±0.3 cm⁻¹.

The error bars are numerical, and rounded up. They leave out the functional's own error, which is usually the larger, and all effects of temperature.

### Against the learned potential

The search for structures calculated the same modes in its learned interatomic potential, which is neither PET-MAD nor PET-OMat, and returned the frequencies in the last column.

| Place | DFT (cm⁻¹) | Potential (cm⁻¹) |
| --- | --- | --- |
| 1 | 27 | 26 |
| 2 | 31 | 30 |
| 3 | 34 | 34 |
| 4 | 39 | 36 |
| 5 | 42 | 41 |
| 6 | 46 | 44 |
| 7 | 47 | 47 |
| 8 | 48 | 48 |
| 9 | 52 | 52 |
| 10 | 55 | 55 |
| 11 | 56 | 56 |
| 12 | 57 | 57 |
| 13 | 59 | 60 |
| 14 | 61 | 61 |
| 15 | 63 | 64 |
| 16 | 65 | 65 |
| 17 | 67 | 67 |
| 18 | 68 | 68 |
| 19 | 70 | 71 |
| 20 | 72 | 73 |
| 21 | 73 | 74 |
| 22 | 75 | 75 |
| 23 | 75 | 76 |
| 24 | 80 | 81 |
| 25 | 81 | 82 |
| 26 | 82 | 83 |
| 27 | 84 | 85 |
| 28 | 85 | 86 |
| 29 | 88 | 88 |
| 30 | 88 | 89 |
| 31 | 90 | 91 |
| 32 | 90 | 91 |
| 33 | 92 | 93 |
| 34 | 93 | 95 |
| 35 | 95 | 96 |
| 36 | 96 | 96 |
| 37 | 97 | 98 |
| 38 | 98 | 99 |
| 39 | 99 | 100 |
| 40 | 101 | 102 |
| 41 | 103 | 104 |
| 42 | 105 | 106 |
| 43 | 106 | 107 |
| 44 | 108 | 108 |
| 45 | 110 | 111 |
| 46 | 110 | 111 |
| 47 | 114 | 115 |
| 48 | 116 | 117 |
| 49 | 119 | 120 |
| 50 | 122 | 124 |
| 51 | 123 | 124 |
| 52 | 123 | 125 |
| 53 | 124 | 125 |
| 54 | 127 | 128 |
| 55 | 128 | 130 |
| 56 | 129 | 130 |
| 57 | 129 | 131 |
| 58 | 132 | 134 |
| 59 | 134 | 136 |
| 60 | 135 | 137 |
| 61 | 138 | 141 |
| 62 | 144 | 146 |
| 63 | 145 | 147 |
| 64 | 147 | 148 |
| 65 | 152 | 154 |
| 66 | 165 | 168 |
| 67 | 171 | 176 |
| 68 | 190 | 194 |
| 69 | 204 | 209 |
| 70 | 211 | 213 |
| 71 | 225 | 226 |
| 72 | 237 | 243 |
| 73 | 239 | 244 |
| 74 | 256 | 262 |
| 75 | 263 | 271 |
| 76 | 278 | 284 |
| 77 | 282 | 288 |
| 78 | 288 | 295 |

Paired in order of frequency, the learned potential's 78 optical modes differ from DFT's by 2 cm⁻¹ in root mean square, and by 7 at most. Above 100 cm⁻¹ the potential is 1.4% higher at the median. Its lowest is 26 cm⁻¹ and its highest 295. Each method is on its own relaxed cell.

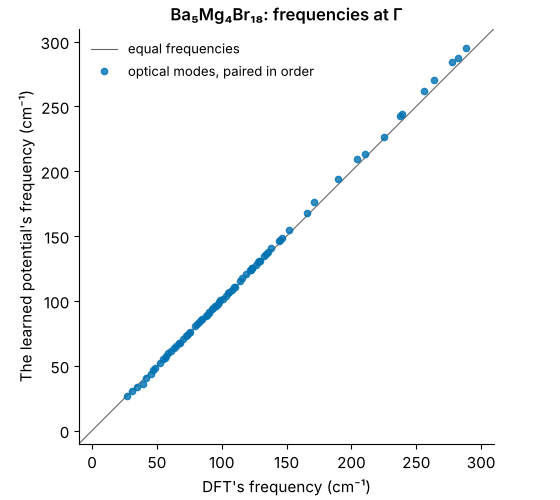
The optical frequencies at Γ of polymorph S1 of Ba5Mg4Br18, in the learned potential against DFT, paired in order of frequency and not by symmetry. An imaginary frequency is drawn as negative.


```
Our DFT code, r²SCAN+rVV10, a relaxation of the cell and the atoms: 27 atoms (P1 at rest), 4×3×2 k-points, 500 eV, 6 s on one NVIDIA H100 GPU
Our DFT code, r²SCAN+rVV10, the forces and stress at rest: 27 atoms (P1 at rest), 4×3×2 k-points, 500 eV, 4 s on one NVIDIA H100 GPU
Our DFT code, r²SCAN+rVV10, the forces of a displaced cell: 27 atoms (P1 at rest), 4×3×2 k-points, 500 eV, 4 s (median of 162 runs) on one NVIDIA H100 GPU
Our DFT code, r²SCAN+rVV10, the forces of a frozen mode: 27 atoms (P1 at rest), 4×3×2 k-points, 500 eV, 3 s (median of 4 runs) on one NVIDIA H100 GPU
Our DFT code, r²SCAN+rVV10, the forces of a frozen mode: 27 atoms (P1 at rest), 5×5×3 k-points, 500 eV, 4 s (median of 4 runs) on one NVIDIA H100 GPU
Our DFT code, r²SCAN+rVV10, the forces of a frozen mode: 27 atoms (P1 at rest), 4×3×2 k-points, 650 eV, 4 s (median of 4 runs) on one NVIDIA H100 GPU
```

### Limits

Only Γ was calculated, so these modes say nothing of distortions that enlarge the cell. They are harmonic, at 0 K.

## The vibrations under pressure: polymorph S1 of Ba5Mg4Br18

The modes are from r²SCAN+rVV10, in our DFT code.

Pressure shortens bonds and usually raises their frequencies, and a mode that falls instead may point to a coming distortion. The elastic constants and the atoms' shifts under strain, from strained cells, gave the cell and the atoms for a small pressure of each sign. Each of those cells then had its force constants calculated as the relaxed one had, by displacements of 0.015 Å in r²SCAN+rVV10, in our DFT code.

### The squeezed cell

Its vectors, as rows in Å, are:

```
 6.9736  -0.0053   0.0022
 0.0423   8.0787   0.0284
 2.8278   3.3413  15.0316
```

It returned this stress in GPa, positive in tension:

```
-0.2489  -0.0015  -0.0022
-0.0015  -0.2517   0.0016
-0.0022   0.0016  -0.2506
```

So its pressure is +0.2505 GPa from the relaxed cell's -0.0001, at a volume -1.20% from it. The largest force left on an atom is 5.1 meV/Å. Its displaced cells returned these forces in eV/Å, with the shifts in Å:

```
at rest
Mg1 0.00031 0.00034 0.00041
Mg2 0.00052 -0.00198 -0.00226
Mg3 0.00004 -0.00071 -0.00298
Mg4 -0.00161 0.00125 0.00126
Br1 -0.00108 -0.00024 0.00170
Br2 -0.00067 0.00000 -0.00198
Br3 0.00032 -0.00058 0.00193
Br4 0.00041 -0.00039 -0.00073
Br5 0.00181 -0.00155 0.00023
Br6 0.00041 0.00069 -0.00136
Br7 -0.00026 -0.00117 -0.00079
Br8 -0.00019 0.00113 0.00102
Br9 -0.00085 0.00019 0.00056
Br10 -0.00272 0.00091 0.00238
Br11 0.00054 0.00074 -0.00089
Br12 -0.00025 -0.00066 0.00226
Br13 -0.00041 -0.00018 0.00045
Br14 0.00174 0.00011 -0.00160
Br15 0.00089 -0.00035 0.00049
Br16 -0.00056 -0.00009 -0.00095
Br17 0.00113 0.00050 0.00113
Br18 -0.00095 0.00019 0.00207
Ba1 0.00153 0.00005 0.00430
Ba2 -0.00146 0.00037 0.00233
Ba3 -0.00012 -0.00001 -0.00146
Ba4 -0.00020 -0.00053 -0.00307
Ba5 0.00168 0.00197 -0.00444

Mg1 moved by 0.01500 -0.00001 0.00000
Mg1 -0.06429 0.00670 0.00012
Mg2 0.00069 -0.00209 -0.00253
Mg3 -0.00010 -0.00073 -0.00332
Mg4 -0.00142 0.00126 0.00103
Br1 -0.00101 -0.00035 0.00184
Br2 0.00524 -0.00063 0.00613
Br3 0.00031 -0.00057 0.00214
Br4 0.01695 -0.01070 -0.00272
Br5 0.00168 -0.00158 0.00056
Br6 0.00068 0.00065 -0.00065
Br7 -0.00025 -0.00113 -0.00038
Br8 -0.00029 0.00104 0.00181
Br9 0.01867 -0.01136 -0.00095
Br10 -0.00262 0.00067 0.00272
Br11 0.00896 0.00667 -0.00240
Br12 0.00496 -0.00197 0.00623
Br13 0.00614 0.00337 -0.00055
Br14 0.00170 0.00019 -0.00146
Br15 0.00018 -0.00006 0.00022
Br16 -0.00152 0.00047 -0.00128
Br17 0.00122 0.00068 0.00168
Br18 -0.00112 0.00024 0.00230
Ba1 -0.00353 0.00087 0.00209
Ba2 0.00449 0.00299 0.00009
Ba3 0.00855 0.00309 -0.00247
Ba4 -0.00598 0.00019 -0.00534
Ba5 0.00170 0.00207 -0.00491

Mg1 moved by -0.01500 0.00001 0.00000
Mg1 0.06490 -0.00592 0.00074
Mg2 0.00034 -0.00187 -0.00200
Mg3 0.00017 -0.00069 -0.00265
Mg4 -0.00182 0.00124 0.00149
Br1 -0.00116 -0.00013 0.00156
Br2 -0.00667 0.00062 -0.01020
Br3 0.00033 -0.00060 0.00171
Br4 -0.01750 0.01084 0.00158
Br5 0.00194 -0.00153 -0.00009
Br6 0.00014 0.00073 -0.00209
Br7 -0.00027 -0.00120 -0.00121
Br8 -0.00009 0.00123 0.00023
Br9 -0.01891 0.01080 0.00177
Br10 -0.00281 0.00116 0.00204
Br11 -0.00795 -0.00553 0.00070
Br12 -0.00542 0.00064 -0.00163
Br13 -0.00690 -0.00348 0.00138
Br14 0.00179 0.00003 -0.00174
Br15 0.00160 -0.00065 0.00076
Br16 0.00040 -0.00065 -0.00063
Br17 0.00105 0.00032 0.00059
Br18 -0.00079 0.00014 0.00183
Ba1 0.00660 -0.00078 0.00652
Ba2 -0.00743 -0.00228 0.00465
Ba3 -0.00876 -0.00307 -0.00056
Ba4 0.00555 -0.00124 -0.00079
Ba5 0.00167 0.00189 -0.00396

Mg1 moved by 0.00008 0.01500 0.00005
Mg1 0.00630 -0.06224 -0.00744
Mg2 0.00060 -0.00188 -0.00244
Mg3 -0.00015 -0.00075 -0.00330
Mg4 -0.00169 0.00127 0.00096
Br1 -0.00103 -0.00028 0.00184
Br2 -0.00110 0.00370 -0.00214
Br3 0.00019 -0.00071 0.00202
Br4 -0.00927 0.01122 0.00060
Br5 0.00171 -0.00144 0.00009
Br6 0.00042 0.00060 -0.00168
Br7 -0.00029 -0.00154 -0.00044
Br8 0.00004 0.00121 0.00068
Br9 -0.01026 0.01180 0.00123
Br10 -0.00268 0.00106 0.00292
Br11 0.01053 0.01450 -0.00079
Br12 -0.00108 0.00370 0.00214
Br13 0.00715 0.01073 0.00131
Br14 0.00171 0.00021 -0.00148
Br15 -0.00004 -0.00143 0.00084
Br16 -0.00159 -0.00132 -0.00050
Br17 0.00136 0.00005 0.00171
Br18 -0.00106 0.00033 0.00191
Ba1 -0.00044 0.00973 0.00876
Ba2 -0.00001 -0.00492 -0.00022
Ba3 0.00158 -0.00650 -0.00498
Ba4 -0.00266 0.01080 0.00287
Ba5 0.00175 0.00211 -0.00444

Mg1 moved by -0.00008 -0.01500 -0.00005
Mg1 -0.00549 0.06315 0.00836
Mg2 0.00043 -0.00206 -0.00210
Mg3 0.00022 -0.00067 -0.00268
Mg4 -0.00154 0.00123 0.00156
Br1 -0.00113 -0.00020 0.00156
Br2 -0.00030 -0.00372 -0.00213
Br3 0.00044 -0.00046 0.00184
Br4 0.00961 -0.01180 -0.00194
Br5 0.00191 -0.00167 0.00038
Br6 0.00040 0.00079 -0.00104
Br7 -0.00022 -0.00080 -0.00115
Br8 -0.00042 0.00105 0.00136
Br9 0.00902 -0.01160 -0.00021
Br10 -0.00275 0.00077 0.00184
Br11 -0.01027 -0.01455 -0.00071
Br12 0.00062 -0.00503 0.00259
Br13 -0.00730 -0.00978 -0.00066
Br14 0.00178 0.00001 -0.00172
Br15 0.00182 0.00072 0.00014
Br16 0.00046 0.00114 -0.00142
Br17 0.00091 0.00096 0.00057
Br18 -0.00085 0.00006 0.00222
Ba1 0.00347 -0.00959 -0.00004
Ba2 -0.00292 0.00569 0.00488
Ba3 -0.00180 0.00643 0.00205
Ba4 0.00228 -0.01191 -0.00912
Ba5 0.00162 0.00184 -0.00443

Mg1 moved by 0.00271 0.00320 0.01440
Mg1 -0.01042 -0.01916 -0.08952
Mg2 0.00024 -0.00176 -0.00064
Mg3 -0.00021 -0.00023 0.00121
Mg4 -0.00177 0.00175 0.00264
Br1 -0.00108 -0.00065 0.00019
Br2 0.00706 0.00086 0.04200
Br3 -0.00007 -0.00039 0.00021
Br4 -0.00025 0.00234 0.00727
Br5 0.00157 -0.00125 -0.00255
Br6 0.00077 -0.00050 -0.00300
Br7 0.00038 -0.00042 -0.00195
Br8 0.00051 0.00024 -0.00070
Br9 -0.00132 0.00280 0.00762
Br10 -0.00254 -0.00018 0.00027
Br11 0.00175 0.00309 0.00604
Br12 0.00276 -0.00116 0.02740
Br13 0.00002 0.00110 0.00705
Br14 0.00162 0.00004 -0.00370
Br15 0.00034 -0.00031 0.00113
Br16 -0.00124 0.00023 0.00005
Br17 0.00150 0.00102 -0.00027
Br18 -0.00091 0.00067 0.00011
Ba1 -0.00068 0.00846 0.00379
Ba2 0.00028 -0.00363 0.00136
Ba3 0.00306 -0.00477 -0.00400
Ba4 -0.00288 0.00987 -0.00289
Ba5 0.00151 0.00194 0.00088

Mg1 moved by -0.00271 -0.00320 -0.01440
Mg1 0.01083 0.01989 0.08944
Mg2 0.00080 -0.00219 -0.00387
Mg3 0.00028 -0.00119 -0.00718
Mg4 -0.00146 0.00075 -0.00014
Br1 -0.00109 0.00017 0.00321
Br2 -0.00765 -0.00085 -0.04268
Br3 0.00071 -0.00078 0.00364
Br4 0.00121 -0.00322 -0.00877
Br5 0.00204 -0.00186 0.00302
Br6 0.00005 0.00188 0.00028
Br7 -0.00089 -0.00191 0.00037
Br8 -0.00089 0.00203 0.00273
Br9 -0.00055 -0.00230 -0.00645
Br10 -0.00289 0.00200 0.00449
Br11 -0.00057 -0.00147 -0.00780
Br12 -0.00378 -0.00022 -0.02528
Br13 -0.00091 -0.00159 -0.00616
Br14 0.00187 0.00018 0.00050
Br15 0.00144 -0.00040 -0.00017
Br16 0.00011 -0.00041 -0.00194
Br17 0.00076 -0.00002 0.00254
Br18 -0.00100 -0.00029 0.00402
Ba1 0.00370 -0.00826 0.00480
Ba2 -0.00319 0.00435 0.00327
Ba3 -0.00332 0.00477 0.00113
Ba4 0.00252 -0.01105 -0.00323
Ba5 0.00185 0.00201 -0.00975

Mg2 moved by 0.01500 -0.00001 0.00000
Mg1 0.00049 0.00043 0.00007
Mg2 -0.06089 0.00130 -0.01094
Mg3 0.01299 -0.00506 -0.00118
Mg4 -0.00077 0.00086 0.00117
Br1 0.01598 0.01093 -0.00290
Br2 -0.00067 -0.00006 -0.00186
Br3 0.00900 0.00004 0.01690
Br4 0.00046 -0.00017 -0.00061
Br5 0.00093 -0.00107 0.00150
Br6 0.00038 0.00118 -0.00157
Br7 -0.00032 -0.00152 -0.00100
Br8 0.00607 -0.00212 -0.00056
Br9 -0.00078 0.00006 0.00097
Br10 -0.00279 0.00062 0.00290
Br11 0.00029 0.00064 -0.00065
Br12 -0.00111 -0.00118 0.00220
Br13 -0.00041 -0.00009 0.00115
Br14 0.00115 -0.00109 -0.00244
Br15 0.00660 0.00076 0.00761
Br16 -0.00071 -0.00003 -0.00073
Br17 0.00964 0.00685 -0.00183
Br18 0.00724 -0.00814 -0.00027
Ba1 0.00134 0.00005 0.00412
Ba2 -0.00115 0.00050 0.00227
Ba3 -0.00466 -0.00139 -0.00339
Ba4 0.00624 -0.00286 -0.00485
Ba5 -0.00455 0.00053 -0.00605

Mg2 moved by -0.01500 0.00001 0.00000
Mg1 0.00013 0.00025 0.00075
Mg2 0.06160 -0.00529 0.00710
Mg3 -0.01291 0.00359 -0.00488
Mg4 -0.00245 0.00165 0.00134
Br1 -0.01670 -0.01063 0.00579
Br2 -0.00066 0.00006 -0.00210
Br3 -0.00843 -0.00119 -0.01346
Br4 0.00036 -0.00061 -0.00085
Br5 0.00268 -0.00203 -0.00103
Br6 0.00044 0.00020 -0.00115
Br7 -0.00019 -0.00082 -0.00058
Br8 -0.00646 0.00455 0.00264
Br9 -0.00093 0.00031 0.00016
Br10 -0.00265 0.00120 0.00186
Br11 0.00080 0.00084 -0.00112
Br12 0.00061 -0.00015 0.00232
Br13 -0.00040 -0.00027 -0.00026
Br14 0.00234 0.00131 -0.00075
Br15 -0.00489 -0.00147 -0.00666
Br16 -0.00042 -0.00015 -0.00117
Br17 -0.00838 -0.00645 0.00438
Br18 -0.00912 0.00820 0.00431
Ba1 0.00171 0.00005 0.00449
Ba2 -0.00177 0.00024 0.00239
Ba3 0.00445 0.00139 0.00047
Ba4 -0.00667 0.00182 -0.00118
Ba5 0.00790 0.00340 -0.00280

Mg2 moved by 0.00008 0.01500 0.00005
Mg1 0.00020 0.00043 0.00064
Mg2 0.00325 -0.06557 0.00479
Mg3 -0.00278 -0.00959 0.00219
Mg4 -0.00142 0.00105 0.00213
Br1 0.00578 0.01146 -0.00065
Br2 -0.00061 -0.00006 -0.00210
Br3 0.00022 0.00367 -0.00074
Br4 0.00034 -0.00034 -0.00110
Br5 0.00243 -0.00074 0.00009
Br6 0.00042 0.00065 -0.00184
Br7 -0.00027 -0.00083 -0.00081
Br8 -0.00650 0.01269 0.00150
Br9 -0.00078 -0.00020 -0.00009
Br10 -0.00304 0.00069 0.00249
Br11 0.00072 0.00088 -0.00073
Br12 0.00067 -0.00187 0.00190
Br13 -0.00052 -0.00024 0.00075
Br14 0.00363 -0.00156 -0.00299
Br15 0.00161 0.00366 0.00029
Br16 -0.00061 -0.00006 -0.00099
Br17 0.00536 0.00930 -0.00059
Br18 -0.01127 0.02022 0.00417
Ba1 0.00153 0.00007 0.00437
Ba2 -0.00137 0.00036 0.00262
Ba3 0.00173 0.00931 -0.00549
Ba4 -0.00241 -0.00594 -0.00023
Ba5 0.00369 0.01254 -0.00959

Mg2 moved by -0.00008 -0.01500 -0.00005
Mg1 0.00042 0.00025 0.00019
Mg2 -0.00259 0.06208 -0.00917
Mg3 0.00290 0.00823 -0.00819
Mg4 -0.00181 0.00145 0.00037
Br1 -0.00765 -0.01187 0.00396
Br2 -0.00072 0.00006 -0.00186
Br3 0.00053 -0.00489 0.00486
Br4 0.00048 -0.00044 -0.00036
Br5 0.00117 -0.00238 0.00038
Br6 0.00040 0.00074 -0.00089
Br7 -0.00024 -0.00151 -0.00077
Br8 0.00552 -0.00905 0.00087
Br9 -0.00092 0.00058 0.00121
Br10 -0.00240 0.00113 0.00228
Br11 0.00037 0.00060 -0.00104
Br12 -0.00117 0.00054 0.00260
Br13 -0.00029 -0.00013 0.00014
Br14 -0.00014 0.00177 -0.00020
Br15 0.00010 -0.00436 0.00041
Br16 -0.00051 -0.00012 -0.00091
Br17 -0.00340 -0.00845 0.00295
Br18 0.01027 -0.02159 -0.00048
Ba1 0.00152 0.00004 0.00424
Ba2 -0.00154 0.00038 0.00204
Ba3 -0.00198 -0.00934 0.00267
Ba4 0.00198 0.00483 -0.00590
Ba5 -0.00031 -0.00855 0.00061

Mg2 moved by 0.00271 0.00320 0.01440
Mg1 0.00006 0.00021 0.00209
Mg2 -0.01818 -0.00801 -0.09118
Mg3 0.00552 0.00290 -0.00728
Mg4 -0.00130 0.00194 0.00319
Br1 -0.00115 0.00070 0.00840
Br2 -0.00105 -0.00008 -0.00398
Br3 0.01231 -0.00268 0.03837
Br4 0.00013 0.00023 -0.00311
Br5 0.00122 -0.00263 -0.00221
Br6 0.00030 0.00119 -0.00384
Br7 -0.00031 -0.00148 -0.00291
Br8 -0.00325 0.00507 0.00786
Br9 -0.00043 -0.00055 -0.00100
Br10 -0.00261 0.00104 0.00110
Br11 0.00065 0.00017 -0.00320
Br12 -0.00043 -0.00128 0.00270
Br13 0.00025 0.00068 -0.00103
Br14 0.00146 -0.00089 -0.00098
Br15 0.00846 0.00062 0.03678
Br16 -0.00092 -0.00007 -0.00287
Br17 0.00355 0.00128 0.00906
Br18 -0.00475 0.00743 0.00863
Ba1 0.00135 0.00026 0.00928
Ba2 -0.00142 0.00005 0.00771
Ba3 -0.00171 -0.00494 -0.00273
Ba4 0.00158 0.00164 -0.00318
Ba5 0.00068 -0.00279 -0.00566

Mg2 moved by -0.00271 -0.00320 -0.01440
Mg1 0.00056 0.00047 -0.00128
Mg2 0.01986 0.00391 0.08630
Mg3 -0.00551 -0.00434 0.00137
Mg4 -0.00193 0.00055 -0.00067
Br1 -0.00117 -0.00127 -0.00493
Br2 -0.00028 0.00009 0.00003
Br3 -0.01299 0.00186 -0.03700
Br4 0.00069 -0.00100 0.00165
Br5 0.00239 -0.00048 0.00267
Br6 0.00052 0.00019 0.00111
Br7 -0.00020 -0.00085 0.00132
Br8 0.00283 -0.00275 -0.00584
Br9 -0.00127 0.00092 0.00213
Br10 -0.00283 0.00078 0.00365
Br11 0.00043 0.00131 0.00144
Br12 -0.00008 -0.00005 0.00182
Br13 -0.00106 -0.00104 0.00193
Br14 0.00204 0.00111 -0.00223
Br15 -0.00593 -0.00154 -0.03308
Br16 -0.00021 -0.00011 0.00097
Br17 -0.00115 -0.00018 -0.00683
Br18 0.00287 -0.00710 -0.00444
Ba1 0.00170 -0.00015 -0.00067
Ba2 -0.00149 0.00069 -0.00305
Ba3 0.00145 0.00489 -0.00023
Ba4 -0.00198 -0.00270 -0.00297
Ba5 0.00271 0.00677 -0.00317

Mg3 moved by 0.01500 -0.00001 0.00000
Mg1 0.00017 0.00016 0.00023
Mg2 0.01347 -0.00485 0.00174
Mg3 -0.04443 0.00706 -0.01246
Mg4 -0.00444 0.00417 -0.00095
Br1 0.00210 -0.00714 -0.00139
Br2 -0.00090 0.00025 -0.00213
Br3 0.01615 0.00559 -0.00710
Br4 0.00047 -0.00021 -0.00072
Br5 0.01066 -0.00331 0.01079
Br6 0.00055 0.00050 -0.00024
Br7 0.00035 -0.00131 -0.00004
Br8 -0.00112 -0.00090 -0.00013
Br9 -0.00089 0.00004 0.00057
Br10 -0.00248 0.00074 0.00280
Br11 0.00066 0.00057 -0.00091
Br12 0.00030 -0.00063 0.00287
Br13 -0.00034 0.00006 -0.00014
Br14 0.00487 -0.00565 -0.00143
Br15 -0.00013 -0.00022 0.00143
Br16 -0.00027 -0.00078 -0.00152
Br17 0.00267 -0.00082 0.00486
Br18 -0.00532 -0.00128 0.00439
Ba1 0.00197 0.00019 0.00387
Ba2 -0.00298 -0.00056 0.00311
Ba3 0.00280 -0.00030 -0.00320
Ba4 -0.00201 0.00152 -0.00303
Ba5 0.00811 0.00711 -0.00127

Mg3 moved by -0.01500 0.00001 0.00000
Mg1 0.00045 0.00053 0.00060
Mg2 -0.01243 0.00097 -0.00616
Mg3 0.04330 -0.00956 0.00644
Mg4 0.00119 -0.00166 0.00349
Br1 -0.00437 0.00697 0.00493
Br2 -0.00044 -0.00024 -0.00183
Br3 -0.01397 -0.00586 0.01054
Br4 0.00035 -0.00057 -0.00074
Br5 -0.00692 0.00021 -0.01047
Br6 0.00027 0.00087 -0.00248
Br7 -0.00086 -0.00102 -0.00154
Br8 0.00074 0.00316 0.00215
Br9 -0.00081 0.00034 0.00055
Br10 -0.00296 0.00107 0.00196
Br11 0.00043 0.00091 -0.00086
Br12 -0.00080 -0.00069 0.00163
Br13 -0.00048 -0.00042 0.00103
Br14 -0.00143 0.00588 -0.00177
Br15 0.00192 -0.00050 -0.00047
Br16 -0.00085 0.00060 -0.00039
Br17 -0.00034 0.00180 -0.00240
Br18 0.00306 0.00150 -0.00012
Ba1 0.00108 -0.00009 0.00474
Ba2 0.00004 0.00129 0.00156
Ba3 -0.00305 0.00028 0.00031
Ba4 0.00161 -0.00259 -0.00310
Ba5 -0.00475 -0.00318 -0.00761

Mg3 moved by 0.00008 0.01500 0.00005
Mg1 0.00029 0.00030 0.00094
Mg2 -0.00376 -0.01090 0.00431
Mg3 0.00793 -0.06227 -0.01259
Mg4 -0.00008 -0.00029 0.01035
Br1 -0.00550 0.01764 0.00715
Br2 -0.00068 -0.00006 -0.00246
Br3 0.00878 0.00558 -0.00281
Br4 0.00038 -0.00036 -0.00104
Br5 0.00063 0.00342 -0.00026
Br6 0.00083 -0.00081 -0.00257
Br7 0.00027 -0.00016 -0.00190
Br8 0.00120 -0.00141 -0.00022
Br9 -0.00092 -0.00005 0.00028
Br10 -0.00380 0.00006 0.00111
Br11 0.00060 0.00070 -0.00118
Br12 -0.00009 -0.00111 0.00175
Br13 -0.00042 -0.00005 0.00031
Br14 -0.00137 0.02651 -0.00135
Br15 0.00221 0.00118 -0.00009
Br16 -0.00073 0.00021 -0.00071
Br17 -0.00078 0.00445 -0.00124
Br18 -0.00293 0.00444 0.00361
Ba1 0.00149 -0.00019 0.00501
Ba2 -0.00128 0.00075 0.00237
Ba3 0.00009 0.00137 -0.00287
Ba4 0.00114 -0.00181 0.00012
Ba5 -0.00354 0.01283 -0.00602

Mg3 moved by -0.00008 -0.01500 -0.00005
Mg1 0.00033 0.00038 -0.00012
Mg2 0.00475 0.00691 -0.00882
Mg3 -0.00813 0.06206 0.00635
Mg4 -0.00316 0.00283 -0.00792
Br1 0.00261 -0.01691 -0.00315
Br2 -0.00065 0.00006 -0.00149
Br3 -0.00777 -0.00665 0.00658
Br4 0.00044 -0.00041 -0.00042
Br5 0.00310 -0.00657 0.00101
Br6 -0.00002 0.00221 -0.00014
Br7 -0.00079 -0.00219 0.00033
Br8 -0.00159 0.00368 0.00224
Br9 -0.00078 0.00043 0.00085
Br10 -0.00163 0.00176 0.00367
Br11 0.00048 0.00077 -0.00059
Br12 -0.00041 -0.00022 0.00276
Br13 -0.00040 -0.00031 0.00059
Br14 0.00553 -0.02871 -0.00228
Br15 -0.00043 -0.00188 0.00105
Br16 -0.00040 -0.00040 -0.00120
Br17 0.00302 -0.00340 0.00340
Br18 0.00094 -0.00413 0.00056
Ba1 0.00156 0.00030 0.00359
Ba2 -0.00166 -0.00002 0.00229
Ba3 -0.00034 -0.00138 -0.00006
Ba4 -0.00153 0.00072 -0.00624
Ba5 0.00690 -0.00891 -0.00285

Mg3 moved by 0.00271 0.00320 0.01440
Mg1 -0.00004 -0.00001 0.00481
Mg2 0.00375 0.00060 -0.00595
Mg3 -0.01486 -0.02128 -0.07535
Mg4 -0.00512 0.01062 0.00523
Br1 -0.00231 0.00848 0.01054
Br2 -0.00146 0.00062 -0.00476
Br3 0.00200 -0.00066 0.00712
Br4 0.00019 -0.00018 -0.00370
Br5 0.01819 -0.00484 0.03431
Br6 0.00103 0.00052 -0.00106
Br7 0.00083 -0.00206 -0.00211
Br8 -0.00020 -0.00011 0.00226
Br9 -0.00099 0.00006 -0.00195
Br10 -0.00372 -0.00029 0.00284
Br11 0.00133 0.00060 -0.00389
Br12 -0.00031 -0.00058 0.00057
Br13 0.00045 0.00034 -0.00304
Br14 0.00207 0.00672 0.00339
Br15 -0.00058 -0.00088 -0.00120
Br16 -0.00060 -0.00139 -0.00396
Br17 0.00307 -0.00295 0.01380
Br18 -0.00180 0.00216 0.00753
Ba1 0.00185 0.00106 0.00907
Ba2 -0.00398 -0.00190 0.01036
Ba3 0.00236 -0.00297 0.00347
Ba4 -0.00096 0.00376 0.00361
Ba5 -0.00019 0.00453 -0.01194

Mg3 moved by -0.00271 -0.00320 -0.01440
Mg1 0.00066 0.00069 -0.00400
Mg2 -0.00264 -0.00453 0.00136
Mg3 0.01561 0.01983 0.07102
Mg4 0.00192 -0.00821 -0.00275
Br1 -0.00003 -0.00869 -0.00710
Br2 0.00012 -0.00062 0.00080
Br3 -0.00154 -0.00059 -0.00321
Br4 0.00063 -0.00060 0.00224
Br5 -0.01561 0.00190 -0.03683
Br6 -0.00021 0.00086 -0.00168
Br7 -0.00136 -0.00026 0.00053
Br8 -0.00020 0.00237 -0.00022
Br9 -0.00071 0.00032 0.00308
Br10 -0.00172 0.00212 0.00190
Br11 -0.00024 0.00087 0.00212
Br12 -0.00018 -0.00074 0.00395
Br13 -0.00126 -0.00070 0.00393
Br14 0.00144 -0.00652 -0.00653
Br15 0.00235 0.00017 0.00218
Br16 -0.00052 0.00121 0.00206
Br17 -0.00019 0.00369 -0.01027
Br18 -0.00011 -0.00177 -0.00339
Ba1 0.00120 -0.00096 -0.00046
Ba2 0.00106 0.00264 -0.00572
Ba3 -0.00258 0.00295 -0.00639
Ba4 0.00056 -0.00480 -0.00971
Ba5 0.00354 -0.00060 0.00310

Mg4 moved by 0.01500 -0.00001 0.00000
Mg1 0.00051 0.00027 0.00023
Mg2 0.00136 -0.00179 -0.00213
Mg3 -0.00278 0.00084 -0.00648
Mg4 -0.07905 -0.02095 0.00047
Br1 -0.00134 -0.00005 0.00271
Br2 -0.00189 -0.00053 -0.00237
Br3 0.00048 -0.00067 0.00139
Br4 0.00036 -0.00049 -0.00014
Br5 0.00980 -0.00695 0.00003
Br6 0.00553 -0.00297 -0.00081
Br7 0.02571 0.01311 -0.00029
Br8 -0.00036 0.00087 0.00127
Br9 -0.00078 0.00036 0.00074
Br10 0.01901 0.02298 0.00260
Br11 0.00050 0.00082 -0.00032
Br12 -0.00028 -0.00064 0.00242
Br13 -0.00061 -0.00019 0.00080
Br14 0.00589 -0.00107 -0.00113
Br15 0.00083 -0.00043 0.00071
Br16 0.00488 0.00050 0.00355
Br17 0.00121 0.00048 0.00105
Br18 -0.00099 -0.00004 0.00232
Ba1 0.00984 -0.00286 0.00303
Ba2 -0.00774 0.00025 -0.00027
Ba3 -0.00012 -0.00004 -0.00184
Ba4 -0.00020 -0.00051 -0.00354
Ba5 0.01023 -0.00032 -0.00400

Mg4 moved by -0.01500 0.00001 0.00000
Mg1 0.00011 0.00042 0.00058
Mg2 -0.00033 -0.00216 -0.00239
Mg3 0.00286 -0.00230 0.00050
Mg4 0.07522 0.02396 0.00229
Br1 -0.00082 -0.00043 0.00069
Br2 0.00056 0.00054 -0.00158
Br3 0.00016 -0.00050 0.00245
Br4 0.00046 -0.00029 -0.00131
Br5 -0.00626 0.00413 0.00052
Br6 -0.00454 0.00402 -0.00197
Br7 -0.02439 -0.01432 -0.00158
Br8 -0.00002 0.00139 0.00076
Br9 -0.00092 0.00002 0.00039
Br10 -0.02584 -0.02262 0.00223
Br11 0.00058 0.00065 -0.00144
Br12 -0.00022 -0.00068 0.00210
Br13 -0.00020 -0.00018 0.00009
Br14 -0.00241 0.00130 -0.00226
Br15 0.00094 -0.00028 0.00026
Br16 -0.00594 -0.00069 -0.00530
Br17 0.00106 0.00054 0.00122
Br18 -0.00093 0.00042 0.00180
Ba1 -0.00677 0.00292 0.00548
Ba2 0.00479 0.00046 0.00492
Ba3 -0.00012 0.00002 -0.00109
Ba4 -0.00019 -0.00056 -0.00259
Ba5 -0.00686 0.00422 -0.00480

Mg4 moved by 0.00008 0.01500 0.00005
Mg1 0.00032 0.00035 0.00093
Mg2 0.00012 -0.00217 -0.00140
Mg3 0.00293 -0.00229 0.00666
Mg4 -0.02418 -0.06656 0.00724
Br1 -0.00057 -0.00150 0.00059
Br2 0.00023 -0.00132 -0.00268
Br3 -0.00092 -0.00197 0.00165
Br4 0.00028 -0.00081 -0.00118
Br5 -0.00643 0.01153 -0.00130
Br6 -0.00579 0.01016 -0.00276
Br7 0.01191 0.01166 -0.00056
Br8 -0.00037 0.00074 0.00124
Br9 -0.00085 0.00019 0.00019
Br10 0.01859 0.02365 0.00256
Br11 0.00028 0.00082 -0.00075
Br12 -0.00025 -0.00070 0.00211
Br13 -0.00022 0.00000 0.00053
Br14 0.00020 0.00617 -0.00416
Br15 0.00096 -0.00031 0.00038
Br16 -0.00009 0.00473 -0.00169
Br17 0.00121 0.00093 0.00154
Br18 -0.00048 0.00124 0.00154
Ba1 0.00050 -0.00678 0.00848
Ba2 0.00113 0.01260 -0.00316
Ba3 -0.00016 -0.00008 -0.00114
Ba4 0.00000 -0.00057 -0.00290
Ba5 0.00163 0.00029 -0.01196

Mg4 moved by -0.00008 -0.01500 -0.00005
Mg1 0.00030 0.00033 -0.00012
Mg2 0.00091 -0.00178 -0.00310
Mg3 -0.00285 0.00084 -0.01255
Mg4 0.02160 0.06928 -0.00482
Br1 -0.00159 0.00102 0.00281
Br2 -0.00156 0.00133 -0.00126
Br3 0.00155 0.00081 0.00219
Br4 0.00054 0.00003 -0.00027
Br5 0.00938 -0.01341 0.00208
Br6 0.00726 -0.00980 -0.00015
Br7 -0.01192 -0.01385 -0.00113
Br8 -0.00001 0.00152 0.00078
Br9 -0.00086 0.00020 0.00093
Br10 -0.02523 -0.02253 0.00226
Br11 0.00080 0.00066 -0.00101
Br12 -0.00026 -0.00063 0.00240
Br13 -0.00060 -0.00037 0.00036
Br14 0.00327 -0.00591 0.00077
Br15 0.00081 -0.00040 0.00059
Br16 -0.00100 -0.00493 0.00001
Br17 0.00106 0.00008 0.00072
Br18 -0.00143 -0.00085 0.00258
Ba1 0.00257 0.00693 0.00012
Ba2 -0.00402 -0.01180 0.00769
Ba3 -0.00007 0.00006 -0.00178
Ba4 -0.00040 -0.00050 -0.00322
Ba5 0.00174 0.00369 0.00311

Mg4 moved by 0.00271 0.00320 0.01440
Mg1 0.00013 0.00004 0.00199
Mg2 0.00050 -0.00114 -0.00030
Mg3 -0.00200 0.00805 0.00089
Mg4 -0.02099 -0.01130 -0.07208
Br1 -0.00088 -0.00010 0.00107
Br2 -0.00089 -0.00016 -0.00131
Br3 -0.00044 -0.00175 0.00233
Br4 0.00072 -0.00116 -0.00229
Br5 0.00015 0.00135 0.00830
Br6 -0.00006 0.00389 0.00536
Br7 0.00479 0.00186 0.00582
Br8 -0.00026 0.00155 -0.00078
Br9 -0.00115 0.00093 -0.00171
Br10 0.00503 0.00837 0.00821
Br11 0.00129 0.00159 -0.00259
Br12 -0.00061 -0.00074 0.00024
Br13 -0.00027 -0.00067 -0.00164
Br14 0.00264 -0.00344 0.02338
Br15 0.00035 -0.00029 -0.00141
Br16 0.00351 0.00023 0.02893
Br17 0.00045 -0.00053 -0.00173
Br18 0.00038 -0.00043 0.00022
Ba1 0.00377 0.00194 0.00422
Ba2 -0.00347 -0.00437 -0.00092
Ba3 -0.00015 -0.00054 0.00355
Ba4 -0.00034 0.00007 0.00169
Ba5 0.00779 -0.00325 -0.00943

Mg4 moved by -0.00271 -0.00320 -0.01440
Mg1 0.00050 0.00065 -0.00116
Mg2 0.00053 -0.00281 -0.00422
Mg3 0.00203 -0.00937 -0.00684
Mg4 0.01818 0.01363 0.07482
Br1 -0.00128 -0.00038 0.00234
Br2 -0.00044 0.00016 -0.00266
Br3 0.00107 0.00058 0.00153
Br4 0.00009 0.00039 0.00083
Br5 0.00344 -0.00441 -0.00781
Br6 0.00084 -0.00247 -0.00808
Br7 -0.00548 -0.00431 -0.00746
Br8 -0.00012 0.00072 0.00281
Br9 -0.00056 -0.00056 0.00284
Br10 -0.01036 -0.00645 -0.00332
Br11 -0.00021 -0.00012 0.00082
Br12 0.00011 -0.00059 0.00428
Br13 -0.00055 0.00031 0.00253
Br14 0.00101 0.00339 -0.02446
Br15 0.00142 -0.00042 0.00238
Br16 -0.00511 -0.00010 -0.03336
Br17 0.00182 0.00153 0.00399
Br18 -0.00228 0.00080 0.00391
Ba1 -0.00073 -0.00185 0.00443
Ba2 0.00058 0.00513 0.00565
Ba3 -0.00009 0.00052 -0.00647
Ba4 -0.00006 -0.00114 -0.00782
Ba5 -0.00437 0.00716 0.00050

Br1 moved by 0.01500 -0.00001 0.00000
Mg1 0.00039 0.00039 0.00039
Mg2 0.01613 0.00426 -0.00653
Mg3 0.00334 -0.00496 -0.00396
Mg4 -0.00187 0.00176 0.00140
Br1 -0.05428 0.00045 0.00994
Br2 -0.00071 0.00002 -0.00199
Br3 0.01492 0.00190 0.00269
Br4 0.00040 -0.00028 -0.00079
Br5 0.00224 -0.00221 -0.00106
Br6 0.00053 0.00077 -0.00099
Br7 -0.00014 -0.00127 -0.00065
Br8 0.00870 -0.00099 -0.00219
Br9 -0.00072 0.00029 0.00057
Br10 -0.00312 0.00089 0.00264
Br11 0.00043 0.00076 -0.00077
Br12 -0.00013 -0.00064 0.00207
Br13 -0.00039 -0.00037 0.00064
Br14 0.00299 0.00038 -0.00212
Br15 0.00171 0.00123 -0.00285
Br16 -0.00052 -0.00021 -0.00103
Br17 0.00682 -0.00392 0.00480
Br18 -0.00128 0.00418 0.00210
Ba1 0.00162 0.00011 0.00417
Ba2 -0.00166 0.00018 0.00246
Ba3 -0.00074 0.00047 -0.00143
Ba4 -0.00021 -0.00158 -0.00508
Ba5 0.00552 -0.00161 -0.00243

Br1 moved by -0.01500 0.00001 0.00000
Mg1 0.00024 0.00029 0.00043
Mg2 -0.01653 -0.00902 0.00254
Mg3 -0.00313 0.00319 -0.00217
Mg4 -0.00135 0.00074 0.00111
Br1 0.05355 0.00004 -0.00685
Br2 -0.00063 -0.00001 -0.00196
Br3 -0.01430 -0.00315 0.00104
Br4 0.00042 -0.00049 -0.00067
Br5 0.00135 -0.00088 0.00154
Br6 0.00028 0.00061 -0.00174
Br7 -0.00038 -0.00106 -0.00094
Br8 -0.00915 0.00337 0.00434
Br9 -0.00099 0.00008 0.00056
Br10 -0.00231 0.00093 0.00213
Br11 0.00065 0.00072 -0.00100
Br12 -0.00038 -0.00069 0.00244
Br13 -0.00042 0.00000 0.00026
Br14 0.00049 -0.00015 -0.00108
Br15 0.00009 -0.00194 0.00382
Br16 -0.00061 0.00003 -0.00086
Br17 -0.00449 0.00483 -0.00247
Br18 -0.00058 -0.00374 0.00202
Ba1 0.00143 -0.00001 0.00444
Ba2 -0.00126 0.00056 0.00220
Ba3 0.00049 -0.00051 -0.00150
Ba4 -0.00016 0.00051 -0.00103
Ba5 -0.00234 0.00575 -0.00659

Br1 moved by 0.00008 0.01500 0.00005
Mg1 0.00020 0.00031 0.00000
Mg2 0.01114 0.00963 -0.00577
Mg3 -0.00661 0.01597 0.00314
Mg4 -0.00142 -0.00002 0.00165
Br1 -0.00126 -0.05432 0.00170
Br2 -0.00064 -0.00008 -0.00201
Br3 0.00030 -0.00184 0.00300
Br4 0.00030 -0.00035 -0.00074
Br5 0.00094 0.00012 0.00348
Br6 0.00024 0.00041 -0.00182
Br7 -0.00041 -0.00087 -0.00101
Br8 -0.00327 0.00222 0.00358
Br9 -0.00073 0.00026 0.00059
Br10 -0.00240 0.00145 0.00144
Br11 0.00050 0.00069 -0.00090
Br12 -0.00035 0.00007 0.00333
Br13 -0.00018 -0.00009 0.00032
Br14 0.00128 0.00304 -0.00176
Br15 0.00168 -0.00056 -0.00199
Br16 -0.00055 0.00022 -0.00085
Br17 -0.00365 0.00385 -0.00241
Br18 0.00536 0.01609 0.00125
Ba1 0.00159 -0.00012 0.00474
Ba2 -0.00118 0.00074 0.00202
Ba3 -0.00012 -0.00198 -0.00036
Ba4 -0.00056 0.00211 -0.00414
Ba5 -0.00023 0.00303 -0.00650

Br1 moved by -0.00008 -0.01500 -0.00005
Mg1 0.00042 0.00038 0.00081
Mg2 -0.01056 -0.01367 0.00140
Mg3 0.00748 -0.01860 -0.00977
Mg4 -0.00181 0.00251 0.00088
Br1 -0.00109 0.05532 0.00225
Br2 -0.00069 0.00008 -0.00195
Br3 0.00034 0.00069 0.00088
Br4 0.00052 -0.00043 -0.00072
Br5 0.00267 -0.00322 -0.00302
Br6 0.00057 0.00097 -0.00093
Br7 -0.00011 -0.00146 -0.00058
Br8 0.00288 -0.00001 -0.00154
Br9 -0.00097 0.00011 0.00053
Br10 -0.00303 0.00037 0.00330
Br11 0.00058 0.00078 -0.00087
Br12 -0.00014 -0.00139 0.00120
Br13 -0.00063 -0.00027 0.00058
Br14 0.00223 -0.00275 -0.00146
Br15 0.00011 -0.00012 0.00293
Br16 -0.00058 -0.00040 -0.00105
Br17 0.00601 -0.00289 0.00473
Br18 -0.00744 -0.01607 0.00292
Ba1 0.00146 0.00022 0.00388
Ba2 -0.00174 0.00000 0.00263
Ba3 -0.00011 0.00194 -0.00257
Ba4 0.00018 -0.00315 -0.00197
Ba5 0.00346 0.00106 -0.00248

Br1 moved by 0.00271 0.00320 0.01440
Mg1 0.00044 0.00049 -0.00125
Mg2 0.00163 -0.00049 0.00411
Mg3 -0.00380 0.00700 0.00652
Mg4 -0.00066 0.00001 0.00078
Br1 -0.00285 -0.01200 -0.02410
Br2 -0.00047 -0.00005 -0.00100
Br3 0.00365 0.00111 0.00163
Br4 0.00045 -0.00044 0.00039
Br5 0.00049 0.00182 0.00510
Br6 0.00039 0.00077 -0.00082
Br7 -0.00038 -0.00113 -0.00016
Br8 -0.00122 0.00262 0.00082
Br9 -0.00062 0.00062 0.00147
Br10 -0.00260 0.00057 0.00324
Br11 0.00022 0.00080 0.00032
Br12 -0.00023 0.00016 0.00348
Br13 -0.00062 -0.00070 0.00149
Br14 0.00210 0.00015 -0.00237
Br15 -0.00243 -0.00346 0.00487
Br16 -0.00061 0.00011 0.00028
Br17 0.00335 -0.00193 0.00042
Br18 0.00091 0.00337 -0.00108
Ba1 0.00136 -0.00008 0.00202
Ba2 -0.00102 0.00083 -0.00030
Ba3 -0.00004 0.00039 -0.00133
Ba4 -0.00147 -0.00059 -0.00500
Ba5 0.00399 0.00003 0.00050

Br1 moved by -0.00271 -0.00320 -0.01440
Mg1 0.00019 0.00020 0.00206
Mg2 -0.00053 -0.00341 -0.00861
Mg3 0.00411 -0.00876 -0.01249
Mg4 -0.00258 0.00250 0.00172
Br1 0.00043 0.01175 0.02738
Br2 -0.00087 0.00005 -0.00295
Br3 -0.00307 -0.00229 0.00222
Br4 0.00037 -0.00034 -0.00184
Br5 0.00315 -0.00499 -0.00472
Br6 0.00043 0.00062 -0.00189
Br7 -0.00014 -0.00121 -0.00142
Br8 0.00086 -0.00036 0.00119
Br9 -0.00108 -0.00023 -0.00033
Br10 -0.00284 0.00125 0.00152
Br11 0.00086 0.00067 -0.00208
Br12 -0.00027 -0.00147 0.00107
Br13 -0.00019 0.00033 -0.00059
Br14 0.00138 0.00006 -0.00082
Br15 0.00414 0.00269 -0.00384
Br16 -0.00052 -0.00029 -0.00218
Br17 -0.00107 0.00292 0.00181
Br18 -0.00278 -0.00291 0.00522
Ba1 0.00169 0.00018 0.00658
Ba2 -0.00190 -0.00009 0.00495
Ba3 -0.00020 -0.00041 -0.00157
Ba4 0.00112 -0.00049 -0.00098
Ba5 -0.00070 0.00402 -0.00940

Br2 moved by 0.01500 -0.00001 0.00000
Mg1 0.00629 -0.00012 0.00700
Mg2 0.00051 -0.00192 -0.00268
Mg3 -0.00020 -0.00072 -0.00377
Mg4 -0.00283 0.00215 0.00105
Br1 -0.00112 -0.00022 0.00192
Br2 -0.03705 0.00872 -0.01550
Br3 0.00037 -0.00057 0.00202
Br4 0.00960 -0.00403 0.00608
Br5 0.00247 -0.00223 0.00201
Br6 0.00342 -0.00179 -0.00402
Br7 0.00125 -0.00120 -0.00111
Br8 -0.00018 0.00114 0.00105
Br9 0.00062 -0.00215 -0.00546
Br10 -0.00293 0.00343 0.00521
Br11 0.00295 0.00616 0.00339
Br12 -0.00055 -0.00053 0.00265
Br13 -0.00083 0.00088 -0.00081
Br14 0.00209 -0.00024 -0.00162
Br15 0.00106 -0.00045 0.00099
Br16 -0.00044 -0.00092 -0.00105
Br17 0.00122 0.00048 0.00128
Br18 -0.00103 0.00020 0.00231
Ba1 0.00460 -0.00277 0.00584
Ba2 0.00857 -0.00403 0.00371
Ba3 -0.00097 -0.00101 -0.00237
Ba4 0.00092 -0.00034 -0.00361
Ba5 0.00218 0.00207 -0.00452

Br2 moved by -0.01500 0.00001 0.00000
Mg1 -0.00562 0.00079 -0.00629
Mg2 0.00052 -0.00203 -0.00185
Mg3 0.00027 -0.00070 -0.00221
Mg4 -0.00038 0.00035 0.00146
Br1 -0.00104 -0.00026 0.00149
Br2 0.03495 -0.00847 0.01163
Br3 0.00027 -0.00060 0.00184
Br4 -0.00890 0.00335 -0.00772
Br5 0.00115 -0.00090 -0.00151
Br6 -0.00265 0.00325 0.00136
Br7 -0.00175 -0.00118 -0.00046
Br8 -0.00021 0.00113 0.00098
Br9 -0.00236 0.00251 0.00655
Br10 -0.00253 -0.00162 -0.00047
Br11 -0.00183 -0.00473 -0.00521
Br12 0.00005 -0.00080 0.00187
Br13 0.00000 -0.00130 0.00176
Br14 0.00139 0.00045 -0.00157
Br15 0.00071 -0.00026 -0.00002
Br16 -0.00069 0.00072 -0.00086
Br17 0.00105 0.00053 0.00099
Br18 -0.00088 0.00018 0.00183
Ba1 -0.00155 0.00294 0.00281
Ba2 -0.01058 0.00449 0.00104
Ba3 0.00075 0.00100 -0.00056
Ba4 -0.00133 -0.00073 -0.00254
Ba5 0.00118 0.00188 -0.00436

Br2 moved by 0.00008 0.01500 0.00005
Mg1 -0.00024 0.00406 0.00085
Mg2 0.00045 -0.00204 -0.00234
Mg3 0.00028 -0.00078 -0.00238
Mg4 -0.00215 -0.00006 0.00148
Br1 -0.00107 -0.00032 0.00167
Br2 0.00787 -0.03908 -0.00878
Br3 0.00025 -0.00062 0.00195
Br4 -0.00366 -0.00054 -0.00352
Br5 0.00118 -0.00086 -0.00162
Br6 -0.00143 0.00149 0.00007
Br7 0.00047 0.00134 -0.00119
Br8 -0.00026 0.00107 0.00127
Br9 -0.00316 0.00086 0.00571
Br10 -0.00151 0.00507 0.00814
Br11 0.00465 0.00792 0.00436
Br12 -0.00014 -0.00097 0.00229
Br13 0.00035 0.00309 -0.00490
Br14 0.00182 0.00060 -0.00157
Br15 0.00113 -0.00007 0.00067
Br16 -0.00065 0.00173 -0.00096
Br17 0.00114 0.00063 0.00099
Br18 -0.00091 0.00029 0.00208
Ba1 -0.00211 0.01325 0.00308
Ba2 -0.00414 0.00275 0.00240
Ba3 -0.00028 0.00130 -0.00090
Ba4 0.00009 -0.00201 -0.00383
Ba5 0.00202 0.00190 -0.00502

Br2 moved by -0.00008 -0.01500 -0.00005
Mg1 0.00089 -0.00336 0.00012
Mg2 0.00058 -0.00192 -0.00219
Mg3 -0.00020 -0.00065 -0.00359
Mg4 -0.00107 0.00257 0.00103
Br1 -0.00110 -0.00016 0.00174
Br2 -0.00879 0.03795 0.00467
Br3 0.00039 -0.00055 0.00191
Br4 0.00448 -0.00027 0.00206
Br5 0.00244 -0.00225 0.00210
Br6 0.00223 -0.00012 -0.00279
Br7 -0.00103 -0.00369 -0.00035
Br8 -0.00012 0.00120 0.00077
Br9 0.00146 -0.00045 -0.00458
Br10 -0.00390 -0.00320 -0.00326
Br11 -0.00366 -0.00648 -0.00628
Br12 -0.00036 -0.00035 0.00223
Br13 -0.00115 -0.00344 0.00573
Br14 0.00166 -0.00038 -0.00163
Br15 0.00064 -0.00064 0.00031
Br16 -0.00044 -0.00193 -0.00094
Br17 0.00113 0.00037 0.00128
Br18 -0.00100 0.00009 0.00205
Ba1 0.00485 -0.01202 0.00551
Ba2 0.00118 -0.00202 0.00229
Ba3 0.00005 -0.00131 -0.00204
Ba4 -0.00050 0.00094 -0.00231
Ba5 0.00135 0.00206 -0.00386

Br2 moved by 0.00271 0.00320 0.01440
Mg1 0.00870 0.00087 0.04093
Mg2 0.00062 -0.00209 -0.00435
Mg3 -0.00010 -0.00119 -0.00565
Mg4 -0.00234 0.00045 0.00218
Br1 -0.00110 -0.00028 0.00272
Br2 -0.01796 -0.01282 -0.07825
Br3 0.00053 -0.00065 0.00277
Br4 0.00720 -0.00344 0.00135
Br5 0.00331 -0.00275 0.00366
Br6 -0.00154 0.00272 -0.00025
Br7 -0.00085 -0.00202 -0.00074
Br8 -0.00054 0.00118 0.00254
Br9 -0.00578 0.00403 0.00801
Br10 -0.00105 0.00909 0.01039
Br11 0.00549 0.00907 0.00223
Br12 0.00002 -0.00069 0.00313
Br13 -0.00108 -0.00471 0.00409
Br14 0.00222 0.00015 -0.00020
Br15 0.00097 -0.00028 0.00172
Br16 -0.00051 -0.00021 -0.00239
Br17 0.00135 0.00051 0.00256
Br18 -0.00127 0.00038 0.00326
Ba1 0.00231 0.00038 0.01015
Ba2 -0.00059 0.00045 0.00737
Ba3 0.00022 0.00042 -0.00415
Ba4 -0.00054 -0.00073 -0.00567
Ba5 0.00228 0.00218 -0.00742

Br2 moved by -0.00271 -0.00320 -0.01440
Mg1 -0.00885 -0.00017 -0.04336
Mg2 0.00041 -0.00186 -0.00017
Mg3 0.00017 -0.00024 -0.00033
Mg4 -0.00091 0.00205 0.00036
Br1 -0.00106 -0.00019 0.00069
Br2 0.01742 0.01279 0.07752
Br3 0.00011 -0.00051 0.00108
Br4 -0.00647 0.00271 -0.00283
Br5 0.00035 -0.00041 -0.00312
Br6 0.00233 -0.00132 -0.00248
Br7 0.00034 -0.00031 -0.00087
Br8 0.00016 0.00109 -0.00051
Br9 0.00419 -0.00373 -0.00702
Br10 -0.00431 -0.00700 -0.00539
Br11 -0.00452 -0.00777 -0.00409
Br12 -0.00052 -0.00064 0.00138
Br13 0.00028 0.00439 -0.00322
Br14 0.00127 0.00006 -0.00299
Br15 0.00081 -0.00043 -0.00075
Br16 -0.00062 0.00004 0.00047
Br17 0.00092 0.00050 -0.00029
Br18 -0.00064 0.00000 0.00087
Ba1 0.00074 -0.00033 -0.00154
Ba2 -0.00239 0.00029 -0.00272
Ba3 -0.00045 -0.00044 0.00122
Ba4 0.00013 -0.00033 -0.00046
Ba5 0.00110 0.00178 -0.00145

Br3 moved by 0.01500 -0.00001 0.00000
Mg1 0.00030 0.00022 0.00003
Mg2 0.00928 -0.00223 0.00959
Mg3 0.01436 0.00705 -0.00560
Mg4 -0.00146 0.00003 0.00071
Br1 0.01355 -0.00029 0.00256
Br2 -0.00062 -0.00007 -0.00176
Br3 -0.04799 -0.01682 -0.00903
Br4 0.00044 -0.00039 -0.00051
Br5 0.00707 0.00093 0.00476
Br6 -0.00028 -0.00006 -0.00061
Br7 -0.00070 -0.00119 -0.00127
Br8 -0.00116 0.00214 0.00249
Br9 -0.00084 0.00022 0.00082
Br10 -0.00216 0.00128 0.00176
Br11 0.00051 0.00072 -0.00069
Br12 -0.00017 -0.00059 0.00263
Br13 -0.00040 -0.00015 0.00037
Br14 0.00168 0.00309 -0.00162
Br15 0.00083 -0.00037 0.00088
Br16 -0.00062 0.00014 -0.00079
Br17 0.00045 0.00334 -0.00635
Br18 0.00245 -0.00365 0.00494
Ba1 0.00155 -0.00014 0.00422
Ba2 -0.00119 0.00069 0.00157
Ba3 0.00065 -0.00060 -0.00216
Ba4 -0.00035 0.00037 -0.00351
Ba5 0.00481 0.00634 -0.00343

Br3 moved by -0.01500 0.00001 0.00000
Mg1 0.00032 0.00047 0.00079
Mg2 -0.00814 -0.00174 -0.01358
Mg3 -0.01576 -0.00937 0.00002
Mg4 -0.00178 0.00249 0.00180
Br1 -0.01568 -0.00010 0.00101
Br2 -0.00072 0.00007 -0.00220
Br3 0.04996 0.01654 0.01188
Br4 0.00038 -0.00038 -0.00095
Br5 -0.00355 -0.00412 -0.00442
Br6 0.00112 0.00142 -0.00209
Br7 0.00018 -0.00112 -0.00029
Br8 0.00077 0.00006 -0.00053
Br9 -0.00086 0.00016 0.00031
Br10 -0.00328 0.00054 0.00301
Br11 0.00058 0.00075 -0.00108
Br12 -0.00033 -0.00073 0.00188
Br13 -0.00042 -0.00021 0.00052
Br14 0.00181 -0.00289 -0.00158
Br15 0.00094 -0.00034 0.00010
Br16 -0.00050 -0.00033 -0.00112
Br17 0.00189 -0.00233 0.00859
Br18 -0.00435 0.00396 -0.00076
Ba1 0.00151 0.00025 0.00439
Ba2 -0.00174 0.00004 0.00310
Ba3 -0.00088 0.00059 -0.00075
Ba4 -0.00007 -0.00143 -0.00262
Ba5 -0.00142 -0.00226 -0.00545

Br3 moved by 0.00008 0.01500 0.00005
Mg1 0.00033 0.00021 0.00063
Mg2 0.00121 0.00233 -0.00556
Mg3 0.00559 0.00534 -0.00539
Mg4 -0.00170 -0.00016 0.00037
Br1 0.00153 -0.00154 0.00328
Br2 -0.00065 -0.00004 -0.00204
Br3 -0.01670 -0.04573 0.00805
Br4 0.00046 -0.00043 -0.00086
Br5 0.00400 -0.00095 0.00260
Br6 -0.00016 0.00323 -0.00549
Br7 -0.00069 0.00180 0.00362
Br8 -0.00020 0.00580 0.00892
Br9 -0.00095 0.00027 0.00068
Br10 -0.00188 0.00118 0.00163
Br11 0.00055 0.00074 -0.00100
Br12 -0.00034 -0.00036 0.00211
Br13 -0.00034 -0.00011 0.00001
Br14 0.00222 0.00543 -0.00084
Br15 0.00071 -0.00068 0.00046
Br16 -0.00055 0.00023 -0.00104
Br17 0.00356 0.00289 -0.00875
Br18 -0.00442 0.00538 0.00025
Ba1 0.00142 -0.00042 0.00486
Ba2 -0.00130 0.00100 0.00224
Ba3 0.00016 -0.00172 -0.00097
Ba4 -0.00002 0.00112 -0.00315
Ba5 0.00815 0.01517 -0.00464

Br3 moved by -0.00008 -0.01500 -0.00005
Mg1 0.00029 0.00047 0.00019
Mg2 -0.00023 -0.00623 0.00092
Mg3 -0.00595 -0.00690 -0.00050
Mg4 -0.00153 0.00263 0.00215
Br1 -0.00367 0.00102 0.00011
Br2 -0.00068 0.00004 -0.00192
Br3 0.01732 0.04376 -0.00417
Br4 0.00036 -0.00035 -0.00061
Br5 -0.00038 -0.00214 -0.00212
Br6 0.00096 -0.00181 0.00268
Br7 0.00019 -0.00417 -0.00531
Br8 -0.00018 -0.00352 -0.00679
Br9 -0.00076 0.00011 0.00045
Br10 -0.00354 0.00064 0.00311
Br11 0.00053 0.00073 -0.00078
Br12 -0.00017 -0.00096 0.00240
Br13 -0.00047 -0.00025 0.00088
Br14 0.00120 -0.00531 -0.00236
Br15 0.00106 -0.00003 0.00050
Br16 -0.00058 -0.00041 -0.00086
Br17 -0.00131 -0.00185 0.01105
Br18 0.00259 -0.00500 0.00397
Ba1 0.00163 0.00052 0.00376
Ba2 -0.00162 -0.00025 0.00242
Ba3 -0.00039 0.00169 -0.00195
Ba4 -0.00038 -0.00219 -0.00297
Ba5 -0.00433 -0.01027 -0.00428

Br3 moved by 0.00271 0.00320 0.01440
Mg1 0.00052 0.00038 -0.00138
Mg2 0.01748 -0.00419 0.03591
Mg3 -0.00444 -0.00241 0.00370
Mg4 -0.00211 0.00047 0.00151
Br1 0.00293 0.00049 0.00151
Br2 -0.00057 0.00000 -0.00113
Br3 -0.02281 -0.00677 -0.07436
Br4 0.00055 -0.00031 0.00056
Br5 0.00657 0.00118 0.00365
Br6 0.00081 -0.00327 0.00324
Br7 -0.00083 0.00376 0.00554
Br8 0.00002 0.01007 0.01026
Br9 -0.00086 0.00024 0.00178
Br10 -0.00239 0.00108 0.00194
Br11 0.00026 0.00062 0.00033
Br12 -0.00043 -0.00081 0.00318
Br13 -0.00076 -0.00021 0.00175
Br14 0.00227 0.00179 -0.00279
Br15 0.00126 -0.00037 0.00104
Br16 -0.00024 -0.00011 -0.00005
Br17 -0.00355 -0.00555 0.00976
Br18 0.00127 -0.00279 0.00164
Ba1 0.00209 -0.00033 0.00199
Ba2 -0.00154 0.00063 -0.00027
Ba3 -0.00092 -0.00051 -0.00359
Ba4 0.00052 -0.00076 -0.00521
Ba5 0.00491 0.00767 -0.00052

Br3 moved by -0.00271 -0.00320 -0.01440
Mg1 0.00011 0.00030 0.00221
Mg2 -0.01509 -0.00014 -0.03799
Mg3 0.00462 0.00101 -0.00975
Mg4 -0.00111 0.00203 0.00098
Br1 -0.00501 -0.00096 0.00189
Br2 -0.00076 0.00001 -0.00283
Br3 0.02207 0.00597 0.07593
Br4 0.00027 -0.00047 -0.00203
Br5 -0.00307 -0.00434 -0.00323
Br6 0.00000 0.00476 -0.00605
Br7 0.00036 -0.00629 -0.00734
Br8 -0.00039 -0.00758 -0.00799
Br9 -0.00085 0.00014 -0.00065
Br10 -0.00304 0.00073 0.00283
Br11 0.00082 0.00086 -0.00211
Br12 -0.00007 -0.00052 0.00133
Br13 -0.00005 -0.00016 -0.00086
Br14 0.00121 -0.00157 -0.00040
Br15 0.00051 -0.00034 -0.00008
Br16 -0.00089 -0.00006 -0.00185
Br17 0.00573 0.00644 -0.00740
Br18 -0.00318 0.00316 0.00248
Ba1 0.00096 0.00044 0.00663
Ba2 -0.00138 0.00010 0.00493
Ba3 0.00068 0.00048 0.00068
Ba4 -0.00092 -0.00030 -0.00090
Ba5 -0.00153 -0.00372 -0.00843

Br4 moved by 0.01500 -0.00001 0.00000
Mg1 0.01822 -0.00969 -0.00164
Mg2 0.00057 -0.00204 -0.00255
Mg3 0.00009 -0.00074 -0.00322
Mg4 -0.00167 0.00112 0.00162
Br1 -0.00110 -0.00035 0.00177
Br2 0.00865 -0.00419 0.00439
Br3 0.00035 -0.00054 0.00205
Br4 -0.05813 0.00501 -0.00452
Br5 0.00202 -0.00157 0.00008
Br6 0.00000 0.00032 -0.00155
Br7 -0.00115 -0.00054 -0.00072
Br8 -0.00008 0.00160 0.00135
Br9 0.00323 0.00339 0.00205
Br10 -0.00254 0.00098 0.00285
Br11 0.00058 -0.00137 -0.00104
Br12 0.00057 -0.00261 -0.00174
Br13 0.01642 0.00209 -0.00278
Br14 0.00178 0.00010 -0.00145
Br15 0.00095 -0.00068 0.00069
Br16 0.00099 -0.00112 -0.00202
Br17 0.00139 0.00030 0.00127
Br18 -0.00113 0.00016 0.00230
Ba1 0.00764 0.00440 0.00910
Ba2 -0.00043 0.00333 -0.00021
Ba3 0.00145 0.00136 0.00149
Ba4 -0.00054 -0.00069 -0.00282
Ba5 0.00186 0.00197 -0.00477

Br4 moved by -0.01500 0.00001 0.00000
Mg1 -0.01624 0.00939 0.00212
Mg2 0.00046 -0.00191 -0.00197
Mg3 -0.00002 -0.00068 -0.00275
Mg4 -0.00156 0.00138 0.00089
Br1 -0.00107 -0.00013 0.00163
Br2 -0.00985 0.00410 -0.00821
Br3 0.00029 -0.00063 0.00180
Br4 0.05730 -0.00503 0.00332
Br5 0.00159 -0.00154 0.00038
Br6 0.00082 0.00106 -0.00119
Br7 0.00063 -0.00180 -0.00087
Br8 -0.00030 0.00066 0.00068
Br9 -0.00499 -0.00309 -0.00096
Br10 -0.00289 0.00084 0.00191
Br11 0.00048 0.00289 -0.00073
Br12 -0.00110 0.00128 0.00625
Br13 -0.01714 -0.00227 0.00350
Br14 0.00170 0.00011 -0.00175
Br15 0.00083 -0.00003 0.00028
Br16 -0.00212 0.00096 0.00013
Br17 0.00088 0.00071 0.00099
Br18 -0.00078 0.00022 0.00183
Ba1 -0.00441 -0.00408 -0.00026
Ba2 -0.00248 -0.00262 0.00489
Ba3 -0.00172 -0.00139 -0.00452
Ba4 0.00015 -0.00039 -0.00331
Ba5 0.00151 0.00198 -0.00409

Br4 moved by 0.00008 0.01500 0.00005
Mg1 -0.01006 0.01175 0.00272
Mg2 0.00073 -0.00193 -0.00168
Mg3 0.00022 -0.00069 -0.00282
Mg4 -0.00172 0.00083 0.00055
Br1 -0.00098 -0.00020 0.00163
Br2 -0.00429 -0.00012 -0.00443
Br3 0.00032 -0.00062 0.00203
Br4 0.00483 -0.04404 0.00078
Br5 0.00198 -0.00114 -0.00049
Br6 0.00023 0.00021 -0.00062
Br7 -0.00086 -0.00020 -0.00067
Br8 -0.00048 0.00145 0.00112
Br9 0.00224 0.00287 0.00229
Br10 -0.00252 0.00057 0.00302
Br11 -0.00157 0.01045 -0.00148
Br12 -0.00173 0.00006 0.00565
Br13 0.00171 -0.00009 -0.00184
Br14 0.00168 0.00027 -0.00155
Br15 0.00053 0.00082 -0.00198
Br16 -0.00101 0.00302 0.00064
Br17 0.00109 0.00038 0.00120
Br18 -0.00092 0.00009 0.00206
Ba1 0.00533 0.00338 0.00761
Ba2 0.00258 0.01059 -0.00723
Ba3 0.00108 0.00300 0.00191
Ba4 -0.00015 -0.00258 -0.00359
Ba5 0.00172 0.00186 -0.00483

Br4 moved by -0.00008 -0.01500 -0.00005
Mg1 0.01128 -0.01127 -0.00203
Mg2 0.00030 -0.00202 -0.00284
Mg3 -0.00015 -0.00073 -0.00316
Mg4 -0.00152 0.00168 0.00195
Br1 -0.00119 -0.00028 0.00178
Br2 0.00294 0.00015 0.00046
Br3 0.00032 -0.00055 0.00183
Br4 -0.00450 0.04378 -0.00272
Br5 0.00163 -0.00197 0.00097
Br6 0.00058 0.00117 -0.00211
Br7 0.00034 -0.00213 -0.00091
Br8 0.00009 0.00083 0.00092
Br9 -0.00402 -0.00255 -0.00119
Br10 -0.00291 0.00124 0.00176
Br11 0.00272 -0.00915 -0.00030
Br12 0.00122 -0.00136 -0.00113
Br13 -0.00252 -0.00034 0.00273
Br14 0.00181 -0.00005 -0.00165
Br15 0.00123 -0.00151 0.00289
Br16 -0.00016 -0.00313 -0.00250
Br17 0.00118 0.00062 0.00107
Br18 -0.00099 0.00029 0.00207
Ba1 -0.00212 -0.00315 0.00116
Ba2 -0.00568 -0.01017 0.01237
Ba3 -0.00132 -0.00298 -0.00484
Ba4 -0.00026 0.00150 -0.00253
Ba5 0.00165 0.00209 -0.00406

Br4 moved by 0.00271 0.00320 0.01440
Mg1 -0.00091 0.00229 0.00870
Mg2 0.00068 -0.00232 -0.00451
Mg3 0.00009 -0.00100 -0.00588
Mg4 -0.00108 0.00070 -0.00039
Br1 -0.00112 -0.00026 0.00282
Br2 0.00687 -0.00351 0.00008
Br3 0.00053 -0.00071 0.00325
Br4 -0.01267 -0.00698 -0.04778
Br5 0.00165 -0.00168 0.00227
Br6 0.00067 0.00159 0.00217
Br7 -0.00049 -0.00119 0.00023
Br8 -0.00047 0.00230 0.00277
Br9 0.00193 0.00290 -0.00053
Br10 -0.00275 0.00079 0.00372
Br11 0.00064 0.00334 -0.00399
Br12 -0.00447 0.00344 0.00793
Br13 0.00099 -0.00157 -0.00202
Br14 0.00166 0.00036 -0.00020
Br15 0.00117 -0.00194 0.00267
Br16 -0.00093 0.00081 -0.00081
Br17 0.00168 -0.00016 0.00254
Br18 -0.00139 0.00019 0.00353
Ba1 0.00747 0.00476 0.01368
Ba2 -0.00447 -0.00505 0.01232
Ba3 0.00305 0.00262 0.00819
Ba4 0.00006 -0.00168 -0.00248
Ba5 0.00159 0.00197 -0.00827

Br4 moved by -0.00271 -0.00320 -0.01440
Mg1 0.00158 -0.00161 -0.00791
Mg2 0.00034 -0.00163 -0.00001
Mg3 -0.00002 -0.00042 -0.00007
Mg4 -0.00214 0.00180 0.00291
Br1 -0.00105 -0.00022 0.00058
Br2 -0.00814 0.00347 -0.00403
Br3 0.00011 -0.00046 0.00060
Br4 0.01355 0.00626 0.04666
Br5 0.00196 -0.00142 -0.00182
Br6 0.00016 -0.00021 -0.00482
Br7 -0.00004 -0.00114 -0.00183
Br8 0.00009 -0.00006 -0.00075
Br9 -0.00368 -0.00255 0.00168
Br10 -0.00268 0.00103 0.00103
Br11 0.00042 -0.00180 0.00223
Br12 0.00407 -0.00484 -0.00351
Br13 -0.00189 0.00117 0.00297
Br14 0.00183 -0.00014 -0.00301
Br15 0.00060 0.00126 -0.00172
Br16 -0.00019 -0.00097 -0.00110
Br17 0.00058 0.00118 -0.00028
Br18 -0.00051 0.00020 0.00060
Ba1 -0.00401 -0.00427 -0.00469
Ba2 0.00143 0.00555 -0.00749
Ba3 -0.00368 -0.00280 -0.01195
Ba4 -0.00046 0.00063 -0.00369
Ba5 0.00177 0.00198 -0.00059

Br5 moved by 0.01500 -0.00001 0.00000
Mg1 0.00018 0.00024 0.00022
Mg2 -0.00036 -0.00134 -0.00285
Mg3 0.00874 -0.00205 0.01336
Mg4 0.00644 -0.00687 -0.00026
Br1 -0.00063 -0.00110 0.00042
Br2 -0.00001 -0.00063 -0.00043
Br3 0.00566 0.00159 0.00551
Br4 0.00062 -0.00021 -0.00097
Br5 -0.03897 0.01201 -0.01488
Br6 0.00048 0.00080 -0.00148
Br7 0.01422 -0.00296 -0.00295
Br8 -0.00007 0.00126 0.00130
Br9 -0.00093 0.00023 0.00048
Br10 -0.00257 0.00139 0.00277
Br11 0.00067 0.00075 -0.00107
Br12 -0.00031 -0.00065 0.00213
Br13 -0.00037 -0.00029 0.00039
Br14 0.00317 -0.00561 0.00287
Br15 0.00096 -0.00042 0.00035
Br16 -0.00100 -0.00026 -0.00114
Br17 0.00112 0.00048 0.00126
Br18 0.00002 0.00077 0.00034
Ba1 0.00099 0.00069 0.00456
Ba2 0.00255 0.00139 -0.00191
Ba3 -0.00032 -0.00016 -0.00111
Ba4 -0.00005 -0.00053 -0.00286
Ba5 -0.00025 0.00149 -0.00406

Br5 moved by -0.01500 0.00001 0.00000
Mg1 0.00044 0.00044 0.00061
Mg2 0.00139 -0.00261 -0.00167
Mg3 -0.00884 0.00063 -0.01913
Mg4 -0.00961 0.00901 0.00265
Br1 -0.00151 0.00062 0.00297
Br2 -0.00133 0.00064 -0.00355
Br3 -0.00496 -0.00271 -0.00157
Br4 0.00019 -0.00056 -0.00049
Br5 0.04260 -0.01471 0.01546
Br6 0.00034 0.00059 -0.00124
Br7 -0.01472 0.00046 0.00122
Br8 -0.00032 0.00100 0.00073
Br9 -0.00077 0.00015 0.00064
Br10 -0.00284 0.00044 0.00199
Br11 0.00042 0.00072 -0.00071
Br12 -0.00019 -0.00068 0.00238
Br13 -0.00044 -0.00007 0.00050
Br14 0.00026 0.00583 -0.00606
Br15 0.00081 -0.00029 0.00062
Br16 -0.00013 0.00009 -0.00075
Br17 0.00115 0.00052 0.00099
Br18 -0.00193 -0.00039 0.00381
Ba1 0.00206 -0.00058 0.00406
Ba2 -0.00545 -0.00061 0.00641
Ba3 0.00009 0.00014 -0.00180
Ba4 -0.00035 -0.00054 -0.00327
Ba5 0.00363 0.00246 -0.00482

Br5 moved by 0.00008 0.01500 0.00005
Mg1 0.00029 0.00045 0.00070
Mg2 0.00100 -0.00115 -0.00366
Mg3 -0.00167 0.00432 -0.00715
Mg4 -0.00675 0.01309 0.00236
Br1 -0.00175 0.00143 0.00503
Br2 -0.00133 0.00070 -0.00322
Br3 0.00288 0.00000 0.00422
Br4 0.00040 0.00002 -0.00095
Br5 0.01452 -0.03926 0.00385
Br6 0.00066 0.00221 -0.00114
Br7 -0.00249 -0.00099 0.00142
Br8 -0.00050 0.00179 0.00092
Br9 -0.00086 0.00012 0.00053
Br10 -0.00135 0.00779 0.00267
Br11 0.00065 0.00041 -0.00091
Br12 -0.00025 -0.00059 0.00236
Br13 -0.00034 -0.00004 0.00055
Br14 -0.00553 0.00930 -0.01025
Br15 0.00072 -0.00049 0.00058
Br16 -0.00108 0.00102 0.00274
Br17 0.00116 0.00008 0.00120
Br18 -0.00052 -0.00036 0.00114
Ba1 0.00111 -0.00064 0.00364
Ba2 -0.00104 0.00201 0.00226
Ba3 -0.00008 -0.00003 -0.00130
Ba4 -0.00047 -0.00045 -0.00354
Ba5 0.00261 -0.00074 -0.00403

Br5 moved by -0.00008 -0.01500 -0.00005
Mg1 0.00033 0.00023 0.00013
Mg2 0.00003 -0.00280 -0.00085
Mg3 0.00168 -0.00570 0.00102
Mg4 0.00424 -0.01180 -0.00022
Br1 -0.00042 -0.00191 -0.00160
Br2 -0.00002 -0.00069 -0.00076
Br3 -0.00226 -0.00119 -0.00037
Br4 0.00042 -0.00080 -0.00051
Br5 -0.01162 0.03747 -0.00297
Br6 0.00017 -0.00081 -0.00159
Br7 0.00195 -0.00130 -0.00299
Br8 0.00012 0.00047 0.00111
Br9 -0.00084 0.00026 0.00060
Br10 -0.00412 -0.00601 0.00207
Br11 0.00043 0.00107 -0.00087
Br12 -0.00026 -0.00073 0.00215
Br13 -0.00047 -0.00033 0.00034
Br14 0.00914 -0.00921 0.00724
Br15 0.00105 -0.00022 0.00039
Br16 -0.00003 -0.00120 -0.00467
Br17 0.00111 0.00092 0.00105
Br18 -0.00137 0.00076 0.00299
Ba1 0.00194 0.00073 0.00498
Ba2 -0.00190 -0.00128 0.00239
Ba3 -0.00015 0.00001 -0.00161
Ba4 0.00007 -0.00062 -0.00259
Ba5 0.00076 0.00468 -0.00487

Br5 moved by 0.00271 0.00320 0.01440
Mg1 0.00059 0.00022 -0.00238
Mg2 0.00169 -0.00182 -0.00530
Mg3 0.01197 -0.00075 0.03434
Mg4 -0.00153 0.00074 0.00971
Br1 -0.00240 0.00311 0.00667
Br2 0.00098 -0.00174 0.00148
Br3 0.00627 0.00218 0.00518
Br4 0.00030 -0.00097 0.00140
Br5 -0.01790 -0.00362 -0.06803
Br6 0.00001 0.00043 -0.00350
Br7 -0.00038 0.00115 -0.00166
Br8 -0.00061 0.00145 0.00228
Br9 -0.00071 0.00020 0.00223
Br10 -0.00160 0.00377 -0.00017
Br11 -0.00009 0.00097 0.00077
Br12 -0.00002 -0.00057 0.00384
Br13 -0.00074 -0.00033 0.00213
Br14 0.00692 -0.00926 -0.00038
Br15 0.00105 -0.00050 0.00204
Br16 -0.00193 0.00459 0.00549
Br17 0.00153 0.00036 0.00274
Br18 -0.00288 -0.00151 0.00509
Ba1 0.00081 -0.00088 0.00377
Ba2 -0.00190 0.00216 0.00415
Ba3 0.00001 0.00030 -0.00528
Ba4 -0.00036 -0.00077 -0.00688
Ba5 0.00091 0.00110 0.00027

Br5 moved by -0.00271 -0.00320 -0.01440
Mg1 0.00003 0.00047 0.00319
Mg2 -0.00064 -0.00213 0.00078
Mg3 -0.01086 -0.00085 -0.03734
Mg4 -0.00159 0.00158 -0.00723
Br1 0.00022 -0.00352 -0.00318
Br2 -0.00235 0.00180 -0.00550
Br3 -0.00554 -0.00332 -0.00129
Br4 0.00052 0.00020 -0.00287
Br5 0.02024 0.00081 0.06584
Br6 0.00080 0.00096 0.00079
Br7 -0.00024 -0.00347 0.00014
Br8 0.00022 0.00082 -0.00026
Br9 -0.00100 0.00018 -0.00110
Br10 -0.00383 -0.00195 0.00494
Br11 0.00117 0.00050 -0.00253
Br12 -0.00048 -0.00076 0.00068
Br13 -0.00007 -0.00003 -0.00124
Br14 -0.00343 0.00942 -0.00287
Br15 0.00072 -0.00021 -0.00107
Br16 0.00087 -0.00489 -0.00753
Br17 0.00074 0.00064 -0.00048
Br18 0.00094 0.00187 -0.00093
Ba1 0.00225 0.00098 0.00480
Ba2 -0.00087 -0.00135 0.00025
Ba3 -0.00025 -0.00031 0.00236
Ba4 -0.00005 -0.00029 0.00075
Ba5 0.00246 0.00283 -0.00911

Br6 moved by 0.01500 -0.00001 0.00000
Mg1 0.00058 0.00034 0.00073
Mg2 0.00048 -0.00196 -0.00237
Mg3 0.00018 -0.00029 -0.00246
Mg4 0.00332 -0.00509 0.00134
Br1 -0.00096 -0.00040 0.00170
Br2 0.00240 -0.00186 -0.00419
Br3 -0.00039 -0.00114 0.00260
Br4 0.00000 -0.00056 -0.00034
Br5 0.00188 -0.00131 -0.00025
Br6 -0.05015 -0.00162 0.00046
Br7 -0.00131 0.00168 -0.00096
Br8 -0.00029 0.00111 0.00112
Br9 -0.00067 -0.00003 0.00064
Br10 0.02726 0.00088 -0.00020
Br11 0.00006 0.00131 -0.00090
Br12 -0.00025 -0.00064 0.00232
Br13 -0.00024 -0.00036 0.00011
Br14 0.00211 -0.00117 -0.00328
Br15 0.00089 -0.00036 0.00053
Br16 0.00219 -0.00248 0.00141
Br17 0.00107 0.00034 0.00115
Br18 -0.00075 0.00067 0.00216
Ba1 0.00782 0.00559 -0.00351
Ba2 0.00042 0.00511 0.00619
Ba3 -0.00019 0.00001 -0.00159
Ba4 -0.00021 -0.00060 -0.00313
Ba5 0.00474 0.00283 0.00072

Br6 moved by -0.01500 0.00001 0.00000
Mg1 0.00005 0.00034 0.00009
Mg2 0.00055 -0.00199 -0.00214
Mg3 -0.00011 -0.00113 -0.00351
Mg4 -0.00674 0.00802 0.00126
Br1 -0.00120 -0.00008 0.00170
Br2 -0.00367 0.00181 0.00017
Br3 0.00101 -0.00002 0.00123
Br4 0.00082 -0.00021 -0.00110
Br5 0.00173 -0.00180 0.00071
Br6 0.05108 0.00216 -0.00316
Br7 0.00076 -0.00406 -0.00063
Br8 -0.00009 0.00115 0.00091
Br9 -0.00103 0.00041 0.00049
Br10 -0.03292 0.00119 0.00510
Br11 0.00102 0.00017 -0.00087
Br12 -0.00025 -0.00069 0.00220
Br13 -0.00057 -0.00001 0.00079
Br14 0.00139 0.00138 0.00008
Br15 0.00088 -0.00035 0.00044
Br16 -0.00332 0.00234 -0.00334
Br17 0.00120 0.00066 0.00111
Br18 -0.00115 -0.00028 0.00197
Ba1 -0.00458 -0.00528 0.01185
Ba2 -0.00329 -0.00442 -0.00157
Ba3 -0.00005 -0.00003 -0.00133
Ba4 -0.00019 -0.00047 -0.00300
Ba5 -0.00131 0.00116 -0.00944

Br6 moved by 0.00008 0.01500 0.00005
Mg1 0.00027 0.00025 -0.00080
Mg2 0.00100 -0.00203 -0.00183
Mg3 -0.00015 -0.00222 -0.00279
Mg4 -0.00545 0.01175 0.00313
Br1 -0.00100 -0.00052 0.00183
Br2 -0.00317 0.00081 0.00040
Br3 -0.00041 0.00192 -0.00262
Br4 0.00004 -0.00086 0.00040
Br5 0.00191 -0.00005 -0.00040
Br6 -0.00145 -0.05182 -0.00616
Br7 0.00288 0.01527 -0.00298
Br8 -0.00032 0.00089 0.00141
Br9 -0.00067 0.00054 0.00140
Br10 -0.00465 -0.00113 0.00296
Br11 0.00010 0.00174 -0.00071
Br12 -0.00025 -0.00061 0.00250
Br13 -0.00033 -0.00072 0.00018
Br14 0.00015 0.00283 0.00209
Br15 0.00096 -0.00037 0.00075
Br16 -0.00292 0.00513 -0.00442
Br17 0.00144 0.00089 0.00119
Br18 -0.00132 0.00072 0.00236
Ba1 0.00786 0.00799 -0.00066
Ba2 0.00267 0.00534 0.01070
Ba3 -0.00026 0.00009 -0.00224
Ba4 -0.00021 -0.00069 -0.00349
Ba5 0.00327 0.00485 -0.00222

Br6 moved by -0.00008 -0.01500 -0.00005
Mg1 0.00035 0.00043 0.00163
Mg2 0.00002 -0.00192 -0.00269
Mg3 0.00022 0.00081 -0.00319
Mg4 0.00148 -0.00816 -0.00043
Br1 -0.00116 0.00005 0.00157
Br2 0.00186 -0.00080 -0.00439
Br3 0.00107 -0.00312 0.00656
Br4 0.00079 0.00010 -0.00186
Br5 0.00170 -0.00308 0.00088
Br6 0.00291 0.05225 0.00380
Br7 -0.00329 -0.01722 0.00139
Br8 -0.00006 0.00138 0.00061
Br9 -0.00104 -0.00016 -0.00029
Br10 -0.00075 0.00285 0.00179
Br11 0.00099 -0.00028 -0.00107
Br12 -0.00026 -0.00072 0.00202
Br13 -0.00048 0.00036 0.00071
Br14 0.00332 -0.00263 -0.00526
Br15 0.00081 -0.00034 0.00021
Br16 0.00174 -0.00532 0.00248
Br17 0.00083 0.00011 0.00106
Br18 -0.00059 -0.00035 0.00176
Ba1 -0.00462 -0.00780 0.00902
Ba2 -0.00581 -0.00504 -0.00646
Ba3 0.00002 -0.00011 -0.00067
Ba4 -0.00019 -0.00038 -0.00263
Ba5 0.00011 -0.00090 -0.00657

Br6 moved by 0.00271 0.00320 0.01440
Mg1 0.00104 0.00002 -0.00150
Mg2 0.00042 -0.00244 -0.00453
Mg3 0.00110 -0.00214 -0.00246
Mg4 -0.00092 0.00098 0.00855
Br1 -0.00068 -0.00076 0.00229
Br2 -0.00322 0.00122 -0.00057
Br3 0.00075 -0.00413 0.00648
Br4 0.00009 0.00018 0.00291
Br5 0.00173 -0.00096 -0.00217
Br6 -0.00762 -0.01527 -0.04287
Br7 0.00034 0.00526 -0.00498
Br8 -0.00073 0.00103 0.00278
Br9 -0.00058 0.00034 0.00220
Br10 0.00158 0.00202 -0.00219
Br11 0.00014 0.00084 0.00034
Br12 -0.00024 -0.00049 0.00365
Br13 -0.00080 -0.00030 0.00170
Br14 -0.00109 0.00533 0.00250
Br15 0.00117 -0.00044 0.00183
Br16 0.00151 -0.00156 -0.00126
Br17 0.00137 0.00058 0.00310
Br18 -0.00108 0.00143 0.00350
Ba1 -0.00262 -0.00287 0.01377
Ba2 0.00305 0.00851 0.01395
Ba3 -0.00043 0.00015 -0.00507
Ba4 -0.00002 -0.00090 -0.00609
Ba5 0.00573 0.00438 0.00412

Br6 moved by -0.00271 -0.00320 -0.01440
Mg1 -0.00042 0.00067 0.00231
Mg2 0.00062 -0.00152 0.00001
Mg3 -0.00103 0.00070 -0.00348
Mg4 -0.00236 0.00164 -0.00601
Br1 -0.00147 0.00028 0.00111
Br2 0.00192 -0.00123 -0.00339
Br3 -0.00010 0.00288 -0.00257
Br4 0.00074 -0.00096 -0.00444
Br5 0.00188 -0.00214 0.00262
Br6 0.00800 0.01691 0.03989
Br7 -0.00087 -0.00764 0.00337
Br8 0.00035 0.00122 -0.00074
Br9 -0.00112 0.00004 -0.00106
Br10 -0.00688 -0.00024 0.00688
Br11 0.00094 0.00062 -0.00211
Br12 -0.00026 -0.00084 0.00087
Br13 -0.00002 -0.00006 -0.00079
Br14 0.00451 -0.00501 -0.00562
Br15 0.00061 -0.00027 -0.00086
Br16 -0.00265 0.00137 -0.00062
Br17 0.00090 0.00043 -0.00084
Br18 -0.00083 -0.00102 0.00064
Ba1 0.00584 0.00310 -0.00532
Ba2 -0.00620 -0.00836 -0.00969
Ba3 0.00020 -0.00017 0.00214
Ba4 -0.00038 -0.00017 -0.00006
Ba5 -0.00193 -0.00023 -0.01222

Br7 moved by 0.01500 -0.00001 0.00000
Mg1 0.00033 0.00031 0.00107
Mg2 0.00046 -0.00199 -0.00230
Mg3 0.00064 -0.00018 -0.00208
Mg4 0.02252 0.01244 -0.00058
Br1 -0.00096 -0.00039 0.00159
Br2 0.00084 0.00075 -0.00305
Br3 -0.00011 -0.00103 0.00147
Br4 -0.00048 -0.00099 -0.00066
Br5 0.01627 -0.00376 -0.00198
Br6 -0.00061 0.00380 -0.00122
Br7 -0.06095 -0.01017 -0.00034
Br8 -0.00027 0.00116 0.00108
Br9 -0.00068 0.00005 0.00070
Br10 0.00018 -0.00119 0.00288
Br11 0.00037 0.00119 -0.00148
Br12 -0.00020 -0.00060 0.00218
Br13 0.00005 -0.00006 -0.00018
Br14 0.00288 0.00144 -0.00485
Br15 0.00086 -0.00036 0.00041
Br16 0.00841 0.00324 0.00610
Br17 0.00109 0.00041 0.00101
Br18 -0.00073 0.00032 0.00199
Ba1 0.00252 -0.00309 0.00159
Ba2 0.00557 -0.00430 0.00737
Ba3 -0.00011 0.00005 -0.00133
Ba4 -0.00033 -0.00057 -0.00285
Ba5 0.00246 0.00352 -0.00657

Br7 moved by -0.01500 0.00001 0.00000
Mg1 0.00030 0.00038 -0.00026
Mg2 0.00058 -0.00196 -0.00222
Mg3 -0.00058 -0.00123 -0.00390
Mg4 -0.02758 -0.01114 0.00338
Br1 -0.00120 -0.00009 0.00182
Br2 -0.00216 -0.00073 -0.00092
Br3 0.00076 -0.00016 0.00236
Br4 0.00130 0.00021 -0.00080
Br5 -0.01268 0.00081 0.00261
Br6 0.00145 -0.00235 -0.00149
Br7 0.06245 0.00874 -0.00129
Br8 -0.00012 0.00110 0.00095
Br9 -0.00103 0.00033 0.00043
Br10 -0.00557 0.00295 0.00188
Br11 0.00070 0.00028 -0.00028
Br12 -0.00030 -0.00073 0.00233
Br13 -0.00087 -0.00031 0.00107
Br14 0.00061 -0.00124 0.00166
Br15 0.00091 -0.00035 0.00056
Br16 -0.00965 -0.00348 -0.00815
Br17 0.00118 0.00059 0.00125
Br18 -0.00117 0.00007 0.00214
Ba1 0.00054 0.00315 0.00698
Ba2 -0.00866 0.00527 -0.00295
Ba3 -0.00012 -0.00007 -0.00159
Ba4 -0.00007 -0.00050 -0.00329
Ba5 0.00094 0.00043 -0.00230

Br7 moved by 0.00008 0.01500 0.00005
Mg1 0.00035 -0.00003 0.00127
Mg2 0.00016 -0.00163 -0.00261
Mg3 -0.00010 0.00031 -0.00411
Mg4 0.01190 0.01392 -0.00087
Br1 -0.00118 0.00006 0.00170
Br2 -0.00066 0.00255 -0.00346
Br3 0.00027 0.00242 0.00658
Br4 0.00104 0.00058 -0.00109
Br5 0.00017 -0.00143 0.00291
Br6 0.00323 0.01673 0.00118
Br7 -0.00976 -0.05080 -0.01229
Br8 -0.00010 0.00153 0.00097
Br9 -0.00098 0.00007 0.00008
Br10 -0.00446 0.00256 0.00220
Br11 0.00102 0.00004 -0.00168
Br12 -0.00028 -0.00058 0.00212
Br13 -0.00074 0.00037 0.00120
Br14 0.00362 -0.00007 -0.00422
Br15 0.00081 -0.00040 0.00032
Br16 0.00220 -0.00136 0.00149
Br17 0.00104 0.00028 0.00104
Br18 -0.00088 -0.00019 0.00191
Ba1 -0.00286 0.01125 0.01340
Ba2 -0.00570 0.00373 -0.00246
Ba3 -0.00002 -0.00021 -0.00117
Ba4 -0.00030 -0.00025 -0.00274
Ba5 0.00219 0.00053 -0.00168

Br7 moved by -0.00008 -0.01500 -0.00005
Mg1 0.00028 0.00072 -0.00044
Mg2 0.00086 -0.00232 -0.00191
Mg3 0.00017 -0.00172 -0.00184
Mg4 -0.01579 -0.01158 0.00349
Br1 -0.00098 -0.00054 0.00171
Br2 -0.00066 -0.00249 -0.00054
Br3 0.00036 -0.00354 -0.00261
Br4 -0.00021 -0.00134 -0.00038
Br5 0.00346 -0.00173 -0.00245
Br6 -0.00251 -0.01572 -0.00394
Br7 0.00984 0.04909 0.01119
Br8 -0.00028 0.00074 0.00106
Br9 -0.00072 0.00030 0.00103
Br10 -0.00093 -0.00077 0.00256
Br11 0.00006 0.00142 -0.00008
Br12 -0.00023 -0.00075 0.00239
Br13 -0.00007 -0.00073 -0.00032
Br14 -0.00013 0.00029 0.00101
Br15 0.00096 -0.00031 0.00065
Br16 -0.00327 0.00120 -0.00335
Br17 0.00122 0.00072 0.00122
Br18 -0.00102 0.00057 0.00222
Ba1 0.00613 -0.01148 -0.00526
Ba2 0.00258 -0.00277 0.00688
Ba3 -0.00021 0.00019 -0.00175
Ba4 -0.00010 -0.00082 -0.00339
Ba5 0.00118 0.00337 -0.00716

Br7 moved by 0.00271 0.00320 0.01440
Mg1 0.00072 0.00060 -0.00061
Mg2 0.00023 -0.00191 -0.00442
Mg3 0.00084 -0.00147 -0.00427
Mg4 0.00648 0.00635 0.00696
Br1 -0.00094 -0.00041 0.00232
Br2 -0.00071 0.00026 -0.00226
Br3 -0.00025 0.00434 0.00851
Br4 0.00045 -0.00018 0.00020
Br5 0.00210 0.00020 -0.00063
Br6 0.00068 0.00266 -0.00446
Br7 -0.01300 -0.02460 -0.04067
Br8 -0.00045 0.00148 0.00255
Br9 -0.00081 0.00014 0.00142
Br10 -0.00183 0.00020 0.00009
Br11 0.00003 0.00019 0.00139
Br12 -0.00015 -0.00072 0.00334
Br13 -0.00093 0.00018 0.00218
Br14 -0.00168 -0.00176 0.00219
Br15 0.00112 -0.00036 0.00153
Br16 0.00831 0.00255 0.00284
Br17 0.00127 0.00047 0.00246
Br18 -0.00123 0.00052 0.00297
Ba1 -0.00441 0.01108 0.02051
Ba2 0.00371 -0.00415 0.01125
Ba3 -0.00008 0.00005 -0.00400
Ba4 0.00010 -0.00073 -0.00576
Ba5 0.00044 0.00502 -0.00565

Br7 moved by -0.00271 -0.00320 -0.01440
Mg1 -0.00010 0.00009 0.00141
Mg2 0.00080 -0.00203 -0.00011
Mg3 -0.00076 0.00005 -0.00168
Mg4 -0.00966 -0.00382 -0.00433
Br1 -0.00122 -0.00007 0.00108
Br2 -0.00062 -0.00028 -0.00169
Br3 0.00085 -0.00531 -0.00445
Br4 0.00036 -0.00060 -0.00165
Br5 0.00161 -0.00331 0.00104
Br6 0.00014 -0.00121 0.00175
Br7 0.01241 0.02239 0.03949
Br8 0.00007 0.00079 -0.00051
Br9 -0.00089 0.00024 -0.00028
Br10 -0.00360 0.00162 0.00466
Br11 0.00106 0.00128 -0.00319
Br12 -0.00035 -0.00061 0.00117
Br13 0.00012 -0.00055 -0.00129
Br14 0.00511 0.00194 -0.00537
Br15 0.00066 -0.00035 -0.00056
Br16 -0.00962 -0.00278 -0.00482
Br17 0.00100 0.00054 -0.00020
Br18 -0.00068 -0.00013 0.00116
Ba1 0.00784 -0.01155 -0.01242
Ba2 -0.00681 0.00514 -0.00674
Ba3 -0.00016 -0.00007 0.00107
Ba4 -0.00050 -0.00034 -0.00038
Ba5 0.00293 -0.00106 -0.00319

Br8 moved by 0.01500 -0.00001 0.00000
Mg1 0.00021 0.00057 0.00110
Mg2 0.00678 -0.00813 -0.00531
Mg3 -0.00090 0.00070 -0.00312
Mg4 -0.00178 0.00108 0.00125
Br1 0.00788 -0.00341 -0.00043
Br2 -0.00065 -0.00007 -0.00233
Br3 -0.00064 -0.00057 0.00234
Br4 0.00051 -0.00067 -0.00098
Br5 0.00193 -0.00186 -0.00015
Br6 0.00031 0.00057 -0.00188
Br7 -0.00033 -0.00107 -0.00107
Br8 -0.02919 0.00483 0.00905
Br9 -0.00122 -0.00034 -0.00034
Br10 -0.00202 0.00099 0.00158
Br11 0.00089 0.00055 -0.00172
Br12 0.00374 -0.00241 0.00053
Br13 -0.00080 0.00050 0.00017
Br14 0.00219 -0.00083 0.00015
Br15 0.00376 -0.00551 0.00494
Br16 -0.00056 -0.00001 -0.00131
Br17 0.00140 0.00219 0.00200
Br18 -0.00043 0.00150 0.00194
Ba1 0.00153 -0.00008 0.00514
Ba2 -0.00143 0.00049 0.00320
Ba3 0.00208 0.00533 0.00140
Ba4 0.00273 0.00212 -0.00722
Ba5 0.00399 0.00356 -0.00893

Br8 moved by -0.01500 0.00001 0.00000
Mg1 0.00041 0.00011 -0.00029
Mg2 -0.00575 0.00393 0.00071
Mg3 0.00096 -0.00210 -0.00285
Mg4 -0.00145 0.00143 0.00126
Br1 -0.00997 0.00281 0.00372
Br2 -0.00068 0.00007 -0.00162
Br3 0.00130 -0.00055 0.00156
Br4 0.00030 -0.00010 -0.00048
Br5 0.00168 -0.00125 0.00062
Br6 0.00051 0.00081 -0.00085
Br7 -0.00018 -0.00126 -0.00051
Br8 0.02907 -0.00214 -0.00708
Br9 -0.00047 0.00072 0.00145
Br10 -0.00342 0.00082 0.00319
Br11 0.00019 0.00093 -0.00004
Br12 -0.00432 0.00114 0.00406
Br13 0.00000 -0.00088 0.00073
Br14 0.00129 0.00106 -0.00337
Br15 -0.00202 0.00475 -0.00394
Br16 -0.00057 -0.00017 -0.00059
Br17 0.00088 -0.00118 0.00026
Br18 -0.00148 -0.00111 0.00219
Ba1 0.00152 0.00018 0.00346
Ba2 -0.00149 0.00024 0.00145
Ba3 -0.00238 -0.00535 -0.00432
Ba4 -0.00330 -0.00334 0.00132
Ba5 -0.00064 0.00042 -0.00004

Br8 moved by 0.00008 0.01500 0.00005
Mg1 0.00022 0.00043 -0.00053
Mg2 -0.00247 0.00817 -0.00015
Mg3 -0.00201 -0.00326 -0.00331
Mg4 -0.00187 0.00086 0.00181
Br1 -0.00324 0.00090 0.00341
Br2 -0.00066 -0.00006 -0.00191
Br3 0.00136 0.00406 0.00986
Br4 0.00089 -0.00009 0.00036
Br5 0.00194 -0.00090 0.00039
Br6 0.00039 0.00045 -0.00140
Br7 -0.00023 -0.00077 -0.00052
Br8 0.00275 -0.05113 -0.00537
Br9 -0.00130 -0.00070 0.00112
Br10 -0.00215 0.00089 0.00167
Br11 0.00064 0.00015 -0.00136
Br12 -0.00164 -0.00046 0.00399
Br13 -0.00106 0.00101 0.00063
Br14 0.00073 0.00175 -0.00385
Br15 -0.00494 0.00917 -0.00676
Br16 -0.00046 -0.00002 -0.00083
Br17 0.00269 0.00728 0.00054
Br18 0.00054 0.00379 0.00119
Ba1 0.00160 -0.00027 0.00418
Ba2 -0.00162 0.00063 0.00184
Ba3 0.00354 0.00742 0.00646
Ba4 0.00395 0.00534 -0.00524
Ba5 0.00240 0.00536 -0.00623

Br8 moved by -0.00008 -0.01500 -0.00005
Mg1 0.00040 0.00026 0.00134
Mg2 0.00415 -0.01353 -0.00475
Mg3 0.00208 0.00181 -0.00264
Mg4 -0.00136 0.00164 0.00069
Br1 0.00105 -0.00132 0.00000
Br2 -0.00067 0.00006 -0.00204
Br3 -0.00072 -0.00525 -0.00612
Br4 -0.00006 -0.00069 -0.00179
Br5 0.00168 -0.00221 0.00008
Br6 0.00043 0.00094 -0.00132
Br7 -0.00028 -0.00156 -0.00106
Br8 -0.00390 0.05455 0.00721
Br9 -0.00040 0.00107 -0.00001
Br10 -0.00330 0.00092 0.00310
Br11 0.00044 0.00133 -0.00041
Br12 0.00113 -0.00089 0.00053
Br13 0.00024 -0.00137 0.00027
Br14 0.00274 -0.00153 0.00061
Br15 0.00684 -0.00997 0.00785
Br16 -0.00066 -0.00016 -0.00107
Br17 -0.00048 -0.00639 0.00173
Br18 -0.00240 -0.00336 0.00291
Ba1 0.00145 0.00037 0.00441
Ba2 -0.00129 0.00011 0.00281
Ba3 -0.00358 -0.00693 -0.00891
Ba4 -0.00450 -0.00649 -0.00074
Ba5 0.00099 -0.00141 -0.00268

Br8 moved by 0.00271 0.00320 0.01440
Mg1 0.00103 0.00008 -0.00145
Mg2 -0.00055 -0.00057 0.00475
Mg3 -0.00165 -0.00218 -0.00139
Mg4 -0.00145 0.00136 -0.00052
Br1 -0.00308 0.00192 0.00156
Br2 -0.00063 0.00021 -0.00056
Br3 0.00182 0.00779 0.01076
Br4 0.00085 -0.00028 0.00114
Br5 0.00213 -0.00156 0.00144
Br6 0.00049 0.00100 0.00019
Br7 -0.00021 -0.00111 0.00074
Br8 0.00285 -0.01563 -0.04944
Br9 -0.00153 0.00070 0.00485
Br10 -0.00413 0.00090 0.00484
Br11 0.00018 0.00056 0.00031
Br12 -0.00180 0.00016 0.00332
Br13 -0.00097 0.00009 0.00154
Br14 0.00320 -0.00174 0.00009
Br15 0.00363 -0.00432 0.00043
Br16 -0.00041 -0.00031 0.00035
Br17 0.00112 0.00285 -0.00172
Br18 -0.00065 0.00036 0.00012
Ba1 0.00149 -0.00005 0.00110
Ba2 -0.00174 0.00044 -0.00107
Ba3 0.00394 0.01034 0.01057
Ba4 -0.00298 -0.00118 0.00269
Ba5 -0.00095 0.00021 0.00536

Br8 moved by -0.00271 -0.00320 -0.01440
Mg1 -0.00040 0.00061 0.00227
Mg2 0.00168 -0.00359 -0.00929
Mg3 0.00174 0.00075 -0.00461
Mg4 -0.00178 0.00114 0.00302
Br1 0.00088 -0.00239 0.00187
Br2 -0.00071 -0.00021 -0.00339
Br3 -0.00118 -0.00920 -0.00715
Br4 -0.00003 -0.00049 -0.00259
Br5 0.00149 -0.00154 -0.00097
Br6 0.00033 0.00039 -0.00292
Br7 -0.00031 -0.00122 -0.00233
Br8 -0.00361 0.01747 0.05176
Br9 -0.00019 -0.00031 -0.00361
Br10 -0.00128 0.00092 -0.00010
Br11 0.00091 0.00091 -0.00209
Br12 0.00128 -0.00148 0.00119
Br13 0.00015 -0.00044 -0.00064
Br14 0.00026 0.00200 -0.00330
Br15 -0.00185 0.00362 0.00049
Br16 -0.00071 0.00013 -0.00225
Br17 0.00116 -0.00181 0.00398
Br18 -0.00126 0.00003 0.00402
Ba1 0.00156 0.00015 0.00751
Ba2 -0.00118 0.00029 0.00572
Ba3 -0.00400 -0.00974 -0.01307
Ba4 0.00250 0.00007 -0.00874
Ba5 0.00457 0.00396 -0.01478

Br9 moved by 0.01500 -0.00001 0.00000
Mg1 0.01838 -0.00890 -0.00120
Mg2 0.00060 -0.00191 -0.00186
Mg3 -0.00001 -0.00078 -0.00311
Mg4 -0.00154 0.00126 0.00093
Br1 -0.00095 -0.00012 0.00189
Br2 0.00084 -0.00230 -0.00693
Br3 0.00033 -0.00068 0.00194
Br4 0.00455 0.00275 0.00074
Br5 0.00173 -0.00156 0.00040
Br6 0.00059 0.00087 -0.00115
Br7 -0.00008 -0.00130 -0.00075
Br8 -0.00057 0.00069 0.00050
Br9 -0.06075 0.00205 0.00097
Br10 -0.00280 0.00069 0.00236
Br11 0.01809 0.00221 -0.00339
Br12 0.00808 -0.00404 0.00801
Br13 -0.00054 -0.00209 0.00041
Br14 0.00173 0.00013 -0.00156
Br15 0.00275 -0.00052 -0.00044
Br16 -0.00037 -0.00060 -0.00034
Br17 0.00022 0.00118 0.00125
Br18 -0.00065 0.00010 0.00179
Ba1 0.00126 -0.00008 0.00442
Ba2 -0.00178 0.00094 0.00133
Ba3 0.00139 0.00528 -0.00588
Ba4 0.00797 0.00473 0.00413
Ba5 0.00152 0.00200 -0.00446

Br9 moved by -0.01500 0.00001 0.00000
Mg1 -0.01921 0.01060 0.00235
Mg2 0.00044 -0.00205 -0.00266
Mg3 0.00008 -0.00064 -0.00286
Mg4 -0.00168 0.00124 0.00158
Br1 -0.00122 -0.00036 0.00151
Br2 -0.00214 0.00230 0.00299
Br3 0.00031 -0.00049 0.00191
Br4 -0.00367 -0.00345 -0.00217
Br5 0.00188 -0.00154 0.00006
Br6 0.00023 0.00051 -0.00157
Br7 -0.00043 -0.00104 -0.00083
Br8 0.00018 0.00158 0.00156
Br9 0.06078 -0.00242 0.00006
Br10 -0.00263 0.00113 0.00241
Br11 -0.01705 -0.00093 0.00179
Br12 -0.00869 0.00277 -0.00362
Br13 -0.00025 0.00170 0.00049
Br14 0.00175 0.00009 -0.00164
Br15 -0.00097 -0.00021 0.00140
Br16 -0.00077 0.00043 -0.00158
Br17 0.00205 -0.00017 0.00101
Br18 -0.00126 0.00029 0.00234
Ba1 0.00177 0.00019 0.00419
Ba2 -0.00111 -0.00020 0.00336
Ba3 -0.00165 -0.00523 0.00290
Ba4 -0.00859 -0.00607 -0.01057
Ba5 0.00185 0.00195 -0.00441

Br9 moved by 0.00008 0.01500 0.00005
Mg1 -0.01096 0.01214 0.00261
Mg2 0.00039 -0.00236 -0.00292
Mg3 -0.00012 -0.00095 -0.00304
Mg4 -0.00145 0.00124 0.00199
Br1 -0.00098 -0.00016 0.00211
Br2 -0.00301 0.00064 0.00236
Br3 0.00035 -0.00050 0.00195
Br4 0.00372 0.00235 0.00092
Br5 0.00185 -0.00162 0.00025
Br6 0.00020 0.00104 -0.00124
Br7 -0.00039 -0.00128 -0.00079
Br8 -0.00073 0.00025 0.00185
Br9 0.00120 -0.04925 0.00663
Br10 -0.00254 0.00114 0.00233
Br11 0.00261 0.00082 -0.00313
Br12 -0.00292 -0.00151 0.00000
Br13 -0.00239 0.00967 -0.00044
Br14 0.00182 0.00007 -0.00151
Br15 0.00124 0.00269 0.00176
Br16 -0.00128 0.00194 -0.00455
Br17 0.00044 0.00151 0.00127
Br18 -0.00066 0.00070 0.00146
Ba1 0.00148 -0.00181 0.00389
Ba2 -0.00113 0.00264 0.00336
Ba3 0.00662 0.01499 -0.01476
Ba4 0.00487 0.00343 0.00232
Ba5 0.00174 0.00218 -0.00467

Br9 moved by -0.00008 -0.01500 -0.00005
Mg1 0.01098 -0.01126 -0.00168
Mg2 0.00064 -0.00159 -0.00159
Mg3 0.00019 -0.00047 -0.00292
Mg4 -0.00178 0.00126 0.00052
Br1 -0.00119 -0.00031 0.00129
Br2 0.00168 -0.00067 -0.00631
Br3 0.00029 -0.00067 0.00190
Br4 -0.00282 -0.00307 -0.00235
Br5 0.00177 -0.00149 0.00021
Br6 0.00062 0.00034 -0.00149
Br7 -0.00012 -0.00105 -0.00080
Br8 0.00035 0.00202 0.00019
Br9 -0.00254 0.04895 -0.00487
Br10 -0.00290 0.00068 0.00243
Br11 -0.00153 0.00073 0.00137
Br12 0.00244 0.00017 0.00454
Br13 0.00151 -0.00989 0.00134
Br14 0.00166 0.00015 -0.00169
Br15 0.00056 -0.00344 -0.00083
Br16 0.00018 -0.00215 0.00273
Br17 0.00183 -0.00051 0.00098
Br18 -0.00124 -0.00032 0.00266
Ba1 0.00158 0.00192 0.00471
Ba2 -0.00178 -0.00192 0.00133
Ba3 -0.00654 -0.01452 0.01121
Ba4 -0.00547 -0.00464 -0.00867
Ba5 0.00163 0.00177 -0.00419

Br9 moved by 0.00271 0.00320 0.01440
Mg1 0.00003 0.00176 0.00769
Mg2 0.00089 -0.00266 -0.00383
Mg3 0.00001 -0.00103 -0.00548
Mg4 -0.00139 0.00090 -0.00087
Br1 -0.00104 -0.00018 0.00272
Br2 -0.00674 0.00472 0.00563
Br3 0.00057 -0.00048 0.00308
Br4 0.00331 0.00243 -0.00188
Br5 0.00172 -0.00161 0.00196
Br6 0.00047 0.00161 0.00014
Br7 -0.00012 -0.00168 0.00014
Br8 -0.00122 0.00140 0.00531
Br9 -0.01073 -0.00412 -0.04446
Br10 -0.00304 0.00099 0.00380
Br11 0.00248 -0.00077 -0.00344
Br12 0.00639 -0.00363 0.00403
Br13 -0.00024 0.00256 -0.00245
Br14 0.00179 0.00020 -0.00031
Br15 0.00109 0.00010 0.00069
Br16 0.00022 -0.00274 0.00233
Br17 0.00089 0.00084 0.00230
Br18 -0.00126 0.00017 0.00323
Ba1 0.00169 -0.00092 0.00461
Ba2 -0.00206 0.00134 0.00229
Ba3 -0.00453 -0.00759 0.01074
Ba4 0.00883 0.00617 0.01010
Ba5 0.00198 0.00221 -0.00807

Br9 moved by -0.00271 -0.00320 -0.01440
Mg1 0.00058 -0.00108 -0.00684
Mg2 0.00014 -0.00128 -0.00070
Mg3 0.00007 -0.00039 -0.00050
Mg4 -0.00183 0.00160 0.00338
Br1 -0.00113 -0.00030 0.00069
Br2 0.00525 -0.00461 -0.00944
Br3 0.00007 -0.00069 0.00078
Br4 -0.00244 -0.00317 0.00040
Br5 0.00189 -0.00150 -0.00149
Br6 0.00035 -0.00022 -0.00286
Br7 -0.00039 -0.00066 -0.00172
Br8 0.00086 0.00087 -0.00339
Br9 0.00938 0.00471 0.04578
Br10 -0.00240 0.00083 0.00096
Br11 -0.00132 0.00227 0.00161
Br12 -0.00696 0.00235 0.00048
Br13 -0.00056 -0.00298 0.00333
Br14 0.00170 0.00002 -0.00288
Br15 0.00068 -0.00083 0.00028
Br16 -0.00133 0.00250 -0.00419
Br17 0.00138 0.00015 -0.00003
Br18 -0.00065 0.00021 0.00091
Ba1 0.00136 0.00101 0.00404
Ba2 -0.00073 -0.00053 0.00266
Ba3 0.00443 0.00779 -0.01373
Ba4 -0.00979 -0.00777 -0.01673
Ba5 0.00138 0.00174 -0.00081

Br10 moved by 0.01500 -0.00001 0.00000
Mg1 0.00041 0.00038 0.00056
Mg2 0.00044 -0.00230 -0.00206
Mg3 0.00028 -0.00180 -0.00382
Mg4 0.02151 0.02379 0.00017
Br1 -0.00148 0.00008 0.00183
Br2 -0.00085 0.00120 -0.00050
Br3 0.00087 0.00024 0.00197
Br4 0.00059 -0.00019 -0.00084
Br5 0.00193 -0.00019 0.00105
Br6 0.03062 -0.00151 -0.00224
Br7 0.00260 -0.00293 -0.00003
Br8 0.00051 0.00171 -0.00072
Br9 -0.00094 0.00037 0.00021
Br10 -0.08912 -0.02337 0.01759
Br11 0.00078 0.00027 -0.00084
Br12 -0.00030 -0.00070 0.00211
Br13 -0.00053 -0.00013 0.00046
Br14 0.00773 0.00318 0.00533
Br15 0.00087 -0.00031 0.00036
Br16 0.00179 0.00491 -0.00769
Br17 0.00122 0.00090 0.00143
Br18 -0.00126 -0.00042 0.00184
Ba1 0.00755 -0.00292 0.01301
Ba2 -0.00229 0.00016 0.00258
Ba3 -0.00018 0.00016 -0.00107
Ba4 -0.00027 -0.00067 -0.00268
Ba5 0.01754 0.00008 -0.02802

Br10 moved by -0.01500 0.00001 0.00000
Mg1 0.00022 0.00031 0.00025
Mg2 0.00058 -0.00165 -0.00246
Mg3 -0.00020 0.00037 -0.00213
Mg4 -0.02334 -0.01979 0.00226
Br1 -0.00068 -0.00056 0.00157
Br2 -0.00045 -0.00118 -0.00344
Br3 -0.00024 -0.00141 0.00187
Br4 0.00024 -0.00059 -0.00062
Br5 0.00166 -0.00294 -0.00060
Br6 -0.02956 0.00269 -0.00066
Br7 -0.00315 0.00064 -0.00158
Br8 -0.00090 0.00055 0.00277
Br9 -0.00077 0.00001 0.00092
Br10 0.08256 0.02362 -0.01321
Br11 0.00030 0.00120 -0.00092
Br12 -0.00020 -0.00063 0.00241
Br13 -0.00028 -0.00023 0.00044
Br14 -0.00421 -0.00291 -0.00844
Br15 0.00090 -0.00040 0.00062
Br16 -0.00294 -0.00506 0.00576
Br17 0.00105 0.00011 0.00083
Br18 -0.00064 0.00081 0.00229
Ba1 -0.00460 0.00309 -0.00468
Ba2 -0.00062 0.00060 0.00208
Ba3 -0.00005 -0.00019 -0.00186
Ba4 -0.00013 -0.00040 -0.00345
Ba5 -0.01456 0.00392 0.01997

Br10 moved by 0.00008 0.01500 0.00005
Mg1 0.00007 0.00049 -0.00071
Mg2 0.00023 -0.00219 -0.00203
Mg3 -0.00013 -0.00156 -0.00404
Mg4 0.02195 0.02468 -0.00044
Br1 -0.00110 0.00030 0.00124
Br2 0.00183 0.00409 0.00496
Br3 0.00069 -0.00032 0.00198
Br4 0.00048 -0.00072 -0.00079
Br5 0.00231 0.00536 0.00160
Br6 0.00038 -0.00126 0.00028
Br7 -0.00233 0.00052 -0.00152
Br8 -0.00010 0.00112 0.00099
Br9 -0.00107 0.00042 0.00064
Br10 -0.02733 -0.03821 0.00233
Br11 0.00101 0.00146 -0.00089
Br12 -0.00027 -0.00067 0.00217
Br13 -0.00040 -0.00040 0.00038
Br14 0.00565 0.00050 0.00227
Br15 0.00095 -0.00028 0.00037
Br16 0.00330 0.00347 -0.00832
Br17 0.00110 0.00070 0.00110
Br18 -0.00109 0.00004 0.00199
Ba1 -0.00171 0.00440 -0.00218
Ba2 -0.00119 -0.00266 0.00191
Ba3 -0.00015 0.00000 -0.00135
Ba4 -0.00012 -0.00054 -0.00273
Ba5 -0.00298 0.00125 0.00080

Br10 moved by -0.00008 -0.01500 -0.00005
Mg1 0.00056 0.00019 0.00154
Mg2 0.00080 -0.00176 -0.00250
Mg3 0.00019 0.00016 -0.00195
Mg4 -0.02391 -0.02150 0.00289
Br1 -0.00106 -0.00078 0.00218
Br2 -0.00323 -0.00416 -0.00909
Br3 -0.00005 -0.00085 0.00188
Br4 0.00034 -0.00005 -0.00067
Br5 0.00135 -0.00844 -0.00111
Br6 0.00040 0.00275 -0.00299
Br7 0.00177 -0.00282 -0.00007
Br8 -0.00027 0.00115 0.00103
Br9 -0.00063 -0.00004 0.00048
Br10 0.02050 0.03945 0.00296
Br11 0.00007 -0.00001 -0.00088
Br12 -0.00023 -0.00065 0.00235
Br13 -0.00041 0.00004 0.00052
Br14 -0.00215 -0.00032 -0.00546
Br15 0.00083 -0.00043 0.00060
Br16 -0.00438 -0.00365 0.00633
Br17 0.00116 0.00030 0.00116
Br18 -0.00082 0.00034 0.00214
Ba1 0.00474 -0.00435 0.01074
Ba2 -0.00175 0.00341 0.00276
Ba3 -0.00008 -0.00002 -0.00157
Ba4 -0.00028 -0.00053 -0.00341
Ba5 0.00652 0.00259 -0.00986

Br10 moved by 0.00271 0.00320 0.01440
Mg1 0.00060 0.00090 -0.00209
Mg2 0.00094 -0.00198 -0.00356
Mg3 0.00045 -0.00232 -0.00268
Mg4 0.00751 0.01021 0.00632
Br1 -0.00092 -0.00097 0.00264
Br2 0.00251 0.00641 0.00584
Br3 -0.00010 -0.00109 0.00177
Br4 0.00090 0.00017 0.00036
Br5 0.00230 0.00046 -0.00203
Br6 0.00320 0.00049 -0.00531
Br7 0.00031 -0.00131 -0.00313
Br8 -0.00082 0.00054 0.00346
Br9 -0.00094 0.00022 0.00195
Br10 -0.00782 -0.01188 -0.05879
Br11 0.00044 -0.00022 0.00104
Br12 -0.00013 -0.00066 0.00355
Br13 -0.00089 -0.00015 0.00200
Br14 0.00879 0.00630 0.00481
Br15 0.00113 -0.00046 0.00178
Br16 -0.00530 -0.00641 0.00376
Br17 0.00143 0.00078 0.00263
Br18 -0.00104 0.00099 0.00303
Ba1 0.00847 -0.00381 0.01737
Ba2 -0.00096 0.00019 0.00376
Ba3 -0.00013 0.00007 -0.00461
Ba4 0.00010 -0.00075 -0.00628
Ba5 -0.02004 0.00428 0.02241

Br10 moved by -0.00271 -0.00320 -0.01440
Mg1 0.00002 -0.00023 0.00291
Mg2 0.00009 -0.00197 -0.00095
Mg3 -0.00037 0.00089 -0.00326
Mg4 -0.01067 -0.00770 -0.00400
Br1 -0.00125 0.00049 0.00077
Br2 -0.00395 -0.00664 -0.01002
Br3 0.00074 -0.00008 0.00208
Br4 -0.00009 -0.00095 -0.00182
Br5 0.00130 -0.00357 0.00247
Br6 -0.00252 0.00093 0.00264
Br7 -0.00081 -0.00105 0.00157
Br8 0.00044 0.00172 -0.00144
Br9 -0.00076 0.00016 -0.00082
Br10 0.00363 0.01344 0.06389
Br11 0.00063 0.00171 -0.00283
Br12 -0.00037 -0.00066 0.00096
Br13 0.00008 -0.00022 -0.00110
Br14 -0.00509 -0.00593 -0.00784
Br15 0.00064 -0.00025 -0.00081
Br16 0.00424 0.00632 -0.00567
Br17 0.00084 0.00023 -0.00037
Br18 -0.00087 -0.00061 0.00109
Ba1 -0.00592 0.00420 -0.00950
Ba2 -0.00196 0.00055 0.00085
Ba3 -0.00010 -0.00009 0.00170
Ba4 -0.00050 -0.00032 0.00016
Ba5 0.02257 -0.00038 -0.03065

Br11 moved by 0.01500 -0.00001 0.00000
Mg1 0.00880 0.01090 -0.00233
Mg2 0.00026 -0.00180 -0.00214
Mg3 0.00015 -0.00065 -0.00220
Mg4 -0.00166 0.00099 0.00210
Br1 -0.00119 -0.00028 0.00140
Br2 0.00171 0.00415 0.00188
Br3 0.00028 -0.00057 0.00164
Br4 0.00047 -0.00255 -0.00015
Br5 0.00193 -0.00144 -0.00047
Br6 -0.00007 0.00025 -0.00159
Br7 -0.00042 -0.00068 -0.00141
Br8 0.00016 0.00123 0.00055
Br9 0.01674 0.00227 -0.00129
Br10 -0.00248 0.00138 0.00213
Br11 -0.03939 -0.00794 0.00582
Br12 -0.00086 0.00003 0.00167
Br13 -0.00003 -0.00151 0.00049
Br14 0.00177 0.00012 -0.00193
Br15 0.00156 0.00059 0.00245
Br16 0.00372 0.00190 -0.00354
Br17 0.00143 0.00003 0.00052
Br18 -0.00089 0.00030 0.00186
Ba1 0.00401 -0.00581 0.00768
Ba2 -0.00105 -0.00027 0.00084
Ba3 -0.00075 -0.00066 -0.00141
Ba4 0.00407 -0.00181 -0.00888
Ba5 0.00169 0.00184 -0.00368

Br11 moved by -0.01500 0.00001 0.00000
Mg1 -0.00811 -0.00980 0.00304
Mg2 0.00077 -0.00215 -0.00238
Mg3 -0.00008 -0.00077 -0.00377
Mg4 -0.00158 0.00151 0.00041
Br1 -0.00097 -0.00020 0.00201
Br2 -0.00307 -0.00411 -0.00580
Br3 0.00035 -0.00059 0.00222
Br4 0.00037 0.00176 -0.00131
Br5 0.00168 -0.00167 0.00094
Br6 0.00090 0.00113 -0.00113
Br7 -0.00009 -0.00165 -0.00019
Br8 -0.00054 0.00103 0.00148
Br9 -0.01840 -0.00170 0.00225
Br10 -0.00296 0.00043 0.00262
Br11 0.04056 0.00888 -0.00737
Br12 0.00034 -0.00137 0.00287
Br13 -0.00078 0.00113 0.00041
Br14 0.00171 0.00010 -0.00127
Br15 0.00022 -0.00131 -0.00149
Br16 -0.00496 -0.00214 0.00173
Br17 0.00084 0.00097 0.00175
Br18 -0.00102 0.00009 0.00227
Ba1 -0.00102 0.00589 0.00095
Ba2 -0.00195 0.00108 0.00393
Ba3 0.00051 0.00063 -0.00150
Ba4 -0.00442 0.00070 0.00254
Ba5 0.00168 0.00210 -0.00519

Br11 moved by 0.00008 0.01500 0.00005
Mg1 0.00692 0.01567 -0.00172
Mg2 0.00041 -0.00183 -0.00288
Mg3 -0.00013 -0.00075 -0.00309
Mg4 -0.00153 0.00132 0.00211
Br1 -0.00106 -0.00029 0.00178
Br2 0.00486 0.00722 0.00425
Br3 0.00030 -0.00058 0.00181
Br4 -0.00175 0.00950 0.00016
Br5 0.00182 -0.00189 0.00055
Br6 0.00097 0.00170 -0.00157
Br7 0.00019 -0.00185 -0.00129
Br8 -0.00038 0.00054 0.00101
Br9 0.00078 0.00020 -0.00133
Br10 -0.00317 0.00165 0.00132
Br11 -0.00861 -0.05282 0.00494
Br12 0.00085 0.00217 -0.00400
Br13 -0.00174 0.00344 0.00127
Br14 0.00181 0.00003 -0.00164
Br15 0.00221 0.00078 0.00309
Br16 0.00147 0.00009 -0.00296
Br17 0.00130 0.00109 0.00134
Br18 -0.00107 0.00048 0.00203
Ba1 -0.00221 0.00627 -0.00175
Ba2 -0.00365 0.00465 0.00302
Ba3 0.00091 -0.00170 -0.00046
Ba4 -0.00107 0.00289 -0.00188
Ba5 0.00158 0.00201 -0.00411

Br11 moved by -0.00008 -0.01500 -0.00005
Mg1 -0.00541 -0.01344 0.00225
Mg2 0.00062 -0.00212 -0.00165
Mg3 0.00020 -0.00067 -0.00288
Mg4 -0.00171 0.00117 0.00040
Br1 -0.00110 -0.00019 0.00163
Br2 -0.00610 -0.00717 -0.00810
Br3 0.00033 -0.00059 0.00205
Br4 0.00250 -0.01009 -0.00161
Br5 0.00179 -0.00122 -0.00008
Br6 -0.00016 -0.00032 -0.00115
Br7 -0.00071 -0.00047 -0.00031
Br8 0.00000 0.00172 0.00103
Br9 -0.00253 0.00011 0.00247
Br10 -0.00225 0.00016 0.00347
Br11 0.00868 0.05294 -0.00697
Br12 -0.00132 -0.00349 0.00845
Br13 0.00096 -0.00385 -0.00041
Br14 0.00168 0.00019 -0.00155
Br15 -0.00045 -0.00148 -0.00215
Br16 -0.00261 -0.00025 0.00106
Br17 0.00097 -0.00008 0.00093
Br18 -0.00084 -0.00009 0.00211
Ba1 0.00545 -0.00661 0.01077
Ba2 0.00063 -0.00383 0.00177
Ba3 -0.00114 0.00171 -0.00246
Ba4 0.00068 -0.00399 -0.00429
Ba5 0.00180 0.00194 -0.00477

Br11 moved by 0.00271 0.00320 0.01440
Mg1 0.00164 0.00525 0.00668
Mg2 0.00067 -0.00176 -0.00476
Mg3 0.00000 -0.00098 -0.00580
Mg4 -0.00106 0.00135 -0.00023
Br1 -0.00099 -0.00027 0.00285
Br2 0.00512 0.00744 0.00132
Br3 0.00050 -0.00069 0.00306
Br4 -0.00018 0.00073 -0.00340
Br5 0.00166 -0.00163 0.00186
Br6 0.00043 0.00100 -0.00026
Br7 -0.00077 -0.00201 0.00158
Br8 -0.00097 0.00058 0.00238
Br9 0.00012 -0.00159 -0.00171
Br10 -0.00274 0.00114 0.00403
Br11 -0.00223 -0.00616 -0.03953
Br12 -0.00136 -0.00523 0.00634
Br13 -0.00059 0.00132 -0.00149
Br14 0.00166 0.00024 -0.00018
Br15 0.00338 0.00233 0.00493
Br16 -0.00227 -0.00112 -0.00048
Br17 0.00097 0.00145 0.00299
Br18 -0.00121 0.00052 0.00335
Ba1 0.00422 -0.00683 0.01281
Ba2 -0.00344 0.00226 0.00702
Ba3 -0.00055 0.00020 -0.00050
Ba4 -0.00380 0.00022 0.00486
Ba5 0.00177 0.00224 -0.00771

Br11 moved by -0.00271 -0.00320 -0.01440
Mg1 -0.00104 -0.00456 -0.00593
Mg2 0.00036 -0.00219 0.00025
Mg3 0.00008 -0.00044 -0.00016
Mg4 -0.00216 0.00115 0.00276
Br1 -0.00118 -0.00020 0.00056
Br2 -0.00634 -0.00727 -0.00520
Br3 0.00014 -0.00047 0.00079
Br4 0.00101 -0.00156 0.00193
Br5 0.00196 -0.00148 -0.00140
Br6 0.00039 0.00039 -0.00247
Br7 0.00025 -0.00034 -0.00313
Br8 0.00060 0.00170 -0.00035
Br9 -0.00191 0.00195 0.00290
Br10 -0.00270 0.00068 0.00072
Br11 0.00312 0.00780 0.03810
Br12 0.00089 0.00397 -0.00185
Br13 -0.00022 -0.00170 0.00240
Br14 0.00182 -0.00003 -0.00303
Br15 -0.00169 -0.00315 -0.00411
Br16 0.00114 0.00094 -0.00144
Br17 0.00130 -0.00047 -0.00074
Br18 -0.00070 -0.00014 0.00078
Ba1 -0.00112 0.00671 -0.00410
Ba2 0.00033 -0.00138 -0.00215
Ba3 0.00032 -0.00019 -0.00246
Ba4 0.00374 -0.00144 -0.01153
Ba5 0.00159 0.00171 -0.00115

Br12 moved by 0.01500 -0.00001 0.00000
Mg1 0.00550 -0.00053 0.00309
Mg2 -0.00035 -0.00105 -0.00249
Mg3 0.00059 -0.00055 -0.00318
Mg4 -0.00165 0.00126 0.00089
Br1 -0.00096 -0.00034 0.00172
Br2 -0.00097 0.00012 -0.00167
Br3 0.00040 -0.00067 0.00174
Br4 0.00126 -0.00185 -0.00500
Br5 0.00174 -0.00155 0.00048
Br6 0.00041 0.00070 -0.00135
Br7 -0.00021 -0.00119 -0.00070
Br8 0.00387 -0.00031 -0.00107
Br9 0.00758 -0.00260 0.00663
Br10 -0.00276 0.00089 0.00252
Br11 -0.00005 0.00185 -0.00221
Br12 -0.04306 0.01499 -0.00344
Br13 0.00223 0.00364 0.00322
Br14 0.00167 0.00011 -0.00146
Br15 0.00072 -0.00099 0.00060
Br16 -0.00042 -0.00024 -0.00049
Br17 0.00348 0.00205 -0.00004
Br18 -0.00037 -0.00092 0.00380
Ba1 0.00231 0.00025 0.00401
Ba2 -0.00204 -0.00036 0.00173
Ba3 0.01642 -0.00743 -0.00133
Ba4 0.00317 -0.00685 -0.00137
Ba5 0.00146 0.00158 -0.00461

Br12 moved by -0.01500 0.00001 0.00000
Mg1 -0.00488 0.00124 -0.00216
Mg2 0.00137 -0.00290 -0.00203
Mg3 -0.00051 -0.00087 -0.00277
Mg4 -0.00158 0.00125 0.00163
Br1 -0.00120 -0.00013 0.00169
Br2 -0.00037 -0.00011 -0.00229
Br3 0.00024 -0.00050 0.00211
Br4 -0.00041 0.00107 0.00355
Br5 0.00187 -0.00156 -0.00002
Br6 0.00041 0.00068 -0.00138
Br7 -0.00031 -0.00114 -0.00090
Br8 -0.00419 0.00249 0.00304
Br9 -0.00918 0.00289 -0.00535
Br10 -0.00267 0.00093 0.00224
Br11 0.00115 -0.00032 0.00038
Br12 0.04380 -0.01676 0.00780
Br13 -0.00308 -0.00395 -0.00227
Br14 0.00181 0.00010 -0.00174
Br15 0.00107 0.00030 0.00038
Br16 -0.00070 0.00006 -0.00142
Br17 -0.00122 -0.00098 0.00227
Br18 -0.00154 0.00132 0.00030
Ba1 0.00075 -0.00015 0.00461
Ba2 -0.00089 0.00110 0.00294
Ba3 -0.01803 0.00788 -0.00157
Ba4 -0.00360 0.00568 -0.00479
Ba5 0.00191 0.00237 -0.00424

Br12 moved by 0.00008 0.01500 0.00005
Mg1 -0.00094 0.00471 -0.00072
Mg2 -0.00001 -0.00318 -0.00253
Mg3 0.00008 -0.00115 -0.00281
Mg4 -0.00159 0.00122 0.00118
Br1 -0.00106 0.00049 0.00238
Br2 -0.00053 -0.00031 -0.00196
Br3 0.00039 -0.00028 0.00170
Br4 -0.00155 0.00031 0.00379
Br5 0.00182 -0.00149 0.00032
Br6 0.00043 0.00074 -0.00119
Br7 -0.00019 -0.00108 -0.00088
Br8 -0.00195 0.00136 0.00214
Br9 -0.00420 -0.00063 -0.00170
Br10 -0.00275 0.00090 0.00239
Br11 0.00123 0.00357 -0.00640
Br12 0.01500 -0.04851 0.00596
Br13 0.00306 0.00766 0.00426
Br14 0.00182 0.00009 -0.00153
Br15 0.00140 0.00165 0.00051
Br16 -0.00034 0.00024 -0.00081
Br17 0.00311 0.00506 -0.00005
Br18 -0.00162 0.00107 0.00033
Ba1 0.00169 -0.00118 0.00382
Ba2 -0.00157 0.00147 0.00265
Ba3 -0.00572 0.00247 -0.00076
Ba4 -0.00772 0.02244 -0.00536
Ba5 0.00169 0.00236 -0.00475

Br12 moved by -0.00008 -0.01500 -0.00005
Mg1 0.00157 -0.00402 0.00150
Mg2 0.00103 -0.00078 -0.00198
Mg3 0.00000 -0.00027 -0.00315
Mg4 -0.00163 0.00129 0.00134
Br1 -0.00111 -0.00097 0.00101
Br2 -0.00080 0.00031 -0.00200
Br3 0.00025 -0.00088 0.00215
Br4 0.00237 -0.00111 -0.00525
Br5 0.00179 -0.00162 0.00014
Br6 0.00039 0.00064 -0.00154
Br7 -0.00032 -0.00126 -0.00071
Br8 0.00158 0.00092 -0.00012
Br9 0.00248 0.00105 0.00282
Br10 -0.00268 0.00092 0.00236
Br11 -0.00016 -0.00209 0.00469
Br12 -0.01618 0.04865 -0.00155
Br13 -0.00379 -0.00800 -0.00324
Br14 0.00167 0.00013 -0.00168
Br15 0.00034 -0.00236 0.00046
Br16 -0.00079 -0.00042 -0.00110
Br17 -0.00076 -0.00400 0.00222
Br18 -0.00030 -0.00069 0.00378
Ba1 0.00137 0.00129 0.00480
Ba2 -0.00135 -0.00073 0.00202
Ba3 0.00549 -0.00250 -0.00220
Ba4 0.00787 -0.02507 -0.00067
Ba5 0.00167 0.00159 -0.00411

Br12 moved by 0.00271 0.00320 0.01440
Mg1 0.00501 0.00080 0.02752
Mg2 0.00020 -0.00240 -0.00185
Mg3 0.00073 -0.00125 -0.00468
Mg4 -0.00146 0.00111 -0.00085
Br1 -0.00123 0.00090 0.00285
Br2 -0.00032 -0.00002 -0.00112
Br3 0.00071 -0.00068 0.00274
Br4 -0.00374 0.00279 0.00524
Br5 0.00167 -0.00144 0.00187
Br6 0.00047 0.00093 0.00000
Br7 -0.00031 -0.00129 0.00033
Br8 -0.00154 0.00259 0.00190
Br9 0.00555 -0.00271 0.00238
Br10 -0.00288 0.00081 0.00375
Br11 -0.00001 -0.00448 0.00325
Br12 -0.01043 -0.00451 -0.05088
Br13 0.00433 0.00786 0.00254
Br14 0.00177 0.00018 -0.00081
Br15 0.00092 0.00010 -0.00073
Br16 -0.00064 0.00003 0.00027
Br17 0.00013 -0.00069 0.00112
Br18 0.00054 -0.00180 0.00476
Ba1 0.00109 0.00013 0.00174
Ba2 -0.00116 0.00070 -0.00035
Ba3 -0.00106 0.00063 0.00422
Ba4 0.00015 -0.00030 0.00230
Ba5 0.00146 0.00200 -0.00752

Br12 moved by -0.00271 -0.00320 -0.01440
Mg1 -0.00386 -0.00009 -0.02431
Mg2 0.00085 -0.00155 -0.00269
Mg3 -0.00067 -0.00016 -0.00129
Mg4 -0.00177 0.00139 0.00336
Br1 -0.00093 -0.00141 0.00053
Br2 -0.00102 0.00002 -0.00284
Br3 -0.00007 -0.00049 0.00112
Br4 0.00446 -0.00350 -0.00659
Br5 0.00194 -0.00167 -0.00141
Br6 0.00035 0.00045 -0.00273
Br7 -0.00021 -0.00105 -0.00192
Br8 0.00116 -0.00034 0.00014
Br9 -0.00718 0.00305 -0.00124
Br10 -0.00256 0.00100 0.00101
Br11 0.00107 0.00590 -0.00499
Br12 0.00926 0.00292 0.05286
Br13 -0.00504 -0.00807 -0.00158
Br14 0.00171 0.00004 -0.00238
Br15 0.00085 -0.00082 0.00171
Br16 -0.00048 -0.00021 -0.00218
Br17 0.00213 0.00168 0.00118
Br18 -0.00250 0.00225 -0.00069
Ba1 0.00196 -0.00003 0.00687
Ba2 -0.00176 0.00004 0.00501
Ba3 0.00095 -0.00067 -0.00716
Ba4 -0.00058 -0.00064 -0.00844
Ba5 0.00191 0.00195 -0.00135

Br13 moved by 0.01500 -0.00001 0.00000
Mg1 0.00680 0.00736 -0.00189
Mg2 0.00051 -0.00209 -0.00155
Mg3 0.00010 -0.00073 -0.00210
Mg4 -0.00182 0.00144 0.00140
Br1 -0.00107 -0.00002 0.00142
Br2 -0.00107 0.00077 -0.00278
Br3 0.00033 -0.00052 0.00154
Br4 0.01714 0.00155 -0.00276
Br5 0.00184 -0.00149 -0.00014
Br6 0.00058 0.00077 -0.00182
Br7 0.00020 -0.00150 -0.00135
Br8 -0.00060 0.00048 0.00065
Br9 -0.00101 -0.00176 0.00119
Br10 -0.00284 0.00091 0.00190
Br11 0.00091 -0.00061 -0.00085
Br12 0.00242 0.00271 0.00587
Br13 -0.03807 -0.00168 0.00963
Br14 0.00178 0.00000 -0.00199
Br15 0.00382 0.00107 -0.00102
Br16 0.00013 0.00089 0.00089
Br17 0.00062 0.00093 0.00026
Br18 -0.00073 0.00023 0.00151
Ba1 0.00445 -0.00110 0.00040
Ba2 -0.00185 -0.00027 0.00267
Ba3 0.00358 -0.00350 -0.00733
Ba4 0.00217 -0.00582 -0.00022
Ba5 0.00164 0.00197 -0.00355

Br13 moved by -0.01500 0.00001 0.00000
Mg1 -0.00624 -0.00701 0.00279
Mg2 0.00053 -0.00186 -0.00296
Mg3 -0.00003 -0.00069 -0.00387
Mg4 -0.00141 0.00106 0.00112
Br1 -0.00109 -0.00046 0.00198
Br2 -0.00024 -0.00074 -0.00120
Br3 0.00031 -0.00065 0.00231
Br4 -0.01642 -0.00251 0.00146
Br5 0.00177 -0.00162 0.00060
Br6 0.00024 0.00062 -0.00091
Br7 -0.00072 -0.00083 -0.00024
Br8 0.00021 0.00177 0.00137
Br9 -0.00072 0.00215 -0.00006
Br10 -0.00259 0.00090 0.00286
Br11 0.00016 0.00210 -0.00092
Br12 -0.00289 -0.00408 -0.00137
Br13 0.03711 0.00192 -0.00881
Br14 0.00170 0.00022 -0.00122
Br15 -0.00199 -0.00174 0.00193
Br16 -0.00126 -0.00106 -0.00278
Br17 0.00164 0.00008 0.00202
Br18 -0.00118 0.00016 0.00262
Ba1 -0.00143 0.00124 0.00836
Ba2 -0.00107 0.00101 0.00198
Ba3 -0.00363 0.00330 0.00416
Ba4 -0.00251 0.00475 -0.00591
Ba5 0.00173 0.00198 -0.00532

Br13 moved by 0.00008 0.01500 0.00005
Mg1 0.00342 0.00994 -0.00097
Mg2 0.00061 -0.00203 -0.00137
Mg3 0.00027 -0.00058 -0.00252
Mg4 -0.00162 0.00144 0.00070
Br1 -0.00127 -0.00015 0.00118
Br2 0.00041 0.00326 -0.00760
Br3 0.00035 -0.00052 0.00188
Br4 0.00269 -0.00023 -0.00261
Br5 0.00170 -0.00141 0.00006
Br6 0.00023 0.00015 -0.00134
Br7 -0.00013 -0.00062 -0.00056
Br8 0.00050 0.00232 0.00090
Br9 -0.00271 0.00988 0.00162
Br10 -0.00267 0.00069 0.00246
Br11 -0.00079 0.00440 0.00013
Br12 0.00353 0.00714 0.00809
Br13 -0.00203 -0.05022 0.00463
Br14 0.00169 0.00009 -0.00178
Br15 0.00190 -0.00044 -0.00102
Br16 0.00063 0.00108 0.00145
Br17 0.00143 -0.00019 0.00045
Br18 -0.00101 -0.00026 0.00228
Ba1 0.00075 0.00309 0.00523
Ba2 -0.00081 -0.00114 0.00314
Ba3 -0.00461 0.00613 0.00153
Ba4 -0.00418 0.00630 -0.01163
Ba5 0.00170 0.00187 -0.00432

Br13 moved by -0.00008 -0.01500 -0.00005
Mg1 -0.00352 -0.01061 0.00206
Mg2 0.00043 -0.00192 -0.00315
Mg3 -0.00021 -0.00084 -0.00345
Mg4 -0.00161 0.00106 0.00182
Br1 -0.00090 -0.00033 0.00222
Br2 -0.00176 -0.00327 0.00372
Br3 0.00029 -0.00065 0.00197
Br4 -0.00183 -0.00048 0.00114
Br5 0.00192 -0.00170 0.00039
Br6 0.00059 0.00123 -0.00139
Br7 -0.00038 -0.00172 -0.00104
Br8 -0.00087 -0.00005 0.00113
Br9 0.00107 -0.00967 -0.00050
Br10 -0.00277 0.00113 0.00230
Br11 0.00183 -0.00288 -0.00187
Br12 -0.00412 -0.00851 -0.00366
Br13 0.00200 0.05091 -0.00340
Br14 0.00180 0.00013 -0.00142
Br15 -0.00013 -0.00028 0.00199
Br16 -0.00174 -0.00127 -0.00332
Br17 0.00084 0.00118 0.00184
Br18 -0.00090 0.00064 0.00185
Ba1 0.00228 -0.00296 0.00342
Ba2 -0.00210 0.00186 0.00151
Ba3 0.00455 -0.00625 -0.00464
Ba4 0.00357 -0.00682 0.00502
Ba5 0.00167 0.00208 -0.00454

Br13 moved by 0.00271 0.00320 0.01440
Mg1 0.00130 0.00475 0.00627
Mg2 0.00121 -0.00171 -0.00363
Mg3 -0.00046 -0.00081 -0.00608
Mg4 -0.00131 0.00142 -0.00101
Br1 -0.00093 -0.00031 0.00258
Br2 -0.00176 -0.00431 0.00171
Br3 0.00025 -0.00098 0.00326
Br4 0.00093 -0.00216 -0.00298
Br5 0.00174 -0.00142 0.00180
Br6 0.00007 0.00033 -0.00007
Br7 -0.00075 -0.00037 0.00085
Br8 -0.00039 0.00143 0.00203
Br9 -0.00132 0.00111 -0.00179
Br10 -0.00272 0.00079 0.00388
Br11 0.00037 0.00209 -0.00280
Br12 0.00363 0.00513 0.00489
Br13 0.00128 -0.00743 -0.04056
Br14 0.00170 0.00040 -0.00026
Br15 0.00003 -0.00093 0.00075
Br16 0.00166 0.00250 0.00290
Br17 0.00133 -0.00035 0.00593
Br18 -0.00124 0.00024 0.00308
Ba1 -0.00170 0.00149 0.01105
Ba2 -0.00160 0.00035 0.00267
Ba3 -0.00525 0.00409 0.00685
Ba4 0.00208 -0.00746 0.00610
Ba5 0.00184 0.00211 -0.00742

Br13 moved by -0.00271 -0.00320 -0.01440
Mg1 -0.00066 -0.00406 -0.00538
Mg2 -0.00018 -0.00224 -0.00091
Mg3 0.00054 -0.00062 0.00011
Mg4 -0.00192 0.00109 0.00351
Br1 -0.00123 -0.00017 0.00083
Br2 0.00040 0.00425 -0.00563
Br3 0.00039 -0.00018 0.00059
Br4 -0.00003 0.00140 0.00146
Br5 0.00187 -0.00169 -0.00134
Br6 0.00074 0.00104 -0.00265
Br7 0.00023 -0.00194 -0.00242
Br8 0.00000 0.00083 0.00001
Br9 -0.00039 -0.00068 0.00292
Br10 -0.00271 0.00102 0.00089
Br11 0.00071 -0.00061 0.00102
Br12 -0.00422 -0.00660 -0.00045
Br13 -0.00209 0.00691 0.04123
Br14 0.00178 -0.00019 -0.00293
Br15 0.00175 0.00022 0.00023
Br16 -0.00272 -0.00259 -0.00468
Br17 0.00094 0.00138 -0.00380
Br18 -0.00067 0.00015 0.00106
Ba1 0.00446 -0.00124 -0.00196
Ba2 -0.00131 0.00037 0.00202
Ba3 0.00529 -0.00429 -0.00998
Ba4 -0.00251 0.00660 -0.01228
Ba5 0.00153 0.00184 -0.00146

Br14 moved by 0.01500 -0.00001 0.00000
Mg1 0.00027 0.00031 0.00029
Mg2 -0.00007 -0.00009 -0.00287
Mg3 0.00319 -0.00414 -0.00245
Mg4 0.00254 -0.00033 0.00168
Br1 0.00018 -0.00074 0.00195
Br2 -0.00032 0.00008 -0.00156
Br3 0.00024 -0.00010 0.00237
Br4 0.00045 -0.00045 -0.00081
Br5 0.00329 -0.00892 0.00698
Br6 0.00076 -0.00088 -0.00400
Br7 0.00087 0.00073 -0.00497
Br8 0.00026 0.00011 0.00270
Br9 -0.00086 0.00027 0.00060
Br10 0.00325 0.00474 0.00755
Br11 0.00057 0.00080 -0.00098
Br12 -0.00032 -0.00059 0.00229
Br13 -0.00037 -0.00024 0.00041
Br14 -0.05095 0.02449 -0.00291
Br15 0.00081 -0.00075 0.00024
Br16 -0.00080 0.00006 -0.00084
Br17 0.00090 0.00091 0.00184
Br18 0.00933 -0.00332 -0.00374
Ba1 0.00072 0.00063 0.00450
Ba2 -0.00019 0.00054 0.00198
Ba3 -0.00031 -0.00062 -0.00101
Ba4 -0.00002 -0.00027 -0.00321
Ba5 0.02656 -0.01220 -0.00603

Br14 moved by -0.01500 0.00001 0.00000
Mg1 0.00035 0.00038 0.00052
Mg2 0.00112 -0.00387 -0.00165
Mg3 -0.00311 0.00282 -0.00346
Mg4 -0.00576 0.00279 0.00084
Br1 -0.00233 0.00022 0.00147
Br2 -0.00102 -0.00008 -0.00239
Br3 0.00037 -0.00110 0.00147
Br4 0.00037 -0.00032 -0.00065
Br5 0.00039 0.00583 -0.00654
Br6 0.00005 0.00227 0.00127
Br7 -0.00140 -0.00304 0.00336
Br8 -0.00064 0.00214 -0.00065
Br9 -0.00084 0.00011 0.00054
Br10 -0.00869 -0.00296 -0.00293
Br11 0.00051 0.00067 -0.00078
Br12 -0.00018 -0.00074 0.00223
Br13 -0.00045 -0.00013 0.00048
Br14 0.05317 -0.02357 -0.00022
Br15 0.00096 0.00004 0.00074
Br16 -0.00032 -0.00024 -0.00105
Br17 0.00134 0.00007 0.00037
Br18 -0.01146 0.00384 0.00806
Ba1 0.00233 -0.00053 0.00410
Ba2 -0.00273 0.00021 0.00266
Ba3 0.00009 0.00060 -0.00192
Ba4 -0.00038 -0.00079 -0.00293
Ba5 -0.02177 0.01538 -0.00294

Br14 moved by 0.00008 0.01500 0.00005
Mg1 0.00039 0.00044 0.00028
Mg2 -0.00069 -0.00362 -0.00271
Mg3 -0.00605 0.02810 -0.00089
Mg4 -0.00278 0.00727 -0.00331
Br1 -0.00083 0.00263 0.00106
Br2 -0.00101 0.00050 -0.00196
Br3 0.00334 0.00482 0.00192
Br4 0.00041 -0.00023 -0.00050
Br5 -0.00394 0.00776 -0.01055
Br6 -0.00086 0.00342 0.00363
Br7 0.00107 -0.00136 -0.00293
Br8 -0.00111 0.00276 -0.00109
Br9 -0.00083 0.00015 0.00067
Br10 0.00038 0.00134 0.00812
Br11 0.00055 0.00065 -0.00072
Br12 -0.00024 -0.00068 0.00234
Br13 -0.00052 -0.00021 0.00079
Br14 0.02576 -0.06233 -0.00449
Br15 0.00117 0.00009 0.00047
Br16 -0.00064 -0.00070 -0.00102
Br17 0.00270 0.00422 0.00830
Br18 -0.00575 -0.00001 0.00468
Ba1 0.00161 0.00125 0.00306
Ba2 -0.00238 -0.00115 0.00322
Ba3 -0.00037 0.00095 -0.00200
Ba4 -0.00013 -0.00148 -0.00319
Ba5 -0.00927 0.00539 -0.00318

Br14 moved by -0.00008 -0.01500 -0.00005
Mg1 0.00023 0.00024 0.00053
Mg2 0.00172 -0.00032 -0.00182
Mg3 0.00542 -0.02713 -0.00462
Mg4 -0.00047 -0.00481 0.00586
Br1 -0.00137 -0.00316 0.00236
Br2 -0.00033 -0.00049 -0.00198
Br3 -0.00265 -0.00590 0.00193
Br4 0.00041 -0.00054 -0.00096
Br5 0.00743 -0.01075 0.01082
Br6 0.00170 -0.00203 -0.00641
Br7 -0.00159 -0.00100 0.00136
Br8 0.00075 -0.00051 0.00315
Br9 -0.00087 0.00023 0.00046
Br10 -0.00581 0.00052 -0.00339
Br11 0.00053 0.00082 -0.00104
Br12 -0.00026 -0.00064 0.00218
Br13 -0.00030 -0.00016 0.00011
Br14 -0.02165 0.06002 0.00087
Br15 0.00060 -0.00080 0.00051
Br16 -0.00048 0.00052 -0.00088
Br17 -0.00041 -0.00320 -0.00594
Br18 0.00382 0.00036 -0.00054
Ba1 0.00144 -0.00115 0.00553
Ba2 -0.00054 0.00189 0.00142
Ba3 0.00014 -0.00098 -0.00093
Ba4 -0.00027 0.00041 -0.00295
Ba5 0.01279 -0.00143 -0.00565

Br14 moved by 0.00271 0.00320 0.01440
Mg1 0.00045 0.00048 -0.00179
Mg2 -0.00067 -0.00333 -0.00138
Mg3 -0.00050 0.00504 0.00230
Mg4 -0.00066 -0.00006 0.02364
Br1 -0.00130 0.00016 0.00095
Br2 -0.00070 0.00014 -0.00050
Br3 0.00093 0.00138 0.00065
Br4 0.00056 -0.00032 0.00067
Br5 0.00512 -0.00930 0.00149
Br6 -0.00139 0.00447 0.00277
Br7 -0.00288 -0.00336 0.00292
Br8 0.00140 -0.00088 0.00273
Br9 -0.00081 0.00028 0.00185
Br10 0.00552 0.00528 0.00873
Br11 0.00023 0.00069 0.00063
Br12 -0.00013 -0.00059 0.00302
Br13 -0.00079 -0.00038 0.00196
Br14 -0.00359 -0.01126 -0.05894
Br15 0.00168 -0.00035 0.00140
Br16 -0.00038 -0.00018 -0.00001
Br17 0.00333 0.00827 0.01153
Br18 -0.00522 0.00184 0.00346
Ba1 0.00162 0.00034 0.00105
Ba2 -0.00178 0.00018 -0.00003
Ba3 -0.00061 0.00073 -0.00429
Ba4 0.00041 -0.00161 -0.00552
Ba5 0.00015 0.00234 0.00073

Br14 moved by -0.00271 -0.00320 -0.01440
Mg1 0.00017 0.00021 0.00261
Mg2 0.00169 -0.00062 -0.00312
Mg3 0.00050 -0.00634 -0.00834
Mg4 -0.00272 0.00283 -0.02324
Br1 -0.00086 -0.00062 0.00244
Br2 -0.00063 -0.00014 -0.00345
Br3 -0.00029 -0.00256 0.00320
Br4 0.00026 -0.00045 -0.00213
Br5 -0.00152 0.00624 -0.00099
Br6 0.00226 -0.00317 -0.00559
Br7 0.00240 0.00105 -0.00452
Br8 -0.00174 0.00309 -0.00067
Br9 -0.00089 0.00010 -0.00072
Br10 -0.01117 -0.00359 -0.00414
Br11 0.00085 0.00079 -0.00239
Br12 -0.00037 -0.00074 0.00149
Br13 -0.00002 0.00001 -0.00106
Br14 0.00754 0.01095 0.05788
Br15 0.00010 -0.00036 -0.00043
Br16 -0.00074 0.00000 -0.00189
Br17 -0.00101 -0.00702 -0.00899
Br18 0.00331 -0.00146 0.00064
Ba1 0.00143 -0.00024 0.00757
Ba2 -0.00114 0.00057 0.00468
Ba3 0.00037 -0.00074 0.00138
Ba4 -0.00080 0.00053 -0.00061
Ba5 0.00303 0.00168 -0.00961

Br15 moved by 0.01500 -0.00001 0.00000
Mg1 -0.00039 -0.00058 0.00018
Mg2 0.00627 -0.00126 0.00392
Mg3 -0.00098 0.00061 -0.00460
Mg4 -0.00167 0.00133 0.00069
Br1 -0.00029 0.00055 -0.00205
Br2 -0.00049 0.00025 -0.00197
Br3 0.00026 -0.00076 0.00237
Br4 0.00047 -0.00074 -0.00037
Br5 0.00188 -0.00172 0.00043
Br6 0.00041 0.00076 -0.00109
Br7 -0.00028 -0.00124 -0.00053
Br8 0.00272 -0.00477 0.00462
Br9 0.00102 0.00054 0.00036
Br10 -0.00273 0.00097 0.00263
Br11 0.00121 0.00207 0.00135
Br12 -0.00044 -0.00012 0.00221
Br13 0.00248 0.00079 -0.00119
Br14 0.00167 0.00039 -0.00083
Br15 -0.04089 -0.01516 -0.01327
Br16 -0.00060 -0.00014 -0.00078
Br17 0.01099 0.00308 0.00733
Br18 -0.00151 -0.00046 0.00138
Ba1 0.00133 0.00046 0.00395
Ba2 -0.00124 0.00023 0.00177
Ba3 0.00320 0.00641 0.00023
Ba4 0.01503 0.00679 -0.00149
Ba5 0.00256 0.00171 -0.00524

Br15 moved by -0.01500 0.00001 0.00000
Mg1 0.00103 0.00127 0.00064
Mg2 -0.00522 -0.00266 -0.00860
Mg3 0.00107 -0.00204 -0.00135
Mg4 -0.00156 0.00117 0.00182
Br1 -0.00191 -0.00103 0.00544
Br2 -0.00084 -0.00024 -0.00197
Br3 0.00038 -0.00041 0.00149
Br4 0.00034 -0.00003 -0.00110
Br5 0.00173 -0.00139 0.00004
Br6 0.00040 0.00062 -0.00163
Br7 -0.00023 -0.00109 -0.00105
Br8 -0.00306 0.00709 -0.00265
Br9 -0.00270 -0.00011 0.00079
Br10 -0.00270 0.00085 0.00214
Br11 -0.00013 -0.00057 -0.00308
Br12 -0.00008 -0.00118 0.00230
Br13 -0.00333 -0.00122 0.00214
Br14 0.00181 -0.00018 -0.00237
Br15 0.04161 0.01405 0.01436
Br16 -0.00052 -0.00005 -0.00111
Br17 -0.00888 -0.00216 -0.00525
Br18 -0.00042 0.00090 0.00282
Ba1 0.00172 -0.00036 0.00464
Ba2 -0.00168 0.00050 0.00287
Ba3 -0.00341 -0.00653 -0.00311
Ba4 -0.01425 -0.00743 -0.00456
Ba5 0.00080 0.00223 -0.00364

Br15 moved by 0.00008 0.01500 0.00005
Mg1 0.00060 -0.00075 0.00064
Mg2 0.00170 0.00203 -0.00203
Mg3 0.00017 0.00083 -0.00392
Mg4 -0.00169 0.00129 0.00132
Br1 0.00049 -0.00047 -0.00174
Br2 -0.00076 0.00029 -0.00194
Br3 0.00031 -0.00091 0.00199
Br4 0.00009 0.00077 -0.00257
Br5 0.00174 -0.00169 0.00013
Br6 0.00040 0.00068 -0.00144
Br7 -0.00026 -0.00121 -0.00079
Br8 -0.00534 0.01073 -0.00435
Br9 -0.00102 0.00326 0.00042
Br10 -0.00267 0.00098 0.00225
Br11 0.00151 0.00187 0.00158
Br12 -0.00088 0.00134 0.00241
Br13 0.00101 -0.00026 -0.00040
Br14 0.00135 0.00055 -0.00161
Br15 -0.01370 -0.04679 0.00106
Br16 -0.00060 -0.00009 -0.00106
Br17 0.00482 -0.00009 0.00362
Br18 -0.00154 0.00302 0.00756
Ba1 0.00156 0.00055 0.00458
Ba2 -0.00141 -0.00001 0.00238
Ba3 0.00712 0.02143 -0.00079
Ba4 0.00568 0.00188 -0.00364
Ba5 0.00132 0.00077 -0.00368

Br15 moved by -0.00008 -0.01500 -0.00005
Mg1 0.00003 0.00142 0.00017
Mg2 -0.00066 -0.00598 -0.00239
Mg3 -0.00010 -0.00225 -0.00207
Mg4 -0.00154 0.00121 0.00119
Br1 -0.00266 -0.00003 0.00516
Br2 -0.00058 -0.00029 -0.00201
Br3 0.00033 -0.00026 0.00187
Br4 0.00074 -0.00156 0.00114
Br5 0.00187 -0.00141 0.00034
Br6 0.00041 0.00071 -0.00128
Br7 -0.00025 -0.00112 -0.00080
Br8 0.00484 -0.00840 0.00622
Br9 -0.00073 -0.00288 0.00076
Br10 -0.00276 0.00083 0.00251
Br11 -0.00041 -0.00039 -0.00332
Br12 0.00041 -0.00267 0.00211
Br13 -0.00183 -0.00009 0.00130
Br14 0.00214 -0.00034 -0.00159
Br15 0.01611 0.04750 -0.00016
Br16 -0.00053 -0.00009 -0.00084
Br17 -0.00254 0.00112 -0.00136
Br18 -0.00036 -0.00263 -0.00349
Ba1 0.00149 -0.00044 0.00402
Ba2 -0.00151 0.00074 0.00226
Ba3 -0.00789 -0.02293 -0.00210
Ba4 -0.00606 -0.00295 -0.00245
Ba5 0.00204 0.00318 -0.00520

Br15 moved by 0.00271 0.00320 0.01440
Mg1 -0.00002 0.00027 0.00105
Mg2 0.00825 -0.00110 0.03120
Mg3 0.00079 -0.00069 -0.00522
Mg4 -0.00142 0.00118 -0.00074
Br1 -0.00378 -0.00249 0.00575
Br2 -0.00017 0.00028 -0.00086
Br3 0.00068 -0.00071 0.00252
Br4 0.00055 -0.00257 0.00164
Br5 0.00168 -0.00153 0.00180
Br6 0.00045 0.00095 -0.00005
Br7 -0.00033 -0.00135 0.00035
Br8 0.00349 -0.00490 0.00128
Br9 -0.00144 0.00216 0.00058
Br10 -0.00284 0.00082 0.00374
Br11 0.00280 0.00377 0.00372
Br12 -0.00032 -0.00010 0.00103
Br13 -0.00100 -0.00146 0.00081
Br14 0.00141 0.00023 -0.00050
Br15 -0.02254 -0.01228 -0.06024
Br16 -0.00048 -0.00016 -0.00016
Br17 0.00873 0.00264 0.00351
Br18 -0.00171 0.00647 0.00895
Ba1 0.00125 0.00019 0.00161
Ba2 -0.00103 0.00058 -0.00027
Ba3 0.00315 0.00789 0.00379
Ba4 0.00272 0.00041 0.00158
Ba5 0.00111 0.00147 -0.00686

Br15 moved by -0.00271 -0.00320 -0.01440
Mg1 0.00063 0.00040 -0.00021
Mg2 -0.00800 -0.00262 -0.03844
Mg3 -0.00073 -0.00074 -0.00076
Mg4 -0.00180 0.00132 0.00325
Br1 0.00166 0.00205 -0.00239
Br2 -0.00116 -0.00027 -0.00309
Br3 -0.00004 -0.00046 0.00134
Br4 0.00028 0.00175 -0.00306
Br5 0.00194 -0.00158 -0.00134
Br6 0.00037 0.00043 -0.00267
Br7 -0.00018 -0.00098 -0.00193
Br8 -0.00388 0.00721 0.00077
Br9 -0.00029 -0.00176 0.00054
Br10 -0.00260 0.00099 0.00103
Br11 -0.00163 -0.00218 -0.00534
Br12 -0.00019 -0.00121 0.00348
Br13 0.00019 0.00109 0.00007
Br14 0.00208 -0.00002 -0.00270
Br15 0.02511 0.01136 0.06390
Br16 -0.00064 -0.00002 -0.00175
Br17 -0.00660 -0.00169 -0.00129
Br18 -0.00017 -0.00622 -0.00497
Ba1 0.00180 -0.00009 0.00700
Ba2 -0.00189 0.00015 0.00491
Ba3 -0.00338 -0.00792 -0.00663
Ba4 -0.00315 -0.00147 -0.00772
Ba5 0.00226 0.00249 -0.00202

Br16 moved by 0.01500 -0.00001 0.00000
Mg1 -0.00065 -0.00068 0.00011
Mg2 0.00037 -0.00202 -0.00259
Mg3 0.00034 -0.00088 -0.00303
Mg4 0.00378 0.00164 0.00467
Br1 -0.00104 -0.00023 0.00164
Br2 -0.00054 -0.00011 -0.00192
Br3 0.00026 -0.00057 0.00227
Br4 0.00196 -0.00084 -0.00132
Br5 0.00137 -0.00209 -0.00106
Br6 0.00315 -0.00169 0.00083
Br7 0.00883 0.00154 0.00634
Br8 -0.00018 0.00123 0.00115
Br9 -0.00064 -0.00055 0.00151
Br10 -0.00033 0.00475 -0.00387
Br11 0.00492 0.00281 -0.00398
Br12 -0.00011 -0.00044 0.00209
Br13 0.00028 0.00098 0.00232
Br14 0.00150 0.00003 -0.00135
Br15 0.00085 -0.00039 0.00058
Br16 -0.03872 -0.01782 -0.00759
Br17 0.00114 0.00043 0.00136
Br18 -0.00096 0.00021 0.00221
Ba1 0.01195 0.00615 0.00503
Ba2 0.00210 0.00635 0.00414
Ba3 0.00026 -0.00008 -0.00176
Ba4 -0.00051 -0.00009 -0.00311
Ba5 0.00061 0.00234 -0.00468

Br16 moved by -0.01500 0.00001 0.00000
Mg1 0.00127 0.00136 0.00071
Mg2 0.00066 -0.00193 -0.00192
Mg3 -0.00025 -0.00054 -0.00291
Mg4 -0.00704 0.00083 -0.00209
Br1 -0.00112 -0.00025 0.00175
Br2 -0.00079 0.00010 -0.00203
Br3 0.00038 -0.00060 0.00158
Br4 -0.00115 0.00002 -0.00016
Br5 0.00225 -0.00105 0.00146
Br6 -0.00235 0.00303 -0.00352
Br7 -0.00923 -0.00379 -0.00775
Br8 -0.00020 0.00103 0.00088
Br9 -0.00105 0.00092 -0.00037
Br10 -0.00506 -0.00294 0.00865
Br11 -0.00376 -0.00125 0.00211
Br12 -0.00039 -0.00089 0.00241
Br13 -0.00110 -0.00137 -0.00146
Br14 0.00198 0.00019 -0.00185
Br15 0.00093 -0.00032 0.00039
Br16 0.03846 0.01795 0.00557
Br17 0.00113 0.00058 0.00090
Br18 -0.00095 0.00018 0.00192
Ba1 -0.00994 -0.00644 0.00355
Ba2 -0.00504 -0.00551 0.00049
Ba3 -0.00050 0.00007 -0.00115
Ba4 0.00011 -0.00098 -0.00301
Ba5 0.00275 0.00161 -0.00418

Br16 moved by 0.00008 0.01500 0.00005
Mg1 0.00086 -0.00089 0.00092
Mg2 0.00058 -0.00195 -0.00227
Mg3 -0.00066 -0.00040 -0.00428
Mg4 -0.00097 0.00609 0.00035
Br1 -0.00120 0.00008 0.00187
Br2 -0.00149 0.00184 -0.00237
Br3 0.00055 -0.00027 0.00179
Br4 -0.00060 0.00268 -0.00032
Br5 0.00162 -0.00046 0.00498
Br6 -0.00194 0.00592 -0.00355
Br7 0.00316 -0.00247 0.00168
Br8 -0.00011 0.00120 0.00075
Br9 -0.00137 0.00225 -0.00254
Br10 0.00224 0.00448 -0.00595
Br11 0.00258 0.00089 -0.00239
Br12 -0.00040 -0.00034 0.00234
Br13 0.00057 0.00099 0.00267
Br14 0.00189 -0.00050 -0.00158
Br15 0.00084 -0.00036 0.00043
Br16 -0.01896 -0.04608 0.00241
Br17 0.00115 0.00045 0.00112
Br18 -0.00109 -0.00001 0.00211
Ba1 0.00618 0.00268 0.00386
Ba2 0.00582 0.02195 0.00545
Ba3 -0.00010 -0.00051 -0.00155
Ba4 -0.00019 0.00013 -0.00277
Ba5 0.00101 0.00259 -0.00317

Br16 moved by -0.00008 -0.01500 -0.00005
Mg1 -0.00025 0.00158 -0.00009
Mg2 0.00045 -0.00200 -0.00225
Mg3 0.00073 -0.00102 -0.00167
Mg4 -0.00225 -0.00357 0.00211
Br1 -0.00096 -0.00055 0.00153
Br2 0.00014 -0.00182 -0.00159
Br3 0.00008 -0.00090 0.00206
Br4 0.00147 -0.00349 -0.00120
Br5 0.00198 -0.00266 -0.00450
Br6 0.00283 -0.00452 0.00091
Br7 -0.00370 0.00009 -0.00328
Br8 -0.00027 0.00106 0.00127
Br9 -0.00035 -0.00184 0.00360
Br10 -0.00772 -0.00264 0.01079
Br11 -0.00148 0.00056 0.00061
Br12 -0.00010 -0.00099 0.00217
Br13 -0.00139 -0.00136 -0.00180
Br14 0.00160 0.00072 -0.00163
Br15 0.00093 -0.00035 0.00054
Br16 0.01734 0.04446 -0.00446
Br17 0.00112 0.00055 0.00114
Br18 -0.00082 0.00040 0.00202
Ba1 -0.00316 -0.00259 0.00472
Ba2 -0.00822 -0.01977 -0.00063
Ba3 -0.00013 0.00049 -0.00136
Ba4 -0.00021 -0.00120 -0.00336
Ba5 0.00235 0.00136 -0.00569

Br16 moved by 0.00271 0.00320 0.01440
Mg1 -0.00005 0.00034 0.00141
Mg2 0.00071 -0.00201 -0.00427
Mg3 -0.00060 -0.00042 -0.00624
Mg4 0.00397 0.00124 0.03346
Br1 -0.00118 -0.00007 0.00295
Br2 -0.00091 0.00036 -0.00346
Br3 0.00051 -0.00060 0.00285
Br4 -0.00055 0.00169 -0.00074
Br5 0.00149 0.00217 0.00683
Br6 0.00267 -0.00196 -0.00146
Br7 0.00902 0.00134 0.00308
Br8 -0.00052 0.00128 0.00232
Br9 -0.00034 -0.00298 0.00398
Br10 -0.00770 -0.00469 0.00696
Br11 -0.00078 -0.00078 -0.00036
Br12 0.00019 -0.00042 0.00335
Br13 0.00165 0.00250 0.00415
Br14 0.00183 -0.00011 -0.00062
Br15 0.00103 -0.00047 0.00128
Br16 -0.01797 -0.00933 -0.06424
Br17 0.00131 0.00042 0.00251
Br18 -0.00129 0.00021 0.00323
Ba1 0.00288 0.00043 0.01036
Ba2 0.00256 0.01008 0.00884
Ba3 0.00038 0.00031 -0.00388
Ba4 -0.00047 -0.00065 -0.00568
Ba5 0.00213 0.00212 -0.00661

Br16 moved by -0.00271 -0.00320 -0.01440
Mg1 0.00068 0.00036 -0.00061
Mg2 0.00032 -0.00194 -0.00025
Mg3 0.00066 -0.00099 0.00027
Mg4 -0.00672 0.00092 -0.02844
Br1 -0.00098 -0.00040 0.00046
Br2 -0.00042 -0.00037 -0.00049
Br3 0.00012 -0.00056 0.00100
Br4 0.00139 -0.00250 -0.00072
Br5 0.00210 -0.00519 -0.00625
Br6 -0.00185 0.00331 -0.00127
Br7 -0.00936 -0.00362 -0.00458
Br8 0.00014 0.00099 -0.00030
Br9 -0.00138 0.00343 -0.00290
Br10 0.00223 0.00645 -0.00219
Br11 0.00185 0.00226 -0.00139
Br12 -0.00069 -0.00091 0.00116
Br13 -0.00255 -0.00297 -0.00338
Br14 0.00165 0.00032 -0.00259
Br15 0.00075 -0.00024 -0.00031
Br16 0.01623 0.00932 0.05987
Br17 0.00096 0.00059 -0.00026
Br18 -0.00062 0.00017 0.00090
Ba1 0.00023 -0.00032 -0.00176
Ba2 -0.00543 -0.00918 -0.00426
Ba3 -0.00063 -0.00033 0.00097
Ba4 0.00008 -0.00043 -0.00045
Ba5 0.00124 0.00183 -0.00224

Br17 moved by 0.01500 -0.00001 0.00000
Mg1 0.00040 0.00056 0.00073
Mg2 0.01003 0.00269 -0.00263
Mg3 0.00150 -0.00262 -0.00127
Mg4 -0.00154 0.00133 0.00051
Br1 0.00454 -0.00506 0.00400
Br2 -0.00059 0.00000 -0.00176
Br3 -0.00044 0.00185 -0.00328
Br4 0.00066 -0.00044 -0.00018
Br5 0.00179 -0.00153 0.00064
Br6 0.00035 0.00100 -0.00117
Br7 -0.00030 -0.00126 -0.00062
Br8 0.00006 0.00270 0.00059
Br9 -0.00177 -0.00050 0.00064
Br10 -0.00263 0.00088 0.00268
Br11 0.00084 0.00090 -0.00115
Br12 0.00210 0.00124 0.00036
Br13 -0.00092 0.00012 0.00066
Br14 0.00153 0.00167 0.00037
Br15 0.01090 0.00330 0.00586
Br16 -0.00056 -0.00008 -0.00077
Br17 -0.04880 0.00181 -0.00247
Br18 0.01417 0.00006 -0.00102
Ba1 0.00143 -0.00004 0.00384
Ba2 -0.00140 0.00051 0.00196
Ba3 0.00625 -0.00474 0.00479
Ba4 0.00113 -0.00645 -0.00679
Ba5 0.00125 0.00210 -0.00452

Br17 moved by -0.01500 0.00001 0.00000
Mg1 0.00022 0.00012 0.00009
Mg2 -0.00799 -0.00597 -0.00221
Mg3 -0.00151 0.00123 -0.00495
Mg4 -0.00169 0.00118 0.00199
Br1 -0.00677 0.00468 -0.00065
Br2 -0.00075 0.00000 -0.00219
Br3 0.00101 -0.00305 0.00718
Br4 0.00016 -0.00034 -0.00127
Br5 0.00182 -0.00158 -0.00018
Br6 0.00047 0.00038 -0.00155
Br7 -0.00021 -0.00108 -0.00096
Br8 -0.00046 -0.00046 0.00144
Br9 0.00006 0.00088 0.00050
Br10 -0.00280 0.00094 0.00208
Br11 0.00025 0.00057 -0.00062
Br12 -0.00260 -0.00261 0.00418
Br13 0.00010 -0.00048 0.00020
Br14 0.00198 -0.00143 -0.00354
Br15 -0.00897 -0.00392 -0.00475
Br16 -0.00057 -0.00010 -0.00113
Br17 0.04977 -0.00129 0.00501
Br18 -0.01603 0.00019 0.00498
Ba1 0.00162 0.00015 0.00477
Ba2 -0.00152 0.00023 0.00268
Ba3 -0.00627 0.00448 -0.00743
Ba4 -0.00150 0.00541 0.00068
Ba5 0.00214 0.00187 -0.00434

Br17 moved by 0.00008 0.01500 0.00005
Mg1 0.00049 -0.00011 0.00101
Mg2 0.00742 0.00697 -0.00474
Mg3 -0.00126 0.00319 -0.00702
Mg4 -0.00164 0.00168 0.00008
Br1 -0.00545 0.00315 -0.00077
Br2 -0.00069 0.00013 -0.00199
Br3 0.00313 0.00175 -0.00538
Br4 0.00021 -0.00050 -0.00135
Br5 0.00179 -0.00197 0.00020
Br6 0.00025 0.00108 -0.00133
Br7 -0.00035 -0.00139 -0.00075
Br8 0.00153 0.00802 0.00159
Br9 -0.00018 0.00119 0.00058
Br10 -0.00233 0.00111 0.00256
Br11 0.00007 0.00132 0.00009
Br12 0.00124 0.00383 -0.00024
Br13 0.00001 -0.00087 -0.00036
Br14 0.00215 0.00381 0.00545
Br15 0.00357 -0.00096 0.00241
Br16 -0.00064 -0.00014 -0.00101
Br17 0.00231 -0.05075 -0.00150
Br18 -0.00242 -0.00017 0.00412
Ba1 0.00143 0.00036 0.00442
Ba2 -0.00137 0.00015 0.00239
Ba3 -0.00478 0.00334 -0.00540
Ba4 -0.00657 0.01601 0.01092
Ba5 0.00205 -0.00023 -0.00398

Br17 moved by -0.00008 -0.01500 -0.00005
Mg1 0.00013 0.00079 -0.00020
Mg2 -0.00596 -0.01077 0.00011
Mg3 0.00131 -0.00467 0.00104
Mg4 -0.00159 0.00081 0.00243
Br1 0.00321 -0.00358 0.00412
Br2 -0.00064 -0.00013 -0.00196
Br3 -0.00249 -0.00297 0.00920
Br4 0.00061 -0.00027 -0.00009
Br5 0.00183 -0.00113 0.00028
Br6 0.00057 0.00030 -0.00139
Br7 -0.00017 -0.00095 -0.00083
Br8 -0.00186 -0.00565 0.00043
Br9 -0.00152 -0.00082 0.00055
Br10 -0.00311 0.00071 0.00221
Br11 0.00101 0.00015 -0.00184
Br12 -0.00181 -0.00525 0.00483
Br13 -0.00083 0.00051 0.00126
Br14 0.00131 -0.00362 -0.00876
Br15 -0.00181 0.00024 -0.00146
Br16 -0.00049 -0.00004 -0.00089
Br17 -0.00019 0.05118 0.00317
Br18 0.00052 0.00061 0.00000
Ba1 0.00162 -0.00025 0.00418
Ba2 -0.00155 0.00058 0.00224
Ba3 0.00469 -0.00343 0.00263
Ba4 0.00589 -0.01654 -0.01638
Ba5 0.00131 0.00419 -0.00489

Br17 moved by 0.00271 0.00320 0.01440
Mg1 0.00089 0.00083 -0.00102
Mg2 0.00059 -0.00101 0.00605
Mg3 0.00319 -0.00237 0.00774
Mg4 -0.00169 0.00176 -0.00206
Br1 0.00249 -0.00382 0.00102
Br2 -0.00052 -0.00011 -0.00051
Br3 -0.00632 -0.00907 0.01141
Br4 0.00055 -0.00037 0.00060
Br5 0.00193 -0.00157 0.00187
Br6 0.00038 0.00088 0.00063
Br7 -0.00040 -0.00132 0.00061
Br8 0.00105 0.00229 -0.00182
Br9 -0.00076 0.00042 0.00169
Br10 -0.00233 0.00091 0.00392
Br11 -0.00010 0.00109 0.00120
Br12 -0.00061 -0.00042 0.00178
Br13 -0.00126 -0.00096 0.00556
Br14 0.00248 0.00785 0.00874
Br15 0.00935 0.00255 0.00260
Br16 -0.00036 -0.00012 0.00041
Br17 -0.01069 -0.01242 -0.06633
Br18 0.00078 0.00166 0.00114
Ba1 0.00185 -0.00001 0.00055
Ba2 -0.00146 0.00038 -0.00101
Ba3 0.00507 -0.00360 0.00640
Ba4 -0.00653 0.01383 0.01289
Ba5 0.00244 0.00272 -0.00406

Br17 moved by -0.00271 -0.00320 -0.01440
Mg1 -0.00026 -0.00015 0.00185
Mg2 0.00047 -0.00292 -0.01060
Mg3 -0.00376 0.00123 -0.01495
Mg4 -0.00154 0.00074 0.00458
Br1 -0.00466 0.00336 0.00240
Br2 -0.00081 0.00011 -0.00344
Br3 0.00709 0.00805 -0.00768
Br4 0.00027 -0.00041 -0.00207
Br5 0.00168 -0.00153 -0.00140
Br6 0.00044 0.00050 -0.00336
Br7 -0.00011 -0.00101 -0.00220
Br8 -0.00144 -0.00006 0.00384
Br9 -0.00094 -0.00003 -0.00056
Br10 -0.00311 0.00090 0.00084
Br11 0.00118 0.00039 -0.00297
Br12 0.00011 -0.00088 0.00271
Br13 0.00043 0.00059 -0.00453
Br14 0.00096 -0.00789 -0.01222
Br15 -0.00743 -0.00321 -0.00160
Br16 -0.00077 -0.00006 -0.00232
Br17 0.01361 0.01275 0.06946
Br18 -0.00278 -0.00127 0.00304
Ba1 0.00120 0.00011 0.00806
Ba2 -0.00146 0.00036 0.00566
Ba3 -0.00510 0.00336 -0.00914
Ba4 0.00580 -0.01424 -0.01856
Ba5 0.00092 0.00122 -0.00484

Br18 moved by 0.01500 -0.00001 0.00000
Mg1 0.00015 0.00024 0.00051
Mg2 0.00868 -0.01258 -0.00531
Mg3 -0.00400 -0.00253 -0.00274
Mg4 -0.00164 0.00172 0.00255
Br1 -0.00145 0.00615 0.00227
Br2 -0.00074 0.00005 -0.00230
Br3 0.00372 -0.00409 0.00438
Br4 0.00024 -0.00035 -0.00116
Br5 0.00278 -0.00112 -0.00204
Br6 0.00061 0.00033 -0.00145
Br7 -0.00004 -0.00110 -0.00114
Br8 0.00033 0.00259 0.00091
Br9 -0.00055 0.00048 0.00012
Br10 -0.00303 0.00078 0.00238
Br11 0.00060 0.00062 -0.00114
Br12 0.00033 -0.00133 0.00388
Br13 -0.00018 -0.00024 0.00012
Br14 0.01225 -0.00479 -0.00702
Br15 0.00035 -0.00095 -0.00010
Br16 -0.00056 -0.00022 -0.00127
Br17 0.01621 -0.00098 0.00057
Br18 -0.03879 0.00952 0.00575
Ba1 0.00158 0.00013 0.00486
Ba2 -0.00170 0.00014 0.00316
Ba3 0.00106 0.00008 -0.00124
Ba4 -0.00054 -0.00002 -0.00298
Ba5 0.00431 0.00747 -0.00158

Br18 moved by -0.01500 0.00001 0.00000
Mg1 0.00047 0.00045 0.00031
Mg2 -0.00768 0.00904 0.00091
Mg3 0.00438 0.00129 -0.00340
Mg4 -0.00158 0.00078 -0.00002
Br1 -0.00076 -0.00662 0.00114
Br2 -0.00059 -0.00004 -0.00166
Br3 -0.00309 0.00298 -0.00056
Br4 0.00058 -0.00042 -0.00030
Br5 0.00083 -0.00198 0.00249
Br6 0.00021 0.00105 -0.00127
Br7 -0.00048 -0.00124 -0.00045
Br8 -0.00071 -0.00034 0.00112
Br9 -0.00115 -0.00010 0.00100
Br10 -0.00241 0.00104 0.00238
Br11 0.00048 0.00086 -0.00064
Br12 -0.00084 0.00000 0.00064
Br13 -0.00063 -0.00013 0.00078
Br14 -0.00853 0.00486 0.00363
Br15 0.00144 0.00022 0.00104
Br16 -0.00056 0.00004 -0.00063
Br17 -0.01398 0.00212 0.00187
Br18 0.03645 -0.00967 -0.00154
Ba1 0.00147 -0.00003 0.00375
Ba2 -0.00122 0.00060 0.00150
Ba3 -0.00134 -0.00011 -0.00160
Ba4 0.00014 -0.00107 -0.00316
Ba5 -0.00092 -0.00356 -0.00734

Br18 moved by 0.00008 0.01500 0.00005
Mg1 0.00036 0.00047 0.00087
Mg2 -0.00811 0.01981 0.00245
Mg3 -0.00127 0.00363 -0.00167
Mg4 -0.00184 0.00230 0.00042
Br1 0.00297 0.01604 0.00063
Br2 -0.00065 0.00010 -0.00180
Br3 -0.00349 0.00462 -0.00163
Br4 0.00038 -0.00049 -0.00070
Br5 0.00238 -0.00211 -0.00151
Br6 0.00088 0.00122 -0.00030
Br7 -0.00013 -0.00155 -0.00039
Br8 0.00110 0.00468 0.00015
Br9 -0.00095 0.00071 0.00045
Br10 -0.00333 0.00076 0.00336
Br11 0.00065 0.00102 -0.00062
Br12 -0.00135 0.00023 0.00019
Br13 -0.00037 -0.00063 0.00059
Br14 -0.00181 -0.00005 0.00082
Br15 0.00020 0.00247 0.00665
Br16 -0.00055 -0.00030 -0.00088
Br17 0.00116 0.00008 0.00274
Br18 0.00891 -0.06216 -0.01363
Ba1 0.00151 0.00024 0.00366
Ba2 -0.00165 0.00006 0.00234
Ba3 -0.00033 0.00232 -0.00026
Ba4 -0.00115 -0.00191 -0.00410
Ba5 0.00648 0.00844 0.00219

Br18 moved by -0.00008 -0.01500 -0.00005
Mg1 0.00026 0.00021 -0.00005
Mg2 0.00815 -0.02196 -0.00649
Mg3 0.00153 -0.00493 -0.00442
Mg4 -0.00139 0.00019 0.00208
Br1 -0.00498 -0.01614 0.00274
Br2 -0.00068 -0.00010 -0.00216
Br3 0.00405 -0.00577 0.00544
Br4 0.00044 -0.00029 -0.00076
Br5 0.00122 -0.00100 0.00198
Br6 -0.00007 0.00016 -0.00245
Br7 -0.00038 -0.00078 -0.00120
Br8 -0.00152 -0.00248 0.00191
Br9 -0.00076 -0.00032 0.00068
Br10 -0.00209 0.00106 0.00139
Br11 0.00044 0.00045 -0.00115
Br12 0.00086 -0.00155 0.00435
Br13 -0.00044 0.00027 0.00030
Br14 0.00528 0.00033 -0.00401
Br15 0.00156 -0.00318 -0.00561
Br16 -0.00058 0.00012 -0.00102
Br17 0.00116 0.00087 -0.00050
Br18 -0.00983 0.06075 0.01777
Ba1 0.00154 -0.00014 0.00496
Ba2 -0.00127 0.00068 0.00232
Ba3 0.00009 -0.00238 -0.00264
Ba4 0.00075 0.00087 -0.00203
Ba5 -0.00335 -0.00496 -0.01145

Br18 moved by 0.00271 0.00320 0.01440
Mg1 0.00052 0.00021 -0.00143
Mg2 -0.00200 0.00283 0.00457
Mg3 0.00118 0.00130 0.00207
Mg4 -0.00142 0.00106 -0.00047
Br1 -0.00026 0.00351 -0.00141
Br2 -0.00045 0.00004 -0.00085
Br3 0.00285 -0.00192 0.00109
Br4 0.00060 -0.00041 0.00062
Br5 0.00045 -0.00248 0.00296
Br6 0.00064 0.00102 0.00019
Br7 -0.00027 -0.00139 0.00018
Br8 0.00006 0.00134 -0.00093
Br9 -0.00109 -0.00023 0.00180
Br10 -0.00312 0.00078 0.00362
Br11 0.00038 0.00073 0.00045
Br12 0.00131 -0.00229 0.00490
Br13 -0.00089 -0.00008 0.00148
Br14 -0.00279 0.00173 -0.00012
Br15 -0.00007 0.00550 0.00769
Br16 -0.00042 -0.00012 0.00013
Br17 0.00100 0.00213 0.00050
Br18 -0.00207 -0.02597 -0.03052
Ba1 0.00150 0.00002 0.00156
Ba2 -0.00133 0.00053 -0.00047
Ba3 -0.00015 0.00170 0.00036
Ba4 -0.00093 -0.00127 -0.00306
Ba5 0.00675 0.01171 0.00508

Br18 moved by -0.00271 -0.00320 -0.01440
Mg1 0.00010 0.00047 0.00226
Mg2 0.00293 -0.00663 -0.00913
Mg3 -0.00104 -0.00271 -0.00810
Mg4 -0.00181 0.00143 0.00298
Br1 -0.00191 -0.00407 0.00479
Br2 -0.00088 -0.00004 -0.00310
Br3 -0.00222 0.00073 0.00279
Br4 0.00022 -0.00036 -0.00208
Br5 0.00319 -0.00061 -0.00252
Br6 0.00018 0.00036 -0.00292
Br7 -0.00025 -0.00094 -0.00177
Br8 -0.00044 0.00092 0.00296
Br9 -0.00062 0.00060 -0.00067
Br10 -0.00231 0.00104 0.00114
Br11 0.00071 0.00074 -0.00222
Br12 -0.00178 0.00091 -0.00035
Br13 0.00008 -0.00028 -0.00059
Br14 0.00631 -0.00150 -0.00306
Br15 0.00179 -0.00606 -0.00654
Br16 -0.00070 -0.00006 -0.00204
Br17 0.00133 -0.00113 0.00173
Br18 0.00045 0.02677 0.03463
Ba1 0.00155 0.00008 0.00705
Ba2 -0.00159 0.00021 0.00512
Ba3 -0.00019 -0.00178 -0.00306
Ba4 0.00053 0.00021 -0.00305
Ba5 -0.00361 -0.00831 -0.01425

Ba1 moved by 0.01500 -0.00001 0.00000
Mg1 -0.00476 -0.00159 -0.00048
Mg2 0.00033 -0.00197 -0.00241
Mg3 0.00048 -0.00075 -0.00272
Mg4 0.00671 0.00018 0.00236
Br1 -0.00098 -0.00018 0.00150
Br2 0.00241 -0.00351 -0.00096
Br3 0.00034 -0.00069 0.00253
Br4 0.00633 0.00318 0.00318
Br5 0.00126 -0.00197 -0.00034
Br6 0.00649 0.00681 -0.00815
Br7 0.00072 -0.00563 -0.00633
Br8 -0.00018 0.00121 0.00096
Br9 -0.00110 0.00014 0.00080
Br10 0.00342 -0.00241 0.00959
Br11 0.00307 -0.00309 0.00228
Br12 0.00053 -0.00050 0.00162
Br13 0.00255 -0.00098 -0.00320
Br14 0.00094 0.00020 -0.00137
Br15 0.00069 -0.00032 0.00023
Br16 0.01095 0.00470 -0.00268
Br17 0.00104 0.00041 0.00151
Br18 -0.00090 0.00018 0.00203
Ba1 -0.04324 0.00095 0.00621
Ba2 0.00356 0.00316 0.00241
Ba3 0.00179 -0.00029 -0.00068
Ba4 -0.00137 0.00088 -0.00330
Ba5 -0.00108 0.00189 -0.00459

Ba1 moved by -0.01500 0.00001 0.00000
Mg1 0.00538 0.00227 0.00133
Mg2 0.00070 -0.00198 -0.00211
Mg3 -0.00041 -0.00067 -0.00324
Mg4 -0.00990 0.00233 0.00032
Br1 -0.00118 -0.00030 0.00190
Br2 -0.00375 0.00350 -0.00300
Br3 0.00030 -0.00047 0.00132
Br4 -0.00572 -0.00418 -0.00487
Br5 0.00234 -0.00115 0.00078
Br6 -0.00590 -0.00564 0.00574
Br7 -0.00126 0.00334 0.00481
Br8 -0.00020 0.00105 0.00107
Br9 -0.00060 0.00023 0.00033
Br10 -0.00873 0.00416 -0.00458
Br11 -0.00196 0.00462 -0.00407
Br12 -0.00103 -0.00082 0.00290
Br13 -0.00333 0.00057 0.00397
Br14 0.00255 0.00002 -0.00183
Br15 0.00108 -0.00039 0.00074
Br16 -0.01094 -0.00454 0.00073
Br17 0.00123 0.00060 0.00075
Br18 -0.00101 0.00021 0.00210
Ba1 0.04539 -0.00076 0.00199
Ba2 -0.00645 -0.00239 0.00224
Ba3 -0.00203 0.00028 -0.00223
Ba4 0.00096 -0.00195 -0.00282
Ba5 0.00445 0.00206 -0.00428

Ba1 moved by 0.00008 0.01500 0.00005
Mg1 0.00111 0.00997 0.00672
Mg2 0.00051 -0.00196 -0.00204
Mg3 0.00018 -0.00096 -0.00188
Mg4 -0.00449 -0.00561 0.00528
Br1 -0.00102 -0.00041 0.00159
Br2 -0.00335 0.01205 -0.00383
Br3 0.00013 -0.00105 0.00167
Br4 0.00461 0.00279 0.00242
Br5 0.00244 -0.00224 -0.00071
Br6 0.00578 0.00855 -0.00716
Br7 -0.00349 0.01036 0.00931
Br8 -0.00032 0.00081 0.00100
Br9 -0.00100 -0.00168 0.00002
Br10 -0.00564 0.00528 -0.00209
Br11 -0.00539 0.00743 -0.00846
Br12 -0.00005 -0.00190 0.00257
Br13 -0.00156 0.00283 0.00140
Br14 0.00232 0.00130 -0.00169
Br15 0.00130 0.00014 0.00044
Br16 0.00583 0.00254 -0.00230
Br17 0.00104 0.00081 0.00100
Br18 -0.00087 0.00038 0.00197
Ba1 0.00235 -0.06093 0.00422
Ba2 -0.00369 0.01197 0.00152
Ba3 -0.00001 0.00129 0.00037
Ba4 0.00129 -0.00237 -0.00557
Ba5 0.00198 0.00063 -0.00580

Ba1 moved by -0.00008 -0.01500 -0.00005
Mg1 -0.00049 -0.00931 -0.00607
Mg2 0.00052 -0.00199 -0.00249
Mg3 -0.00010 -0.00046 -0.00408
Mg4 0.00123 0.00808 -0.00281
Br1 -0.00114 -0.00007 0.00182
Br2 0.00230 -0.01321 -0.00006
Br3 0.00051 -0.00012 0.00219
Br4 -0.00396 -0.00373 -0.00405
Br5 0.00117 -0.00086 0.00116
Br6 -0.00512 -0.00726 0.00461
Br7 0.00275 -0.01236 -0.01044
Br8 -0.00007 0.00145 0.00104
Br9 -0.00072 0.00205 0.00114
Br10 0.00023 -0.00345 0.00691
Br11 0.00625 -0.00547 0.00624
Br12 -0.00045 0.00057 0.00195
Br13 0.00077 -0.00323 -0.00054
Br14 0.00117 -0.00108 -0.00152
Br15 0.00048 -0.00085 0.00054
Br16 -0.00687 -0.00271 0.00041
Br17 0.00123 0.00020 0.00126
Br18 -0.00104 0.00001 0.00217
Ba1 0.00117 0.06174 0.00444
Ba2 0.00072 -0.01126 0.00317
Ba3 -0.00023 -0.00130 -0.00330
Ba4 -0.00169 0.00128 -0.00058
Ba5 0.00140 0.00331 -0.00310

Ba1 moved by 0.00271 0.00320 0.01440
Mg1 -0.00254 0.00623 0.00057
Mg2 0.00031 -0.00192 0.00275
Mg3 -0.00027 -0.00010 0.00199
Mg4 -0.00189 0.00361 0.00150
Br1 -0.00118 0.00016 -0.00070
Br2 0.00073 0.00088 0.00363
Br3 0.00020 -0.00017 -0.00044
Br4 0.00669 0.00383 0.00816
Br5 0.00208 -0.00242 -0.00049
Br6 -0.00476 -0.00121 0.00816
Br7 -0.00351 0.00965 0.01556
Br8 0.00059 0.00097 -0.00233
Br9 -0.00082 -0.00061 0.00083
Br10 0.00647 -0.00521 0.01631
Br11 0.00295 -0.00451 0.00724
Br12 -0.00035 -0.00135 -0.00020
Br13 -0.00381 0.00111 0.00679
Br14 0.00191 -0.00079 -0.00461
Br15 0.00061 0.00003 -0.00226
Br16 0.00349 0.00086 0.00447
Br17 0.00065 0.00068 -0.00252
Br18 -0.00039 -0.00039 -0.00067
Ba1 -0.00421 -0.01261 -0.06725
Ba2 -0.00166 0.00342 -0.01058
Ba3 -0.00052 0.00136 0.00552
Ba4 -0.00073 -0.00258 0.00389
Ba5 -0.00006 0.00108 0.00467

Ba1 moved by -0.00271 -0.00320 -0.01440
Mg1 0.00318 -0.00567 0.00025
Mg2 0.00072 -0.00203 -0.00728
Mg3 0.00034 -0.00132 -0.00796
Mg4 -0.00130 -0.00111 0.00097
Br1 -0.00098 -0.00063 0.00411
Br2 -0.00207 -0.00086 -0.00760
Br3 0.00044 -0.00100 0.00430
Br4 -0.00627 -0.00498 -0.00999
Br5 0.00152 -0.00069 0.00095
Br6 0.00543 0.00248 -0.01075
Br7 0.00264 -0.01142 -0.01658
Br8 -0.00097 0.00129 0.00436
Br9 -0.00089 0.00099 0.00028
Br10 -0.01141 0.00669 -0.01078
Br11 -0.00191 0.00622 -0.00914
Br12 -0.00015 0.00004 0.00471
Br13 0.00328 -0.00163 -0.00639
Br14 0.00157 0.00101 0.00141
Br15 0.00116 -0.00075 0.00324
Br16 -0.00457 -0.00104 -0.00638
Br17 0.00162 0.00032 0.00479
Br18 -0.00152 0.00077 0.00480
Ba1 0.00736 0.01301 0.07543
Ba2 -0.00126 -0.00271 0.01523
Ba3 0.00028 -0.00140 -0.00845
Ba4 0.00033 0.00155 -0.01005
Ba5 0.00341 0.00285 -0.01351

Ba2 moved by 0.01500 -0.00001 0.00000
Mg1 0.00625 0.00177 0.00070
Mg2 0.00082 -0.00189 -0.00230
Mg3 -0.00147 -0.00050 -0.00536
Mg4 -0.00786 0.00386 -0.00027
Br1 -0.00128 0.00004 0.00213
Br2 0.00841 -0.00259 -0.00225
Br3 0.00059 -0.00043 0.00175
Br4 0.00144 0.00375 -0.00493
Br5 0.00578 -0.00117 -0.00108
Br6 0.00226 0.00494 0.00218
Br7 0.00696 -0.00549 0.00440
Br8 -0.00016 0.00097 0.00076
Br9 -0.00121 0.00052 -0.00015
Br10 -0.00355 0.00118 0.00299
Br11 0.00106 -0.00145 -0.00253
Br12 -0.00083 -0.00077 0.00270
Br13 -0.00080 0.00045 0.00024
Br14 0.00301 -0.00081 -0.00197
Br15 0.00111 -0.00031 0.00088
Br16 0.00303 0.00686 0.00098
Br17 0.00120 0.00059 0.00110
Br18 -0.00120 0.00001 0.00229
Ba1 0.00651 -0.00217 0.00366
Ba2 -0.03334 -0.00756 0.00269
Ba3 -0.00112 -0.00098 -0.00157
Ba4 0.00141 -0.00037 -0.00384
Ba5 0.00299 0.00155 -0.00320

Ba2 moved by -0.01500 0.00001 0.00000
Mg1 -0.00567 -0.00107 -0.00004
Mg2 0.00021 -0.00206 -0.00223
Mg3 0.00154 -0.00092 -0.00060
Mg4 0.00466 -0.00134 0.00274
Br1 -0.00088 -0.00052 0.00127
Br2 -0.01074 0.00284 -0.00173
Br3 0.00004 -0.00074 0.00210
Br4 -0.00061 -0.00450 0.00343
Br5 -0.00222 -0.00199 0.00168
Br6 -0.00146 -0.00349 -0.00488
Br7 -0.00727 0.00290 -0.00575
Br8 -0.00022 0.00130 0.00127
Br9 -0.00054 -0.00014 0.00127
Br10 -0.00188 0.00061 0.00175
Br11 0.00015 0.00284 0.00061
Br12 0.00033 -0.00056 0.00181
Br13 -0.00002 -0.00084 0.00068
Br14 0.00047 0.00104 -0.00124
Br15 0.00067 -0.00040 0.00009
Br16 -0.00412 -0.00709 -0.00288
Br17 0.00107 0.00041 0.00117
Br18 -0.00071 0.00038 0.00184
Ba1 -0.00349 0.00231 0.00497
Ba2 0.03123 0.00837 0.00200
Ba3 0.00090 0.00096 -0.00135
Ba4 -0.00181 -0.00069 -0.00230
Ba5 0.00037 0.00240 -0.00569

Ba2 moved by 0.00008 0.01500 0.00005
Mg1 0.00298 -0.00498 -0.00304
Mg2 0.00065 -0.00199 -0.00260
Mg3 -0.00090 -0.00031 -0.00525
Mg4 -0.00175 0.01345 -0.00631
Br1 -0.00127 0.00013 0.00213
Br2 -0.00488 0.00239 -0.00163
Br3 0.00064 0.00004 0.00199
Br4 0.00349 0.01016 -0.00933
Br5 0.00281 0.00006 0.00153
Br6 0.00533 0.00615 0.00566
Br7 -0.00488 0.00197 -0.00529
Br8 -0.00006 0.00139 0.00099
Br9 -0.00029 0.00247 0.00090
Br10 -0.00293 -0.00213 0.00290
Br11 -0.00009 0.00492 0.00015
Br12 -0.00099 0.00044 0.00249
Br13 -0.00105 -0.00167 0.00090
Br14 0.00191 -0.00142 -0.00151
Br15 0.00075 -0.00073 0.00081
Br16 0.00517 0.02002 0.00327
Br17 0.00127 0.00029 0.00115
Br18 -0.00118 -0.00012 0.00233
Ba1 0.00436 0.01162 0.00433
Ba2 -0.00980 -0.06510 0.01117
Ba3 -0.00126 -0.00118 -0.00369
Ba4 -0.00057 0.00062 -0.00180
Ba5 0.00253 0.00350 -0.00225

Ba2 moved by -0.00008 -0.01500 -0.00005
Mg1 -0.00233 0.00564 0.00390
Mg2 0.00038 -0.00196 -0.00192
Mg3 0.00096 -0.00111 -0.00073
Mg4 -0.00148 -0.01099 0.00901
Br1 -0.00089 -0.00060 0.00128
Br2 0.00352 -0.00239 -0.00236
Br3 0.00000 -0.00120 0.00185
Br4 -0.00248 -0.01060 0.00742
Br5 0.00080 -0.00321 -0.00103
Br6 -0.00425 -0.00424 -0.00793
Br7 0.00457 -0.00454 0.00394
Br8 -0.00032 0.00088 0.00103
Br9 -0.00143 -0.00209 0.00019
Br10 -0.00247 0.00395 0.00182
Br11 0.00126 -0.00354 -0.00202
Br12 0.00048 -0.00176 0.00203
Br13 0.00024 0.00131 0.00001
Br14 0.00158 0.00162 -0.00170
Br15 0.00102 0.00002 0.00016
Br16 -0.00678 -0.02170 -0.00537
Br17 0.00100 0.00072 0.00111
Br18 -0.00073 0.00050 0.00180
Ba1 -0.00126 -0.01156 0.00425
Ba2 0.00659 0.06694 -0.00659
Ba3 0.00102 0.00115 0.00077
Ba4 0.00017 -0.00168 -0.00432
Ba5 0.00083 0.00046 -0.00659

Ba2 moved by 0.00271 0.00320 0.01440
Mg1 -0.00026 -0.00295 -0.00024
Mg2 0.00054 -0.00171 0.00299
Mg3 0.00030 -0.00059 0.00400
Mg4 -0.00526 -0.00085 -0.00233
Br1 -0.00103 -0.00039 -0.00071
Br2 0.00144 0.00005 0.00285
Br3 -0.00030 -0.00049 -0.00054
Br4 -0.00117 -0.00675 0.00908
Br5 -0.00133 -0.00123 0.00310
Br6 0.00562 0.01106 0.01021
Br7 0.00504 -0.00588 0.00827
Br8 0.00068 0.00070 -0.00248
Br9 -0.00182 0.00168 0.00014
Br10 -0.00267 -0.00011 0.00411
Br11 -0.00091 0.00177 0.00368
Br12 -0.00109 -0.00014 -0.00026
Br13 -0.00028 0.00039 0.00058
Br14 0.00168 0.00049 -0.00413
Br15 0.00037 -0.00035 -0.00188
Br16 0.00308 0.00841 0.00592
Br17 0.00083 0.00056 -0.00216
Br18 -0.00025 0.00011 -0.00078
Ba1 0.00311 0.00137 -0.00855
Ba2 -0.00884 -0.00657 -0.04061
Ba3 -0.00032 -0.00231 0.00487
Ba4 0.00024 0.00178 0.00344
Ba5 0.00259 0.00195 0.00142

Ba2 moved by -0.00271 -0.00320 -0.01440
Mg1 0.00084 0.00368 0.00112
Mg2 0.00049 -0.00225 -0.00750
Mg3 -0.00025 -0.00084 -0.00996
Mg4 0.00203 0.00337 0.00480
Br1 -0.00113 -0.00008 0.00412
Br2 -0.00276 -0.00005 -0.00681
Br3 0.00093 -0.00067 0.00438
Br4 0.00210 0.00619 -0.01074
Br5 0.00479 -0.00197 -0.00237
Br6 -0.00455 -0.00904 -0.01255
Br7 -0.00538 0.00331 -0.00972
Br8 -0.00106 0.00156 0.00451
Br9 0.00000 -0.00138 0.00068
Br10 -0.00275 0.00192 0.00066
Br11 0.00218 -0.00045 -0.00568
Br12 0.00059 -0.00119 0.00477
Br13 -0.00053 -0.00076 0.00029
Br14 0.00180 -0.00027 0.00093
Br15 0.00140 -0.00035 0.00285
Br16 -0.00425 -0.00877 -0.00777
Br17 0.00144 0.00045 0.00441
Br18 -0.00166 0.00028 0.00491
Ba1 -0.00005 -0.00128 0.01715
Ba2 0.00554 0.00714 0.04516
Ba3 0.00010 0.00233 -0.00778
Ba4 -0.00066 -0.00287 -0.00958
Ba5 0.00079 0.00202 -0.01030

Ba3 moved by 0.01500 -0.00001 0.00000
Mg1 0.00898 0.00197 0.00184
Mg2 -0.00404 -0.00010 -0.00345
Mg3 0.00296 -0.00052 -0.00099
Mg4 -0.00161 0.00121 0.00124
Br1 -0.00170 -0.00023 0.00190
Br2 -0.00153 -0.00016 -0.00143
Br3 0.00108 -0.00031 0.00089
Br4 0.00202 0.00080 0.00227
Br5 0.00160 -0.00152 0.00039
Br6 0.00034 0.00055 -0.00165
Br7 -0.00026 -0.00107 -0.00078
Br8 0.00206 0.00465 0.00394
Br9 0.00066 0.00674 -0.00581
Br10 -0.00278 0.00088 0.00238
Br11 -0.00009 0.00178 -0.00146
Br12 0.01771 -0.00657 -0.00081
Br13 0.00307 -0.00466 -0.00456
Br14 0.00154 -0.00014 -0.00202
Br15 0.00417 0.00713 0.00160
Br16 -0.00018 -0.00008 -0.00050
Br17 0.00728 -0.00416 0.00618
Br18 0.00026 -0.00002 0.00188
Ba1 0.00343 0.00015 0.00351
Ba2 -0.00247 -0.00077 0.00256
Ba3 -0.04819 -0.00266 0.00004
Ba4 0.00507 -0.00371 -0.00267
Ba5 0.00060 0.00083 -0.00449

Ba3 moved by -0.01500 0.00001 0.00000
Mg1 -0.00833 -0.00132 -0.00083
Mg2 0.00507 -0.00384 -0.00105
Mg3 -0.00289 -0.00090 -0.00497
Mg4 -0.00162 0.00130 0.00128
Br1 -0.00047 -0.00023 0.00150
Br2 0.00019 0.00016 -0.00253
Br3 -0.00045 -0.00086 0.00296
Br4 -0.00115 -0.00156 -0.00362
Br5 0.00201 -0.00159 0.00006
Br6 0.00048 0.00083 -0.00108
Br7 -0.00026 -0.00126 -0.00081
Br8 -0.00240 -0.00242 -0.00192
Br9 -0.00238 -0.00642 0.00700
Br10 -0.00265 0.00094 0.00238
Br11 0.00117 -0.00028 -0.00034
Br12 -0.01675 0.00481 0.00523
Br13 -0.00414 0.00451 0.00574
Br14 0.00194 0.00036 -0.00118
Br15 -0.00243 -0.00779 -0.00063
Br16 -0.00094 -0.00011 -0.00140
Br17 -0.00525 0.00542 -0.00420
Br18 -0.00213 0.00042 0.00219
Ba1 -0.00039 -0.00005 0.00511
Ba2 -0.00045 0.00151 0.00210
Ba3 0.04687 0.00269 -0.00318
Ba4 -0.00543 0.00260 -0.00347
Ba5 0.00276 0.00312 -0.00437

Ba3 moved by 0.00008 0.01500 0.00005
Mg1 0.00341 -0.00611 -0.00372
Mg2 -0.00091 0.00739 -0.00929
Mg3 -0.00025 0.00067 -0.00629
Mg4 -0.00164 0.00119 0.00074
Br1 -0.00060 -0.00220 0.00248
Br2 -0.00167 0.00130 -0.00164
Br3 -0.00027 -0.00228 0.00189
Br4 0.00181 0.00260 0.00123
Br5 0.00166 -0.00157 0.00057
Br6 0.00043 0.00079 -0.00123
Br7 -0.00020 -0.00137 -0.00070
Br8 0.00507 0.00801 0.00869
Br9 0.00425 0.01469 -0.01140
Br10 -0.00254 0.00092 0.00242
Br11 -0.00011 -0.00096 -0.00019
Br12 -0.00778 0.00184 0.00382
Br13 -0.00388 0.00605 0.00414
Br14 0.00114 0.00107 -0.00094
Br15 0.00766 0.02259 0.00261
Br16 -0.00064 -0.00059 -0.00050
Br17 -0.00350 0.00395 -0.00242
Br18 -0.00084 0.00256 0.00334
Ba1 0.00125 0.00134 0.00552
Ba2 -0.00243 -0.00079 0.00037
Ba3 -0.00293 -0.07352 0.00444
Ba4 0.00310 0.01181 -0.00178
Ba5 0.00041 0.00062 -0.00217

Ba3 moved by -0.00008 -0.01500 -0.00005
Mg1 -0.00282 0.00683 0.00449
Mg2 0.00191 -0.01132 0.00460
Mg3 0.00030 -0.00210 0.00032
Mg4 -0.00159 0.00132 0.00177
Br1 -0.00157 0.00173 0.00095
Br2 0.00035 -0.00131 -0.00232
Br3 0.00091 0.00111 0.00196
Br4 -0.00097 -0.00339 -0.00266
Br5 0.00196 -0.00153 -0.00010
Br6 0.00039 0.00059 -0.00149
Br7 -0.00032 -0.00096 -0.00088
Br8 -0.00567 -0.00632 -0.00715
Br9 -0.00628 -0.01483 0.01313
Br10 -0.00289 0.00090 0.00235
Br11 0.00119 0.00243 -0.00160
Br12 0.00734 -0.00315 0.00070
Br13 0.00292 -0.00632 -0.00312
Br14 0.00235 -0.00086 -0.00225
Br15 -0.00537 -0.02177 -0.00163
Br16 -0.00049 0.00041 -0.00140
Br17 0.00560 -0.00282 0.00451
Br18 -0.00105 -0.00213 0.00078
Ba1 0.00179 -0.00125 0.00307
Ba2 -0.00048 0.00155 0.00428
Ba3 0.00306 0.07271 -0.00726
Ba4 -0.00355 -0.01284 -0.00433
Ba5 0.00297 0.00334 -0.00672

Ba3 moved by 0.00271 0.00320 0.01440
Mg1 0.00165 -0.00414 -0.00191
Mg2 -0.00246 -0.00354 -0.00397
Mg3 -0.00118 -0.00173 0.00222
Mg4 -0.00198 0.00152 0.00614
Br1 -0.00106 0.00040 0.00177
Br2 -0.00191 0.00081 -0.00445
Br3 -0.00034 -0.00042 -0.00038
Br4 0.00407 0.00375 0.00946
Br5 0.00207 -0.00139 -0.00358
Br6 0.00028 -0.00005 -0.00480
Br7 -0.00012 -0.00091 -0.00339
Br8 0.00400 0.01028 0.01266
Br9 -0.00374 -0.00807 0.01264
Br10 -0.00231 0.00102 -0.00086
Br11 0.00033 0.00152 -0.00007
Br12 0.00130 -0.00047 0.00757
Br13 -0.00614 0.00337 0.00920
Br14 0.00202 -0.00024 -0.00434
Br15 0.00447 0.00635 0.00587
Br16 -0.00080 -0.00028 -0.00312
Br17 0.00703 -0.00343 0.00877
Br18 -0.00050 0.00180 0.00362
Ba1 0.00256 0.00209 0.01088
Ba2 -0.00196 -0.00226 0.00878
Ba3 -0.00756 -0.01018 -0.05821
Ba4 0.00124 0.00103 -0.01449
Ba5 0.00104 0.00316 0.00400

Ba3 moved by -0.00271 -0.00320 -0.01440
Mg1 -0.00095 0.00476 0.00265
Mg2 0.00349 -0.00040 -0.00051
Mg3 0.00126 0.00033 -0.00817
Mg4 -0.00125 0.00098 -0.00364
Br1 -0.00112 -0.00088 0.00162
Br2 0.00057 -0.00080 0.00050
Br3 0.00099 -0.00075 0.00423
Br4 -0.00286 -0.00434 -0.01005
Br5 0.00155 -0.00172 0.00404
Br6 0.00054 0.00143 0.00208
Br7 -0.00039 -0.00143 0.00181
Br8 -0.00458 -0.00870 -0.01110
Br9 0.00192 0.00824 -0.01142
Br10 -0.00312 0.00080 0.00563
Br11 0.00074 -0.00004 -0.00168
Br12 -0.00188 -0.00084 -0.00304
Br13 0.00504 -0.00355 -0.00808
Br14 0.00147 0.00045 0.00114
Br15 -0.00269 -0.00700 -0.00498
Br16 -0.00032 0.00009 0.00123
Br17 -0.00498 0.00466 -0.00667
Br18 -0.00131 -0.00138 0.00028
Ba1 0.00050 -0.00197 -0.00227
Ba2 -0.00096 0.00297 -0.00412
Ba3 0.00765 0.01039 0.05507
Ba4 -0.00165 -0.00208 0.00838
Ba5 0.00234 0.00076 -0.01292

Ba4 moved by 0.01500 -0.00001 0.00000
Mg1 -0.00545 -0.00210 -0.00080
Mg2 0.00695 -0.00422 -0.00121
Mg3 -0.00177 0.00064 -0.00373
Mg4 -0.00162 0.00145 0.00106
Br1 -0.00113 -0.00061 0.00044
Br2 0.00046 0.00029 -0.00261
Br3 0.00018 -0.00040 0.00266
Br4 0.00006 -0.00032 -0.00041
Br5 0.00196 -0.00182 0.00010
Br6 0.00040 0.00068 -0.00117
Br7 -0.00039 -0.00127 -0.00043
Br8 0.00294 0.00544 -0.00347
Br9 0.00756 0.00544 0.00772
Br10 -0.00279 0.00099 0.00269
Br11 0.00475 -0.00012 -0.00532
Br12 0.00316 -0.00848 0.00374
Br13 0.00192 -0.00411 0.00328
Br14 0.00192 0.00018 -0.00102
Br15 0.01488 0.00523 -0.00051
Br16 -0.00087 -0.00008 -0.00118
Br17 0.00244 -0.00573 -0.00418
Br18 -0.00129 -0.00074 0.00159
Ba1 0.00037 0.00155 0.00363
Ba2 0.00015 -0.00001 0.00257
Ba3 0.00512 0.00327 -0.00167
Ba4 -0.04322 0.00285 0.00408
Ba5 0.00329 0.00201 -0.00587

Ba4 moved by -0.01500 0.00001 0.00000
Mg1 0.00609 0.00278 0.00158
Mg2 -0.00596 0.00024 -0.00347
Mg3 0.00186 -0.00206 -0.00223
Mg4 -0.00161 0.00105 0.00144
Br1 -0.00108 0.00013 0.00296
Br2 -0.00180 -0.00030 -0.00135
Br3 0.00046 -0.00076 0.00119
Br4 0.00076 -0.00044 -0.00106
Br5 0.00165 -0.00128 0.00037
Br6 0.00042 0.00071 -0.00155
Br7 -0.00012 -0.00106 -0.00115
Br8 -0.00309 -0.00300 0.00524
Br9 -0.00900 -0.00477 -0.00628
Br10 -0.00265 0.00083 0.00207
Br11 -0.00374 0.00165 0.00373
Br12 -0.00361 0.00718 0.00078
Br13 -0.00277 0.00371 -0.00238
Br14 0.00156 0.00003 -0.00218
Br15 -0.01439 -0.00637 0.00146
Br16 -0.00025 -0.00010 -0.00072
Br17 -0.00019 0.00671 0.00640
Br18 -0.00062 0.00115 0.00256
Ba1 0.00269 -0.00145 0.00496
Ba2 -0.00307 0.00075 0.00207
Ba3 -0.00539 -0.00331 -0.00123
Ba4 0.04376 -0.00395 -0.01022
Ba5 0.00008 0.00194 -0.00302

Ba4 moved by 0.00008 0.01500 0.00005
Mg1 0.00100 0.01169 0.00874
Mg2 -0.00178 -0.00735 0.00166
Mg3 0.00207 -0.00197 0.00138
Mg4 -0.00159 0.00121 0.00191
Br1 -0.00214 0.00239 0.00123
Br2 -0.00047 -0.00148 -0.00191
Br3 0.00122 0.00106 0.00115
Br4 0.00027 -0.00243 -0.00147
Br5 0.00181 -0.00148 -0.00005
Br6 0.00034 0.00054 -0.00171
Br7 -0.00029 -0.00088 -0.00106
Br8 0.00261 0.00710 -0.00152
Br9 0.00472 0.00431 0.00610
Br10 -0.00285 0.00091 0.00217
Br11 -0.00072 0.00420 -0.00053
Br12 -0.00673 0.02390 -0.00171
Br13 -0.00555 0.00607 -0.00706
Br14 0.00200 -0.00083 -0.00256
Br15 0.00804 0.00206 -0.00040
Br16 -0.00012 0.00057 -0.00131
Br17 -0.00464 0.01649 0.01295
Br18 -0.00043 -0.00122 0.00151
Ba1 0.00293 -0.00176 0.00233
Ba2 -0.00129 0.00151 0.00449
Ba3 -0.00322 0.01237 -0.00205
Ba4 0.00280 -0.07959 -0.01673
Ba5 0.00202 0.00259 -0.00556

Ba4 moved by -0.00008 -0.01500 -0.00005
Mg1 -0.00037 -0.01098 -0.00773
Mg2 0.00285 0.00343 -0.00615
Mg3 -0.00202 0.00057 -0.00737
Mg4 -0.00163 0.00129 0.00061
Br1 -0.00004 -0.00287 0.00214
Br2 -0.00087 0.00148 -0.00205
Br3 -0.00059 -0.00224 0.00272
Br4 0.00057 0.00165 -0.00002
Br5 0.00180 -0.00164 0.00051
Br6 0.00048 0.00085 -0.00102
Br7 -0.00022 -0.00145 -0.00053
Br8 -0.00286 -0.00474 0.00344
Br9 -0.00622 -0.00376 -0.00476
Br10 -0.00258 0.00091 0.00259
Br11 0.00179 -0.00268 -0.00121
Br12 0.00572 -0.02361 0.00610
Br13 0.00496 -0.00705 0.00843
Br14 0.00148 0.00105 -0.00064
Br15 -0.00635 -0.00276 0.00135
Br16 -0.00101 -0.00075 -0.00060
Br17 0.00722 -0.01607 -0.01132
Br18 -0.00148 0.00159 0.00263
Ba1 0.00011 0.00189 0.00630
Ba2 -0.00162 -0.00078 0.00016
Ba3 0.00302 -0.01235 -0.00089
Ba4 -0.00351 0.07770 0.01061
Ba5 0.00136 0.00135 -0.00330

Ba4 moved by 0.00271 0.00320 0.01440
Mg1 -0.00277 0.00816 0.00125
Mg2 -0.00059 -0.00079 -0.00158
Mg3 0.00019 0.00227 0.00378
Mg4 -0.00207 0.00142 0.00617
Br1 -0.00327 -0.00076 -0.00012
Br2 -0.00094 -0.00099 -0.00442
Br3 0.00006 -0.00028 -0.00017
Br4 0.00055 -0.00133 -0.00014
Br5 0.00203 -0.00203 -0.00360
Br6 0.00033 0.00025 -0.00431
Br7 -0.00008 -0.00081 -0.00359
Br8 -0.00311 0.00102 0.00663
Br9 0.00913 0.00742 0.01416
Br10 -0.00239 0.00126 -0.00097
Br11 -0.00462 0.00255 0.00761
Br12 0.00067 0.00069 0.00726
Br13 0.00163 -0.00764 0.00980
Br14 0.00170 -0.00019 -0.00411
Br15 0.00649 0.00060 0.00464
Br16 -0.00057 0.00034 -0.00374
Br17 -0.00331 0.01559 0.01600
Br18 -0.00081 -0.00126 0.00205
Ba1 0.00138 -0.00250 0.01132
Ba2 -0.00187 0.00174 0.00921
Ba3 0.00056 0.00449 -0.01341
Ba4 -0.00075 -0.02960 -0.06130
Ba5 0.00240 0.00036 0.00159

Ba4 moved by -0.00271 -0.00320 -0.01440
Mg1 0.00336 -0.00733 -0.00044
Mg2 0.00160 -0.00316 -0.00288
Mg3 -0.00011 -0.00373 -0.00977
Mg4 -0.00116 0.00108 -0.00365
Br1 0.00108 0.00029 0.00335
Br2 -0.00040 0.00098 0.00047
Br3 0.00058 -0.00089 0.00402
Br4 0.00027 0.00055 -0.00130
Br5 0.00158 -0.00108 0.00407
Br6 0.00049 0.00113 0.00159
Br7 -0.00044 -0.00153 0.00200
Br8 0.00284 0.00130 -0.00468
Br9 -0.01029 -0.00653 -0.01252
Br10 -0.00305 0.00056 0.00573
Br11 0.00535 -0.00091 -0.00883
Br12 -0.00115 -0.00209 -0.00273
Br13 -0.00241 0.00703 -0.00882
Br14 0.00179 0.00040 0.00090
Br15 -0.00478 -0.00132 -0.00364
Br16 -0.00056 -0.00052 0.00183
Br17 0.00590 -0.01527 -0.01424
Br18 -0.00108 0.00166 0.00206
Ba1 0.00166 0.00257 -0.00268
Ba2 -0.00104 -0.00099 -0.00456
Ba3 -0.00078 -0.00449 0.01048
Ba4 -0.00021 0.02868 0.05470
Ba5 0.00094 0.00361 -0.01045

Ba5 moved by 0.01500 -0.00001 0.00000
Mg1 0.00033 0.00040 0.00021
Mg2 -0.00571 0.00006 -0.00260
Mg3 0.00644 -0.00592 -0.00495
Mg4 0.00693 0.00115 0.00593
Br1 0.00296 -0.00222 0.00390
Br2 -0.00017 0.00033 -0.00153
Br3 0.00342 0.00554 0.00331
Br4 0.00058 -0.00036 -0.00086
Br5 -0.00013 -0.00063 -0.00041
Br6 0.00339 0.00222 0.00162
Br7 0.00049 -0.00066 -0.00235
Br8 0.00211 0.00182 -0.00239
Br9 -0.00101 0.00025 0.00090
Br10 0.01355 -0.00386 -0.02220
Br11 0.00055 0.00063 -0.00076
Br12 -0.00047 -0.00065 0.00206
Br13 -0.00045 -0.00016 0.00061
Br14 0.02514 -0.01069 -0.00510
Br15 0.00177 -0.00072 -0.00020
Br16 -0.00164 -0.00075 -0.00014
Br17 0.00068 0.00087 0.00192
Br18 0.00165 0.00512 0.00590
Ba1 -0.00124 0.00037 0.00295
Ba2 -0.00015 0.00121 0.00283
Ba3 -0.00120 -0.00129 -0.00166
Ba4 0.00141 -0.00021 -0.00268
Ba5 -0.05924 0.00815 0.01568

Ba5 moved by -0.01500 0.00001 0.00000
Mg1 0.00030 0.00028 0.00060
Mg2 0.00673 -0.00399 -0.00194
Mg3 -0.00641 0.00459 -0.00097
Mg4 -0.01016 0.00139 -0.00358
Br1 -0.00491 0.00153 -0.00035
Br2 -0.00117 -0.00033 -0.00242
Br3 -0.00282 -0.00687 0.00054
Br4 0.00024 -0.00042 -0.00059
Br5 0.00375 -0.00251 0.00088
Br6 -0.00266 -0.00088 -0.00452
Br7 -0.00103 -0.00167 0.00077
Br8 -0.00252 0.00041 0.00452
Br9 -0.00069 0.00013 0.00024
Br10 -0.01855 0.00563 0.02609
Br11 0.00054 0.00085 -0.00100
Br12 -0.00003 -0.00067 0.00245
Br13 -0.00036 -0.00020 0.00028
Br14 -0.02320 0.01162 0.00204
Br15 0.00000 0.00001 0.00117
Br16 0.00051 0.00058 -0.00176
Br17 0.00158 0.00012 0.00033
Br18 -0.00358 -0.00464 -0.00172
Ba1 0.00429 -0.00026 0.00565
Ba2 -0.00277 -0.00047 0.00182
Ba3 0.00097 0.00126 -0.00128
Ba4 -0.00180 -0.00085 -0.00346
Ba5 0.06375 -0.00462 -0.02379

Ba5 moved by 0.00008 0.01500 0.00005
Mg1 0.00040 0.00048 0.00035
Mg2 -0.00094 0.00857 -0.00924
Mg3 0.00523 0.01007 -0.00373
Mg4 -0.00386 -0.00049 -0.00335
Br1 -0.00464 0.00067 0.00018
Br2 -0.00057 -0.00008 -0.00178
Br3 0.00443 0.01163 0.00425
Br4 0.00040 -0.00050 -0.00073
Br5 0.00130 -0.00424 0.00005
Br6 0.00127 0.00357 0.00025
Br7 0.00128 -0.00257 0.00239
Br8 0.00138 0.00452 -0.00198
Br9 -0.00083 0.00039 0.00075
Br10 -0.00471 0.00027 0.00538
Br11 0.00041 0.00077 -0.00061
Br12 -0.00065 -0.00028 0.00226
Br13 -0.00040 -0.00029 0.00060
Br14 -0.01204 0.00353 0.00057
Br15 0.00063 -0.00155 0.00026
Br16 -0.00020 0.00053 -0.00102
Br17 0.00125 -0.00170 0.00238
Br18 0.00472 0.00716 0.01026
Ba1 0.00143 -0.00131 0.00374
Ba2 -0.00187 0.00192 0.00205
Ba3 -0.00127 -0.00138 0.00035
Ba4 -0.00016 0.00009 -0.00487
Ba5 0.00798 -0.03978 -0.00878

Ba5 moved by -0.00008 -0.01500 -0.00005
Mg1 0.00022 0.00020 0.00048
Mg2 0.00199 -0.01257 0.00488
Mg3 -0.00517 -0.01156 -0.00223
Mg4 0.00059 0.00290 0.00587
Br1 0.00266 -0.00131 0.00334
Br2 -0.00077 0.00008 -0.00218
Br3 -0.00425 -0.01382 -0.00039
Br4 0.00041 -0.00028 -0.00074
Br5 0.00230 0.00116 0.00044
Br6 -0.00047 -0.00220 -0.00303
Br7 -0.00180 0.00028 -0.00397
Br8 -0.00176 -0.00225 0.00398
Br9 -0.00088 -0.00001 0.00038
Br10 -0.00087 0.00163 -0.00045
Br11 0.00067 0.00070 -0.00117
Br12 0.00014 -0.00104 0.00224
Br13 -0.00041 -0.00008 0.00029
Br14 0.01529 -0.00332 -0.00376
Br15 0.00114 0.00084 0.00071
Br16 -0.00092 -0.00070 -0.00089
Br17 0.00103 0.00272 -0.00014
Br18 -0.00636 -0.00623 -0.00566
Ba1 0.00163 0.00138 0.00491
Ba2 -0.00105 -0.00115 0.00259
Ba3 0.00103 0.00135 -0.00325
Ba4 -0.00024 -0.00115 -0.00125
Ba5 -0.00420 0.04443 -0.00100

Ba5 moved by 0.00271 0.00320 0.01440
Mg1 -0.00012 0.00036 0.00576
Mg2 -0.00247 -0.00424 -0.00372
Mg3 0.00537 -0.00086 -0.01127
Mg4 -0.00020 -0.00632 -0.00228
Br1 0.00088 -0.00237 0.00677
Br2 -0.00063 -0.00050 -0.00470
Br3 0.00276 0.00304 0.00651
Br4 0.00011 -0.00076 -0.00445
Br5 0.00171 -0.00157 0.00459
Br6 0.00580 0.00351 0.00595
Br7 -0.00184 0.00126 -0.00184
Br8 -0.00384 0.00017 0.01129
Br9 -0.00090 0.00003 -0.00291
Br10 -0.02287 0.00505 0.02802
Br11 0.00125 0.00105 -0.00429
Br12 -0.00055 -0.00087 -0.00076
Br13 0.00043 -0.00009 -0.00265
Br14 0.00174 0.00000 0.00338
Br15 0.00022 0.00007 -0.00213
Br16 -0.00091 0.00114 -0.00323
Br17 0.00100 0.00053 0.00186
Br18 0.00358 0.00929 0.01232
Ba1 0.00086 -0.00150 0.01333
Ba2 -0.00012 0.00290 0.00753
Ba3 -0.00062 0.00164 0.00690
Ba4 -0.00128 -0.00145 0.00313
Ba5 0.01064 -0.00948 -0.07312

Ba5 moved by -0.00271 -0.00320 -0.01440
Mg1 0.00074 0.00033 -0.00494
Mg2 0.00351 0.00028 -0.00086
Mg3 -0.00525 -0.00057 0.00527
Mg4 -0.00307 0.00889 0.00484
Br1 -0.00296 0.00179 -0.00333
Br2 -0.00071 0.00050 0.00075
Br3 -0.00214 -0.00424 -0.00261
Br4 0.00071 -0.00001 0.00299
Br5 0.00189 -0.00152 -0.00416
Br6 -0.00541 -0.00237 -0.00944
Br7 0.00133 -0.00360 0.00022
Br8 0.00319 0.00192 -0.00869
Br9 -0.00081 0.00036 0.00404
Br10 0.01824 -0.00322 -0.02395
Br11 -0.00016 0.00042 0.00252
Br12 0.00005 -0.00045 0.00527
Br13 -0.00125 -0.00028 0.00355
Br14 0.00186 0.00018 -0.00662
Br15 0.00155 -0.00077 0.00310
Br16 -0.00021 -0.00132 0.00132
Br17 0.00128 0.00047 0.00042
Br18 -0.00527 -0.00832 -0.00783
Ba1 0.00221 0.00162 -0.00476
Ba2 -0.00280 -0.00218 -0.00288
Ba3 0.00038 -0.00163 -0.00978
Ba4 0.00087 0.00037 -0.00927
Ba5 -0.00779 0.01337 0.06481
```

### The stretched cell

Its vectors, as rows in Å, are:

```
 7.0215  -0.0037  -0.0021
 0.0446   8.1799  -0.0040
 2.8386   3.3236  15.0873
```

It returned this stress in GPa, positive in tension:

```
 0.2412  -0.0014  -0.0020
-0.0014   0.2390   0.0011
-0.0020   0.0011   0.2399
```

So its pressure is -0.2400 GPa from the relaxed cell's -0.0001, at a volume +1.20% from it. The largest force left on an atom is 5.4 meV/Å. Its displaced cells returned these forces in eV/Å, with the shifts in Å:

```
at rest
Mg1 0.00032 0.00036 0.00041
Mg2 0.00050 -0.00199 -0.00227
Mg3 0.00002 -0.00073 -0.00298
Mg4 -0.00166 0.00132 0.00130
Br1 -0.00098 -0.00001 0.00161
Br2 -0.00068 -0.00004 -0.00191
Br3 0.00029 -0.00050 0.00177
Br4 0.00040 -0.00030 -0.00071
Br5 0.00171 -0.00136 0.00020
Br6 0.00039 0.00047 -0.00129
Br7 -0.00011 -0.00140 -0.00057
Br8 -0.00028 0.00121 0.00092
Br9 -0.00083 0.00008 0.00054
Br10 -0.00247 0.00025 0.00201
Br11 0.00042 0.00071 -0.00088
Br12 -0.00020 -0.00053 0.00214
Br13 -0.00032 -0.00016 0.00046
Br14 0.00153 -0.00021 -0.00138
Br15 0.00088 -0.00026 0.00056
Br16 -0.00053 -0.00016 -0.00105
Br17 0.00104 0.00043 0.00119
Br18 -0.00092 0.00021 0.00213
Ba1 0.00144 0.00007 0.00439
Ba2 -0.00137 0.00044 0.00238
Ba3 -0.00021 -0.00005 -0.00146
Ba4 -0.00010 -0.00058 -0.00312
Ba5 0.00170 0.00273 -0.00439

Mg1 moved by 0.01500 -0.00001 0.00000
Mg1 -0.06219 0.00741 -0.00024
Mg2 0.00072 -0.00212 -0.00252
Mg3 -0.00013 -0.00075 -0.00330
Mg4 -0.00140 0.00131 0.00109
Br1 -0.00091 -0.00012 0.00172
Br2 0.00532 -0.00062 0.00614
Br3 0.00028 -0.00048 0.00198
Br4 0.01649 -0.01011 -0.00266
Br5 0.00158 -0.00137 0.00048
Br6 0.00065 0.00042 -0.00053
Br7 -0.00012 -0.00137 -0.00012
Br8 -0.00039 0.00113 0.00177
Br9 0.01781 -0.01074 -0.00089
Br10 -0.00238 -0.00001 0.00231
Br11 0.00830 0.00557 -0.00239
Br12 0.00507 -0.00183 0.00603
Br13 0.00582 0.00245 -0.00046
Br14 0.00148 -0.00012 -0.00123
Br15 0.00023 0.00001 0.00027
Br16 -0.00143 0.00039 -0.00141
Br17 0.00111 0.00059 0.00175
Br18 -0.00109 0.00027 0.00234
Ba1 -0.00356 0.00094 0.00213
Ba2 0.00463 0.00305 0.00029
Ba3 0.00827 0.00306 -0.00242
Ba4 -0.00586 0.00017 -0.00531
Ba5 0.00171 0.00285 -0.00485

Mg1 moved by -0.01500 0.00001 0.00000
Mg1 0.06283 -0.00663 0.00109
Mg2 0.00028 -0.00186 -0.00202
Mg3 0.00016 -0.00070 -0.00266
Mg4 -0.00192 0.00133 0.00151
Br1 -0.00105 0.00010 0.00149
Br2 -0.00676 0.00053 -0.01007
Br3 0.00030 -0.00052 0.00156
Br4 -0.01706 0.01041 0.00154
Br5 0.00185 -0.00135 -0.00009
Br6 0.00013 0.00051 -0.00206
Br7 -0.00009 -0.00143 -0.00102
Br8 -0.00017 0.00129 0.00008
Br9 -0.01804 0.00999 0.00165
Br10 -0.00255 0.00051 0.00171
Br11 -0.00751 -0.00446 0.00069
Br12 -0.00544 0.00076 -0.00168
Br13 -0.00640 -0.00255 0.00131
Br14 0.00158 -0.00030 -0.00152
Br15 0.00153 -0.00055 0.00086
Br16 0.00037 -0.00071 -0.00069
Br17 0.00097 0.00027 0.00064
Br18 -0.00076 0.00015 0.00192
Ba1 0.00648 -0.00081 0.00664
Ba2 -0.00739 -0.00219 0.00454
Ba3 -0.00866 -0.00312 -0.00061
Ba4 0.00564 -0.00131 -0.00091
Ba5 0.00169 0.00261 -0.00392

Mg1 moved by 0.00008 0.01500 -0.00001
Mg1 0.00703 -0.05870 -0.00789
Mg2 0.00061 -0.00186 -0.00248
Mg3 -0.00018 -0.00075 -0.00332
Mg4 -0.00169 0.00140 0.00097
Br1 -0.00092 -0.00007 0.00174
Br2 -0.00107 0.00382 -0.00159
Br3 0.00016 -0.00064 0.00187
Br4 -0.00876 0.01099 0.00055
Br5 0.00161 -0.00124 0.00008
Br6 0.00040 0.00034 -0.00164
Br7 -0.00020 -0.00180 -0.00012
Br8 -0.00004 0.00125 0.00053
Br9 -0.00955 0.01132 0.00115
Br10 -0.00244 0.00036 0.00250
Br11 0.00925 0.01291 -0.00081
Br12 -0.00103 0.00393 0.00216
Br13 0.00619 0.00921 0.00143
Br14 0.00149 -0.00012 -0.00125
Br15 -0.00001 -0.00132 0.00094
Br16 -0.00150 -0.00139 -0.00059
Br17 0.00124 -0.00004 0.00183
Br18 -0.00103 0.00036 0.00200
Ba1 -0.00051 0.00979 0.00872
Ba2 0.00020 -0.00489 -0.00020
Ba3 0.00155 -0.00654 -0.00494
Ba4 -0.00256 0.01079 0.00272
Ba5 0.00176 0.00287 -0.00435

Mg1 moved by -0.00008 -0.01500 0.00001
Mg1 -0.00620 0.05963 0.00880
Mg2 0.00040 -0.00212 -0.00207
Mg3 0.00021 -0.00070 -0.00264
Mg4 -0.00164 0.00124 0.00163
Br1 -0.00104 0.00005 0.00147
Br2 -0.00035 -0.00393 -0.00253
Br3 0.00042 -0.00036 0.00167
Br4 0.00909 -0.01140 -0.00187
Br5 0.00182 -0.00148 0.00032
Br6 0.00038 0.00060 -0.00094
Br7 -0.00001 -0.00100 -0.00102
Br8 -0.00052 0.00116 0.00132
Br9 0.00832 -0.01132 -0.00017
Br10 -0.00249 0.00014 0.00152
Br11 -0.00916 -0.01296 -0.00069
Br12 0.00066 -0.00500 0.00233
Br13 -0.00621 -0.00829 -0.00077
Br14 0.00158 -0.00030 -0.00150
Br15 0.00178 0.00079 0.00020
Br16 0.00043 0.00107 -0.00152
Br17 0.00084 0.00091 0.00057
Br18 -0.00082 0.00006 0.00226
Ba1 0.00339 -0.00961 0.00016
Ba2 -0.00294 0.00581 0.00496
Ba3 -0.00195 0.00640 0.00200
Ba4 0.00239 -0.01199 -0.00907
Ba5 0.00164 0.00259 -0.00442

Mg1 moved by 0.00271 0.00317 0.01441
Mg1 -0.01031 -0.01897 -0.08693
Mg2 0.00026 -0.00173 -0.00062
Mg3 -0.00024 -0.00023 0.00116
Mg4 -0.00180 0.00184 0.00272
Br1 -0.00096 -0.00045 0.00010
Br2 0.00697 0.00138 0.04047
Br3 -0.00011 -0.00030 0.00008
Br4 -0.00011 0.00234 0.00734
Br5 0.00148 -0.00105 -0.00256
Br6 0.00074 -0.00071 -0.00292
Br7 0.00053 -0.00068 -0.00161
Br8 0.00038 0.00029 -0.00078
Br9 -0.00122 0.00265 0.00766
Br10 -0.00232 -0.00075 -0.00012
Br11 0.00128 0.00272 0.00611
Br12 0.00275 -0.00077 0.02630
Br13 -0.00014 0.00085 0.00707
Br14 0.00138 -0.00027 -0.00346
Br15 0.00038 -0.00022 0.00113
Br16 -0.00113 0.00013 -0.00010
Br17 0.00137 0.00090 -0.00016
Br18 -0.00087 0.00068 0.00024
Ba1 -0.00078 0.00852 0.00376
Ba2 0.00067 -0.00370 0.00133
Ba3 0.00301 -0.00480 -0.00398
Ba4 -0.00272 0.00968 -0.00313
Ba5 0.00153 0.00265 0.00091

Mg1 moved by -0.00271 -0.00317 -0.01441
Mg1 0.01071 0.01968 0.08688
Mg2 0.00074 -0.00225 -0.00391
Mg3 0.00027 -0.00123 -0.00712
Mg4 -0.00152 0.00080 -0.00014
Br1 -0.00099 0.00043 0.00311
Br2 -0.00756 -0.00139 -0.04109
Br3 0.00069 -0.00069 0.00346
Br4 0.00105 -0.00304 -0.00881
Br5 0.00195 -0.00167 0.00296
Br6 0.00004 0.00164 0.00034
Br7 -0.00074 -0.00210 0.00048
Br8 -0.00094 0.00213 0.00263
Br9 -0.00061 -0.00238 -0.00654
Br10 -0.00262 0.00124 0.00415
Br11 -0.00034 -0.00116 -0.00788
Br12 -0.00369 -0.00039 -0.02436
Br13 -0.00056 -0.00129 -0.00615
Br14 0.00169 -0.00014 0.00071
Br15 0.00139 -0.00031 -0.00002
Br16 0.00007 -0.00045 -0.00198
Br17 0.00070 -0.00004 0.00254
Br18 -0.00097 -0.00027 0.00402
Ba1 0.00364 -0.00827 0.00499
Ba2 -0.00339 0.00456 0.00339
Ba3 -0.00345 0.00473 0.00110
Ba4 0.00256 -0.01095 -0.00308
Ba5 0.00187 0.00281 -0.00968

Mg2 moved by 0.01500 -0.00001 0.00000
Mg1 0.00053 0.00046 0.00010
Mg2 -0.05891 -0.00014 -0.01110
Mg3 0.01302 -0.00510 -0.00116
Mg4 -0.00079 0.00092 0.00127
Br1 0.01507 0.01067 -0.00269
Br2 -0.00069 -0.00011 -0.00179
Br3 0.00887 0.00018 0.01600
Br4 0.00044 -0.00008 -0.00063
Br5 0.00080 -0.00086 0.00149
Br6 0.00036 0.00090 -0.00148
Br7 -0.00019 -0.00172 -0.00081
Br8 0.00543 -0.00068 -0.00038
Br9 -0.00077 -0.00002 0.00095
Br10 -0.00253 -0.00001 0.00251
Br11 0.00017 0.00060 -0.00068
Br12 -0.00100 -0.00100 0.00204
Br13 -0.00035 -0.00009 0.00121
Br14 0.00109 -0.00138 -0.00227
Br15 0.00668 0.00089 0.00770
Br16 -0.00066 -0.00010 -0.00083
Br17 0.00936 0.00652 -0.00173
Br18 0.00704 -0.00720 -0.00016
Ba1 0.00128 0.00007 0.00421
Ba2 -0.00106 0.00057 0.00233
Ba3 -0.00476 -0.00146 -0.00335
Ba4 0.00617 -0.00292 -0.00485
Ba5 -0.00461 0.00109 -0.00590

Mg2 moved by -0.01500 0.00001 0.00000
Mg1 0.00010 0.00025 0.00073
Mg2 0.05966 -0.00386 0.00721
Mg3 -0.01297 0.00359 -0.00491
Mg4 -0.00253 0.00172 0.00132
Br1 -0.01563 -0.00994 0.00541
Br2 -0.00067 0.00002 -0.00204
Br3 -0.00836 -0.00115 -0.01287
Br4 0.00036 -0.00052 -0.00080
Br5 0.00262 -0.00186 -0.00109
Br6 0.00042 0.00003 -0.00110
Br7 -0.00002 -0.00107 -0.00032
Br8 -0.00601 0.00324 0.00228
Br9 -0.00090 0.00019 0.00013
Br10 -0.00241 0.00050 0.00152
Br11 0.00069 0.00082 -0.00109
Br12 0.00059 -0.00007 0.00225
Br13 -0.00028 -0.00023 -0.00030
Br14 0.00198 0.00097 -0.00047
Br15 -0.00497 -0.00141 -0.00658
Br16 -0.00039 -0.00022 -0.00126
Br17 -0.00830 -0.00624 0.00441
Br18 -0.00885 0.00731 0.00433
Ba1 0.00161 0.00008 0.00456
Ba2 -0.00167 0.00032 0.00242
Ba3 0.00437 0.00138 0.00042
Ba4 -0.00639 0.00180 -0.00129
Ba5 0.00798 0.00436 -0.00286

Mg2 moved by 0.00008 0.01500 -0.00001
Mg1 0.00018 0.00049 0.00068
Mg2 0.00183 -0.06135 0.00612
Mg3 -0.00278 -0.00984 0.00209
Mg4 -0.00148 0.00107 0.00224
Br1 0.00547 0.01162 -0.00070
Br2 -0.00062 -0.00012 -0.00204
Br3 0.00005 0.00391 -0.00135
Br4 0.00033 -0.00027 -0.00105
Br5 0.00232 -0.00046 0.00013
Br6 0.00042 0.00038 -0.00169
Br7 -0.00013 -0.00105 -0.00059
Br8 -0.00511 0.00985 0.00090
Br9 -0.00074 -0.00032 -0.00016
Br10 -0.00283 -0.00002 0.00208
Br11 0.00059 0.00087 -0.00076
Br12 0.00068 -0.00170 0.00177
Br13 -0.00044 -0.00025 0.00080
Br14 0.00332 -0.00179 -0.00279
Br15 0.00162 0.00386 0.00025
Br16 -0.00057 -0.00012 -0.00108
Br17 0.00491 0.00908 -0.00055
Br18 -0.01026 0.01883 0.00420
Ba1 0.00147 0.00008 0.00446
Ba2 -0.00127 0.00044 0.00265
Ba3 0.00164 0.00927 -0.00556
Ba4 -0.00233 -0.00595 -0.00031
Ba5 0.00374 0.01348 -0.00974

Mg2 moved by -0.00008 -0.01500 0.00001
Mg1 0.00044 0.00022 0.00015
Mg2 -0.00125 0.05790 -0.01047
Mg3 0.00287 0.00844 -0.00807
Mg4 -0.00184 0.00157 0.00034
Br1 -0.00713 -0.01156 0.00381
Br2 -0.00073 0.00004 -0.00179
Br3 0.00065 -0.00496 0.00513
Br4 0.00046 -0.00032 -0.00038
Br5 0.00110 -0.00227 0.00028
Br6 0.00036 0.00056 -0.00089
Br7 -0.00008 -0.00175 -0.00054
Br8 0.00404 -0.00620 0.00126
Br9 -0.00092 0.00049 0.00123
Br10 -0.00211 0.00051 0.00195
Br11 0.00026 0.00055 -0.00101
Br12 -0.00109 0.00063 0.00250
Br13 -0.00019 -0.00008 0.00011
Br14 -0.00025 0.00137 0.00005
Br15 0.00008 -0.00438 0.00062
Br16 -0.00049 -0.00020 -0.00101
Br17 -0.00312 -0.00835 0.00303
Br18 0.00928 -0.02012 -0.00039
Ba1 0.00142 0.00007 0.00432
Ba2 -0.00146 0.00045 0.00210
Ba3 -0.00207 -0.00938 0.00273
Ba4 0.00211 0.00474 -0.00591
Ba5 -0.00033 -0.00798 0.00085

Mg2 moved by 0.00271 0.00317 0.01441
Mg1 0.00009 0.00021 0.00214
Mg2 -0.01838 -0.00635 -0.08847
Mg3 0.00545 0.00283 -0.00732
Mg4 -0.00140 0.00205 0.00333
Br1 -0.00103 0.00088 0.00827
Br2 -0.00108 -0.00015 -0.00390
Br3 0.01171 -0.00254 0.03635
Br4 0.00012 0.00031 -0.00306
Br5 0.00111 -0.00239 -0.00225
Br6 0.00028 0.00096 -0.00368
Br7 -0.00012 -0.00172 -0.00266
Br8 -0.00279 0.00411 0.00775
Br9 -0.00044 -0.00062 -0.00099
Br10 -0.00238 0.00035 0.00067
Br11 0.00055 0.00014 -0.00316
Br12 -0.00036 -0.00108 0.00254
Br13 0.00030 0.00070 -0.00098
Br14 0.00125 -0.00124 -0.00082
Br15 0.00851 0.00064 0.03581
Br16 -0.00089 -0.00015 -0.00297
Br17 0.00336 0.00113 0.00920
Br18 -0.00445 0.00710 0.00889
Ba1 0.00129 0.00035 0.00929
Ba2 -0.00132 0.00007 0.00769
Ba3 -0.00182 -0.00509 -0.00272
Ba4 0.00180 0.00169 -0.00324
Ba5 0.00067 -0.00218 -0.00569

Mg2 moved by -0.00271 -0.00317 -0.01441
Mg1 0.00054 0.00050 -0.00132
Mg2 0.01995 0.00223 0.08352
Mg3 -0.00548 -0.00430 0.00141
Mg4 -0.00193 0.00059 -0.00073
Br1 -0.00108 -0.00100 -0.00500
Br2 -0.00027 0.00006 0.00007
Br3 -0.01240 0.00191 -0.03518
Br4 0.00068 -0.00090 0.00164
Br5 0.00231 -0.00033 0.00264
Br6 0.00050 -0.00002 0.00110
Br7 -0.00009 -0.00107 0.00153
Br8 0.00220 -0.00163 -0.00590
Br9 -0.00122 0.00078 0.00207
Br10 -0.00256 0.00015 0.00335
Br11 0.00030 0.00128 0.00139
Br12 -0.00006 0.00002 0.00175
Br13 -0.00093 -0.00102 0.00190
Br14 0.00183 0.00083 -0.00194
Br15 -0.00597 -0.00138 -0.03202
Br16 -0.00016 -0.00017 0.00087
Br17 -0.00115 -0.00017 -0.00685
Br18 0.00265 -0.00675 -0.00457
Ba1 0.00160 -0.00020 -0.00052
Ba2 -0.00141 0.00082 -0.00294
Ba3 0.00138 0.00496 -0.00025
Ba4 -0.00199 -0.00284 -0.00300
Ba5 0.00275 0.00767 -0.00305

Mg3 moved by 0.01500 -0.00001 0.00000
Mg1 0.00017 0.00016 0.00022
Mg2 0.01350 -0.00484 0.00166
Mg3 -0.04274 0.00918 -0.01151
Mg4 -0.00454 0.00428 -0.00102
Br1 0.00240 -0.00712 -0.00166
Br2 -0.00091 0.00020 -0.00207
Br3 0.01548 0.00528 -0.00691
Br4 0.00045 -0.00012 -0.00069
Br5 0.01050 -0.00323 0.01033
Br6 0.00051 0.00033 -0.00015
Br7 0.00052 -0.00156 0.00018
Br8 -0.00123 -0.00079 -0.00022
Br9 -0.00087 -0.00006 0.00054
Br10 -0.00225 0.00002 0.00245
Br11 0.00053 0.00054 -0.00090
Br12 0.00031 -0.00051 0.00276
Br13 -0.00024 0.00008 -0.00016
Br14 0.00469 -0.00688 -0.00139
Br15 -0.00012 -0.00016 0.00154
Br16 -0.00026 -0.00085 -0.00160
Br17 0.00238 -0.00068 0.00404
Br18 -0.00635 -0.00199 0.00503
Ba1 0.00189 0.00021 0.00398
Ba2 -0.00286 -0.00047 0.00320
Ba3 0.00265 -0.00035 -0.00317
Ba4 -0.00191 0.00145 -0.00311
Ba5 0.00829 0.00787 -0.00134

Mg3 moved by -0.01500 0.00001 0.00000
Mg1 0.00046 0.00055 0.00062
Mg2 -0.01249 0.00094 -0.00609
Mg3 0.04155 -0.01173 0.00553
Mg4 0.00120 -0.00162 0.00365
Br1 -0.00448 0.00743 0.00503
Br2 -0.00045 -0.00028 -0.00176
Br3 -0.01338 -0.00540 0.01005
Br4 0.00034 -0.00047 -0.00074
Br5 -0.00695 0.00052 -0.01007
Br6 0.00028 0.00060 -0.00242
Br7 -0.00073 -0.00122 -0.00130
Br8 0.00067 0.00320 0.00206
Br9 -0.00080 0.00023 0.00054
Br10 -0.00269 0.00047 0.00157
Br11 0.00032 0.00088 -0.00088
Br12 -0.00072 -0.00056 0.00151
Br13 -0.00040 -0.00041 0.00108
Br14 -0.00168 0.00644 -0.00137
Br15 0.00189 -0.00037 -0.00042
Br16 -0.00079 0.00052 -0.00049
Br17 -0.00023 0.00151 -0.00148
Br18 0.00422 0.00228 -0.00067
Ba1 0.00101 -0.00006 0.00480
Ba2 0.00012 0.00135 0.00157
Ba3 -0.00309 0.00025 0.00027
Ba4 0.00172 -0.00262 -0.00312
Ba5 -0.00490 -0.00243 -0.00745

Mg3 moved by 0.00008 0.01500 -0.00001
Mg1 0.00029 0.00033 0.00094
Mg2 -0.00380 -0.01114 0.00430
Mg3 0.01005 -0.06300 -0.01304
Mg4 0.00005 -0.00053 0.01042
Br1 -0.00556 0.01794 0.00713
Br2 -0.00068 -0.00012 -0.00236
Br3 0.00833 0.00543 -0.00285
Br4 0.00037 -0.00028 -0.00103
Br5 0.00019 0.00390 -0.00088
Br6 0.00082 -0.00113 -0.00258
Br7 0.00035 -0.00032 -0.00165
Br8 0.00110 -0.00138 -0.00035
Br9 -0.00090 -0.00015 0.00025
Br10 -0.00360 -0.00050 0.00077
Br11 0.00049 0.00068 -0.00118
Br12 -0.00005 -0.00100 0.00166
Br13 -0.00033 -0.00005 0.00034
Br14 -0.00222 0.02681 -0.00061
Br15 0.00220 0.00132 -0.00005
Br16 -0.00068 0.00019 -0.00079
Br17 -0.00062 0.00459 -0.00088
Br18 -0.00362 0.00418 0.00410
Ba1 0.00140 -0.00020 0.00515
Ba2 -0.00113 0.00089 0.00236
Ba3 0.00000 0.00132 -0.00292
Ba4 0.00122 -0.00185 0.00002
Ba5 -0.00366 0.01406 -0.00625

Mg3 moved by -0.00008 -0.01500 0.00001
Mg1 0.00034 0.00038 -0.00011
Mg2 0.00476 0.00712 -0.00883
Mg3 -0.01037 0.06281 0.00684
Mg4 -0.00338 0.00320 -0.00790
Br1 0.00287 -0.01678 -0.00332
Br2 -0.00068 0.00004 -0.00146
Br3 -0.00738 -0.00632 0.00631
Br4 0.00043 -0.00031 -0.00040
Br5 0.00335 -0.00667 0.00156
Br6 -0.00004 0.00208 0.00001
Br7 -0.00056 -0.00249 0.00053
Br8 -0.00165 0.00380 0.00219
Br9 -0.00077 0.00032 0.00083
Br10 -0.00133 0.00099 0.00328
Br11 0.00036 0.00074 -0.00059
Br12 -0.00035 -0.00007 0.00262
Br13 -0.00030 -0.00028 0.00059
Br14 0.00603 -0.02966 -0.00260
Br15 -0.00042 -0.00183 0.00116
Br16 -0.00038 -0.00052 -0.00130
Br17 0.00268 -0.00369 0.00318
Br18 0.00171 -0.00384 0.00018
Ba1 0.00149 0.00035 0.00361
Ba2 -0.00162 -0.00001 0.00240
Ba3 -0.00043 -0.00141 -0.00002
Ba4 -0.00141 0.00067 -0.00624
Ba5 0.00706 -0.00862 -0.00252

Mg3 moved by 0.00271 0.00317 0.01441
Mg1 -0.00002 -0.00001 0.00476
Mg2 0.00377 0.00044 -0.00599
Mg3 -0.01328 -0.02172 -0.07291
Mg4 -0.00513 0.01067 0.00543
Br1 -0.00233 0.00871 0.01049
Br2 -0.00149 0.00054 -0.00467
Br3 0.00197 -0.00065 0.00700
Br4 0.00019 -0.00009 -0.00362
Br5 0.01768 -0.00482 0.03352
Br6 0.00099 0.00032 -0.00103
Br7 0.00107 -0.00223 -0.00202
Br8 -0.00032 -0.00010 0.00211
Br9 -0.00098 -0.00005 -0.00194
Br10 -0.00356 -0.00108 0.00248
Br11 0.00122 0.00057 -0.00384
Br12 -0.00029 -0.00047 0.00047
Br13 0.00056 0.00038 -0.00303
Br14 0.00176 0.00664 0.00378
Br15 -0.00060 -0.00076 -0.00112
Br16 -0.00063 -0.00145 -0.00403
Br17 0.00192 -0.00253 0.01214
Br18 -0.00152 0.00239 0.00746
Ba1 0.00174 0.00114 0.00908
Ba2 -0.00382 -0.00182 0.01034
Ba3 0.00227 -0.00307 0.00334
Ba4 -0.00086 0.00375 0.00349
Ba5 -0.00034 0.00532 -0.01171

Mg3 moved by -0.00271 -0.00317 -0.01441
Mg1 0.00065 0.00072 -0.00393
Mg2 -0.00269 -0.00439 0.00138
Mg3 0.01400 0.02018 0.06862
Mg4 0.00184 -0.00813 -0.00287
Br1 0.00019 -0.00847 -0.00724
Br2 0.00013 -0.00063 0.00085
Br3 -0.00156 -0.00042 -0.00340
Br4 0.00061 -0.00051 0.00219
Br5 -0.01526 0.00231 -0.03606
Br6 -0.00022 0.00061 -0.00157
Br7 -0.00129 -0.00055 0.00089
Br8 -0.00026 0.00251 -0.00024
Br9 -0.00069 0.00021 0.00302
Br10 -0.00137 0.00159 0.00153
Br11 -0.00037 0.00085 0.00207
Br12 -0.00011 -0.00059 0.00381
Br13 -0.00119 -0.00070 0.00395
Br14 0.00133 -0.00707 -0.00648
Br15 0.00236 0.00023 0.00225
Br16 -0.00042 0.00113 0.00194
Br17 0.00072 0.00317 -0.00858
Br18 -0.00034 -0.00197 -0.00319
Ba1 0.00115 -0.00100 -0.00031
Ba2 0.00109 0.00271 -0.00561
Ba3 -0.00268 0.00297 -0.00627
Ba4 0.00066 -0.00488 -0.00970
Ba5 0.00372 0.00013 0.00296

Mg4 moved by 0.01500 -0.00001 0.00000
Mg1 0.00058 0.00033 0.00022
Mg2 0.00137 -0.00181 -0.00219
Mg3 -0.00285 0.00098 -0.00646
Mg4 -0.07731 -0.02018 0.00141
Br1 -0.00123 0.00014 0.00263
Br2 -0.00179 -0.00056 -0.00233
Br3 0.00043 -0.00063 0.00130
Br4 0.00034 -0.00040 -0.00010
Br5 0.00964 -0.00664 -0.00010
Br6 0.00494 -0.00243 -0.00087
Br7 0.02536 0.01228 -0.00023
Br8 -0.00049 0.00097 0.00123
Br9 -0.00077 0.00026 0.00070
Br10 0.01909 0.02101 0.00187
Br11 0.00033 0.00079 -0.00020
Br12 -0.00024 -0.00052 0.00233
Br13 -0.00053 -0.00018 0.00078
Br14 0.00560 -0.00148 -0.00076
Br15 0.00083 -0.00033 0.00080
Br16 0.00502 0.00047 0.00349
Br17 0.00109 0.00036 0.00108
Br18 -0.00096 0.00004 0.00243
Ba1 0.00978 -0.00298 0.00323
Ba2 -0.00768 0.00031 -0.00028
Ba3 -0.00021 -0.00007 -0.00186
Ba4 -0.00008 -0.00058 -0.00362
Ba5 0.00975 0.00085 -0.00449

Mg4 moved by -0.01500 0.00001 0.00000
Mg1 0.00006 0.00038 0.00060
Mg2 -0.00037 -0.00216 -0.00234
Mg3 0.00289 -0.00247 0.00049
Mg4 0.07354 0.02329 0.00144
Br1 -0.00073 -0.00016 0.00059
Br2 0.00044 0.00048 -0.00149
Br3 0.00016 -0.00037 0.00222
Br4 0.00046 -0.00019 -0.00132
Br5 -0.00628 0.00420 0.00057
Br6 -0.00402 0.00306 -0.00175
Br7 -0.02378 -0.01397 -0.00122
Br8 -0.00007 0.00144 0.00062
Br9 -0.00089 -0.00009 0.00038
Br10 -0.02549 -0.02195 0.00226
Br11 0.00051 0.00063 -0.00156
Br12 -0.00017 -0.00054 0.00196
Br13 -0.00011 -0.00014 0.00014
Br14 -0.00254 0.00108 -0.00217
Br15 0.00094 -0.00020 0.00032
Br16 -0.00602 -0.00080 -0.00546
Br17 0.00099 0.00051 0.00131
Br18 -0.00089 0.00037 0.00183
Ba1 -0.00687 0.00309 0.00546
Ba2 0.00492 0.00055 0.00502
Ba3 -0.00021 -0.00003 -0.00107
Ba4 -0.00011 -0.00058 -0.00262
Ba5 -0.00636 0.00457 -0.00422

Mg4 moved by 0.00008 0.01500 -0.00001
Mg1 0.00031 0.00043 0.00093
Mg2 0.00010 -0.00223 -0.00137
Mg3 0.00296 -0.00261 0.00668
Mg4 -0.02353 -0.06399 0.00780
Br1 -0.00043 -0.00131 0.00040
Br2 0.00022 -0.00133 -0.00261
Br3 -0.00095 -0.00187 0.00145
Br4 0.00029 -0.00074 -0.00122
Br5 -0.00635 0.01164 -0.00126
Br6 -0.00488 0.00898 -0.00266
Br7 0.01179 0.01130 -0.00035
Br8 -0.00045 0.00077 0.00122
Br9 -0.00083 0.00006 0.00021
Br10 0.01763 0.02081 0.00171
Br11 0.00016 0.00075 -0.00066
Br12 -0.00019 -0.00059 0.00201
Br13 -0.00013 0.00004 0.00054
Br14 -0.00020 0.00604 -0.00392
Br15 0.00097 -0.00021 0.00046
Br16 -0.00007 0.00485 -0.00191
Br17 0.00112 0.00089 0.00160
Br18 -0.00045 0.00130 0.00165
Ba1 0.00035 -0.00680 0.00864
Ba2 0.00106 0.01254 -0.00309
Ba3 -0.00024 -0.00011 -0.00117
Ba4 0.00012 -0.00062 -0.00298
Ba5 0.00162 0.00200 -0.01209

Mg4 moved by -0.00008 -0.01500 0.00001
Mg1 0.00032 0.00027 -0.00012
Mg2 0.00090 -0.00174 -0.00315
Mg3 -0.00292 0.00113 -0.01257
Mg4 0.02077 0.06672 -0.00533
Br1 -0.00152 0.00128 0.00280
Br2 -0.00157 0.00125 -0.00121
Br3 0.00152 0.00088 0.00207
Br4 0.00051 0.00015 -0.00020
Br5 0.00911 -0.01314 0.00198
Br6 0.00627 -0.00905 -0.00009
Br7 -0.01149 -0.01394 -0.00088
Br8 -0.00010 0.00164 0.00062
Br9 -0.00084 0.00011 0.00087
Br10 -0.02368 -0.02090 0.00240
Br11 0.00069 0.00067 -0.00110
Br12 -0.00022 -0.00048 0.00228
Br13 -0.00051 -0.00037 0.00038
Br14 0.00325 -0.00641 0.00100
Br15 0.00080 -0.00032 0.00066
Br16 -0.00095 -0.00519 0.00003
Br17 0.00096 -0.00002 0.00078
Br18 -0.00139 -0.00088 0.00260
Ba1 0.00255 0.00699 0.00012
Ba2 -0.00376 -0.01161 0.00772
Ba3 -0.00018 0.00001 -0.00176
Ba4 -0.00032 -0.00054 -0.00324
Ba5 0.00178 0.00348 0.00334

Mg4 moved by 0.00271 0.00317 0.01441
Mg1 0.00016 0.00005 0.00203
Mg2 0.00055 -0.00109 -0.00024
Mg3 -0.00213 0.00805 0.00108
Mg4 -0.01973 -0.01022 -0.06849
Br1 -0.00079 0.00005 0.00094
Br2 -0.00089 -0.00021 -0.00133
Br3 -0.00048 -0.00171 0.00210
Br4 0.00070 -0.00104 -0.00224
Br5 0.00008 0.00148 0.00834
Br6 0.00025 0.00329 0.00558
Br7 0.00436 0.00145 0.00583
Br8 -0.00033 0.00157 -0.00081
Br9 -0.00112 0.00082 -0.00171
Br10 0.00454 0.00645 0.00773
Br11 0.00111 0.00155 -0.00252
Br12 -0.00057 -0.00062 0.00014
Br13 -0.00017 -0.00066 -0.00162
Br14 0.00246 -0.00323 0.02151
Br15 0.00034 -0.00021 -0.00133
Br16 0.00352 0.00036 0.02725
Br17 0.00036 -0.00062 -0.00171
Br18 0.00031 -0.00041 0.00030
Ba1 0.00370 0.00208 0.00422
Ba2 -0.00337 -0.00439 -0.00085
Ba3 -0.00024 -0.00060 0.00352
Ba4 -0.00022 0.00007 0.00162
Ba5 0.00764 -0.00226 -0.00935

Mg4 moved by -0.00271 -0.00317 -0.01441
Mg1 0.00047 0.00066 -0.00120
Mg2 0.00046 -0.00288 -0.00430
Mg3 0.00212 -0.00941 -0.00701
Mg4 0.01682 0.01267 0.07134
Br1 -0.00116 -0.00006 0.00228
Br2 -0.00046 0.00012 -0.00251
Br3 0.00106 0.00071 0.00145
Br4 0.00010 0.00045 0.00080
Br5 0.00332 -0.00415 -0.00791
Br6 0.00050 -0.00233 -0.00815
Br7 -0.00475 -0.00436 -0.00700
Br8 -0.00023 0.00085 0.00266
Br9 -0.00054 -0.00066 0.00279
Br10 -0.00935 -0.00583 -0.00359
Br11 -0.00027 -0.00014 0.00075
Br12 0.00016 -0.00045 0.00415
Br13 -0.00046 0.00034 0.00254
Br14 0.00079 0.00256 -0.02225
Br15 0.00143 -0.00031 0.00245
Br16 -0.00507 -0.00039 -0.03178
Br17 0.00172 0.00148 0.00409
Br18 -0.00214 0.00082 0.00395
Ba1 -0.00082 -0.00195 0.00460
Ba2 0.00066 0.00530 0.00566
Ba3 -0.00018 0.00050 -0.00644
Ba4 0.00002 -0.00123 -0.00785
Ba5 -0.00419 0.00768 0.00051

Br1 moved by 0.01500 -0.00001 0.00000
Mg1 0.00039 0.00041 0.00040
Mg2 0.01516 0.00383 -0.00625
Mg3 0.00354 -0.00515 -0.00410
Mg4 -0.00191 0.00186 0.00142
Br1 -0.05222 0.00149 0.01012
Br2 -0.00072 -0.00003 -0.00193
Br3 0.01474 0.00198 0.00262
Br4 0.00038 -0.00019 -0.00078
Br5 0.00217 -0.00207 -0.00119
Br6 0.00053 0.00054 -0.00091
Br7 -0.00001 -0.00147 -0.00048
Br8 0.00812 -0.00107 -0.00236
Br9 -0.00070 0.00018 0.00051
Br10 -0.00288 0.00019 0.00229
Br11 0.00031 0.00073 -0.00078
Br12 -0.00010 -0.00050 0.00197
Br13 -0.00031 -0.00034 0.00065
Br14 0.00267 -0.00040 -0.00177
Br15 0.00166 0.00135 -0.00280
Br16 -0.00049 -0.00029 -0.00114
Br17 0.00675 -0.00389 0.00485
Br18 -0.00125 0.00405 0.00220
Ba1 0.00154 0.00014 0.00427
Ba2 -0.00156 0.00025 0.00254
Ba3 -0.00084 0.00047 -0.00143
Ba4 -0.00015 -0.00161 -0.00523
Ba5 0.00521 -0.00046 -0.00267

Br1 moved by -0.01500 0.00001 0.00000
Mg1 0.00025 0.00030 0.00042
Mg2 -0.01554 -0.00860 0.00223
Mg3 -0.00336 0.00332 -0.00203
Mg4 -0.00140 0.00077 0.00118
Br1 0.05165 -0.00053 -0.00720
Br2 -0.00064 -0.00006 -0.00189
Br3 -0.01418 -0.00306 0.00081
Br4 0.00042 -0.00040 -0.00065
Br5 0.00124 -0.00063 0.00161
Br6 0.00025 0.00040 -0.00167
Br7 -0.00020 -0.00132 -0.00066
Br8 -0.00876 0.00359 0.00432
Br9 -0.00096 -0.00001 0.00057
Br10 -0.00205 0.00031 0.00174
Br11 0.00053 0.00069 -0.00099
Br12 -0.00032 -0.00056 0.00231
Br13 -0.00032 0.00002 0.00027
Br14 0.00039 -0.00001 -0.00098
Br15 0.00013 -0.00187 0.00392
Br16 -0.00057 -0.00003 -0.00095
Br17 -0.00461 0.00467 -0.00240
Br18 -0.00054 -0.00358 0.00206
Ba1 0.00135 0.00001 0.00450
Ba2 -0.00117 0.00064 0.00221
Ba3 0.00041 -0.00058 -0.00150
Ba4 -0.00001 0.00045 -0.00098
Ba5 -0.00200 0.00610 -0.00625

Br1 moved by 0.00008 0.01500 -0.00001
Mg1 0.00021 0.00030 -0.00001
Mg2 0.01066 0.00953 -0.00572
Mg3 -0.00683 0.01605 0.00316
Mg4 -0.00151 0.00002 0.00162
Br1 -0.00037 -0.05217 0.00083
Br2 -0.00065 -0.00012 -0.00194
Br3 0.00033 -0.00185 0.00282
Br4 0.00029 -0.00025 -0.00072
Br5 0.00083 0.00024 0.00357
Br6 0.00021 0.00022 -0.00178
Br7 -0.00025 -0.00114 -0.00069
Br8 -0.00342 0.00225 0.00347
Br9 -0.00071 0.00017 0.00059
Br10 -0.00212 0.00082 0.00112
Br11 0.00038 0.00065 -0.00088
Br12 -0.00031 0.00017 0.00317
Br13 -0.00010 -0.00006 0.00032
Br14 0.00065 0.00226 -0.00128
Br15 0.00168 -0.00043 -0.00204
Br16 -0.00051 0.00016 -0.00095
Br17 -0.00369 0.00360 -0.00229
Br18 0.00519 0.01555 0.00141
Ba1 0.00150 -0.00010 0.00481
Ba2 -0.00109 0.00083 0.00204
Ba3 -0.00020 -0.00207 -0.00039
Ba4 -0.00042 0.00205 -0.00420
Ba5 0.00023 0.00334 -0.00607

Br1 moved by -0.00008 -0.01500 0.00001
Mg1 0.00042 0.00041 0.00083
Mg2 -0.01011 -0.01360 0.00133
Mg3 0.00767 -0.01869 -0.00978
Mg4 -0.00181 0.00260 0.00099
Br1 -0.00178 0.05361 0.00291
Br2 -0.00070 0.00003 -0.00189
Br3 0.00025 0.00087 0.00074
Br4 0.00051 -0.00035 -0.00071
Br5 0.00260 -0.00295 -0.00319
Br6 0.00057 0.00071 -0.00081
Br7 0.00004 -0.00165 -0.00045
Br8 0.00285 0.00011 -0.00161
Br9 -0.00096 0.00000 0.00049
Br10 -0.00282 -0.00032 0.00289
Br11 0.00047 0.00076 -0.00089
Br12 -0.00009 -0.00123 0.00113
Br13 -0.00053 -0.00025 0.00060
Br14 0.00242 -0.00262 -0.00149
Br15 0.00010 -0.00007 0.00313
Br16 -0.00055 -0.00048 -0.00115
Br17 0.00585 -0.00277 0.00473
Br18 -0.00719 -0.01548 0.00289
Ba1 0.00139 0.00025 0.00397
Ba2 -0.00164 0.00006 0.00271
Ba3 -0.00022 0.00196 -0.00256
Ba4 0.00024 -0.00319 -0.00201
Ba5 0.00303 0.00226 -0.00280

Br1 moved by 0.00271 0.00317 0.01441
Mg1 0.00042 0.00048 -0.00124
Mg2 0.00161 -0.00054 0.00408
Mg3 -0.00398 0.00706 0.00656
Mg4 -0.00070 -0.00001 0.00078
Br1 -0.00197 -0.01196 -0.02383
Br2 -0.00047 -0.00009 -0.00095
Br3 0.00366 0.00111 0.00142
Br4 0.00044 -0.00035 0.00039
Br5 0.00028 0.00211 0.00534
Br6 0.00038 0.00053 -0.00075
Br7 -0.00028 -0.00133 0.00006
Br8 -0.00150 0.00265 0.00070
Br9 -0.00061 0.00049 0.00142
Br10 -0.00236 0.00004 0.00272
Br11 0.00010 0.00078 0.00030
Br12 -0.00020 0.00025 0.00329
Br13 -0.00053 -0.00065 0.00146
Br14 0.00190 -0.00014 -0.00212
Br15 -0.00241 -0.00342 0.00500
Br16 -0.00055 0.00006 0.00018
Br17 0.00328 -0.00198 0.00052
Br18 0.00088 0.00322 -0.00089
Ba1 0.00129 -0.00009 0.00217
Ba2 -0.00092 0.00093 -0.00024
Ba3 -0.00012 0.00039 -0.00135
Ba4 -0.00148 -0.00064 -0.00540
Ba5 0.00385 0.00107 0.00037

Br1 moved by -0.00271 -0.00317 -0.01441
Mg1 0.00021 0.00023 0.00205
Mg2 -0.00054 -0.00339 -0.00859
Mg3 0.00426 -0.00884 -0.01253
Mg4 -0.00263 0.00266 0.00180
Br1 -0.00023 0.01217 0.02693
Br2 -0.00089 0.00000 -0.00287
Br3 -0.00313 -0.00212 0.00212
Br4 0.00036 -0.00025 -0.00181
Br5 0.00317 -0.00490 -0.00503
Br6 0.00040 0.00041 -0.00182
Br7 0.00007 -0.00146 -0.00118
Br8 0.00096 -0.00024 0.00113
Br9 -0.00105 -0.00031 -0.00034
Br10 -0.00258 0.00046 0.00131
Br11 0.00075 0.00064 -0.00206
Br12 -0.00021 -0.00129 0.00102
Br13 -0.00010 0.00032 -0.00053
Br14 0.00117 -0.00028 -0.00063
Br15 0.00411 0.00284 -0.00382
Br16 -0.00051 -0.00039 -0.00227
Br17 -0.00119 0.00283 0.00183
Br18 -0.00270 -0.00273 0.00516
Ba1 0.00160 0.00024 0.00659
Ba2 -0.00181 -0.00005 0.00497
Ba3 -0.00030 -0.00049 -0.00156
Ba4 0.00133 -0.00053 -0.00070
Ba5 -0.00052 0.00449 -0.00916

Br2 moved by 0.01500 -0.00001 0.00000
Mg1 0.00638 -0.00005 0.00684
Mg2 0.00049 -0.00193 -0.00270
Mg3 -0.00022 -0.00073 -0.00379
Mg4 -0.00276 0.00222 0.00108
Br1 -0.00102 0.00002 0.00183
Br2 -0.03586 0.00939 -0.01487
Br3 0.00034 -0.00049 0.00187
Br4 0.00972 -0.00375 0.00599
Br5 0.00228 -0.00198 0.00177
Br6 0.00318 -0.00171 -0.00364
Br7 0.00140 -0.00174 -0.00070
Br8 -0.00027 0.00122 0.00095
Br9 0.00047 -0.00217 -0.00519
Br10 -0.00272 0.00228 0.00426
Br11 0.00271 0.00581 0.00293
Br12 -0.00049 -0.00039 0.00255
Br13 -0.00080 0.00076 -0.00063
Br14 0.00184 -0.00055 -0.00139
Br15 0.00103 -0.00035 0.00105
Br16 -0.00051 -0.00100 -0.00115
Br17 0.00112 0.00040 0.00135
Br18 -0.00100 0.00022 0.00238
Ba1 0.00453 -0.00284 0.00606
Ba2 0.00806 -0.00405 0.00371
Ba3 -0.00103 -0.00103 -0.00240
Ba4 0.00098 -0.00037 -0.00367
Ba5 0.00213 0.00283 -0.00451

Br2 moved by -0.01500 0.00001 0.00000
Mg1 -0.00570 0.00074 -0.00614
Mg2 0.00051 -0.00204 -0.00184
Mg3 0.00025 -0.00073 -0.00219
Mg4 -0.00054 0.00042 0.00151
Br1 -0.00094 -0.00004 0.00139
Br2 0.03372 -0.00922 0.01115
Br3 0.00024 -0.00051 0.00167
Br4 -0.00905 0.00325 -0.00760
Br5 0.00115 -0.00075 -0.00134
Br6 -0.00245 0.00271 0.00113
Br7 -0.00159 -0.00110 -0.00041
Br8 -0.00029 0.00119 0.00090
Br9 -0.00217 0.00233 0.00624
Br10 -0.00224 -0.00179 -0.00026
Br11 -0.00182 -0.00444 -0.00475
Br12 0.00009 -0.00068 0.00174
Br13 0.00015 -0.00114 0.00161
Br14 0.00123 0.00013 -0.00136
Br15 0.00073 -0.00017 0.00007
Br16 -0.00056 0.00065 -0.00095
Br17 0.00096 0.00047 0.00104
Br18 -0.00085 0.00019 0.00189
Ba1 -0.00165 0.00307 0.00276
Ba2 -0.00986 0.00465 0.00113
Ba3 0.00063 0.00094 -0.00054
Ba4 -0.00118 -0.00079 -0.00258
Ba5 0.00126 0.00263 -0.00428

Br2 moved by 0.00008 0.01500 -0.00001
Mg1 -0.00022 0.00425 0.00119
Mg2 0.00044 -0.00207 -0.00235
Mg3 0.00025 -0.00081 -0.00241
Mg4 -0.00218 0.00004 0.00150
Br1 -0.00096 -0.00009 0.00158
Br2 0.00862 -0.03812 -0.00812
Br3 0.00022 -0.00053 0.00179
Br4 -0.00348 -0.00065 -0.00334
Br5 0.00119 -0.00069 -0.00142
Br6 -0.00126 0.00107 -0.00005
Br7 0.00038 0.00100 -0.00070
Br8 -0.00035 0.00115 0.00121
Br9 -0.00311 0.00082 0.00564
Br10 -0.00152 0.00388 0.00704
Br11 0.00424 0.00778 0.00385
Br12 -0.00008 -0.00084 0.00219
Br13 0.00044 0.00301 -0.00485
Br14 0.00159 0.00024 -0.00135
Br15 0.00111 0.00000 0.00073
Br16 -0.00048 0.00167 -0.00108
Br17 0.00104 0.00057 0.00104
Br18 -0.00088 0.00031 0.00216
Ba1 -0.00239 0.01330 0.00304
Ba2 -0.00442 0.00280 0.00255
Ba3 -0.00037 0.00126 -0.00096
Ba4 0.00017 -0.00209 -0.00389
Ba5 0.00202 0.00274 -0.00500

Br2 moved by -0.00008 -0.01500 0.00001
Mg1 0.00087 -0.00351 -0.00022
Mg2 0.00056 -0.00191 -0.00219
Mg3 -0.00022 -0.00065 -0.00356
Mg4 -0.00113 0.00260 0.00108
Br1 -0.00099 0.00007 0.00164
Br2 -0.00957 0.03691 0.00417
Br3 0.00036 -0.00046 0.00175
Br4 0.00429 0.00002 0.00191
Br5 0.00224 -0.00203 0.00184
Br6 0.00202 -0.00014 -0.00252
Br7 -0.00063 -0.00380 -0.00039
Br8 -0.00020 0.00126 0.00064
Br9 0.00144 -0.00061 -0.00456
Br10 -0.00339 -0.00332 -0.00291
Br11 -0.00348 -0.00640 -0.00576
Br12 -0.00033 -0.00022 0.00210
Br13 -0.00106 -0.00332 0.00570
Br14 0.00148 -0.00066 -0.00140
Br15 0.00065 -0.00053 0.00040
Br16 -0.00055 -0.00201 -0.00101
Br17 0.00104 0.00030 0.00134
Br18 -0.00096 0.00011 0.00210
Ba1 0.00496 -0.01205 0.00571
Ba2 0.00166 -0.00192 0.00224
Ba3 -0.00005 -0.00135 -0.00198
Ba4 -0.00037 0.00093 -0.00234
Ba5 0.00138 0.00272 -0.00378

Br2 moved by 0.00271 0.00317 0.01441
Mg1 0.00870 0.00151 0.03936
Mg2 0.00061 -0.00212 -0.00435
Mg3 -0.00013 -0.00118 -0.00564
Mg4 -0.00239 0.00054 0.00213
Br1 -0.00100 -0.00004 0.00261
Br2 -0.01712 -0.01216 -0.07409
Br3 0.00049 -0.00058 0.00263
Br4 0.00725 -0.00324 0.00129
Br5 0.00299 -0.00240 0.00318
Br6 -0.00132 0.00229 -0.00035
Br7 -0.00059 -0.00213 -0.00061
Br8 -0.00063 0.00127 0.00246
Br9 -0.00564 0.00397 0.00778
Br10 -0.00122 0.00739 0.00901
Br11 0.00503 0.00859 0.00165
Br12 0.00008 -0.00054 0.00302
Br13 -0.00100 -0.00482 0.00425
Br14 0.00199 -0.00019 -0.00004
Br15 0.00098 -0.00021 0.00175
Br16 -0.00050 -0.00026 -0.00248
Br17 0.00125 0.00043 0.00262
Br18 -0.00123 0.00040 0.00330
Ba1 0.00227 0.00021 0.01021
Ba2 -0.00084 0.00066 0.00747
Ba3 0.00015 0.00039 -0.00414
Ba4 -0.00047 -0.00077 -0.00565
Ba5 0.00229 0.00299 -0.00738

Br2 moved by -0.00271 -0.00317 -0.01441
Mg1 -0.00886 -0.00085 -0.04172
Mg2 0.00040 -0.00186 -0.00019
Mg3 0.00016 -0.00028 -0.00033
Mg4 -0.00095 0.00210 0.00049
Br1 -0.00095 0.00002 0.00060
Br2 0.01659 0.01212 0.07344
Br3 0.00009 -0.00041 0.00090
Br4 -0.00654 0.00270 -0.00274
Br5 0.00048 -0.00036 -0.00273
Br6 0.00208 -0.00134 -0.00223
Br7 0.00038 -0.00065 -0.00054
Br8 0.00008 0.00114 -0.00061
Br9 0.00408 -0.00388 -0.00683
Br10 -0.00365 -0.00665 -0.00478
Br11 -0.00428 -0.00734 -0.00350
Br12 -0.00049 -0.00052 0.00127
Br13 0.00038 0.00455 -0.00336
Br14 0.00109 -0.00023 -0.00271
Br15 0.00079 -0.00032 -0.00063
Br16 -0.00057 -0.00006 0.00038
Br17 0.00083 0.00044 -0.00023
Br18 -0.00061 0.00001 0.00096
Ba1 0.00063 -0.00012 -0.00143
Ba2 -0.00195 0.00023 -0.00273
Ba3 -0.00057 -0.00049 0.00120
Ba4 0.00028 -0.00039 -0.00059
Ba5 0.00111 0.00248 -0.00139

Br3 moved by 0.01500 -0.00001 0.00000
Mg1 0.00030 0.00023 0.00003
Mg2 0.00917 -0.00235 0.00897
Mg3 0.01373 0.00662 -0.00539
Mg4 -0.00153 0.00009 0.00075
Br1 0.01350 -0.00001 0.00251
Br2 -0.00063 -0.00011 -0.00170
Br3 -0.04737 -0.01738 -0.00888
Br4 0.00042 -0.00030 -0.00050
Br5 0.00703 0.00109 0.00482
Br6 -0.00016 -0.00012 -0.00077
Br7 -0.00049 -0.00140 -0.00089
Br8 -0.00127 0.00224 0.00242
Br9 -0.00082 0.00011 0.00080
Br10 -0.00185 0.00065 0.00134
Br11 0.00038 0.00069 -0.00068
Br12 -0.00013 -0.00047 0.00251
Br13 -0.00030 -0.00013 0.00037
Br14 0.00137 0.00305 -0.00138
Br15 0.00083 -0.00028 0.00096
Br16 -0.00057 0.00008 -0.00087
Br17 0.00032 0.00319 -0.00602
Br18 0.00231 -0.00342 0.00479
Ba1 0.00147 -0.00012 0.00429
Ba2 -0.00110 0.00077 0.00158
Ba3 0.00054 -0.00065 -0.00215
Ba4 -0.00024 0.00030 -0.00358
Ba5 0.00509 0.00764 -0.00334

Br3 moved by -0.01500 0.00001 0.00000
Mg1 0.00033 0.00048 0.00080
Mg2 -0.00806 -0.00166 -0.01298
Mg3 -0.01514 -0.00895 -0.00020
Mg4 -0.00180 0.00257 0.00185
Br1 -0.01542 0.00007 0.00087
Br2 -0.00073 0.00002 -0.00213
Br3 0.04926 0.01726 0.01146
Br4 0.00037 -0.00029 -0.00094
Br5 -0.00370 -0.00388 -0.00455
Br6 0.00095 0.00104 -0.00179
Br7 0.00028 -0.00137 -0.00021
Br8 0.00070 0.00011 -0.00063
Br9 -0.00084 0.00005 0.00027
Br10 -0.00309 -0.00015 0.00269
Br11 0.00047 0.00073 -0.00109
Br12 -0.00028 -0.00060 0.00178
Br13 -0.00033 -0.00020 0.00054
Br14 0.00170 -0.00348 -0.00137
Br15 0.00093 -0.00025 0.00016
Br16 -0.00048 -0.00040 -0.00122
Br17 0.00183 -0.00232 0.00838
Br18 -0.00414 0.00378 -0.00049
Ba1 0.00142 0.00028 0.00448
Ba2 -0.00164 0.00011 0.00318
Ba3 -0.00095 0.00055 -0.00077
Ba4 0.00004 -0.00145 -0.00266
Ba5 -0.00167 -0.00205 -0.00544

Br3 moved by 0.00008 0.01500 -0.00001
Mg1 0.00034 0.00022 0.00065
Mg2 0.00119 0.00247 -0.00568
Mg3 0.00522 0.00509 -0.00537
Mg4 -0.00179 -0.00007 0.00037
Br1 0.00163 -0.00141 0.00312
Br2 -0.00067 -0.00008 -0.00200
Br3 -0.01733 -0.04601 0.00755
Br4 0.00044 -0.00033 -0.00086
Br5 0.00389 -0.00085 0.00257
Br6 -0.00009 0.00248 -0.00443
Br7 -0.00045 0.00107 0.00329
Br8 -0.00026 0.00564 0.00853
Br9 -0.00093 0.00017 0.00066
Br10 -0.00156 0.00057 0.00113
Br11 0.00044 0.00071 -0.00100
Br12 -0.00028 -0.00026 0.00201
Br13 -0.00024 -0.00008 -0.00002
Br14 0.00195 0.00555 -0.00059
Br15 0.00070 -0.00059 0.00052
Br16 -0.00051 0.00016 -0.00115
Br17 0.00348 0.00286 -0.00851
Br18 -0.00423 0.00550 0.00052
Ba1 0.00135 -0.00038 0.00499
Ba2 -0.00121 0.00104 0.00231
Ba3 0.00009 -0.00177 -0.00095
Ba4 0.00008 0.00107 -0.00315
Ba5 0.00878 0.01724 -0.00451

Br3 moved by -0.00008 -0.01500 0.00001
Mg1 0.00029 0.00049 0.00019
Mg2 -0.00023 -0.00639 0.00105
Mg3 -0.00561 -0.00669 -0.00051
Mg4 -0.00153 0.00268 0.00224
Br1 -0.00356 0.00135 0.00009
Br2 -0.00069 -0.00001 -0.00183
Br3 0.01786 0.04418 -0.00403
Br4 0.00036 -0.00026 -0.00058
Br5 -0.00046 -0.00185 -0.00216
Br6 0.00087 -0.00151 0.00178
Br7 0.00024 -0.00389 -0.00451
Br8 -0.00029 -0.00322 -0.00658
Br9 -0.00073 0.00000 0.00042
Br10 -0.00337 -0.00007 0.00287
Br11 0.00042 0.00071 -0.00077
Br12 -0.00013 -0.00081 0.00227
Br13 -0.00039 -0.00024 0.00093
Br14 0.00105 -0.00607 -0.00216
Br15 0.00106 0.00006 0.00059
Br16 -0.00055 -0.00047 -0.00095
Br17 -0.00142 -0.00195 0.01094
Br18 0.00246 -0.00509 0.00382
Ba1 0.00154 0.00052 0.00380
Ba2 -0.00151 -0.00015 0.00244
Ba3 -0.00050 0.00167 -0.00197
Ba4 -0.00027 -0.00223 -0.00306
Ba5 -0.00490 -0.01077 -0.00432

Br3 moved by 0.00271 0.00317 0.01441
Mg1 0.00052 0.00040 -0.00136
Mg2 0.01674 -0.00449 0.03401
Mg3 -0.00434 -0.00243 0.00369
Mg4 -0.00210 0.00051 0.00146
Br1 0.00308 0.00069 0.00134
Br2 -0.00057 -0.00004 -0.00105
Br3 -0.02257 -0.00736 -0.07037
Br4 0.00053 -0.00023 0.00054
Br5 0.00656 0.00132 0.00366
Br6 0.00067 -0.00260 0.00217
Br7 -0.00058 0.00295 0.00533
Br8 -0.00003 0.01002 0.00987
Br9 -0.00085 0.00014 0.00175
Br10 -0.00213 0.00044 0.00159
Br11 0.00013 0.00060 0.00031
Br12 -0.00035 -0.00064 0.00303
Br13 -0.00066 -0.00019 0.00174
Br14 0.00202 0.00161 -0.00257
Br15 0.00126 -0.00028 0.00111
Br16 -0.00021 -0.00016 -0.00016
Br17 -0.00358 -0.00551 0.00966
Br18 0.00121 -0.00268 0.00163
Ba1 0.00197 -0.00034 0.00214
Ba2 -0.00147 0.00073 -0.00025
Ba3 -0.00101 -0.00056 -0.00352
Ba4 0.00061 -0.00084 -0.00523
Ba5 0.00513 0.00894 -0.00053

Br3 moved by -0.00271 -0.00317 -0.01441
Mg1 0.00011 0.00031 0.00218
Mg2 -0.01443 0.00012 -0.03622
Mg3 0.00447 0.00099 -0.00973
Mg4 -0.00121 0.00213 0.00111
Br1 -0.00496 -0.00070 0.00187
Br2 -0.00079 -0.00005 -0.00278
Br3 0.02184 0.00677 0.07172
Br4 0.00027 -0.00037 -0.00198
Br5 -0.00325 -0.00409 -0.00331
Br6 0.00010 0.00362 -0.00481
Br7 0.00040 -0.00592 -0.00667
Br8 -0.00052 -0.00738 -0.00779
Br9 -0.00082 0.00003 -0.00067
Br10 -0.00281 0.00006 0.00245
Br11 0.00072 0.00082 -0.00209
Br12 -0.00007 -0.00042 0.00125
Br13 0.00003 -0.00013 -0.00083
Br14 0.00105 -0.00203 -0.00017
Br15 0.00050 -0.00024 0.00000
Br16 -0.00085 -0.00016 -0.00193
Br17 0.00557 0.00626 -0.00718
Br18 -0.00305 0.00309 0.00261
Ba1 0.00091 0.00049 0.00665
Ba2 -0.00126 0.00015 0.00501
Ba3 0.00058 0.00045 0.00061
Ba4 -0.00081 -0.00031 -0.00098
Ba5 -0.00172 -0.00348 -0.00833

Br4 moved by 0.01500 -0.00001 0.00000
Mg1 0.01777 -0.00916 -0.00153
Mg2 0.00054 -0.00205 -0.00255
Mg3 0.00007 -0.00076 -0.00320
Mg4 -0.00173 0.00121 0.00165
Br1 -0.00100 -0.00012 0.00167
Br2 0.00877 -0.00402 0.00443
Br3 0.00032 -0.00045 0.00189
Br4 -0.05576 0.00474 -0.00367
Br5 0.00191 -0.00136 0.00004
Br6 -0.00003 0.00011 -0.00151
Br7 -0.00101 -0.00075 -0.00049
Br8 -0.00018 0.00165 0.00124
Br9 0.00332 0.00329 0.00203
Br10 -0.00229 0.00032 0.00248
Br11 0.00046 -0.00147 -0.00102
Br12 0.00057 -0.00250 -0.00184
Br13 0.01517 0.00232 -0.00297
Br14 0.00158 -0.00022 -0.00124
Br15 0.00094 -0.00059 0.00075
Br16 0.00088 -0.00091 -0.00191
Br17 0.00128 0.00024 0.00131
Br18 -0.00109 0.00018 0.00236
Ba1 0.00717 0.00403 0.00865
Ba2 -0.00028 0.00311 0.00010
Ba3 0.00119 0.00118 0.00089
Ba4 -0.00045 -0.00077 -0.00286
Ba5 0.00188 0.00273 -0.00471

Br4 moved by -0.01500 0.00001 0.00000
Mg1 -0.01578 0.00890 0.00202
Mg2 0.00046 -0.00192 -0.00198
Mg3 -0.00004 -0.00070 -0.00276
Mg4 -0.00160 0.00143 0.00095
Br1 -0.00096 0.00010 0.00154
Br2 -0.01000 0.00385 -0.00812
Br3 0.00027 -0.00054 0.00165
Br4 0.05491 -0.00457 0.00250
Br5 0.00152 -0.00136 0.00035
Br6 0.00081 0.00082 -0.00109
Br7 0.00080 -0.00205 -0.00064
Br8 -0.00038 0.00076 0.00061
Br9 -0.00505 -0.00320 -0.00098
Br10 -0.00265 0.00018 0.00154
Br11 0.00037 0.00292 -0.00075
Br12 -0.00100 0.00143 0.00613
Br13 -0.01570 -0.00247 0.00373
Br14 0.00149 -0.00020 -0.00152
Br15 0.00083 0.00006 0.00038
Br16 -0.00194 0.00061 -0.00018
Br17 0.00080 0.00063 0.00107
Br18 -0.00075 0.00023 0.00189
Ba1 -0.00411 -0.00368 0.00034
Ba2 -0.00245 -0.00225 0.00467
Ba3 -0.00165 -0.00129 -0.00392
Ba4 0.00028 -0.00040 -0.00336
Ba5 0.00152 0.00273 -0.00406

Br4 moved by 0.00008 0.01500 -0.00001
Mg1 -0.00955 0.01146 0.00259
Mg2 0.00072 -0.00196 -0.00168
Mg3 0.00019 -0.00072 -0.00280
Mg4 -0.00177 0.00088 0.00064
Br1 -0.00087 0.00004 0.00152
Br2 -0.00414 -0.00037 -0.00425
Br3 0.00029 -0.00053 0.00185
Br4 0.00449 -0.04186 0.00082
Br5 0.00186 -0.00096 -0.00049
Br6 0.00023 -0.00002 -0.00051
Br7 -0.00072 -0.00036 -0.00048
Br8 -0.00056 0.00150 0.00105
Br9 0.00227 0.00270 0.00226
Br10 -0.00227 -0.00007 0.00266
Br11 -0.00172 0.01013 -0.00148
Br12 -0.00167 0.00021 0.00560
Br13 0.00197 -0.00006 -0.00177
Br14 0.00148 -0.00005 -0.00132
Br15 0.00058 0.00080 -0.00170
Br16 -0.00072 0.00261 0.00023
Br17 0.00098 0.00034 0.00124
Br18 -0.00088 0.00010 0.00212
Ba1 0.00484 0.00317 0.00729
Ba2 0.00249 0.01005 -0.00646
Ba3 0.00081 0.00302 0.00153
Ba4 -0.00004 -0.00268 -0.00367
Ba5 0.00173 0.00265 -0.00479

Br4 moved by -0.00008 -0.01500 0.00001
Mg1 0.01076 -0.01094 -0.00188
Mg2 0.00028 -0.00201 -0.00285
Mg3 -0.00016 -0.00074 -0.00317
Mg4 -0.00155 0.00177 0.00195
Br1 -0.00108 -0.00006 0.00169
Br2 0.00277 0.00030 0.00041
Br3 0.00030 -0.00046 0.00169
Br4 -0.00416 0.04177 -0.00271
Br5 0.00156 -0.00176 0.00090
Br6 0.00055 0.00094 -0.00207
Br7 0.00051 -0.00242 -0.00065
Br8 0.00000 0.00093 0.00081
Br9 -0.00401 -0.00258 -0.00121
Br10 -0.00267 0.00056 0.00138
Br11 0.00265 -0.00888 -0.00030
Br12 0.00126 -0.00125 -0.00131
Br13 -0.00260 -0.00033 0.00268
Br14 0.00159 -0.00037 -0.00143
Br15 0.00117 -0.00131 0.00278
Br16 -0.00036 -0.00288 -0.00228
Br17 0.00110 0.00053 0.00115
Br18 -0.00096 0.00031 0.00214
Ba1 -0.00180 -0.00288 0.00163
Ba2 -0.00540 -0.00947 0.01167
Ba3 -0.00123 -0.00308 -0.00446
Ba4 -0.00017 0.00151 -0.00254
Ba5 0.00167 0.00281 -0.00400

Br4 moved by 0.00271 0.00317 0.01441
Mg1 -0.00081 0.00228 0.00875
Mg2 0.00063 -0.00232 -0.00449
Mg3 0.00009 -0.00104 -0.00582
Mg4 -0.00111 0.00071 -0.00029
Br1 -0.00102 -0.00002 0.00271
Br2 0.00684 -0.00340 0.00007
Br3 0.00051 -0.00063 0.00305
Br4 -0.01158 -0.00660 -0.04513
Br5 0.00157 -0.00148 0.00216
Br6 0.00064 0.00138 0.00236
Br7 -0.00033 -0.00140 0.00038
Br8 -0.00056 0.00232 0.00261
Br9 0.00198 0.00278 -0.00055
Br10 -0.00249 0.00011 0.00336
Br11 0.00056 0.00313 -0.00395
Br12 -0.00441 0.00362 0.00778
Br13 0.00079 -0.00149 -0.00193
Br14 0.00146 0.00006 0.00002
Br15 0.00110 -0.00172 0.00258
Br16 -0.00073 0.00046 -0.00110
Br17 0.00157 -0.00020 0.00256
Br18 -0.00135 0.00021 0.00356
Ba1 0.00672 0.00426 0.01306
Ba2 -0.00425 -0.00436 0.01186
Ba3 0.00241 0.00234 0.00706
Ba4 0.00017 -0.00176 -0.00251
Ba5 0.00158 0.00277 -0.00817

Br4 moved by -0.00271 -0.00317 -0.01441
Mg1 0.00149 -0.00158 -0.00795
Mg2 0.00036 -0.00165 -0.00005
Mg3 -0.00006 -0.00042 -0.00013
Mg4 -0.00221 0.00192 0.00290
Br1 -0.00093 0.00000 0.00050
Br2 -0.00812 0.00327 -0.00390
Br3 0.00008 -0.00036 0.00048
Br4 0.01242 0.00607 0.04401
Br5 0.00186 -0.00123 -0.00178
Br6 0.00014 -0.00044 -0.00486
Br7 0.00011 -0.00138 -0.00152
Br8 0.00000 0.00007 -0.00077
Br9 -0.00369 -0.00264 0.00165
Br10 -0.00244 0.00038 0.00066
Br11 0.00027 -0.00165 0.00219
Br12 0.00410 -0.00476 -0.00360
Br13 -0.00151 0.00114 0.00291
Br14 0.00160 -0.00048 -0.00278
Br15 0.00066 0.00122 -0.00147
Br16 -0.00032 -0.00076 -0.00099
Br17 0.00050 0.00108 -0.00018
Br18 -0.00049 0.00021 0.00070
Ba1 -0.00346 -0.00374 -0.00393
Ba2 0.00140 0.00502 -0.00695
Ba3 -0.00320 -0.00258 -0.01078
Ba4 -0.00037 0.00061 -0.00377
Ba5 0.00181 0.00268 -0.00059

Br5 moved by 0.01500 -0.00001 0.00000
Mg1 0.00018 0.00025 0.00022
Mg2 -0.00041 -0.00138 -0.00285
Mg3 0.00865 -0.00235 0.01296
Mg4 0.00632 -0.00663 -0.00024
Br1 -0.00051 -0.00090 0.00020
Br2 -0.00011 -0.00056 -0.00061
Br3 0.00570 0.00167 0.00544
Br4 0.00059 -0.00015 -0.00094
Br5 -0.03754 0.01214 -0.01432
Br6 0.00045 0.00048 -0.00140
Br7 0.01313 -0.00346 -0.00330
Br8 -0.00016 0.00134 0.00119
Br9 -0.00091 0.00013 0.00046
Br10 -0.00229 0.00102 0.00239
Br11 0.00054 0.00073 -0.00107
Br12 -0.00026 -0.00052 0.00201
Br13 -0.00028 -0.00027 0.00041
Br14 0.00315 -0.00582 0.00300
Br15 0.00096 -0.00031 0.00042
Br16 -0.00099 -0.00029 -0.00123
Br17 0.00102 0.00042 0.00133
Br18 0.00004 0.00080 0.00053
Ba1 0.00090 0.00078 0.00465
Ba2 0.00237 0.00123 -0.00125
Ba3 -0.00041 -0.00019 -0.00113
Ba4 0.00006 -0.00058 -0.00289
Ba5 -0.00019 0.00243 -0.00399

Br5 moved by -0.01500 0.00001 0.00000
Mg1 0.00045 0.00046 0.00061
Mg2 0.00141 -0.00260 -0.00169
Mg3 -0.00880 0.00090 -0.01872
Mg4 -0.00959 0.00892 0.00271
Br1 -0.00143 0.00087 0.00300
Br2 -0.00125 0.00049 -0.00324
Br3 -0.00504 -0.00262 -0.00181
Br4 0.00020 -0.00045 -0.00049
Br5 0.04095 -0.01446 0.01482
Br6 0.00033 0.00045 -0.00117
Br7 -0.01328 0.00052 0.00203
Br8 -0.00040 0.00108 0.00065
Br9 -0.00076 0.00004 0.00061
Br10 -0.00263 -0.00051 0.00163
Br11 0.00030 0.00068 -0.00070
Br12 -0.00015 -0.00054 0.00227
Br13 -0.00035 -0.00005 0.00051
Br14 -0.00013 0.00539 -0.00574
Br15 0.00081 -0.00021 0.00070
Br16 -0.00007 -0.00002 -0.00085
Br17 0.00106 0.00044 0.00105
Br18 -0.00188 -0.00039 0.00375
Ba1 0.00199 -0.00062 0.00413
Ba2 -0.00508 -0.00031 0.00586
Ba3 -0.00001 0.00010 -0.00179
Ba4 -0.00026 -0.00058 -0.00333
Ba5 0.00361 0.00303 -0.00480

Br5 moved by 0.00008 0.01500 -0.00001
Mg1 0.00030 0.00048 0.00072
Mg2 0.00099 -0.00108 -0.00363
Mg3 -0.00184 0.00458 -0.00751
Mg4 -0.00668 0.01309 0.00231
Br1 -0.00169 0.00158 0.00504
Br2 -0.00130 0.00063 -0.00301
Br3 0.00279 -0.00001 0.00403
Br4 0.00039 0.00011 -0.00094
Br5 0.01444 -0.03810 0.00328
Br6 0.00064 0.00202 -0.00104
Br7 -0.00272 -0.00143 0.00164
Br8 -0.00056 0.00185 0.00086
Br9 -0.00084 0.00002 0.00050
Br10 -0.00066 0.00675 0.00235
Br11 0.00053 0.00038 -0.00090
Br12 -0.00020 -0.00046 0.00224
Br13 -0.00025 -0.00001 0.00054
Br14 -0.00565 0.00875 -0.00960
Br15 0.00071 -0.00043 0.00066
Br16 -0.00098 0.00083 0.00257
Br17 0.00106 -0.00001 0.00124
Br18 -0.00045 -0.00034 0.00117
Ba1 0.00100 -0.00062 0.00364
Ba2 -0.00122 0.00205 0.00267
Ba3 -0.00018 -0.00008 -0.00127
Ba4 -0.00037 -0.00049 -0.00359
Ba5 0.00272 -0.00007 -0.00399

Br5 moved by -0.00008 -0.01500 0.00001
Mg1 0.00033 0.00023 0.00011
Mg2 0.00000 -0.00289 -0.00089
Mg3 0.00182 -0.00599 0.00139
Mg4 0.00407 -0.01166 -0.00010
Br1 -0.00026 -0.00161 -0.00180
Br2 -0.00007 -0.00071 -0.00084
Br3 -0.00223 -0.00101 -0.00049
Br4 0.00040 -0.00070 -0.00049
Br5 -0.01172 0.03672 -0.00247
Br6 0.00015 -0.00106 -0.00154
Br7 0.00248 -0.00132 -0.00276
Br8 0.00000 0.00056 0.00099
Br9 -0.00082 0.00015 0.00058
Br10 -0.00432 -0.00633 0.00165
Br11 0.00032 0.00104 -0.00087
Br12 -0.00021 -0.00060 0.00204
Br13 -0.00038 -0.00032 0.00037
Br14 0.00884 -0.00929 0.00702
Br15 0.00105 -0.00010 0.00046
Br16 -0.00007 -0.00115 -0.00469
Br17 0.00102 0.00087 0.00114
Br18 -0.00138 0.00076 0.00308
Ba1 0.00190 0.00075 0.00514
Ba2 -0.00153 -0.00116 0.00208
Ba3 -0.00024 -0.00002 -0.00165
Ba4 0.00017 -0.00067 -0.00264
Ba5 0.00068 0.00552 -0.00482

Br5 moved by 0.00271 0.00317 0.01441
Mg1 0.00056 0.00024 -0.00234
Mg2 0.00169 -0.00176 -0.00532
Mg3 0.01151 -0.00122 0.03360
Mg4 -0.00163 0.00090 0.00980
Br1 -0.00240 0.00346 0.00685
Br2 0.00078 -0.00154 0.00109
Br3 0.00634 0.00226 0.00506
Br4 0.00028 -0.00085 0.00134
Br5 -0.01721 -0.00390 -0.06597
Br6 0.00000 0.00023 -0.00342
Br7 -0.00096 0.00074 -0.00119
Br8 -0.00072 0.00156 0.00218
Br9 -0.00069 0.00009 0.00220
Br10 -0.00123 0.00323 -0.00059
Br11 -0.00021 0.00093 0.00076
Br12 0.00003 -0.00042 0.00371
Br13 -0.00066 -0.00030 0.00214
Br14 0.00660 -0.00919 -0.00038
Br15 0.00105 -0.00042 0.00212
Br16 -0.00174 0.00449 0.00538
Br17 0.00144 0.00028 0.00280
Br18 -0.00278 -0.00147 0.00495
Ba1 0.00071 -0.00091 0.00380
Ba2 -0.00134 0.00244 0.00338
Ba3 -0.00008 0.00026 -0.00522
Ba4 -0.00027 -0.00085 -0.00694
Ba5 0.00090 0.00174 0.00021

Br5 moved by -0.00271 -0.00317 -0.01441
Mg1 0.00007 0.00047 0.00316
Mg2 -0.00067 -0.00221 0.00079
Mg3 -0.01048 -0.00046 -0.03664
Mg4 -0.00158 0.00156 -0.00724
Br1 0.00042 -0.00341 -0.00354
Br2 -0.00216 0.00151 -0.00497
Br3 -0.00566 -0.00322 -0.00149
Br4 0.00051 0.00026 -0.00278
Br5 0.01940 0.00153 0.06374
Br6 0.00078 0.00071 0.00086
Br7 0.00066 -0.00352 0.00011
Br8 0.00016 0.00085 -0.00034
Br9 -0.00098 0.00008 -0.00112
Br10 -0.00370 -0.00272 0.00463
Br11 0.00106 0.00049 -0.00252
Br12 -0.00044 -0.00064 0.00057
Br13 0.00002 -0.00002 -0.00122
Br14 -0.00353 0.00873 -0.00243
Br15 0.00071 -0.00010 -0.00100
Br16 0.00074 -0.00492 -0.00761
Br17 0.00064 0.00058 -0.00042
Br18 0.00091 0.00186 -0.00066
Ba1 0.00218 0.00105 0.00494
Ba2 -0.00127 -0.00149 0.00113
Ba3 -0.00034 -0.00036 0.00229
Ba4 0.00007 -0.00031 0.00070
Ba5 0.00250 0.00370 -0.00896

Br6 moved by 0.01500 -0.00001 0.00000
Mg1 0.00058 0.00036 0.00073
Mg2 0.00048 -0.00196 -0.00238
Mg3 0.00013 -0.00030 -0.00246
Mg4 0.00273 -0.00408 0.00159
Br1 -0.00084 -0.00019 0.00161
Br2 0.00217 -0.00172 -0.00388
Br3 -0.00027 -0.00097 0.00227
Br4 -0.00002 -0.00046 -0.00033
Br5 0.00177 -0.00112 -0.00027
Br6 -0.04554 -0.00106 0.00091
Br7 -0.00113 0.00111 -0.00072
Br8 -0.00040 0.00116 0.00107
Br9 -0.00066 -0.00013 0.00061
Br10 0.02448 0.00039 -0.00053
Br11 -0.00003 0.00127 -0.00090
Br12 -0.00021 -0.00051 0.00220
Br13 -0.00015 -0.00032 0.00014
Br14 0.00186 -0.00150 -0.00310
Br15 0.00089 -0.00027 0.00061
Br16 0.00207 -0.00239 0.00116
Br17 0.00098 0.00027 0.00118
Br18 -0.00073 0.00064 0.00221
Ba1 0.00724 0.00488 -0.00260
Ba2 0.00039 0.00427 0.00544
Ba3 -0.00028 -0.00004 -0.00160
Ba4 -0.00010 -0.00064 -0.00319
Ba5 0.00460 0.00329 0.00024

Br6 moved by -0.01500 0.00001 0.00000
Mg1 0.00006 0.00035 0.00010
Mg2 0.00053 -0.00202 -0.00215
Mg3 -0.00010 -0.00116 -0.00349
Mg4 -0.00623 0.00712 0.00108
Br1 -0.00112 0.00017 0.00161
Br2 -0.00346 0.00160 0.00000
Br3 0.00084 -0.00002 0.00125
Br4 0.00081 -0.00014 -0.00108
Br5 0.00166 -0.00161 0.00067
Br6 0.04637 0.00122 -0.00347
Br7 0.00089 -0.00395 -0.00041
Br8 -0.00016 0.00125 0.00078
Br9 -0.00100 0.00029 0.00047
Br10 -0.02961 0.00034 0.00468
Br11 0.00087 0.00016 -0.00087
Br12 -0.00020 -0.00056 0.00208
Br13 -0.00048 0.00000 0.00078
Br14 0.00122 0.00108 0.00034
Br15 0.00088 -0.00025 0.00051
Br16 -0.00313 0.00210 -0.00328
Br17 0.00110 0.00059 0.00120
Br18 -0.00111 -0.00022 0.00205
Ba1 -0.00416 -0.00454 0.01111
Ba2 -0.00308 -0.00342 -0.00072
Ba3 -0.00015 -0.00006 -0.00133
Ba4 -0.00009 -0.00052 -0.00304
Ba5 -0.00114 0.00221 -0.00887

Br6 moved by 0.00008 0.01500 -0.00001
Mg1 0.00027 0.00022 -0.00077
Mg2 0.00093 -0.00208 -0.00182
Mg3 -0.00012 -0.00232 -0.00276
Mg4 -0.00473 0.01085 0.00284
Br1 -0.00091 -0.00026 0.00170
Br2 -0.00286 0.00057 0.00023
Br3 -0.00029 0.00148 -0.00176
Br4 0.00004 -0.00077 0.00041
Br5 0.00173 0.00017 -0.00039
Br6 -0.00072 -0.04765 -0.00582
Br7 0.00270 0.01389 -0.00291
Br8 -0.00039 0.00097 0.00129
Br9 -0.00066 0.00042 0.00132
Br10 -0.00448 -0.00135 0.00276
Br11 0.00000 0.00171 -0.00074
Br12 -0.00020 -0.00048 0.00237
Br13 -0.00025 -0.00069 0.00022
Br14 -0.00005 0.00266 0.00260
Br15 0.00096 -0.00028 0.00080
Br16 -0.00268 0.00482 -0.00432
Br17 0.00133 0.00083 0.00129
Br18 -0.00127 0.00065 0.00239
Ba1 0.00705 0.00753 0.00013
Ba2 0.00205 0.00412 0.00927
Ba3 -0.00036 0.00005 -0.00220
Ba4 -0.00011 -0.00074 -0.00349
Ba5 0.00301 0.00569 -0.00266

Br6 moved by -0.00008 -0.01500 0.00001
Mg1 0.00036 0.00049 0.00160
Mg2 0.00006 -0.00189 -0.00272
Mg3 0.00015 0.00088 -0.00322
Mg4 0.00071 -0.00715 -0.00006
Br1 -0.00105 0.00024 0.00150
Br2 0.00153 -0.00065 -0.00408
Br3 0.00089 -0.00250 0.00537
Br4 0.00075 0.00019 -0.00183
Br5 0.00169 -0.00291 0.00080
Br6 0.00211 0.04766 0.00358
Br7 -0.00281 -0.01633 0.00176
Br8 -0.00016 0.00145 0.00054
Br9 -0.00102 -0.00025 -0.00026
Br10 -0.00043 0.00175 0.00126
Br11 0.00086 -0.00030 -0.00104
Br12 -0.00021 -0.00059 0.00191
Br13 -0.00039 0.00037 0.00069
Br14 0.00311 -0.00309 -0.00531
Br15 0.00081 -0.00025 0.00032
Br16 0.00158 -0.00515 0.00220
Br17 0.00074 0.00003 0.00109
Br18 -0.00057 -0.00025 0.00186
Ba1 -0.00399 -0.00729 0.00841
Ba2 -0.00497 -0.00365 -0.00488
Ba3 -0.00006 -0.00015 -0.00072
Ba4 -0.00009 -0.00042 -0.00273
Ba5 0.00039 -0.00024 -0.00605

Br6 moved by 0.00271 0.00317 0.01441
Mg1 0.00109 -0.00001 -0.00148
Mg2 0.00041 -0.00239 -0.00447
Mg3 0.00110 -0.00225 -0.00248
Mg4 -0.00104 0.00104 0.00873
Br1 -0.00057 -0.00057 0.00219
Br2 -0.00291 0.00098 -0.00070
Br3 0.00056 -0.00317 0.00518
Br4 0.00005 0.00032 0.00303
Br5 0.00162 -0.00075 -0.00219
Br6 -0.00628 -0.01427 -0.03913
Br7 0.00038 0.00421 -0.00456
Br8 -0.00084 0.00109 0.00273
Br9 -0.00057 0.00024 0.00211
Br10 0.00138 0.00155 -0.00231
Br11 0.00003 0.00082 0.00029
Br12 -0.00019 -0.00033 0.00353
Br13 -0.00071 -0.00030 0.00171
Br14 -0.00139 0.00530 0.00296
Br15 0.00117 -0.00036 0.00189
Br16 0.00140 -0.00157 -0.00143
Br17 0.00131 0.00055 0.00313
Br18 -0.00107 0.00136 0.00347
Ba1 -0.00202 -0.00224 0.01316
Ba2 0.00236 0.00680 0.01244
Ba3 -0.00054 0.00009 -0.00504
Ba4 0.00010 -0.00096 -0.00609
Ba5 0.00520 0.00480 0.00332

Br6 moved by -0.00271 -0.00317 -0.01441
Mg1 -0.00046 0.00073 0.00229
Mg2 0.00060 -0.00159 -0.00007
Mg3 -0.00107 0.00078 -0.00345
Mg4 -0.00234 0.00171 -0.00610
Br1 -0.00138 0.00054 0.00102
Br2 0.00159 -0.00108 -0.00313
Br3 0.00003 0.00212 -0.00160
Br4 0.00075 -0.00093 -0.00454
Br5 0.00181 -0.00197 0.00257
Br6 0.00665 0.01540 0.03629
Br7 -0.00061 -0.00706 0.00341
Br8 0.00028 0.00132 -0.00087
Br9 -0.00109 -0.00007 -0.00102
Br10 -0.00619 -0.00108 0.00626
Br11 0.00082 0.00059 -0.00206
Br12 -0.00021 -0.00074 0.00076
Br13 0.00008 -0.00002 -0.00078
Br14 0.00439 -0.00561 -0.00563
Br15 0.00060 -0.00017 -0.00077
Br16 -0.00246 0.00124 -0.00064
Br17 0.00078 0.00032 -0.00074
Br18 -0.00077 -0.00093 0.00080
Ba1 0.00507 0.00251 -0.00454
Ba2 -0.00528 -0.00644 -0.00803
Ba3 0.00013 -0.00019 0.00210
Ba4 -0.00029 -0.00020 -0.00016
Ba5 -0.00140 0.00082 -0.01137

Br7 moved by 0.01500 -0.00001 0.00000
Mg1 0.00030 0.00027 0.00109
Mg2 0.00042 -0.00201 -0.00226
Mg3 0.00063 -0.00027 -0.00198
Mg4 0.02201 0.01224 -0.00095
Br1 -0.00089 -0.00015 0.00144
Br2 0.00083 0.00046 -0.00281
Br3 -0.00009 -0.00085 0.00139
Br4 -0.00051 -0.00091 -0.00064
Br5 0.01489 -0.00396 -0.00246
Br6 -0.00061 0.00325 -0.00119
Br7 -0.05982 -0.00850 -0.00067
Br8 -0.00032 0.00124 0.00094
Br9 -0.00065 -0.00005 0.00067
Br10 0.00051 -0.00182 0.00266
Br11 0.00027 0.00118 -0.00165
Br12 -0.00016 -0.00046 0.00204
Br13 0.00014 -0.00004 -0.00017
Br14 0.00239 0.00104 -0.00434
Br15 0.00085 -0.00027 0.00047
Br16 0.00888 0.00327 0.00615
Br17 0.00099 0.00034 0.00105
Br18 -0.00072 0.00032 0.00204
Ba1 0.00238 -0.00292 0.00169
Ba2 0.00633 -0.00491 0.00788
Ba3 -0.00020 0.00000 -0.00130
Ba4 -0.00026 -0.00060 -0.00283
Ba5 0.00240 0.00411 -0.00625

Br7 moved by -0.01500 0.00001 0.00000
Mg1 0.00033 0.00045 -0.00027
Mg2 0.00058 -0.00197 -0.00227
Mg3 -0.00062 -0.00117 -0.00400
Mg4 -0.02712 -0.01078 0.00388
Br1 -0.00107 0.00014 0.00178
Br2 -0.00217 -0.00053 -0.00103
Br3 0.00068 -0.00016 0.00212
Br4 0.00130 0.00031 -0.00079
Br5 -0.01152 0.00139 0.00302
Br6 0.00141 -0.00225 -0.00138
Br7 0.06163 0.00660 -0.00052
Br8 -0.00023 0.00117 0.00091
Br9 -0.00102 0.00022 0.00042
Br10 -0.00540 0.00225 0.00137
Br11 0.00057 0.00024 -0.00011
Br12 -0.00025 -0.00061 0.00225
Br13 -0.00077 -0.00028 0.00108
Br14 0.00069 -0.00147 0.00159
Br15 0.00091 -0.00026 0.00066
Br16 -0.01006 -0.00366 -0.00839
Br17 0.00109 0.00052 0.00133
Br18 -0.00113 0.00009 0.00223
Ba1 0.00051 0.00302 0.00704
Ba2 -0.00923 0.00604 -0.00337
Ba3 -0.00021 -0.00010 -0.00163
Ba4 0.00007 -0.00056 -0.00341
Ba5 0.00103 0.00135 -0.00252

Br7 moved by 0.00008 0.01500 -0.00001
Mg1 0.00035 -0.00004 0.00124
Mg2 0.00017 -0.00163 -0.00263
Mg3 -0.00015 0.00036 -0.00405
Mg4 0.01126 0.01384 -0.00087
Br1 -0.00105 0.00024 0.00163
Br2 -0.00099 0.00239 -0.00317
Br3 0.00028 0.00200 0.00589
Br4 0.00105 0.00073 -0.00108
Br5 -0.00019 -0.00145 0.00278
Br6 0.00288 0.01541 0.00077
Br7 -0.00770 -0.04956 -0.01035
Br8 -0.00020 0.00159 0.00089
Br9 -0.00098 -0.00003 0.00005
Br10 -0.00429 0.00195 0.00168
Br11 0.00094 -0.00006 -0.00178
Br12 -0.00023 -0.00044 0.00201
Br13 -0.00065 0.00040 0.00125
Br14 0.00332 -0.00036 -0.00402
Br15 0.00080 -0.00031 0.00041
Br16 0.00252 -0.00150 0.00155
Br17 0.00095 0.00019 0.00112
Br18 -0.00085 -0.00016 0.00199
Ba1 -0.00300 0.01132 0.01333
Ba2 -0.00608 0.00464 -0.00294
Ba3 -0.00011 -0.00027 -0.00120
Ba4 -0.00021 -0.00027 -0.00282
Ba5 0.00217 0.00101 -0.00168

Br7 moved by -0.00008 -0.01500 0.00001
Mg1 0.00029 0.00076 -0.00041
Mg2 0.00082 -0.00234 -0.00191
Mg3 0.00018 -0.00181 -0.00190
Mg4 -0.01524 -0.01138 0.00358
Br1 -0.00091 -0.00026 0.00158
Br2 -0.00036 -0.00243 -0.00069
Br3 0.00030 -0.00296 -0.00225
Br4 -0.00025 -0.00132 -0.00036
Br5 0.00364 -0.00133 -0.00239
Br6 -0.00219 -0.01482 -0.00337
Br7 0.00810 0.04737 0.00974
Br8 -0.00035 0.00083 0.00096
Br9 -0.00069 0.00019 0.00102
Br10 -0.00059 -0.00148 0.00235
Br11 -0.00009 0.00146 0.00001
Br12 -0.00018 -0.00063 0.00227
Br13 0.00003 -0.00072 -0.00034
Br14 -0.00025 -0.00005 0.00126
Br15 0.00096 -0.00022 0.00071
Br16 -0.00353 0.00121 -0.00360
Br17 0.00113 0.00067 0.00126
Br18 -0.00099 0.00057 0.00227
Ba1 0.00612 -0.01152 -0.00503
Ba2 0.00312 -0.00352 0.00744
Ba3 -0.00031 0.00017 -0.00172
Ba4 0.00002 -0.00089 -0.00341
Ba5 0.00122 0.00442 -0.00709

Br7 moved by 0.00271 0.00317 0.01441
Mg1 0.00075 0.00068 -0.00051
Mg2 0.00018 -0.00194 -0.00439
Mg3 0.00081 -0.00147 -0.00438
Mg4 0.00606 0.00633 0.00672
Br1 -0.00089 -0.00010 0.00221
Br2 -0.00061 0.00040 -0.00231
Br3 -0.00012 0.00381 0.00790
Br4 0.00044 -0.00011 0.00015
Br5 0.00116 0.00027 -0.00041
Br6 0.00059 0.00195 -0.00428
Br7 -0.01280 -0.02263 -0.04007
Br8 -0.00050 0.00157 0.00236
Br9 -0.00081 0.00003 0.00134
Br10 -0.00154 -0.00052 -0.00016
Br11 -0.00015 0.00013 0.00166
Br12 -0.00010 -0.00060 0.00320
Br13 -0.00081 0.00020 0.00205
Br14 -0.00156 -0.00205 0.00242
Br15 0.00112 -0.00027 0.00157
Br16 0.00843 0.00246 0.00258
Br17 0.00116 0.00040 0.00250
Br18 -0.00119 0.00048 0.00300
Ba1 -0.00457 0.01108 0.02020
Ba2 0.00436 -0.00473 0.01182
Ba3 -0.00018 0.00003 -0.00388
Ba4 0.00022 -0.00083 -0.00573
Ba5 0.00057 0.00543 -0.00556

Br7 moved by -0.00271 -0.00317 -0.01441
Mg1 -0.00012 0.00003 0.00133
Mg2 0.00081 -0.00203 -0.00015
Mg3 -0.00077 0.00001 -0.00157
Mg4 -0.00932 -0.00365 -0.00401
Br1 -0.00107 0.00008 0.00100
Br2 -0.00074 -0.00050 -0.00151
Br3 0.00067 -0.00463 -0.00416
Br4 0.00035 -0.00049 -0.00157
Br5 0.00235 -0.00300 0.00076
Br6 0.00019 -0.00095 0.00172
Br7 0.01252 0.01994 0.03933
Br8 -0.00005 0.00085 -0.00050
Br9 -0.00086 0.00014 -0.00025
Br10 -0.00339 0.00102 0.00416
Br11 0.00100 0.00130 -0.00347
Br12 -0.00031 -0.00047 0.00109
Br13 0.00018 -0.00052 -0.00114
Br14 0.00458 0.00160 -0.00515
Br15 0.00065 -0.00026 -0.00045
Br16 -0.00966 -0.00282 -0.00474
Br17 0.00092 0.00046 -0.00011
Br18 -0.00065 -0.00006 0.00126
Ba1 0.00782 -0.01149 -0.01190
Ba2 -0.00728 0.00587 -0.00721
Ba3 -0.00024 -0.00013 0.00094
Ba4 -0.00041 -0.00033 -0.00051
Ba5 0.00282 0.00005 -0.00320

Br8 moved by 0.01500 -0.00001 0.00000
Mg1 0.00020 0.00059 0.00106
Mg2 0.00622 -0.00671 -0.00496
Mg3 -0.00094 0.00066 -0.00313
Mg4 -0.00187 0.00115 0.00132
Br1 0.00750 -0.00325 -0.00062
Br2 -0.00067 -0.00012 -0.00227
Br3 -0.00069 -0.00046 0.00222
Br4 0.00049 -0.00057 -0.00096
Br5 0.00183 -0.00164 -0.00022
Br6 0.00027 0.00035 -0.00182
Br7 -0.00015 -0.00132 -0.00081
Br8 -0.02704 0.00396 0.00890
Br9 -0.00121 -0.00046 -0.00040
Br10 -0.00177 0.00040 0.00121
Br11 0.00077 0.00051 -0.00171
Br12 0.00353 -0.00211 0.00072
Br13 -0.00068 0.00052 0.00019
Br14 0.00177 -0.00084 -0.00007
Br15 0.00364 -0.00513 0.00478
Br16 -0.00052 -0.00007 -0.00141
Br17 0.00129 0.00217 0.00205
Br18 -0.00049 0.00140 0.00205
Ba1 0.00146 -0.00005 0.00521
Ba2 -0.00134 0.00056 0.00324
Ba3 0.00196 0.00468 0.00078
Ba4 0.00249 0.00168 -0.00679
Ba5 0.00395 0.00409 -0.00860

Br8 moved by -0.01500 0.00001 0.00000
Mg1 0.00043 0.00012 -0.00025
Mg2 -0.00521 0.00251 0.00036
Mg3 0.00095 -0.00210 -0.00282
Mg4 -0.00145 0.00149 0.00127
Br1 -0.00938 0.00311 0.00372
Br2 -0.00069 0.00003 -0.00156
Br3 0.00129 -0.00050 0.00136
Br4 0.00030 -0.00002 -0.00047
Br5 0.00160 -0.00108 0.00062
Br6 0.00051 0.00058 -0.00075
Br7 -0.00006 -0.00147 -0.00032
Br8 0.02671 -0.00115 -0.00714
Br9 -0.00044 0.00062 0.00147
Br10 -0.00317 0.00009 0.00282
Br11 0.00007 0.00091 -0.00005
Br12 -0.00401 0.00110 0.00363
Br13 0.00005 -0.00085 0.00073
Br14 0.00130 0.00044 -0.00270
Br15 -0.00190 0.00455 -0.00363
Br16 -0.00053 -0.00025 -0.00068
Br17 0.00080 -0.00131 0.00033
Br18 -0.00136 -0.00098 0.00220
Ba1 0.00143 0.00020 0.00356
Ba2 -0.00139 0.00032 0.00150
Ba3 -0.00243 -0.00478 -0.00371
Ba4 -0.00285 -0.00299 0.00078
Ba5 -0.00056 0.00139 -0.00027

Br8 moved by 0.00008 0.01500 -0.00001
Mg1 0.00023 0.00040 -0.00053
Mg2 -0.00115 0.00539 -0.00086
Mg3 -0.00199 -0.00331 -0.00339
Mg4 -0.00189 0.00088 0.00181
Br1 -0.00327 0.00108 0.00330
Br2 -0.00066 -0.00010 -0.00184
Br3 0.00136 0.00392 0.00959
Br4 0.00085 -0.00002 0.00032
Br5 0.00184 -0.00072 0.00040
Br6 0.00035 0.00023 -0.00135
Br7 -0.00007 -0.00102 -0.00029
Br8 0.00176 -0.04602 -0.00477
Br9 -0.00127 -0.00082 0.00117
Br10 -0.00189 0.00034 0.00133
Br11 0.00053 0.00011 -0.00133
Br12 -0.00136 -0.00043 0.00377
Br13 -0.00097 0.00105 0.00062
Br14 0.00076 0.00128 -0.00315
Br15 -0.00468 0.00904 -0.00636
Br16 -0.00042 -0.00008 -0.00093
Br17 0.00268 0.00709 0.00057
Br18 0.00044 0.00372 0.00134
Ba1 0.00152 -0.00026 0.00428
Ba2 -0.00153 0.00071 0.00186
Ba3 0.00291 0.00640 0.00531
Ba4 0.00361 0.00503 -0.00480
Ba5 0.00235 0.00610 -0.00608

Br8 moved by -0.00008 -0.01500 0.00001
Mg1 0.00039 0.00032 0.00136
Mg2 0.00271 -0.01064 -0.00401
Mg3 0.00202 0.00183 -0.00255
Mg4 -0.00142 0.00176 0.00078
Br1 0.00130 -0.00105 -0.00009
Br2 -0.00069 0.00001 -0.00199
Br3 -0.00077 -0.00493 -0.00617
Br4 -0.00005 -0.00058 -0.00173
Br5 0.00158 -0.00200 0.00000
Br6 0.00043 0.00071 -0.00122
Br7 -0.00014 -0.00177 -0.00084
Br8 -0.00300 0.04946 0.00643
Br9 -0.00039 0.00097 -0.00011
Br10 -0.00305 0.00015 0.00271
Br11 0.00032 0.00131 -0.00044
Br12 0.00095 -0.00065 0.00052
Br13 0.00033 -0.00136 0.00030
Br14 0.00230 -0.00170 0.00036
Br15 0.00657 -0.00966 0.00761
Br16 -0.00063 -0.00024 -0.00116
Br17 -0.00066 -0.00635 0.00181
Br18 -0.00224 -0.00326 0.00289
Ba1 0.00137 0.00040 0.00448
Ba2 -0.00120 0.00018 0.00288
Ba3 -0.00314 -0.00599 -0.00780
Ba4 -0.00394 -0.00627 -0.00129
Ba5 0.00106 -0.00064 -0.00274

Br8 moved by 0.00271 0.00317 0.01441
Mg1 0.00109 0.00002 -0.00144
Mg2 -0.00011 -0.00139 0.00468
Mg3 -0.00167 -0.00224 -0.00147
Mg4 -0.00146 0.00148 -0.00045
Br1 -0.00317 0.00211 0.00144
Br2 -0.00065 0.00021 -0.00049
Br3 0.00181 0.00759 0.01035
Br4 0.00082 -0.00018 0.00107
Br5 0.00202 -0.00134 0.00140
Br6 0.00050 0.00075 0.00030
Br7 -0.00009 -0.00134 0.00088
Br8 0.00291 -0.01406 -0.04671
Br9 -0.00159 0.00070 0.00511
Br10 -0.00396 0.00002 0.00455
Br11 0.00005 0.00052 0.00030
Br12 -0.00152 0.00021 0.00311
Br13 -0.00086 0.00012 0.00149
Br14 0.00270 -0.00166 -0.00021
Br15 0.00341 -0.00391 0.00027
Br16 -0.00038 -0.00041 0.00027
Br17 0.00105 0.00271 -0.00166
Br18 -0.00064 0.00034 0.00023
Ba1 0.00140 -0.00005 0.00124
Ba2 -0.00167 0.00053 -0.00099
Ba3 0.00319 0.00872 0.00911
Ba4 -0.00248 -0.00083 0.00228
Ba5 -0.00070 0.00139 0.00535

Br8 moved by -0.00271 -0.00317 -0.01441
Mg1 -0.00045 0.00068 0.00227
Mg2 0.00120 -0.00279 -0.00924
Mg3 0.00171 0.00077 -0.00453
Mg4 -0.00186 0.00116 0.00303
Br1 0.00118 -0.00212 0.00180
Br2 -0.00071 -0.00029 -0.00333
Br3 -0.00123 -0.00881 -0.00705
Br4 -0.00002 -0.00042 -0.00249
Br5 0.00140 -0.00138 -0.00099
Br6 0.00028 0.00018 -0.00287
Br7 -0.00012 -0.00146 -0.00202
Br8 -0.00382 0.01611 0.04889
Br9 -0.00010 -0.00052 -0.00391
Br10 -0.00095 0.00048 -0.00054
Br11 0.00080 0.00089 -0.00209
Br12 0.00109 -0.00127 0.00117
Br13 0.00022 -0.00043 -0.00058
Br14 0.00035 0.00126 -0.00255
Br15 -0.00164 0.00339 0.00080
Br16 -0.00067 0.00009 -0.00236
Br17 0.00104 -0.00181 0.00404
Br18 -0.00121 0.00008 0.00404
Ba1 0.00149 0.00020 0.00754
Ba2 -0.00106 0.00035 0.00574
Ba3 -0.00347 -0.00826 -0.01167
Ba4 0.00220 -0.00037 -0.00843
Ba5 0.00435 0.00428 -0.01469

Br9 moved by 0.01500 -0.00001 0.00000
Mg1 0.01753 -0.00820 -0.00112
Mg2 0.00057 -0.00190 -0.00189
Mg3 -0.00002 -0.00079 -0.00311
Mg4 -0.00160 0.00133 0.00098
Br1 -0.00085 0.00011 0.00178
Br2 0.00066 -0.00233 -0.00672
Br3 0.00030 -0.00059 0.00178
Br4 0.00461 0.00286 0.00078
Br5 0.00164 -0.00137 0.00037
Br6 0.00056 0.00065 -0.00109
Br7 0.00008 -0.00155 -0.00054
Br8 -0.00066 0.00077 0.00033
Br9 -0.05792 0.00123 0.00123
Br10 -0.00255 0.00003 0.00198
Br11 0.01652 0.00256 -0.00371
Br12 0.00831 -0.00383 0.00792
Br13 -0.00047 -0.00208 0.00045
Br14 0.00152 -0.00018 -0.00133
Br15 0.00259 -0.00017 -0.00015
Br16 -0.00036 -0.00062 -0.00051
Br17 0.00016 0.00109 0.00132
Br18 -0.00063 0.00012 0.00187
Ba1 0.00117 -0.00009 0.00452
Ba2 -0.00169 0.00103 0.00125
Ba3 0.00126 0.00474 -0.00552
Ba4 0.00775 0.00445 0.00352
Ba5 0.00153 0.00275 -0.00439

Br9 moved by -0.01500 0.00001 0.00000
Mg1 -0.01833 0.00990 0.00229
Mg2 0.00044 -0.00208 -0.00264
Mg3 0.00005 -0.00067 -0.00285
Mg4 -0.00172 0.00132 0.00161
Br1 -0.00111 -0.00013 0.00143
Br2 -0.00199 0.00225 0.00290
Br3 0.00028 -0.00040 0.00176
Br4 -0.00375 -0.00337 -0.00218
Br5 0.00179 -0.00135 0.00003
Br6 0.00022 0.00029 -0.00149
Br7 -0.00029 -0.00125 -0.00059
Br8 0.00010 0.00164 0.00155
Br9 0.05798 -0.00179 -0.00026
Br10 -0.00239 0.00047 0.00205
Br11 -0.01575 -0.00132 0.00209
Br12 -0.00883 0.00283 -0.00376
Br13 -0.00015 0.00173 0.00047
Br14 0.00155 -0.00024 -0.00142
Br15 -0.00082 -0.00037 0.00126
Br16 -0.00071 0.00031 -0.00159
Br17 0.00192 -0.00022 0.00106
Br18 -0.00121 0.00029 0.00239
Ba1 0.00170 0.00025 0.00425
Ba2 -0.00101 -0.00014 0.00353
Ba3 -0.00169 -0.00477 0.00254
Ba4 -0.00816 -0.00588 -0.01004
Ba5 0.00187 0.00271 -0.00439

Br9 moved by 0.00008 0.01500 -0.00001
Mg1 -0.01023 0.01177 0.00252
Mg2 0.00040 -0.00239 -0.00288
Mg3 -0.00013 -0.00096 -0.00303
Mg4 -0.00148 0.00129 0.00204
Br1 -0.00088 0.00008 0.00198
Br2 -0.00292 0.00065 0.00241
Br3 0.00032 -0.00041 0.00180
Br4 0.00370 0.00237 0.00094
Br5 0.00176 -0.00143 0.00021
Br6 0.00018 0.00080 -0.00116
Br7 -0.00024 -0.00150 -0.00058
Br8 -0.00082 0.00032 0.00186
Br9 0.00051 -0.04716 0.00619
Br10 -0.00229 0.00048 0.00197
Br11 0.00274 0.00077 -0.00309
Br12 -0.00282 -0.00150 -0.00005
Br13 -0.00233 0.00936 -0.00046
Br14 0.00161 -0.00024 -0.00130
Br15 0.00151 0.00253 0.00157
Br16 -0.00114 0.00171 -0.00437
Br17 0.00036 0.00145 0.00133
Br18 -0.00064 0.00069 0.00155
Ba1 0.00140 -0.00183 0.00394
Ba2 -0.00109 0.00279 0.00338
Ba3 0.00613 0.01419 -0.01401
Ba4 0.00463 0.00324 0.00189
Ba5 0.00177 0.00294 -0.00464

Br9 moved by -0.00008 -0.01500 0.00001
Mg1 0.01028 -0.01088 -0.00158
Mg2 0.00061 -0.00159 -0.00164
Mg3 0.00016 -0.00049 -0.00292
Mg4 -0.00184 0.00135 0.00056
Br1 -0.00108 -0.00009 0.00122
Br2 0.00156 -0.00077 -0.00623
Br3 0.00026 -0.00058 0.00173
Br4 -0.00283 -0.00291 -0.00234
Br5 0.00167 -0.00129 0.00018
Br6 0.00060 0.00013 -0.00142
Br7 0.00003 -0.00128 -0.00056
Br8 0.00027 0.00211 0.00000
Br9 -0.00181 0.04667 -0.00451
Br10 -0.00265 0.00002 0.00205
Br11 -0.00188 0.00071 0.00133
Br12 0.00244 0.00041 0.00436
Br13 0.00163 -0.00953 0.00138
Br14 0.00145 -0.00018 -0.00146
Br15 0.00027 -0.00310 -0.00048
Br16 0.00011 -0.00206 0.00235
Br17 0.00172 -0.00058 0.00105
Br18 -0.00119 -0.00028 0.00270
Ba1 0.00149 0.00199 0.00482
Ba2 -0.00162 -0.00192 0.00141
Ba3 -0.00624 -0.01381 0.01048
Ba4 -0.00502 -0.00454 -0.00835
Ba5 0.00163 0.00252 -0.00412

Br9 moved by 0.00271 0.00317 0.01441
Mg1 0.00014 0.00178 0.00775
Mg2 0.00089 -0.00272 -0.00380
Mg3 -0.00002 -0.00107 -0.00544
Mg4 -0.00146 0.00099 -0.00081
Br1 -0.00096 0.00008 0.00259
Br2 -0.00647 0.00468 0.00546
Br3 0.00056 -0.00038 0.00292
Br4 0.00331 0.00250 -0.00185
Br5 0.00164 -0.00142 0.00192
Br6 0.00045 0.00134 0.00016
Br7 0.00002 -0.00192 0.00031
Br8 -0.00134 0.00156 0.00549
Br9 -0.01013 -0.00437 -0.04274
Br10 -0.00278 0.00029 0.00344
Br11 0.00194 -0.00073 -0.00336
Br12 0.00647 -0.00344 0.00386
Br13 -0.00013 0.00244 -0.00240
Br14 0.00160 -0.00012 -0.00011
Br15 0.00123 -0.00003 0.00061
Br16 0.00012 -0.00257 0.00193
Br17 0.00083 0.00077 0.00232
Br18 -0.00123 0.00018 0.00324
Ba1 0.00163 -0.00094 0.00470
Ba2 -0.00212 0.00146 0.00220
Ba3 -0.00443 -0.00708 0.01035
Ba4 0.00824 0.00570 0.00924
Ba5 0.00201 0.00303 -0.00799

Br9 moved by -0.00271 -0.00317 -0.01441
Mg1 0.00047 -0.00106 -0.00689
Mg2 0.00011 -0.00125 -0.00075
Mg3 0.00006 -0.00039 -0.00054
Mg4 -0.00186 0.00165 0.00340
Br1 -0.00100 -0.00010 0.00063
Br2 0.00497 -0.00467 -0.00914
Br3 0.00003 -0.00061 0.00063
Br4 -0.00247 -0.00306 0.00040
Br5 0.00179 -0.00131 -0.00151
Br6 0.00033 -0.00039 -0.00273
Br7 -0.00023 -0.00088 -0.00144
Br8 0.00081 0.00085 -0.00375
Br9 0.00879 0.00473 0.04399
Br10 -0.00216 0.00021 0.00058
Br11 -0.00101 0.00218 0.00154
Br12 -0.00694 0.00241 0.00042
Br13 -0.00049 -0.00282 0.00331
Br14 0.00147 -0.00029 -0.00264
Br15 0.00053 -0.00052 0.00051
Br16 -0.00116 0.00219 -0.00398
Br17 0.00126 0.00009 0.00007
Br18 -0.00062 0.00023 0.00103
Ba1 0.00126 0.00107 0.00411
Ba2 -0.00049 -0.00051 0.00284
Ba3 0.00413 0.00720 -0.01335
Ba4 -0.00896 -0.00737 -0.01593
Ba5 0.00138 0.00243 -0.00079

Br10 moved by 0.01500 -0.00001 0.00000
Mg1 0.00040 0.00038 0.00054
Mg2 0.00044 -0.00235 -0.00208
Mg3 0.00024 -0.00186 -0.00390
Mg4 0.02136 0.02258 -0.00025
Br1 -0.00139 0.00034 0.00172
Br2 -0.00090 0.00090 -0.00080
Br3 0.00091 0.00040 0.00181
Br4 0.00058 -0.00010 -0.00082
Br5 0.00188 0.00046 0.00105
Br6 0.02753 -0.00181 -0.00203
Br7 0.00284 -0.00324 0.00024
Br8 0.00042 0.00178 -0.00089
Br9 -0.00092 0.00027 0.00019
Br10 -0.08507 -0.02503 0.01696
Br11 0.00063 0.00027 -0.00086
Br12 -0.00025 -0.00057 0.00200
Br13 -0.00045 -0.00012 0.00048
Br14 0.00783 0.00260 0.00562
Br15 0.00087 -0.00021 0.00043
Br16 0.00170 0.00462 -0.00775
Br17 0.00113 0.00083 0.00149
Br18 -0.00119 -0.00038 0.00194
Ba1 0.00730 -0.00241 0.01279
Ba2 -0.00215 0.00011 0.00262
Ba3 -0.00027 0.00014 -0.00110
Ba4 -0.00017 -0.00072 -0.00273
Ba5 0.01674 0.00312 -0.02668

Br10 moved by -0.01500 0.00001 0.00000
Mg1 0.00023 0.00033 0.00027
Mg2 0.00056 -0.00163 -0.00245
Mg3 -0.00020 0.00040 -0.00204
Mg4 -0.02322 -0.01847 0.00272
Br1 -0.00056 -0.00036 0.00149
Br2 -0.00043 -0.00097 -0.00300
Br3 -0.00033 -0.00140 0.00172
Br4 0.00022 -0.00050 -0.00061
Br5 0.00153 -0.00320 -0.00066
Br6 -0.02656 0.00254 -0.00070
Br7 -0.00308 0.00049 -0.00139
Br8 -0.00098 0.00062 0.00276
Br9 -0.00075 -0.00010 0.00089
Br10 0.07895 0.02407 -0.01327
Br11 0.00022 0.00115 -0.00090
Br12 -0.00016 -0.00050 0.00228
Br13 -0.00018 -0.00021 0.00044
Br14 -0.00472 -0.00296 -0.00827
Br15 0.00090 -0.00032 0.00069
Br16 -0.00278 -0.00491 0.00563
Br17 0.00095 0.00004 0.00089
Br18 -0.00065 0.00080 0.00231
Ba1 -0.00451 0.00262 -0.00429
Ba2 -0.00056 0.00080 0.00213
Ba3 -0.00015 -0.00024 -0.00183
Ba4 -0.00002 -0.00043 -0.00350
Ba5 -0.01372 0.00233 0.01869

Br10 moved by 0.00008 0.01500 -0.00001
Mg1 0.00006 0.00046 -0.00059
Mg2 0.00025 -0.00225 -0.00206
Mg3 -0.00022 -0.00147 -0.00418
Mg4 0.02053 0.02245 -0.00097
Br1 -0.00104 0.00056 0.00128
Br2 0.00133 0.00352 0.00415
Br3 0.00070 -0.00017 0.00182
Br4 0.00047 -0.00061 -0.00080
Br5 0.00251 0.00522 0.00173
Br6 0.00054 -0.00105 0.00042
Br7 -0.00215 0.00034 -0.00136
Br8 -0.00012 0.00131 0.00061
Br9 -0.00105 0.00032 0.00057
Br10 -0.02814 -0.03519 0.00552
Br11 0.00086 0.00135 -0.00096
Br12 -0.00023 -0.00055 0.00202
Br13 -0.00031 -0.00038 0.00036
Br14 0.00536 -0.00022 0.00229
Br15 0.00092 -0.00018 0.00042
Br16 0.00312 0.00313 -0.00816
Br17 0.00101 0.00063 0.00115
Br18 -0.00105 -0.00001 0.00204
Ba1 -0.00128 0.00406 -0.00153
Ba2 -0.00119 -0.00242 0.00214
Ba3 -0.00023 0.00000 -0.00127
Ba4 -0.00006 -0.00060 -0.00270
Ba5 -0.00058 0.00176 -0.00195

Br10 moved by -0.00008 -0.01500 0.00001
Mg1 0.00058 0.00025 0.00143
Mg2 0.00076 -0.00172 -0.00249
Mg3 0.00024 0.00003 -0.00180
Mg4 -0.02268 -0.01925 0.00349
Br1 -0.00092 -0.00058 0.00194
Br2 -0.00274 -0.00367 -0.00813
Br3 -0.00011 -0.00082 0.00172
Br4 0.00032 0.00002 -0.00063
Br5 0.00097 -0.00787 -0.00131
Br6 0.00020 0.00208 -0.00299
Br7 0.00190 -0.00310 0.00022
Br8 -0.00043 0.00111 0.00122
Br9 -0.00062 -0.00015 0.00051
Br10 0.02189 0.03512 -0.00099
Br11 -0.00001 0.00005 -0.00081
Br12 -0.00018 -0.00052 0.00226
Br13 -0.00033 0.00006 0.00056
Br14 -0.00228 -0.00023 -0.00504
Br15 0.00084 -0.00035 0.00070
Br16 -0.00413 -0.00345 0.00598
Br17 0.00107 0.00024 0.00124
Br18 -0.00080 0.00041 0.00222
Ba1 0.00417 -0.00396 0.01027
Ba2 -0.00156 0.00332 0.00263
Ba3 -0.00019 -0.00009 -0.00165
Ba4 -0.00014 -0.00056 -0.00353
Ba5 0.00416 0.00365 -0.00703

Br10 moved by 0.00271 0.00317 0.01441
Mg1 0.00056 0.00085 -0.00207
Mg2 0.00091 -0.00205 -0.00363
Mg3 0.00043 -0.00230 -0.00273
Mg4 0.00674 0.00908 0.00624
Br1 -0.00080 -0.00068 0.00240
Br2 0.00184 0.00555 0.00492
Br3 -0.00016 -0.00110 0.00166
Br4 0.00090 0.00029 0.00038
Br5 0.00227 0.00068 -0.00209
Br6 0.00271 0.00050 -0.00500
Br7 0.00062 -0.00170 -0.00278
Br8 -0.00089 0.00067 0.00336
Br9 -0.00093 0.00012 0.00193
Br10 -0.00741 -0.00866 -0.05571
Br11 0.00030 -0.00023 0.00091
Br12 -0.00007 -0.00052 0.00343
Br13 -0.00081 -0.00012 0.00201
Br14 0.00867 0.00546 0.00465
Br15 0.00113 -0.00036 0.00185
Br16 -0.00519 -0.00623 0.00371
Br17 0.00131 0.00068 0.00267
Br18 -0.00097 0.00099 0.00307
Ba1 0.00817 -0.00342 0.01743
Ba2 -0.00090 0.00043 0.00384
Ba3 -0.00020 0.00003 -0.00460
Ba4 0.00019 -0.00081 -0.00628
Ba5 -0.01842 0.00284 0.02042

Br10 moved by -0.00271 -0.00317 -0.01441
Mg1 0.00006 -0.00015 0.00290
Mg2 0.00009 -0.00192 -0.00090
Mg3 -0.00039 0.00084 -0.00321
Mg4 -0.01003 -0.00645 -0.00382
Br1 -0.00116 0.00066 0.00081
Br2 -0.00328 -0.00584 -0.00894
Br3 0.00074 0.00010 0.00187
Br4 -0.00011 -0.00089 -0.00180
Br5 0.00115 -0.00341 0.00246
Br6 -0.00207 0.00047 0.00247
Br7 -0.00082 -0.00111 0.00167
Br8 0.00034 0.00174 -0.00152
Br9 -0.00074 0.00004 -0.00085
Br10 0.00363 0.00900 0.06016
Br11 0.00055 0.00166 -0.00270
Br12 -0.00034 -0.00055 0.00085
Br13 0.00018 -0.00021 -0.00110
Br14 -0.00540 -0.00575 -0.00725
Br15 0.00063 -0.00017 -0.00073
Br16 0.00420 0.00600 -0.00582
Br17 0.00077 0.00019 -0.00029
Br18 -0.00086 -0.00058 0.00118
Ba1 -0.00578 0.00384 -0.00943
Ba2 -0.00183 0.00045 0.00087
Ba3 -0.00022 -0.00013 0.00168
Ba4 -0.00039 -0.00035 0.00006
Ba5 0.02106 0.00250 -0.02864

Br11 moved by 0.01500 -0.00001 0.00000
Mg1 0.00825 0.00970 -0.00230
Mg2 0.00024 -0.00182 -0.00213
Mg3 0.00012 -0.00066 -0.00218
Mg4 -0.00175 0.00106 0.00209
Br1 -0.00109 -0.00006 0.00130
Br2 0.00157 0.00382 0.00167
Br3 0.00025 -0.00049 0.00147
Br4 0.00045 -0.00249 -0.00009
Br5 0.00183 -0.00125 -0.00050
Br6 -0.00006 0.00005 -0.00152
Br7 -0.00025 -0.00088 -0.00126
Br8 0.00007 0.00131 0.00045
Br9 0.01534 0.00240 -0.00152
Br10 -0.00226 0.00068 0.00175
Br11 -0.03626 -0.00721 0.00620
Br12 -0.00085 0.00016 0.00155
Br13 -0.00001 -0.00139 0.00055
Br14 0.00156 -0.00020 -0.00173
Br15 0.00143 0.00052 0.00219
Br16 0.00332 0.00156 -0.00314
Br17 0.00133 -0.00004 0.00057
Br18 -0.00085 0.00031 0.00192
Ba1 0.00383 -0.00512 0.00717
Ba2 -0.00108 -0.00007 0.00100
Ba3 -0.00082 -0.00072 -0.00141
Ba4 0.00398 -0.00172 -0.00848
Ba5 0.00171 0.00260 -0.00362

Br11 moved by -0.01500 0.00001 0.00000
Mg1 -0.00756 -0.00860 0.00303
Mg2 0.00076 -0.00216 -0.00241
Mg3 -0.00009 -0.00079 -0.00378
Mg4 -0.00157 0.00158 0.00050
Br1 -0.00087 0.00004 0.00191
Br2 -0.00295 -0.00387 -0.00547
Br3 0.00033 -0.00051 0.00207
Br4 0.00037 0.00189 -0.00134
Br5 0.00159 -0.00147 0.00091
Br6 0.00084 0.00090 -0.00105
Br7 0.00005 -0.00191 0.00012
Br8 -0.00063 0.00111 0.00140
Br9 -0.01693 -0.00205 0.00245
Br10 -0.00268 -0.00019 0.00227
Br11 0.03717 0.00812 -0.00776
Br12 0.00043 -0.00124 0.00276
Br13 -0.00063 0.00106 0.00037
Br14 0.00151 -0.00021 -0.00103
Br15 0.00034 -0.00105 -0.00108
Br16 -0.00447 -0.00193 0.00112
Br17 0.00075 0.00091 0.00182
Br18 -0.00099 0.00011 0.00234
Ba1 -0.00099 0.00526 0.00162
Ba2 -0.00173 0.00103 0.00386
Ba3 0.00040 0.00061 -0.00151
Ba4 -0.00412 0.00051 0.00204
Ba5 0.00169 0.00286 -0.00516

Br11 moved by 0.00008 0.01500 -0.00001
Mg1 0.00580 0.01406 -0.00152
Mg2 0.00039 -0.00183 -0.00288
Mg3 -0.00015 -0.00076 -0.00308
Mg4 -0.00158 0.00136 0.00215
Br1 -0.00096 -0.00007 0.00169
Br2 0.00451 0.00706 0.00393
Br3 0.00027 -0.00050 0.00166
Br4 -0.00183 0.00930 0.00010
Br5 0.00174 -0.00169 0.00049
Br6 0.00094 0.00147 -0.00149
Br7 0.00036 -0.00215 -0.00111
Br8 -0.00048 0.00061 0.00090
Br9 0.00118 0.00008 -0.00135
Br10 -0.00290 0.00090 0.00098
Br11 -0.00794 -0.04947 0.00501
Br12 0.00079 0.00224 -0.00413
Br13 -0.00157 0.00342 0.00123
Br14 0.00158 -0.00028 -0.00143
Br15 0.00207 0.00078 0.00283
Br16 0.00115 -0.00009 -0.00282
Br17 0.00117 0.00100 0.00141
Br18 -0.00104 0.00050 0.00209
Ba1 -0.00172 0.00544 -0.00082
Ba2 -0.00340 0.00471 0.00280
Ba3 0.00083 -0.00176 -0.00043
Ba4 -0.00082 0.00292 -0.00215
Ba5 0.00159 0.00275 -0.00407

Br11 moved by -0.00008 -0.01500 0.00001
Mg1 -0.00434 -0.01186 0.00206
Mg2 0.00061 -0.00215 -0.00166
Mg3 0.00018 -0.00070 -0.00288
Mg4 -0.00174 0.00127 0.00044
Br1 -0.00100 0.00004 0.00153
Br2 -0.00577 -0.00710 -0.00766
Br3 0.00031 -0.00050 0.00188
Br4 0.00255 -0.00971 -0.00152
Br5 0.00169 -0.00103 -0.00009
Br6 -0.00017 -0.00054 -0.00108
Br7 -0.00058 -0.00063 -0.00004
Br8 -0.00008 0.00180 0.00095
Br9 -0.00289 0.00002 0.00244
Br10 -0.00202 -0.00040 0.00307
Br11 0.00785 0.04959 -0.00700
Br12 -0.00118 -0.00330 0.00835
Br13 0.00097 -0.00379 -0.00034
Br14 0.00149 -0.00013 -0.00132
Br15 -0.00031 -0.00131 -0.00174
Br16 -0.00221 -0.00021 0.00073
Br17 0.00090 -0.00012 0.00099
Br18 -0.00081 -0.00008 0.00217
Ba1 0.00478 -0.00573 0.00998
Ba2 0.00057 -0.00374 0.00208
Ba3 -0.00125 0.00169 -0.00249
Ba4 0.00064 -0.00411 -0.00412
Ba5 0.00181 0.00271 -0.00472

Br11 moved by 0.00271 0.00317 0.01441
Mg1 0.00132 0.00469 0.00681
Mg2 0.00062 -0.00181 -0.00471
Mg3 -0.00001 -0.00101 -0.00574
Mg4 -0.00100 0.00149 -0.00017
Br1 -0.00089 -0.00002 0.00273
Br2 0.00456 0.00682 0.00085
Br3 0.00048 -0.00061 0.00288
Br4 -0.00018 0.00073 -0.00335
Br5 0.00156 -0.00142 0.00181
Br6 0.00041 0.00075 -0.00023
Br7 -0.00078 -0.00233 0.00212
Br8 -0.00105 0.00068 0.00227
Br9 -0.00033 -0.00163 -0.00165
Br10 -0.00250 0.00040 0.00355
Br11 -0.00123 -0.00536 -0.03728
Br12 -0.00120 -0.00507 0.00622
Br13 -0.00046 0.00130 -0.00144
Br14 0.00146 -0.00010 0.00003
Br15 0.00305 0.00207 0.00431
Br16 -0.00192 -0.00107 -0.00069
Br17 0.00086 0.00138 0.00299
Br18 -0.00117 0.00052 0.00337
Ba1 0.00368 -0.00578 0.01217
Ba2 -0.00302 0.00205 0.00678
Ba3 -0.00064 0.00017 -0.00053
Ba4 -0.00339 0.00012 0.00445
Ba5 0.00177 0.00303 -0.00756

Br11 moved by -0.00271 -0.00317 -0.01441
Mg1 -0.00071 -0.00398 -0.00605
Mg2 0.00037 -0.00217 0.00018
Mg3 0.00004 -0.00045 -0.00021
Mg4 -0.00231 0.00115 0.00278
Br1 -0.00106 0.00000 0.00048
Br2 -0.00581 -0.00675 -0.00462
Br3 0.00010 -0.00039 0.00066
Br4 0.00099 -0.00138 0.00192
Br5 0.00187 -0.00130 -0.00142
Br6 0.00037 0.00019 -0.00235
Br7 0.00056 -0.00048 -0.00320
Br8 0.00050 0.00175 -0.00042
Br9 -0.00141 0.00178 0.00279
Br10 -0.00244 0.00010 0.00046
Br11 0.00190 0.00694 0.03584
Br12 0.00083 0.00407 -0.00197
Br13 -0.00017 -0.00163 0.00237
Br14 0.00160 -0.00032 -0.00279
Br15 -0.00135 -0.00268 -0.00330
Br16 0.00086 0.00074 -0.00142
Br17 0.00122 -0.00053 -0.00062
Br18 -0.00067 -0.00011 0.00089
Ba1 -0.00075 0.00573 -0.00332
Ba2 0.00011 -0.00103 -0.00183
Ba3 0.00023 -0.00025 -0.00244
Ba4 0.00352 -0.00143 -0.01121
Ba5 0.00163 0.00243 -0.00121

Br12 moved by 0.01500 -0.00001 0.00000
Mg1 0.00557 -0.00050 0.00301
Mg2 -0.00030 -0.00109 -0.00247
Mg3 0.00053 -0.00058 -0.00319
Mg4 -0.00170 0.00133 0.00092
Br1 -0.00086 -0.00012 0.00162
Br2 -0.00097 0.00008 -0.00159
Br3 0.00036 -0.00058 0.00162
Br4 0.00120 -0.00177 -0.00497
Br5 0.00166 -0.00136 0.00045
Br6 0.00039 0.00047 -0.00128
Br7 -0.00006 -0.00142 -0.00047
Br8 0.00352 0.00000 -0.00091
Br9 0.00779 -0.00263 0.00658
Br10 -0.00251 0.00023 0.00216
Br11 -0.00021 0.00172 -0.00207
Br12 -0.04052 0.01484 -0.00403
Br13 0.00224 0.00356 0.00303
Br14 0.00147 -0.00020 -0.00124
Br15 0.00066 -0.00097 0.00066
Br16 -0.00040 -0.00031 -0.00058
Br17 0.00304 0.00141 0.00035
Br18 -0.00046 -0.00077 0.00364
Ba1 0.00221 0.00028 0.00408
Ba2 -0.00195 -0.00029 0.00174
Ba3 0.01448 -0.00714 -0.00109
Ba4 0.00334 -0.00652 -0.00137
Ba5 0.00148 0.00235 -0.00459

Br12 moved by -0.01500 0.00001 0.00000
Mg1 -0.00494 0.00124 -0.00207
Mg2 0.00129 -0.00287 -0.00206
Mg3 -0.00049 -0.00088 -0.00275
Mg4 -0.00163 0.00131 0.00168
Br1 -0.00109 0.00010 0.00160
Br2 -0.00039 -0.00017 -0.00224
Br3 0.00022 -0.00042 0.00191
Br4 -0.00037 0.00118 0.00355
Br5 0.00177 -0.00136 -0.00006
Br6 0.00039 0.00046 -0.00130
Br7 -0.00015 -0.00137 -0.00067
Br8 -0.00402 0.00235 0.00270
Br9 -0.00935 0.00272 -0.00534
Br10 -0.00242 0.00027 0.00185
Br11 0.00108 -0.00025 0.00023
Br12 0.04126 -0.01632 0.00815
Br13 -0.00291 -0.00383 -0.00206
Br14 0.00159 -0.00021 -0.00152
Br15 0.00112 0.00046 0.00047
Br16 -0.00065 -0.00001 -0.00151
Br17 -0.00097 -0.00049 0.00200
Br18 -0.00139 0.00120 0.00060
Ba1 0.00068 -0.00014 0.00470
Ba2 -0.00079 0.00117 0.00302
Ba3 -0.01619 0.00749 -0.00182
Ba4 -0.00356 0.00526 -0.00489
Ba5 0.00192 0.00310 -0.00417

Br12 moved by 0.00008 0.01500 -0.00001
Mg1 -0.00095 0.00482 -0.00054
Mg2 0.00003 -0.00315 -0.00249
Mg3 0.00005 -0.00119 -0.00282
Mg4 -0.00165 0.00127 0.00122
Br1 -0.00095 0.00069 0.00224
Br2 -0.00054 -0.00036 -0.00188
Br3 0.00036 -0.00022 0.00158
Br4 -0.00156 0.00042 0.00382
Br5 0.00173 -0.00129 0.00029
Br6 0.00042 0.00052 -0.00109
Br7 -0.00003 -0.00130 -0.00067
Br8 -0.00185 0.00133 0.00196
Br9 -0.00413 -0.00085 -0.00164
Br10 -0.00250 0.00023 0.00203
Br11 0.00111 0.00348 -0.00636
Br12 0.01481 -0.04571 0.00517
Br13 0.00303 0.00768 0.00406
Br14 0.00160 -0.00023 -0.00131
Br15 0.00145 0.00173 0.00057
Br16 -0.00032 0.00015 -0.00090
Br17 0.00242 0.00429 0.00049
Br18 -0.00146 0.00101 0.00064
Ba1 0.00160 -0.00120 0.00389
Ba2 -0.00149 0.00156 0.00267
Ba3 -0.00563 0.00257 -0.00082
Ba4 -0.00725 0.02063 -0.00537
Ba5 0.00171 0.00312 -0.00473

Br12 moved by -0.00008 -0.01500 0.00001
Mg1 0.00159 -0.00411 0.00134
Mg2 0.00096 -0.00083 -0.00203
Mg3 -0.00001 -0.00027 -0.00313
Mg4 -0.00167 0.00137 0.00138
Br1 -0.00101 -0.00072 0.00096
Br2 -0.00082 0.00027 -0.00195
Br3 0.00023 -0.00077 0.00195
Br4 0.00236 -0.00104 -0.00525
Br5 0.00170 -0.00143 0.00010
Br6 0.00036 0.00041 -0.00149
Br7 -0.00018 -0.00149 -0.00046
Br8 0.00131 0.00110 -0.00012
Br9 0.00244 0.00106 0.00272
Br10 -0.00243 0.00026 0.00199
Br11 -0.00028 -0.00206 0.00465
Br12 -0.01586 0.04604 -0.00101
Br13 -0.00358 -0.00798 -0.00302
Br14 0.00146 -0.00019 -0.00145
Br15 0.00029 -0.00225 0.00055
Br16 -0.00074 -0.00047 -0.00119
Br17 -0.00027 -0.00338 0.00183
Br18 -0.00039 -0.00060 0.00361
Ba1 0.00130 0.00135 0.00489
Ba2 -0.00124 -0.00067 0.00209
Ba3 0.00521 -0.00267 -0.00214
Ba4 0.00759 -0.02327 -0.00076
Ba5 0.00169 0.00234 -0.00404

Br12 moved by 0.00271 0.00317 0.01441
Mg1 0.00498 0.00109 0.02649
Mg2 0.00017 -0.00242 -0.00188
Mg3 0.00071 -0.00126 -0.00467
Mg4 -0.00149 0.00118 -0.00080
Br1 -0.00111 0.00108 0.00268
Br2 -0.00031 -0.00004 -0.00106
Br3 0.00067 -0.00058 0.00256
Br4 -0.00375 0.00297 0.00521
Br5 0.00158 -0.00125 0.00184
Br6 0.00045 0.00070 0.00008
Br7 -0.00018 -0.00150 0.00053
Br8 -0.00133 0.00258 0.00171
Br9 0.00566 -0.00276 0.00229
Br10 -0.00262 0.00013 0.00338
Br11 -0.00013 -0.00455 0.00328
Br12 -0.01050 -0.00461 -0.04915
Br13 0.00424 0.00766 0.00220
Br14 0.00158 -0.00015 -0.00056
Br15 0.00090 0.00015 -0.00066
Br16 -0.00059 -0.00006 0.00014
Br17 0.00025 -0.00048 0.00110
Br18 0.00033 -0.00154 0.00444
Ba1 0.00098 0.00015 0.00188
Ba2 -0.00106 0.00080 -0.00028
Ba3 -0.00126 0.00066 0.00432
Ba4 0.00039 -0.00071 0.00236
Ba5 0.00146 0.00278 -0.00746

Br12 moved by -0.00271 -0.00317 -0.01441
Mg1 -0.00380 -0.00031 -0.02333
Mg2 0.00085 -0.00155 -0.00268
Mg3 -0.00069 -0.00019 -0.00130
Mg4 -0.00183 0.00146 0.00339
Br1 -0.00084 -0.00114 0.00050
Br2 -0.00104 -0.00005 -0.00277
Br3 -0.00009 -0.00041 0.00099
Br4 0.00445 -0.00350 -0.00653
Br5 0.00185 -0.00147 -0.00144
Br6 0.00032 0.00024 -0.00266
Br7 -0.00003 -0.00129 -0.00167
Br8 0.00078 -0.00018 0.00015
Br9 -0.00725 0.00289 -0.00120
Br10 -0.00232 0.00037 0.00064
Br11 0.00097 0.00590 -0.00502
Br12 0.00943 0.00327 0.05095
Br13 -0.00478 -0.00783 -0.00123
Br14 0.00149 -0.00027 -0.00219
Br15 0.00087 -0.00068 0.00179
Br16 -0.00047 -0.00026 -0.00223
Br17 0.00183 0.00134 0.00131
Br18 -0.00222 0.00201 -0.00023
Ba1 0.00191 0.00000 0.00689
Ba2 -0.00167 0.00009 0.00504
Ba3 0.00096 -0.00079 -0.00726
Ba4 -0.00061 -0.00033 -0.00861
Ba5 0.00194 0.00268 -0.00131

Br13 moved by 0.01500 -0.00001 0.00000
Mg1 0.00640 0.00635 -0.00184
Mg2 0.00047 -0.00211 -0.00159
Mg3 0.00009 -0.00074 -0.00208
Mg4 -0.00187 0.00151 0.00145
Br1 -0.00097 0.00021 0.00133
Br2 -0.00115 0.00072 -0.00272
Br3 0.00030 -0.00042 0.00139
Br4 0.01578 0.00182 -0.00283
Br5 0.00175 -0.00130 -0.00018
Br6 0.00055 0.00054 -0.00175
Br7 0.00035 -0.00174 -0.00110
Br8 -0.00065 0.00055 0.00057
Br9 -0.00101 -0.00190 0.00120
Br10 -0.00261 0.00026 0.00151
Br11 0.00073 -0.00056 -0.00081
Br12 0.00238 0.00274 0.00561
Br13 -0.03500 -0.00170 0.00900
Br14 0.00157 -0.00033 -0.00177
Br15 0.00364 0.00102 -0.00067
Br16 0.00007 0.00071 0.00060
Br17 0.00050 0.00087 0.00027
Br18 -0.00070 0.00024 0.00158
Ba1 0.00410 -0.00083 0.00123
Ba2 -0.00174 -0.00020 0.00271
Ba3 0.00311 -0.00311 -0.00683
Ba4 0.00225 -0.00532 -0.00080
Ba5 0.00165 0.00272 -0.00351

Br13 moved by -0.01500 0.00001 0.00000
Mg1 -0.00582 -0.00596 0.00274
Mg2 0.00054 -0.00186 -0.00293
Mg3 -0.00007 -0.00071 -0.00388
Mg4 -0.00145 0.00113 0.00115
Br1 -0.00098 -0.00023 0.00188
Br2 -0.00019 -0.00078 -0.00113
Br3 0.00028 -0.00057 0.00215
Br4 -0.01509 -0.00258 0.00155
Br5 0.00168 -0.00142 0.00057
Br6 0.00023 0.00040 -0.00083
Br7 -0.00056 -0.00105 -0.00004
Br8 0.00009 0.00185 0.00127
Br9 -0.00068 0.00208 -0.00012
Br10 -0.00233 0.00024 0.00251
Br11 0.00011 0.00198 -0.00096
Br12 -0.00276 -0.00384 -0.00135
Br13 0.03425 0.00196 -0.00815
Br14 0.00150 -0.00009 -0.00098
Br15 -0.00182 -0.00152 0.00175
Br16 -0.00112 -0.00102 -0.00269
Br17 0.00157 0.00000 0.00214
Br18 -0.00114 0.00017 0.00267
Ba1 -0.00125 0.00101 0.00769
Ba2 -0.00099 0.00109 0.00204
Ba3 -0.00334 0.00284 0.00366
Ba4 -0.00239 0.00416 -0.00543
Ba5 0.00175 0.00274 -0.00526

Br13 moved by 0.00008 0.01500 -0.00001
Mg1 0.00253 0.00848 -0.00075
Mg2 0.00058 -0.00207 -0.00136
Mg3 0.00026 -0.00061 -0.00248
Mg4 -0.00168 0.00153 0.00074
Br1 -0.00116 0.00008 0.00111
Br2 0.00026 0.00312 -0.00763
Br3 0.00032 -0.00042 0.00171
Br4 0.00289 -0.00013 -0.00258
Br5 0.00161 -0.00120 0.00003
Br6 0.00023 -0.00006 -0.00129
Br7 0.00002 -0.00084 -0.00034
Br8 0.00041 0.00241 0.00081
Br9 -0.00270 0.00945 0.00155
Br10 -0.00243 0.00003 0.00209
Br11 -0.00082 0.00434 0.00009
Br12 0.00347 0.00728 0.00777
Br13 -0.00200 -0.04699 0.00493
Br14 0.00148 -0.00025 -0.00157
Br15 0.00168 -0.00046 -0.00084
Br16 0.00060 0.00097 0.00122
Br17 0.00132 -0.00028 0.00042
Br18 -0.00097 -0.00024 0.00232
Ba1 0.00087 0.00313 0.00490
Ba2 -0.00065 -0.00113 0.00321
Ba3 -0.00424 0.00586 0.00099
Ba4 -0.00361 0.00538 -0.01080
Ba5 0.00172 0.00263 -0.00426

Br13 moved by -0.00008 -0.01500 0.00001
Mg1 -0.00257 -0.00906 0.00184
Mg2 0.00043 -0.00190 -0.00317
Mg3 -0.00023 -0.00084 -0.00348
Mg4 -0.00164 0.00111 0.00186
Br1 -0.00080 -0.00011 0.00209
Br2 -0.00163 -0.00322 0.00388
Br3 0.00026 -0.00058 0.00183
Br4 -0.00206 -0.00040 0.00114
Br5 0.00182 -0.00152 0.00036
Br6 0.00055 0.00100 -0.00129
Br7 -0.00022 -0.00195 -0.00080
Br8 -0.00095 0.00001 0.00103
Br9 0.00110 -0.00945 -0.00048
Br10 -0.00251 0.00047 0.00192
Br11 0.00163 -0.00288 -0.00183
Br12 -0.00396 -0.00839 -0.00357
Br13 0.00210 0.04766 -0.00372
Br14 0.00158 -0.00017 -0.00119
Br15 0.00008 -0.00008 0.00196
Br16 -0.00165 -0.00129 -0.00329
Br17 0.00076 0.00112 0.00199
Br18 -0.00087 0.00066 0.00193
Ba1 0.00200 -0.00296 0.00392
Ba2 -0.00208 0.00199 0.00153
Ba3 0.00398 -0.00606 -0.00409
Ba4 0.00322 -0.00600 0.00411
Ba5 0.00168 0.00283 -0.00450

Br13 moved by 0.00271 0.00317 0.01441
Mg1 0.00111 0.00438 0.00630
Mg2 0.00123 -0.00170 -0.00361
Mg3 -0.00051 -0.00083 -0.00607
Mg4 -0.00139 0.00147 -0.00095
Br1 -0.00083 -0.00009 0.00245
Br2 -0.00165 -0.00433 0.00187
Br3 0.00022 -0.00092 0.00309
Br4 0.00051 -0.00199 -0.00287
Br5 0.00165 -0.00123 0.00177
Br6 0.00007 0.00014 -0.00001
Br7 -0.00060 -0.00056 0.00093
Br8 -0.00046 0.00150 0.00189
Br9 -0.00128 0.00086 -0.00178
Br10 -0.00247 0.00011 0.00352
Br11 0.00030 0.00200 -0.00276
Br12 0.00345 0.00504 0.00444
Br13 0.00127 -0.00649 -0.03793
Br14 0.00151 0.00009 -0.00005
Br15 0.00015 -0.00080 0.00080
Br16 0.00151 0.00224 0.00246
Br17 0.00117 -0.00049 0.00620
Br18 -0.00121 0.00027 0.00311
Ba1 -0.00117 0.00116 0.01013
Ba2 -0.00155 0.00044 0.00271
Ba3 -0.00477 0.00355 0.00628
Ba4 0.00187 -0.00670 0.00539
Ba5 0.00186 0.00289 -0.00728

Br13 moved by -0.00271 -0.00317 -0.01441
Mg1 -0.00046 -0.00367 -0.00541
Mg2 -0.00024 -0.00227 -0.00094
Mg3 0.00055 -0.00063 0.00010
Mg4 -0.00193 0.00117 0.00354
Br1 -0.00112 0.00006 0.00077
Br2 0.00027 0.00418 -0.00566
Br3 0.00037 -0.00007 0.00045
Br4 0.00036 0.00141 0.00139
Br5 0.00178 -0.00149 -0.00137
Br6 0.00070 0.00079 -0.00256
Br7 0.00038 -0.00221 -0.00205
Br8 -0.00010 0.00092 -0.00004
Br9 -0.00040 -0.00065 0.00286
Br10 -0.00247 0.00039 0.00051
Br11 0.00054 -0.00058 0.00098
Br12 -0.00394 -0.00624 -0.00022
Br13 -0.00190 0.00604 0.03864
Br14 0.00155 -0.00051 -0.00270
Br15 0.00162 0.00028 0.00034
Br16 -0.00250 -0.00247 -0.00444
Br17 0.00091 0.00138 -0.00395
Br18 -0.00064 0.00015 0.00115
Ba1 0.00380 -0.00088 -0.00091
Ba2 -0.00118 0.00043 0.00207
Ba3 0.00460 -0.00381 -0.00939
Ba4 -0.00209 0.00572 -0.01166
Ba5 0.00153 0.00257 -0.00151

Br14 moved by 0.01500 -0.00001 0.00000
Mg1 0.00027 0.00031 0.00026
Mg2 0.00006 -0.00020 -0.00287
Mg3 0.00321 -0.00482 -0.00242
Mg4 0.00242 -0.00045 0.00177
Br1 0.00017 -0.00092 0.00198
Br2 -0.00037 0.00001 -0.00151
Br3 0.00011 -0.00006 0.00220
Br4 0.00044 -0.00035 -0.00078
Br5 0.00338 -0.00860 0.00675
Br6 0.00070 -0.00111 -0.00401
Br7 0.00074 0.00039 -0.00433
Br8 -0.00004 0.00043 0.00228
Br9 -0.00085 0.00016 0.00059
Br10 0.00380 0.00401 0.00724
Br11 0.00045 0.00076 -0.00097
Br12 -0.00026 -0.00046 0.00218
Br13 -0.00028 -0.00021 0.00044
Br14 -0.04867 0.02525 -0.00356
Br15 0.00078 -0.00062 0.00037
Br16 -0.00075 -0.00001 -0.00092
Br17 0.00072 0.00069 0.00167
Br18 0.00880 -0.00252 -0.00295
Ba1 0.00065 0.00060 0.00450
Ba2 -0.00013 0.00066 0.00198
Ba3 -0.00037 -0.00064 -0.00109
Ba4 0.00006 -0.00030 -0.00329
Ba5 0.02498 -0.01198 -0.00553

Br14 moved by -0.01500 0.00001 0.00000
Mg1 0.00037 0.00040 0.00055
Mg2 0.00096 -0.00378 -0.00166
Mg3 -0.00316 0.00348 -0.00348
Mg4 -0.00572 0.00305 0.00081
Br1 -0.00211 0.00087 0.00125
Br2 -0.00098 -0.00010 -0.00231
Br3 0.00044 -0.00096 0.00133
Br4 0.00035 -0.00024 -0.00064
Br5 0.00010 0.00590 -0.00639
Br6 0.00007 0.00206 0.00143
Br7 -0.00096 -0.00317 0.00318
Br8 -0.00051 0.00197 -0.00042
Br9 -0.00082 0.00000 0.00049
Br10 -0.00875 -0.00356 -0.00336
Br11 0.00040 0.00066 -0.00079
Br12 -0.00014 -0.00060 0.00210
Br13 -0.00035 -0.00011 0.00048
Br14 0.05062 -0.02497 0.00088
Br15 0.00098 0.00010 0.00076
Br16 -0.00030 -0.00030 -0.00117
Br17 0.00134 0.00015 0.00066
Br18 -0.01084 0.00306 0.00738
Ba1 0.00224 -0.00046 0.00427
Ba2 -0.00260 0.00023 0.00275
Ba3 -0.00004 0.00054 -0.00185
Ba4 -0.00025 -0.00085 -0.00295
Ba5 -0.02030 0.01665 -0.00331

Br14 moved by 0.00008 0.01500 -0.00001
Mg1 0.00041 0.00045 0.00030
Mg2 -0.00068 -0.00354 -0.00279
Mg3 -0.00701 0.02872 -0.00056
Mg4 -0.00293 0.00752 -0.00285
Br1 -0.00117 0.00241 0.00119
Br2 -0.00102 0.00041 -0.00192
Br3 0.00359 0.00534 0.00177
Br4 0.00039 -0.00014 -0.00047
Br5 -0.00394 0.00771 -0.01012
Br6 -0.00088 0.00334 0.00395
Br7 0.00115 -0.00156 -0.00268
Br8 -0.00091 0.00269 -0.00078
Br9 -0.00081 0.00005 0.00064
Br10 0.00035 0.00028 0.00734
Br11 0.00043 0.00063 -0.00075
Br12 -0.00020 -0.00055 0.00221
Br13 -0.00043 -0.00020 0.00081
Br14 0.02664 -0.06303 -0.00543
Br15 0.00116 0.00014 0.00056
Br16 -0.00062 -0.00079 -0.00111
Br17 0.00258 0.00395 0.00819
Br18 -0.00511 -0.00036 0.00436
Ba1 0.00157 0.00125 0.00315
Ba2 -0.00228 -0.00110 0.00330
Ba3 -0.00046 0.00090 -0.00197
Ba4 -0.00003 -0.00153 -0.00325
Ba5 -0.00979 0.00699 -0.00309

Br14 moved by -0.00008 -0.01500 0.00001
Mg1 0.00022 0.00026 0.00051
Mg2 0.00168 -0.00042 -0.00176
Mg3 0.00627 -0.02778 -0.00491
Mg4 -0.00042 -0.00492 0.00545
Br1 -0.00080 -0.00246 0.00203
Br2 -0.00034 -0.00050 -0.00190
Br3 -0.00295 -0.00624 0.00177
Br4 0.00040 -0.00046 -0.00096
Br5 0.00725 -0.01031 0.01034
Br6 0.00168 -0.00240 -0.00659
Br7 -0.00137 -0.00125 0.00157
Br8 0.00037 -0.00029 0.00266
Br9 -0.00086 0.00012 0.00045
Br10 -0.00528 0.00026 -0.00334
Br11 0.00042 0.00078 -0.00101
Br12 -0.00021 -0.00051 0.00208
Br13 -0.00020 -0.00013 0.00012
Br14 -0.02298 0.06009 0.00226
Br15 0.00060 -0.00067 0.00057
Br16 -0.00043 0.00047 -0.00097
Br17 -0.00048 -0.00307 -0.00572
Br18 0.00326 0.00074 -0.00010
Ba1 0.00132 -0.00111 0.00561
Ba2 -0.00046 0.00199 0.00144
Ba3 0.00004 -0.00100 -0.00097
Ba4 -0.00016 0.00037 -0.00300
Ba5 0.01342 -0.00156 -0.00564

Br14 moved by 0.00271 0.00317 0.01441
Mg1 0.00046 0.00048 -0.00177
Mg2 -0.00070 -0.00336 -0.00146
Mg3 -0.00086 0.00551 0.00246
Mg4 -0.00060 0.00009 0.02178
Br1 -0.00119 0.00045 0.00088
Br2 -0.00071 0.00008 -0.00051
Br3 0.00094 0.00156 0.00048
Br4 0.00054 -0.00023 0.00069
Br5 0.00501 -0.00873 0.00123
Br6 -0.00145 0.00456 0.00306
Br7 -0.00252 -0.00362 0.00318
Br8 0.00091 -0.00033 0.00212
Br9 -0.00079 0.00017 0.00181
Br10 0.00582 0.00436 0.00794
Br11 0.00009 0.00065 0.00062
Br12 -0.00008 -0.00046 0.00294
Br13 -0.00071 -0.00036 0.00197
Br14 -0.00404 -0.01270 -0.05555
Br15 0.00164 -0.00023 0.00145
Br16 -0.00032 -0.00025 -0.00011
Br17 0.00317 0.00805 0.01151
Br18 -0.00441 0.00158 0.00332
Ba1 0.00160 0.00029 0.00115
Ba2 -0.00174 0.00026 0.00005
Ba3 -0.00072 0.00069 -0.00430
Ba4 0.00050 -0.00169 -0.00558
Ba5 0.00016 0.00317 0.00067

Br14 moved by -0.00271 -0.00317 -0.01441
Mg1 0.00017 0.00023 0.00259
Mg2 0.00169 -0.00062 -0.00306
Mg3 0.00082 -0.00684 -0.00850
Mg4 -0.00290 0.00281 -0.02119
Br1 -0.00076 -0.00046 0.00232
Br2 -0.00064 -0.00017 -0.00331
Br3 -0.00036 -0.00256 0.00305
Br4 0.00026 -0.00037 -0.00212
Br5 -0.00160 0.00606 -0.00079
Br6 0.00228 -0.00371 -0.00574
Br7 0.00234 0.00085 -0.00433
Br8 -0.00144 0.00270 -0.00026
Br9 -0.00088 0.00000 -0.00073
Br10 -0.01097 -0.00397 -0.00408
Br11 0.00075 0.00077 -0.00238
Br12 -0.00033 -0.00061 0.00134
Br13 0.00008 0.00004 -0.00105
Br14 0.00761 0.01175 0.05484
Br15 0.00013 -0.00029 -0.00033
Br16 -0.00074 -0.00007 -0.00197
Br17 -0.00104 -0.00694 -0.00884
Br18 0.00257 -0.00116 0.00092
Ba1 0.00129 -0.00015 0.00763
Ba2 -0.00098 0.00063 0.00470
Ba3 0.00029 -0.00078 0.00138
Ba4 -0.00069 0.00052 -0.00065
Ba5 0.00306 0.00237 -0.00945

Br15 moved by 0.01500 -0.00001 0.00000
Mg1 -0.00033 -0.00054 0.00021
Mg2 0.00633 -0.00123 0.00390
Mg3 -0.00098 0.00058 -0.00461
Mg4 -0.00172 0.00140 0.00072
Br1 -0.00023 0.00078 -0.00210
Br2 -0.00053 0.00018 -0.00189
Br3 0.00024 -0.00068 0.00222
Br4 0.00045 -0.00059 -0.00044
Br5 0.00179 -0.00153 0.00041
Br6 0.00039 0.00054 -0.00100
Br7 -0.00014 -0.00147 -0.00029
Br8 0.00251 -0.00441 0.00425
Br9 0.00088 0.00071 0.00046
Br10 -0.00249 0.00029 0.00227
Br11 0.00097 0.00191 0.00105
Br12 -0.00044 0.00006 0.00207
Br13 0.00239 0.00060 -0.00097
Br14 0.00143 0.00007 -0.00063
Br15 -0.03874 -0.01491 -0.01296
Br16 -0.00056 -0.00021 -0.00087
Br17 0.01100 0.00287 0.00721
Br18 -0.00153 -0.00033 0.00161
Ba1 0.00126 0.00047 0.00399
Ba2 -0.00115 0.00031 0.00181
Ba3 0.00319 0.00623 0.00026
Ba4 0.01344 0.00642 -0.00147
Ba5 0.00255 0.00247 -0.00521

Br15 moved by -0.01500 0.00001 0.00000
Mg1 0.00097 0.00125 0.00061
Mg2 -0.00532 -0.00271 -0.00862
Mg3 0.00103 -0.00205 -0.00133
Mg4 -0.00160 0.00124 0.00187
Br1 -0.00176 -0.00080 0.00531
Br2 -0.00082 -0.00027 -0.00193
Br3 0.00035 -0.00031 0.00132
Br4 0.00034 0.00000 -0.00100
Br5 0.00164 -0.00119 0.00000
Br6 0.00039 0.00039 -0.00157
Br7 -0.00007 -0.00132 -0.00083
Br8 -0.00302 0.00687 -0.00246
Br9 -0.00253 -0.00050 0.00064
Br10 -0.00245 0.00021 0.00176
Br11 -0.00012 -0.00047 -0.00279
Br12 0.00002 -0.00111 0.00221
Br13 -0.00306 -0.00097 0.00193
Br14 0.00163 -0.00049 -0.00213
Br15 0.03953 0.01401 0.01422
Br16 -0.00049 -0.00011 -0.00122
Br17 -0.00908 -0.00210 -0.00500
Br18 -0.00033 0.00080 0.00272
Ba1 0.00163 -0.00032 0.00477
Ba2 -0.00158 0.00057 0.00292
Ba3 -0.00359 -0.00645 -0.00315
Ba4 -0.01252 -0.00716 -0.00468
Ba5 0.00083 0.00299 -0.00359

Br15 moved by 0.00008 0.01500 -0.00001
Mg1 0.00059 -0.00071 0.00063
Mg2 0.00169 0.00212 -0.00227
Mg3 0.00012 0.00085 -0.00388
Mg4 -0.00173 0.00138 0.00134
Br1 0.00063 -0.00021 -0.00193
Br2 -0.00077 0.00023 -0.00189
Br3 0.00027 -0.00083 0.00183
Br4 0.00008 0.00075 -0.00240
Br5 0.00166 -0.00152 0.00008
Br6 0.00038 0.00045 -0.00138
Br7 -0.00011 -0.00144 -0.00055
Br8 -0.00516 0.01059 -0.00409
Br9 -0.00074 0.00290 0.00018
Br10 -0.00241 0.00033 0.00188
Br11 0.00122 0.00176 0.00123
Br12 -0.00091 0.00146 0.00227
Br13 0.00096 -0.00035 -0.00030
Br14 0.00117 0.00020 -0.00136
Br15 -0.01351 -0.04462 0.00172
Br16 -0.00056 -0.00017 -0.00115
Br17 0.00459 -0.00028 0.00357
Br18 -0.00149 0.00295 0.00752
Ba1 0.00147 0.00057 0.00466
Ba2 -0.00131 0.00006 0.00245
Ba3 0.00689 0.02015 -0.00089
Ba4 0.00562 0.00190 -0.00369
Ba5 0.00134 0.00148 -0.00357

Br15 moved by -0.00008 -0.01500 0.00001
Mg1 0.00004 0.00141 0.00018
Mg2 -0.00068 -0.00610 -0.00217
Mg3 -0.00009 -0.00231 -0.00210
Mg4 -0.00159 0.00126 0.00124
Br1 -0.00260 0.00016 0.00515
Br2 -0.00059 -0.00031 -0.00193
Br3 0.00031 -0.00017 0.00171
Br4 0.00072 -0.00136 0.00100
Br5 0.00176 -0.00120 0.00032
Br6 0.00040 0.00048 -0.00119
Br7 -0.00010 -0.00135 -0.00057
Br8 0.00449 -0.00811 0.00579
Br9 -0.00097 -0.00273 0.00095
Br10 -0.00252 0.00016 0.00214
Br11 -0.00036 -0.00034 -0.00298
Br12 0.00053 -0.00253 0.00201
Br13 -0.00161 0.00004 0.00123
Br14 0.00189 -0.00062 -0.00139
Br15 0.01588 0.04545 -0.00067
Br16 -0.00050 -0.00015 -0.00093
Br17 -0.00249 0.00118 -0.00119
Br18 -0.00034 -0.00254 -0.00332
Ba1 0.00141 -0.00042 0.00411
Ba2 -0.00142 0.00082 0.00229
Ba3 -0.00784 -0.02166 -0.00200
Ba4 -0.00579 -0.00305 -0.00249
Ba5 0.00205 0.00398 -0.00521

Br15 moved by 0.00271 0.00317 0.01441
Mg1 -0.00003 0.00032 0.00098
Mg2 0.00828 -0.00107 0.03019
Mg3 0.00079 -0.00075 -0.00520
Mg4 -0.00146 0.00125 -0.00071
Br1 -0.00371 -0.00235 0.00573
Br2 -0.00020 0.00021 -0.00084
Br3 0.00066 -0.00063 0.00235
Br4 0.00052 -0.00230 0.00146
Br5 0.00158 -0.00132 0.00177
Br6 0.00043 0.00071 0.00001
Br7 -0.00020 -0.00156 0.00054
Br8 0.00323 -0.00454 0.00095
Br9 -0.00119 0.00179 0.00040
Br10 -0.00258 0.00014 0.00337
Br11 0.00230 0.00338 0.00299
Br12 -0.00031 0.00001 0.00091
Br13 -0.00071 -0.00140 0.00077
Br14 0.00125 -0.00008 -0.00031
Br15 -0.02193 -0.01130 -0.05764
Br16 -0.00044 -0.00022 -0.00022
Br17 0.00855 0.00243 0.00337
Br18 -0.00166 0.00648 0.00892
Ba1 0.00117 0.00019 0.00168
Ba2 -0.00094 0.00067 -0.00019
Ba3 0.00300 0.00744 0.00379
Ba4 0.00252 0.00030 0.00162
Ba5 0.00108 0.00222 -0.00672

Br15 moved by -0.00271 -0.00317 -0.01441
Mg1 0.00066 0.00038 -0.00014
Mg2 -0.00807 -0.00267 -0.03738
Mg3 -0.00077 -0.00071 -0.00077
Mg4 -0.00186 0.00139 0.00330
Br1 0.00179 0.00237 -0.00257
Br2 -0.00116 -0.00029 -0.00299
Br3 -0.00008 -0.00036 0.00119
Br4 0.00028 0.00166 -0.00285
Br5 0.00184 -0.00140 -0.00137
Br6 0.00034 0.00023 -0.00259
Br7 -0.00001 -0.00123 -0.00167
Br8 -0.00379 0.00699 0.00092
Br9 -0.00050 -0.00160 0.00067
Br10 -0.00235 0.00036 0.00065
Br11 -0.00138 -0.00187 -0.00464
Br12 -0.00010 -0.00106 0.00336
Br13 0.00009 0.00108 0.00013
Br14 0.00182 -0.00034 -0.00244
Br15 0.02450 0.01057 0.06143
Br16 -0.00061 -0.00010 -0.00187
Br17 -0.00660 -0.00161 -0.00103
Br18 -0.00015 -0.00620 -0.00481
Ba1 0.00172 -0.00004 0.00710
Ba2 -0.00178 0.00022 0.00493
Ba3 -0.00342 -0.00754 -0.00664
Ba4 -0.00274 -0.00145 -0.00786
Ba5 0.00232 0.00325 -0.00206

Br16 moved by 0.01500 -0.00001 0.00000
Mg1 -0.00059 -0.00061 0.00017
Mg2 0.00036 -0.00203 -0.00261
Mg3 0.00029 -0.00088 -0.00309
Mg4 0.00385 0.00171 0.00467
Br1 -0.00094 0.00001 0.00157
Br2 -0.00064 -0.00002 -0.00188
Br3 0.00025 -0.00048 0.00211
Br4 0.00180 -0.00050 -0.00116
Br5 0.00126 -0.00183 -0.00094
Br6 0.00298 -0.00170 0.00073
Br7 0.00942 0.00163 0.00651
Br8 -0.00027 0.00131 0.00105
Br9 -0.00065 -0.00054 0.00132
Br10 -0.00021 0.00386 -0.00408
Br11 0.00435 0.00240 -0.00347
Br12 -0.00008 -0.00033 0.00201
Br13 0.00028 0.00095 0.00217
Br14 0.00131 -0.00030 -0.00110
Br15 0.00085 -0.00030 0.00066
Br16 -0.03731 -0.01762 -0.00812
Br17 0.00105 0.00036 0.00143
Br18 -0.00093 0.00021 0.00227
Ba1 0.01085 0.00600 0.00515
Ba2 0.00232 0.00599 0.00423
Ba3 0.00016 -0.00012 -0.00177
Ba4 -0.00039 -0.00016 -0.00321
Ba5 0.00067 0.00297 -0.00460

Br16 moved by -0.01500 0.00001 0.00000
Mg1 0.00121 0.00131 0.00065
Mg2 0.00063 -0.00195 -0.00192
Mg3 -0.00025 -0.00058 -0.00284
Mg4 -0.00719 0.00090 -0.00198
Br1 -0.00101 -0.00003 0.00163
Br2 -0.00070 -0.00008 -0.00193
Br3 0.00034 -0.00052 0.00143
Br4 -0.00102 -0.00013 -0.00029
Br5 0.00218 -0.00092 0.00127
Br6 -0.00222 0.00260 -0.00326
Br7 -0.00951 -0.00433 -0.00745
Br8 -0.00028 0.00110 0.00079
Br9 -0.00101 0.00070 -0.00023
Br10 -0.00468 -0.00337 0.00813
Br11 -0.00343 -0.00091 0.00162
Br12 -0.00033 -0.00074 0.00227
Br13 -0.00091 -0.00129 -0.00128
Br14 0.00176 -0.00011 -0.00166
Br15 0.00092 -0.00023 0.00046
Br16 0.03708 0.01759 0.00587
Br17 0.00103 0.00051 0.00095
Br18 -0.00091 0.00020 0.00198
Ba1 -0.00897 -0.00623 0.00359
Ba2 -0.00506 -0.00499 0.00050
Ba3 -0.00057 0.00002 -0.00115
Ba4 0.00019 -0.00101 -0.00300
Ba5 0.00273 0.00249 -0.00417

Br16 moved by 0.00008 0.01500 -0.00001
Mg1 0.00085 -0.00088 0.00088
Mg2 0.00056 -0.00195 -0.00228
Mg3 -0.00067 -0.00037 -0.00426
Mg4 -0.00099 0.00635 0.00046
Br1 -0.00111 0.00031 0.00179
Br2 -0.00151 0.00181 -0.00227
Br3 0.00053 -0.00019 0.00166
Br4 -0.00033 0.00244 -0.00057
Br5 0.00158 -0.00038 0.00491
Br6 -0.00181 0.00546 -0.00338
Br7 0.00339 -0.00278 0.00186
Br8 -0.00019 0.00128 0.00063
Br9 -0.00131 0.00199 -0.00230
Br10 0.00229 0.00354 -0.00597
Br11 0.00219 0.00076 -0.00218
Br12 -0.00035 -0.00022 0.00220
Br13 0.00055 0.00097 0.00250
Br14 0.00168 -0.00084 -0.00136
Br15 0.00084 -0.00027 0.00050
Br16 -0.01858 -0.04311 0.00212
Br17 0.00105 0.00038 0.00118
Br18 -0.00104 -0.00001 0.00215
Ba1 0.00607 0.00284 0.00389
Ba2 0.00554 0.02018 0.00521
Ba3 -0.00018 -0.00056 -0.00152
Ba4 -0.00009 0.00009 -0.00280
Ba5 0.00107 0.00316 -0.00306

Br16 moved by -0.00008 -0.01500 0.00001
Mg1 -0.00023 0.00160 -0.00005
Mg2 0.00044 -0.00203 -0.00225
Mg3 0.00070 -0.00109 -0.00169
Mg4 -0.00232 -0.00369 0.00210
Br1 -0.00084 -0.00033 0.00142
Br2 0.00014 -0.00188 -0.00156
Br3 0.00005 -0.00081 0.00188
Br4 0.00117 -0.00306 -0.00091
Br5 0.00184 -0.00235 -0.00448
Br6 0.00265 -0.00451 0.00089
Br7 -0.00363 -0.00006 -0.00301
Br8 -0.00037 0.00113 0.00122
Br9 -0.00037 -0.00179 0.00332
Br10 -0.00726 -0.00302 0.01006
Br11 -0.00133 0.00064 0.00041
Br12 -0.00006 -0.00085 0.00208
Br13 -0.00119 -0.00129 -0.00160
Br14 0.00139 0.00042 -0.00140
Br15 0.00093 -0.00026 0.00062
Br16 0.01706 0.04144 -0.00435
Br17 0.00103 0.00049 0.00120
Br18 -0.00080 0.00043 0.00210
Ba1 -0.00321 -0.00270 0.00486
Ba2 -0.00776 -0.01793 -0.00031
Ba3 -0.00023 0.00046 -0.00140
Ba4 -0.00010 -0.00125 -0.00342
Ba5 0.00232 0.00230 -0.00571

Br16 moved by 0.00271 0.00317 0.01441
Mg1 -0.00007 0.00038 0.00136
Mg2 0.00069 -0.00202 -0.00428
Mg3 -0.00062 -0.00043 -0.00621
Mg4 0.00403 0.00134 0.03185
Br1 -0.00109 0.00016 0.00286
Br2 -0.00094 0.00031 -0.00338
Br3 0.00050 -0.00052 0.00268
Br4 -0.00033 0.00145 -0.00092
Br5 0.00141 0.00230 0.00681
Br6 0.00252 -0.00202 -0.00149
Br7 0.00941 0.00132 0.00305
Br8 -0.00061 0.00135 0.00224
Br9 -0.00039 -0.00282 0.00363
Br10 -0.00750 -0.00519 0.00669
Br11 -0.00055 -0.00067 -0.00048
Br12 0.00023 -0.00030 0.00320
Br13 0.00152 0.00239 0.00382
Br14 0.00164 -0.00043 -0.00041
Br15 0.00103 -0.00037 0.00139
Br16 -0.01804 -0.00906 -0.06152
Br17 0.00121 0.00035 0.00256
Br18 -0.00125 0.00024 0.00326
Ba1 0.00253 0.00046 0.01053
Ba2 0.00259 0.00938 0.00886
Ba3 0.00030 0.00025 -0.00386
Ba4 -0.00038 -0.00068 -0.00575
Ba5 0.00214 0.00284 -0.00650

Br16 moved by -0.00271 -0.00317 -0.01441
Mg1 0.00071 0.00035 -0.00056
Mg2 0.00031 -0.00196 -0.00025
Mg3 0.00064 -0.00102 0.00025
Mg4 -0.00685 0.00097 -0.02683
Br1 -0.00086 -0.00018 0.00035
Br2 -0.00041 -0.00041 -0.00043
Br3 0.00008 -0.00047 0.00085
Br4 0.00114 -0.00207 -0.00051
Br5 0.00199 -0.00493 -0.00629
Br6 -0.00173 0.00293 -0.00110
Br7 -0.00945 -0.00405 -0.00410
Br8 0.00005 0.00106 -0.00040
Br9 -0.00129 0.00306 -0.00260
Br10 0.00252 0.00563 -0.00265
Br11 0.00139 0.00209 -0.00126
Br12 -0.00064 -0.00078 0.00108
Br13 -0.00223 -0.00281 -0.00302
Br14 0.00143 0.00001 -0.00236
Br15 0.00073 -0.00015 -0.00026
Br16 0.01634 0.00891 0.05702
Br17 0.00086 0.00052 -0.00019
Br18 -0.00059 0.00017 0.00099
Ba1 0.00042 -0.00030 -0.00177
Ba2 -0.00528 -0.00834 -0.00418
Ba3 -0.00073 -0.00035 0.00093
Ba4 0.00019 -0.00049 -0.00048
Ba5 0.00125 0.00262 -0.00226

Br17 moved by 0.01500 -0.00001 0.00000
Mg1 0.00039 0.00055 0.00070
Mg2 0.00984 0.00230 -0.00262
Mg3 0.00128 -0.00237 -0.00236
Mg4 -0.00161 0.00140 0.00056
Br1 0.00466 -0.00476 0.00390
Br2 -0.00060 -0.00004 -0.00171
Br3 -0.00049 0.00194 -0.00337
Br4 0.00064 -0.00036 -0.00019
Br5 0.00170 -0.00134 0.00061
Br6 0.00033 0.00076 -0.00107
Br7 -0.00016 -0.00149 -0.00041
Br8 -0.00004 0.00286 0.00051
Br9 -0.00172 -0.00059 0.00063
Br10 -0.00238 0.00021 0.00229
Br11 0.00072 0.00084 -0.00116
Br12 0.00180 0.00078 0.00066
Br13 -0.00085 0.00013 0.00062
Br14 0.00124 0.00133 0.00055
Br15 0.01100 0.00327 0.00586
Br16 -0.00052 -0.00015 -0.00087
Br17 -0.04612 0.00153 -0.00115
Br18 0.01289 -0.00017 -0.00104
Ba1 0.00135 -0.00002 0.00394
Ba2 -0.00131 0.00057 0.00202
Ba3 0.00551 -0.00411 0.00392
Ba4 0.00120 -0.00593 -0.00642
Ba5 0.00125 0.00286 -0.00442

Br17 moved by -0.01500 0.00001 0.00000
Mg1 0.00024 0.00015 0.00012
Mg2 -0.00782 -0.00563 -0.00224
Mg3 -0.00133 0.00095 -0.00383
Mg4 -0.00171 0.00125 0.00203
Br1 -0.00669 0.00484 -0.00074
Br2 -0.00076 -0.00005 -0.00212
Br3 0.00101 -0.00297 0.00695
Br4 0.00015 -0.00023 -0.00124
Br5 0.00173 -0.00138 -0.00022
Br6 0.00045 0.00017 -0.00151
Br7 -0.00005 -0.00130 -0.00072
Br8 -0.00053 -0.00046 0.00133
Br9 0.00005 0.00076 0.00045
Br10 -0.00255 0.00028 0.00174
Br11 0.00014 0.00058 -0.00062
Br12 -0.00221 -0.00188 0.00364
Br13 0.00022 -0.00045 0.00027
Br14 0.00185 -0.00173 -0.00327
Br15 -0.00908 -0.00371 -0.00459
Br16 -0.00053 -0.00017 -0.00122
Br17 0.04691 -0.00117 0.00381
Br18 -0.01468 0.00047 0.00515
Ba1 0.00154 0.00017 0.00484
Ba2 -0.00142 0.00031 0.00272
Ba3 -0.00574 0.00380 -0.00661
Ba4 -0.00137 0.00479 0.00021
Ba5 0.00217 0.00262 -0.00435

Br17 moved by 0.00008 0.01500 -0.00001
Mg1 0.00047 -0.00012 0.00097
Mg2 0.00713 0.00678 -0.00476
Mg3 -0.00108 0.00338 -0.00667
Mg4 -0.00173 0.00177 0.00011
Br1 -0.00526 0.00319 -0.00081
Br2 -0.00071 0.00009 -0.00193
Br3 0.00304 0.00188 -0.00545
Br4 0.00020 -0.00039 -0.00131
Br5 0.00170 -0.00180 0.00015
Br6 0.00023 0.00087 -0.00123
Br7 -0.00020 -0.00164 -0.00052
Br8 0.00150 0.00798 0.00146
Br9 -0.00018 0.00109 0.00055
Br10 -0.00207 0.00044 0.00215
Br11 -0.00005 0.00127 0.00008
Br12 0.00073 0.00326 0.00019
Br13 0.00011 -0.00086 -0.00045
Br14 0.00180 0.00330 0.00555
Br15 0.00341 -0.00100 0.00238
Br16 -0.00060 -0.00022 -0.00110
Br17 0.00204 -0.04802 -0.00153
Br18 -0.00246 -0.00011 0.00411
Ba1 0.00135 0.00039 0.00450
Ba2 -0.00128 0.00022 0.00245
Ba3 -0.00419 0.00288 -0.00482
Ba4 -0.00598 0.01495 0.00976
Ba5 0.00208 0.00040 -0.00385

Br17 moved by -0.00008 -0.01500 0.00001
Mg1 0.00015 0.00083 -0.00017
Mg2 -0.00572 -0.01063 0.00012
Mg3 0.00109 -0.00489 0.00068
Mg4 -0.00159 0.00086 0.00248
Br1 0.00323 -0.00317 0.00397
Br2 -0.00064 -0.00018 -0.00189
Br3 -0.00246 -0.00293 0.00896
Br4 0.00059 -0.00020 -0.00010
Br5 0.00172 -0.00092 0.00026
Br6 0.00055 0.00007 -0.00134
Br7 -0.00001 -0.00115 -0.00060
Br8 -0.00199 -0.00546 0.00037
Br9 -0.00149 -0.00092 0.00054
Br10 -0.00287 0.00006 0.00188
Br11 0.00089 0.00014 -0.00183
Br12 -0.00119 -0.00441 0.00415
Br13 -0.00075 0.00054 0.00137
Br14 0.00125 -0.00374 -0.00841
Br15 -0.00166 0.00046 -0.00128
Br16 -0.00045 -0.00010 -0.00098
Br17 -0.00012 0.04833 0.00337
Br18 0.00063 0.00058 0.00014
Ba1 0.00154 -0.00024 0.00425
Ba2 -0.00145 0.00067 0.00228
Ba3 0.00391 -0.00306 0.00204
Ba4 0.00552 -0.01560 -0.01536
Ba5 0.00132 0.00507 -0.00492

Br17 moved by 0.00271 0.00317 0.01441
Mg1 0.00090 0.00089 -0.00100
Mg2 0.00051 -0.00112 0.00612
Mg3 0.00238 -0.00198 0.00608
Mg4 -0.00178 0.00182 -0.00204
Br1 0.00262 -0.00358 0.00097
Br2 -0.00052 -0.00016 -0.00045
Br3 -0.00612 -0.00878 0.01103
Br4 0.00052 -0.00028 0.00059
Br5 0.00184 -0.00140 0.00184
Br6 0.00034 0.00070 0.00068
Br7 -0.00027 -0.00153 0.00082
Br8 0.00096 0.00231 -0.00191
Br9 -0.00072 0.00031 0.00162
Br10 -0.00208 0.00024 0.00352
Br11 -0.00022 0.00106 0.00114
Br12 -0.00043 -0.00011 0.00163
Br13 -0.00123 -0.00101 0.00578
Br14 0.00201 0.00737 0.00891
Br15 0.00916 0.00249 0.00250
Br16 -0.00031 -0.00018 0.00031
Br17 -0.00919 -0.01220 -0.06262
Br18 0.00047 0.00160 0.00116
Ba1 0.00179 -0.00006 0.00068
Ba2 -0.00138 0.00048 -0.00090
Ba3 0.00420 -0.00293 0.00567
Ba4 -0.00595 0.01258 0.01181
Ba5 0.00251 0.00347 -0.00394

Br17 moved by -0.00271 -0.00317 -0.01441
Mg1 -0.00026 -0.00018 0.00183
Mg2 0.00051 -0.00283 -0.01069
Mg3 -0.00294 0.00079 -0.01321
Mg4 -0.00154 0.00081 0.00465
Br1 -0.00459 0.00357 0.00227
Br2 -0.00084 0.00007 -0.00337
Br3 0.00682 0.00793 -0.00762
Br4 0.00027 -0.00031 -0.00203
Br5 0.00158 -0.00132 -0.00144
Br6 0.00045 0.00023 -0.00326
Br7 0.00006 -0.00126 -0.00195
Br8 -0.00152 0.00007 0.00375
Br9 -0.00094 -0.00014 -0.00055
Br10 -0.00286 0.00026 0.00050
Br11 0.00107 0.00036 -0.00291
Br12 0.00002 -0.00093 0.00264
Br13 0.00058 0.00068 -0.00472
Br14 0.00102 -0.00803 -0.01195
Br15 -0.00726 -0.00297 -0.00135
Br16 -0.00075 -0.00014 -0.00240
Br17 0.01187 0.01244 0.06582
Br18 -0.00240 -0.00118 0.00314
Ba1 0.00110 0.00020 0.00809
Ba2 -0.00135 0.00040 0.00565
Ba3 -0.00443 0.00262 -0.00843
Ba4 0.00544 -0.01312 -0.01761
Ba5 0.00088 0.00198 -0.00487

Br18 moved by 0.01500 -0.00001 0.00000
Mg1 0.00015 0.00025 0.00052
Mg2 0.00843 -0.01161 -0.00525
Mg3 -0.00514 -0.00329 -0.00209
Mg4 -0.00169 0.00179 0.00248
Br1 -0.00136 0.00618 0.00218
Br2 -0.00076 0.00000 -0.00223
Br3 0.00351 -0.00383 0.00411
Br4 0.00023 -0.00026 -0.00114
Br5 0.00267 -0.00090 -0.00201
Br6 0.00058 0.00011 -0.00140
Br7 0.00010 -0.00132 -0.00090
Br8 0.00016 0.00254 0.00084
Br9 -0.00055 0.00036 0.00011
Br10 -0.00274 0.00012 0.00203
Br11 0.00049 0.00059 -0.00113
Br12 0.00026 -0.00107 0.00350
Br13 -0.00009 -0.00022 0.00013
Br14 0.01146 -0.00451 -0.00601
Br15 0.00029 -0.00085 -0.00001
Br16 -0.00054 -0.00028 -0.00136
Br17 0.01480 -0.00112 0.00053
Br18 -0.03490 0.00966 0.00505
Ba1 0.00150 0.00016 0.00494
Ba2 -0.00160 0.00022 0.00320
Ba3 0.00087 -0.00009 -0.00080
Ba4 -0.00043 -0.00005 -0.00303
Ba5 0.00431 0.00742 -0.00226

Br18 moved by -0.01500 0.00001 0.00000
Mg1 0.00048 0.00046 0.00031
Mg2 -0.00746 0.00803 0.00083
Mg3 0.00543 0.00198 -0.00400
Mg4 -0.00163 0.00085 0.00013
Br1 -0.00065 -0.00619 0.00104
Br2 -0.00060 -0.00008 -0.00160
Br3 -0.00293 0.00290 -0.00060
Br4 0.00057 -0.00033 -0.00029
Br5 0.00075 -0.00182 0.00239
Br6 0.00020 0.00082 -0.00118
Br7 -0.00031 -0.00147 -0.00023
Br8 -0.00071 -0.00013 0.00100
Br9 -0.00112 -0.00019 0.00097
Br10 -0.00220 0.00037 0.00199
Br11 0.00036 0.00082 -0.00064
Br12 -0.00067 0.00000 0.00079
Br13 -0.00054 -0.00011 0.00078
Br14 -0.00818 0.00396 0.00309
Br15 0.00149 0.00030 0.00110
Br16 -0.00052 -0.00004 -0.00073
Br17 -0.01277 0.00211 0.00202
Br18 0.03272 -0.00974 -0.00074
Ba1 0.00139 -0.00002 0.00383
Ba2 -0.00113 0.00066 0.00155
Ba3 -0.00133 -0.00001 -0.00205
Ba4 0.00024 -0.00112 -0.00321
Ba5 -0.00089 -0.00201 -0.00656

Br18 moved by 0.00008 0.01500 -0.00001
Mg1 0.00038 0.00050 0.00087
Mg2 -0.00718 0.01835 0.00223
Mg3 -0.00206 0.00334 -0.00124
Mg4 -0.00183 0.00241 0.00045
Br1 0.00292 0.01570 0.00057
Br2 -0.00067 0.00005 -0.00174
Br3 -0.00333 0.00480 -0.00173
Br4 0.00037 -0.00040 -0.00069
Br5 0.00231 -0.00191 -0.00153
Br6 0.00082 0.00091 -0.00029
Br7 0.00001 -0.00176 -0.00023
Br8 0.00090 0.00467 0.00008
Br9 -0.00091 0.00058 0.00042
Br10 -0.00305 0.00004 0.00298
Br11 0.00052 0.00100 -0.00064
Br12 -0.00119 0.00028 0.00032
Br13 -0.00028 -0.00061 0.00061
Br14 -0.00121 -0.00073 0.00068
Br15 0.00031 0.00248 0.00668
Br16 -0.00052 -0.00038 -0.00097
Br17 0.00082 0.00006 0.00276
Br18 0.00904 -0.05770 -0.01247
Ba1 0.00141 0.00027 0.00373
Ba2 -0.00154 0.00013 0.00242
Ba3 -0.00057 0.00235 0.00004
Ba4 -0.00107 -0.00201 -0.00414
Ba5 0.00561 0.00760 0.00084

Br18 moved by -0.00008 -0.01500 0.00001
Mg1 0.00025 0.00021 -0.00004
Mg2 0.00724 -0.02058 -0.00629
Mg3 0.00227 -0.00468 -0.00483
Mg4 -0.00149 0.00022 0.00213
Br1 -0.00473 -0.01536 0.00262
Br2 -0.00069 -0.00014 -0.00209
Br3 0.00384 -0.00578 0.00523
Br4 0.00042 -0.00019 -0.00074
Br5 0.00111 -0.00081 0.00194
Br6 -0.00005 0.00002 -0.00231
Br7 -0.00022 -0.00103 -0.00090
Br8 -0.00149 -0.00231 0.00180
Br9 -0.00075 -0.00040 0.00066
Br10 -0.00187 0.00046 0.00103
Br11 0.00033 0.00042 -0.00113
Br12 0.00078 -0.00134 0.00399
Br13 -0.00035 0.00029 0.00030
Br14 0.00425 0.00038 -0.00342
Br15 0.00144 -0.00301 -0.00550
Br16 -0.00053 0.00006 -0.00113
Br17 0.00131 0.00076 -0.00040
Br18 -0.00993 0.05638 0.01667
Ba1 0.00148 -0.00012 0.00505
Ba2 -0.00119 0.00076 0.00233
Ba3 0.00014 -0.00249 -0.00294
Ba4 0.00088 0.00087 -0.00209
Ba5 -0.00243 -0.00259 -0.00996

Br18 moved by 0.00271 0.00317 0.01441
Mg1 0.00050 0.00024 -0.00137
Mg2 -0.00181 0.00266 0.00472
Mg3 0.00138 0.00152 0.00194
Mg4 -0.00142 0.00117 -0.00045
Br1 -0.00017 0.00363 -0.00140
Br2 -0.00045 0.00001 -0.00081
Br3 0.00264 -0.00160 0.00086
Br4 0.00059 -0.00032 0.00060
Br5 0.00047 -0.00229 0.00273
Br6 0.00059 0.00075 0.00017
Br7 -0.00014 -0.00160 0.00036
Br8 -0.00002 0.00144 -0.00100
Br9 -0.00105 -0.00032 0.00171
Br10 -0.00282 0.00010 0.00322
Br11 0.00026 0.00071 0.00041
Br12 0.00114 -0.00191 0.00439
Br13 -0.00079 -0.00007 0.00147
Br14 -0.00224 0.00109 -0.00009
Br15 0.00010 0.00550 0.00765
Br16 -0.00039 -0.00020 0.00002
Br17 0.00052 0.00199 0.00052
Br18 -0.00209 -0.02399 -0.02726
Ba1 0.00140 0.00002 0.00170
Ba2 -0.00124 0.00062 -0.00032
Ba3 0.00009 0.00186 -0.00024
Ba4 -0.00087 -0.00135 -0.00313
Ba5 0.00583 0.01033 0.00362

Br18 moved by -0.00271 -0.00317 -0.01441
Mg1 0.00014 0.00047 0.00220
Mg2 0.00270 -0.00648 -0.00929
Mg3 -0.00128 -0.00297 -0.00796
Mg4 -0.00191 0.00146 0.00304
Br1 -0.00179 -0.00374 0.00459
Br2 -0.00090 -0.00010 -0.00301
Br3 -0.00207 0.00058 0.00271
Br4 0.00021 -0.00027 -0.00203
Br5 0.00297 -0.00041 -0.00235
Br6 0.00019 0.00018 -0.00275
Br7 -0.00008 -0.00119 -0.00150
Br8 -0.00053 0.00097 0.00284
Br9 -0.00062 0.00048 -0.00063
Br10 -0.00212 0.00040 0.00081
Br11 0.00059 0.00070 -0.00218
Br12 -0.00153 0.00081 -0.00007
Br13 0.00016 -0.00025 -0.00055
Br14 0.00532 -0.00149 -0.00264
Br15 0.00162 -0.00588 -0.00636
Br16 -0.00067 -0.00011 -0.00211
Br17 0.00162 -0.00112 0.00183
Br18 0.00051 0.02471 0.03146
Ba1 0.00149 0.00013 0.00708
Ba2 -0.00149 0.00027 0.00507
Ba3 -0.00060 -0.00201 -0.00250
Ba4 0.00068 0.00020 -0.00307
Ba5 -0.00261 -0.00533 -0.01264

Ba1 moved by 0.01500 -0.00001 0.00000
Mg1 -0.00471 -0.00157 -0.00051
Mg2 0.00033 -0.00196 -0.00241
Mg3 0.00046 -0.00078 -0.00274
Mg4 0.00668 0.00018 0.00242
Br1 -0.00088 0.00005 0.00142
Br2 0.00241 -0.00375 -0.00083
Br3 0.00032 -0.00059 0.00234
Br4 0.00593 0.00289 0.00269
Br5 0.00116 -0.00181 -0.00038
Br6 0.00598 0.00585 -0.00712
Br7 0.00081 -0.00595 -0.00616
Br8 -0.00027 0.00128 0.00086
Br9 -0.00110 0.00004 0.00079
Br10 0.00350 -0.00254 0.00888
Br11 0.00285 -0.00253 0.00168
Br12 0.00056 -0.00038 0.00149
Br13 0.00238 -0.00076 -0.00256
Br14 0.00074 -0.00008 -0.00109
Br15 0.00070 -0.00023 0.00030
Br16 0.00993 0.00459 -0.00284
Br17 0.00094 0.00034 0.00159
Br18 -0.00087 0.00017 0.00208
Ba1 -0.04080 0.00125 0.00610
Ba2 0.00357 0.00327 0.00256
Ba3 0.00168 -0.00035 -0.00067
Ba4 -0.00125 0.00085 -0.00337
Ba5 -0.00105 0.00251 -0.00452

Ba1 moved by -0.01500 0.00001 0.00000
Mg1 0.00533 0.00228 0.00136
Mg2 0.00066 -0.00202 -0.00213
Mg3 -0.00042 -0.00068 -0.00321
Mg4 -0.00997 0.00247 0.00035
Br1 -0.00107 -0.00007 0.00179
Br2 -0.00377 0.00364 -0.00300
Br3 0.00027 -0.00040 0.00120
Br4 -0.00534 -0.00369 -0.00433
Br5 0.00226 -0.00092 0.00075
Br6 -0.00542 -0.00511 0.00484
Br7 -0.00105 0.00321 0.00509
Br8 -0.00029 0.00113 0.00098
Br9 -0.00057 0.00012 0.00029
Br10 -0.00831 0.00297 -0.00462
Br11 -0.00197 0.00400 -0.00347
Br12 -0.00097 -0.00068 0.00280
Br13 -0.00297 0.00040 0.00336
Br14 0.00233 -0.00034 -0.00167
Br15 0.00107 -0.00029 0.00082
Br16 -0.00989 -0.00458 0.00071
Br17 0.00114 0.00053 0.00079
Br18 -0.00097 0.00024 0.00218
Ba1 0.04281 -0.00104 0.00226
Ba2 -0.00627 -0.00235 0.00220
Ba3 -0.00210 0.00025 -0.00225
Ba4 0.00104 -0.00201 -0.00285
Ba5 0.00445 0.00296 -0.00425

Ba1 moved by 0.00008 0.01500 -0.00001
Mg1 0.00116 0.01003 0.00677
Mg2 0.00049 -0.00199 -0.00199
Mg3 0.00016 -0.00101 -0.00183
Mg4 -0.00467 -0.00558 0.00547
Br1 -0.00091 -0.00019 0.00146
Br2 -0.00346 0.01206 -0.00394
Br3 0.00009 -0.00095 0.00148
Br4 0.00420 0.00265 0.00199
Br5 0.00241 -0.00205 -0.00082
Br6 0.00506 0.00784 -0.00623
Br7 -0.00318 0.01019 0.00941
Br8 -0.00040 0.00088 0.00089
Br9 -0.00101 -0.00183 -0.00004
Br10 -0.00495 0.00427 -0.00212
Br11 -0.00486 0.00655 -0.00734
Br12 0.00001 -0.00181 0.00246
Br13 -0.00121 0.00287 0.00098
Br14 0.00206 0.00097 -0.00151
Br15 0.00128 0.00024 0.00050
Br16 0.00569 0.00261 -0.00241
Br17 0.00094 0.00075 0.00101
Br18 -0.00083 0.00040 0.00201
Ba1 0.00255 -0.05944 0.00347
Ba2 -0.00385 0.01205 0.00136
Ba3 -0.00011 0.00120 0.00045
Ba4 0.00143 -0.00242 -0.00565
Ba5 0.00191 0.00171 -0.00585

Ba1 moved by -0.00008 -0.01500 0.00001
Mg1 -0.00055 -0.00934 -0.00610
Mg2 0.00051 -0.00199 -0.00255
Mg3 -0.00012 -0.00045 -0.00413
Mg4 0.00131 0.00819 -0.00290
Br1 -0.00105 0.00016 0.00175
Br2 0.00241 -0.01328 0.00018
Br3 0.00049 -0.00005 0.00206
Br4 -0.00358 -0.00340 -0.00359
Br5 0.00101 -0.00067 0.00120
Br6 -0.00444 -0.00699 0.00382
Br7 0.00273 -0.01262 -0.01008
Br8 -0.00015 0.00154 0.00096
Br9 -0.00067 0.00200 0.00115
Br10 0.00003 -0.00375 0.00620
Br11 0.00550 -0.00464 0.00515
Br12 -0.00041 0.00074 0.00183
Br13 0.00059 -0.00323 -0.00010
Br14 0.00101 -0.00138 -0.00125
Br15 0.00049 -0.00076 0.00063
Br16 -0.00665 -0.00292 0.00033
Br17 0.00114 0.00012 0.00138
Br18 -0.00101 0.00001 0.00225
Ba1 0.00075 0.06023 0.00534
Ba2 0.00108 -0.01120 0.00342
Ba3 -0.00032 -0.00129 -0.00339
Ba4 -0.00162 0.00124 -0.00060
Ba5 0.00151 0.00375 -0.00295

Ba1 moved by 0.00271 0.00317 0.01441
Mg1 -0.00256 0.00612 0.00049
Mg2 0.00030 -0.00191 0.00268
Mg3 -0.00027 -0.00005 0.00191
Mg4 -0.00185 0.00376 0.00146
Br1 -0.00106 0.00037 -0.00073
Br2 0.00084 0.00070 0.00365
Br3 0.00016 -0.00004 -0.00055
Br4 0.00604 0.00346 0.00749
Br5 0.00201 -0.00231 -0.00057
Br6 -0.00424 -0.00097 0.00760
Br7 -0.00330 0.00931 0.01534
Br8 0.00049 0.00105 -0.00237
Br9 -0.00079 -0.00075 0.00082
Br10 0.00652 -0.00526 0.01589
Br11 0.00241 -0.00378 0.00659
Br12 -0.00032 -0.00125 -0.00025
Br13 -0.00300 0.00080 0.00581
Br14 0.00161 -0.00112 -0.00435
Br15 0.00056 0.00011 -0.00219
Br16 0.00332 0.00078 0.00446
Br17 0.00057 0.00061 -0.00243
Br18 -0.00036 -0.00040 -0.00055
Ba1 -0.00401 -0.01320 -0.06343
Ba2 -0.00167 0.00359 -0.01019
Ba3 -0.00064 0.00134 0.00538
Ba4 -0.00065 -0.00262 0.00367
Ba5 -0.00012 0.00167 0.00441

Ba1 moved by -0.00271 -0.00317 -0.01441
Mg1 0.00321 -0.00553 0.00034
Mg2 0.00070 -0.00206 -0.00723
Mg3 0.00030 -0.00140 -0.00788
Mg4 -0.00143 -0.00111 0.00110
Br1 -0.00090 -0.00039 0.00395
Br2 -0.00220 -0.00076 -0.00749
Br3 0.00042 -0.00095 0.00410
Br4 -0.00561 -0.00440 -0.00926
Br5 0.00141 -0.00042 0.00097
Br6 0.00487 0.00180 -0.01004
Br7 0.00275 -0.01155 -0.01594
Br8 -0.00105 0.00137 0.00422
Br9 -0.00088 0.00092 0.00025
Br10 -0.01096 0.00545 -0.01107
Br11 -0.00160 0.00542 -0.00847
Br12 -0.00009 0.00020 0.00454
Br13 0.00263 -0.00127 -0.00535
Br14 0.00145 0.00071 0.00160
Br15 0.00120 -0.00064 0.00332
Br16 -0.00434 -0.00110 -0.00655
Br17 0.00151 0.00026 0.00481
Br18 -0.00148 0.00081 0.00481
Ba1 0.00697 0.01359 0.07172
Ba2 -0.00106 -0.00273 0.01494
Ba3 0.00022 -0.00146 -0.00831
Ba4 0.00046 0.00150 -0.00993
Ba5 0.00350 0.00377 -0.01316

Ba2 moved by 0.01500 -0.00001 0.00000
Mg1 0.00631 0.00191 0.00097
Mg2 0.00080 -0.00190 -0.00231
Mg3 -0.00148 -0.00048 -0.00531
Mg4 -0.00795 0.00377 -0.00017
Br1 -0.00117 0.00027 0.00204
Br2 0.00778 -0.00301 -0.00236
Br3 0.00056 -0.00035 0.00158
Br4 0.00149 0.00365 -0.00476
Br5 0.00542 -0.00125 -0.00051
Br6 0.00212 0.00399 0.00160
Br7 0.00778 -0.00618 0.00517
Br8 -0.00026 0.00104 0.00064
Br9 -0.00119 0.00035 -0.00031
Br10 -0.00326 0.00043 0.00259
Br11 0.00082 -0.00133 -0.00221
Br12 -0.00078 -0.00065 0.00259
Br13 -0.00069 0.00055 0.00019
Br14 0.00277 -0.00112 -0.00181
Br15 0.00110 -0.00021 0.00095
Br16 0.00317 0.00643 0.00089
Br17 0.00110 0.00052 0.00115
Br18 -0.00115 0.00003 0.00234
Ba1 0.00635 -0.00240 0.00370
Ba2 -0.03284 -0.00494 0.00203
Ba3 -0.00122 -0.00102 -0.00154
Ba4 0.00155 -0.00044 -0.00393
Ba5 0.00290 0.00234 -0.00323

Ba2 moved by -0.01500 0.00001 0.00000
Mg1 -0.00572 -0.00118 -0.00031
Mg2 0.00020 -0.00208 -0.00223
Mg3 0.00150 -0.00098 -0.00065
Mg4 0.00465 -0.00112 0.00273
Br1 -0.00078 -0.00029 0.00117
Br2 -0.01015 0.00318 -0.00150
Br3 0.00002 -0.00065 0.00196
Br4 -0.00068 -0.00421 0.00327
Br5 -0.00204 -0.00152 0.00102
Br6 -0.00135 -0.00300 -0.00414
Br7 -0.00778 0.00311 -0.00606
Br8 -0.00030 0.00137 0.00121
Br9 -0.00052 -0.00018 0.00138
Br10 -0.00167 0.00005 0.00142
Br11 0.00016 0.00265 0.00030
Br12 0.00037 -0.00042 0.00169
Br13 0.00006 -0.00089 0.00076
Br14 0.00030 0.00071 -0.00095
Br15 0.00067 -0.00031 0.00018
Br16 -0.00421 -0.00681 -0.00299
Br17 0.00098 0.00034 0.00124
Br18 -0.00069 0.00038 0.00192
Ba1 -0.00349 0.00259 0.00508
Ba2 0.03093 0.00591 0.00276
Ba3 0.00082 0.00093 -0.00138
Ba4 -0.00175 -0.00072 -0.00231
Ba5 0.00048 0.00312 -0.00556

Ba2 moved by 0.00008 0.01500 -0.00001
Mg1 0.00298 -0.00501 -0.00317
Mg2 0.00063 -0.00199 -0.00268
Mg3 -0.00091 -0.00027 -0.00529
Mg4 -0.00181 0.01339 -0.00630
Br1 -0.00118 0.00038 0.00207
Br2 -0.00500 0.00233 -0.00142
Br3 0.00062 0.00010 0.00187
Br4 0.00318 0.00963 -0.00850
Br5 0.00251 0.00022 0.00175
Br6 0.00436 0.00460 0.00424
Br7 -0.00542 0.00256 -0.00580
Br8 -0.00016 0.00147 0.00093
Br9 -0.00026 0.00244 0.00091
Br10 -0.00281 -0.00262 0.00268
Br11 -0.00008 0.00488 -0.00016
Br12 -0.00094 0.00059 0.00241
Br13 -0.00096 -0.00171 0.00093
Br14 0.00176 -0.00177 -0.00127
Br15 0.00075 -0.00065 0.00090
Br16 0.00476 0.01820 0.00287
Br17 0.00117 0.00021 0.00126
Br18 -0.00114 -0.00010 0.00242
Ba1 0.00431 0.01165 0.00458
Ba2 -0.00714 -0.06181 0.01254
Ba3 -0.00136 -0.00117 -0.00377
Ba4 -0.00048 0.00054 -0.00187
Ba5 0.00262 0.00392 -0.00214

Ba2 moved by -0.00008 -0.01500 0.00001
Mg1 -0.00232 0.00570 0.00404
Mg2 0.00037 -0.00198 -0.00185
Mg3 0.00092 -0.00118 -0.00069
Mg4 -0.00152 -0.01079 0.00908
Br1 -0.00078 -0.00039 0.00114
Br2 0.00360 -0.00242 -0.00244
Br3 -0.00004 -0.00109 0.00165
Br4 -0.00220 -0.00990 0.00664
Br5 0.00092 -0.00298 -0.00132
Br6 -0.00336 -0.00317 -0.00641
Br7 0.00544 -0.00561 0.00493
Br8 -0.00040 0.00094 0.00091
Br9 -0.00143 -0.00227 0.00013
Br10 -0.00210 0.00312 0.00130
Br11 0.00101 -0.00355 -0.00169
Br12 0.00053 -0.00165 0.00188
Br13 0.00033 0.00140 -0.00001
Br14 0.00132 0.00134 -0.00149
Br15 0.00101 0.00012 0.00021
Br16 -0.00629 -0.01993 -0.00515
Br17 0.00091 0.00066 0.00112
Br18 -0.00070 0.00052 0.00184
Ba1 -0.00138 -0.01154 0.00416
Ba2 0.00414 0.06376 -0.00789
Ba3 0.00094 0.00106 0.00085
Ba4 0.00029 -0.00169 -0.00435
Ba5 0.00078 0.00155 -0.00661

Ba2 moved by 0.00271 0.00317 0.01441
Mg1 -0.00011 -0.00294 -0.00031
Mg2 0.00054 -0.00171 0.00291
Mg3 0.00033 -0.00061 0.00395
Mg4 -0.00537 -0.00085 -0.00225
Br1 -0.00090 -0.00020 -0.00078
Br2 0.00127 0.00005 0.00295
Br3 -0.00036 -0.00040 -0.00072
Br4 -0.00098 -0.00611 0.00860
Br5 -0.00093 -0.00073 0.00221
Br6 0.00459 0.00898 0.00871
Br7 0.00563 -0.00650 0.00898
Br8 0.00058 0.00074 -0.00254
Br9 -0.00192 0.00155 0.00000
Br10 -0.00245 -0.00056 0.00376
Br11 -0.00091 0.00153 0.00344
Br12 -0.00108 -0.00004 -0.00033
Br13 -0.00019 0.00044 0.00058
Br14 0.00143 0.00019 -0.00388
Br15 0.00036 -0.00026 -0.00177
Br16 0.00307 0.00762 0.00578
Br17 0.00074 0.00048 -0.00203
Br18 -0.00022 0.00015 -0.00062
Ba1 0.00310 0.00108 -0.00807
Ba2 -0.00882 -0.00408 -0.03777
Ba3 -0.00043 -0.00238 0.00473
Ba4 0.00039 0.00183 0.00324
Ba5 0.00264 0.00276 0.00126

Ba2 moved by -0.00271 -0.00317 -0.01441
Mg1 0.00070 0.00370 0.00120
Mg2 0.00047 -0.00227 -0.00743
Mg3 -0.00032 -0.00086 -0.00990
Mg4 0.00205 0.00351 0.00480
Br1 -0.00106 0.00018 0.00399
Br2 -0.00261 -0.00014 -0.00678
Br3 0.00094 -0.00059 0.00425
Br4 0.00188 0.00572 -0.01022
Br5 0.00423 -0.00206 -0.00157
Br6 -0.00360 -0.00749 -0.01095
Br7 -0.00567 0.00346 -0.00998
Br8 -0.00114 0.00168 0.00439
Br9 0.00014 -0.00145 0.00079
Br10 -0.00248 0.00105 0.00027
Br11 0.00194 -0.00025 -0.00541
Br12 0.00068 -0.00103 0.00461
Br13 -0.00043 -0.00077 0.00032
Br14 0.00164 -0.00061 0.00113
Br15 0.00140 -0.00027 0.00289
Br16 -0.00417 -0.00811 -0.00782
Br17 0.00134 0.00039 0.00441
Br18 -0.00163 0.00027 0.00488
Ba1 -0.00020 -0.00094 0.01684
Ba2 0.00573 0.00486 0.04246
Ba3 0.00002 0.00231 -0.00765
Ba4 -0.00060 -0.00301 -0.00947
Ba5 0.00077 0.00272 -0.01004

Ba3 moved by 0.01500 -0.00001 0.00000
Mg1 0.00879 0.00205 0.00190
Mg2 -0.00406 -0.00011 -0.00347
Mg3 0.00288 -0.00053 -0.00098
Mg4 -0.00166 0.00129 0.00127
Br1 -0.00160 0.00001 0.00182
Br2 -0.00150 -0.00020 -0.00135
Br3 0.00103 -0.00021 0.00074
Br4 0.00185 0.00072 0.00176
Br5 0.00151 -0.00132 0.00036
Br6 0.00032 0.00032 -0.00159
Br7 -0.00010 -0.00129 -0.00056
Br8 0.00193 0.00419 0.00330
Br9 0.00063 0.00622 -0.00552
Br10 -0.00253 0.00023 0.00203
Br11 -0.00019 0.00176 -0.00147
Br12 0.01583 -0.00626 -0.00073
Br13 0.00278 -0.00419 -0.00398
Br14 0.00137 -0.00046 -0.00182
Br15 0.00426 0.00710 0.00164
Br16 -0.00016 -0.00014 -0.00059
Br17 0.00655 -0.00353 0.00540
Br18 0.00020 -0.00015 0.00233
Ba1 0.00334 0.00017 0.00357
Ba2 -0.00239 -0.00070 0.00259
Ba3 -0.04471 -0.00266 0.00043
Ba4 0.00503 -0.00386 -0.00267
Ba5 0.00060 0.00157 -0.00442

Ba3 moved by -0.01500 0.00001 0.00000
Mg1 -0.00813 -0.00137 -0.00090
Mg2 0.00506 -0.00386 -0.00103
Mg3 -0.00286 -0.00092 -0.00497
Mg4 -0.00166 0.00135 0.00133
Br1 -0.00035 -0.00002 0.00139
Br2 0.00015 0.00011 -0.00248
Br3 -0.00045 -0.00079 0.00280
Br4 -0.00099 -0.00130 -0.00309
Br5 0.00192 -0.00140 0.00003
Br6 0.00045 0.00062 -0.00099
Br7 -0.00011 -0.00150 -0.00057
Br8 -0.00246 -0.00182 -0.00146
Br9 -0.00231 -0.00612 0.00667
Br10 -0.00241 0.00027 0.00199
Br11 0.00104 -0.00032 -0.00033
Br12 -0.01485 0.00477 0.00493
Br13 -0.00367 0.00407 0.00517
Br14 0.00170 0.00004 -0.00094
Br15 -0.00253 -0.00756 -0.00053
Br16 -0.00089 -0.00018 -0.00151
Br17 -0.00470 0.00463 -0.00326
Br18 -0.00199 0.00058 0.00187
Ba1 -0.00045 -0.00003 0.00522
Ba2 -0.00035 0.00159 0.00217
Ba3 0.04326 0.00262 -0.00360
Ba4 -0.00519 0.00266 -0.00357
Ba5 0.00279 0.00389 -0.00434

Ba3 moved by 0.00008 0.01500 -0.00001
Mg1 0.00343 -0.00610 -0.00371
Mg2 -0.00095 0.00737 -0.00938
Mg3 -0.00027 0.00064 -0.00636
Mg4 -0.00168 0.00126 0.00074
Br1 -0.00046 -0.00202 0.00243
Br2 -0.00166 0.00126 -0.00156
Br3 -0.00030 -0.00221 0.00173
Br4 0.00165 0.00274 0.00097
Br5 0.00157 -0.00139 0.00056
Br6 0.00040 0.00057 -0.00116
Br7 -0.00005 -0.00161 -0.00044
Br8 0.00437 0.00711 0.00730
Br9 0.00378 0.01383 -0.01062
Br10 -0.00228 0.00029 0.00205
Br11 -0.00025 -0.00101 -0.00018
Br12 -0.00739 0.00210 0.00367
Br13 -0.00334 0.00585 0.00357
Br14 0.00095 0.00074 -0.00070
Br15 0.00751 0.02138 0.00257
Br16 -0.00060 -0.00067 -0.00060
Br17 -0.00297 0.00346 -0.00167
Br18 -0.00095 0.00265 0.00361
Ba1 0.00115 0.00132 0.00561
Ba2 -0.00234 -0.00066 0.00036
Ba3 -0.00299 -0.06993 0.00505
Ba4 0.00328 0.01171 -0.00182
Ba5 0.00041 0.00134 -0.00200

Ba3 moved by -0.00008 -0.01500 0.00001
Mg1 -0.00284 0.00685 0.00450
Mg2 0.00193 -0.01132 0.00468
Mg3 0.00029 -0.00210 0.00040
Mg4 -0.00164 0.00138 0.00185
Br1 -0.00151 0.00201 0.00081
Br2 0.00032 -0.00136 -0.00228
Br3 0.00089 0.00122 0.00181
Br4 -0.00084 -0.00335 -0.00236
Br5 0.00186 -0.00133 -0.00016
Br6 0.00038 0.00036 -0.00141
Br7 -0.00016 -0.00118 -0.00068
Br8 -0.00512 -0.00526 -0.00590
Br9 -0.00576 -0.01418 0.01228
Br10 -0.00266 0.00020 0.00198
Br11 0.00109 0.00242 -0.00161
Br12 0.00706 -0.00316 0.00062
Br13 0.00257 -0.00607 -0.00253
Br14 0.00213 -0.00116 -0.00204
Br15 -0.00524 -0.02045 -0.00146
Br16 -0.00046 0.00035 -0.00149
Br17 0.00488 -0.00248 0.00390
Br18 -0.00088 -0.00219 0.00063
Ba1 0.00173 -0.00118 0.00315
Ba2 -0.00038 0.00156 0.00439
Ba3 0.00287 0.06910 -0.00789
Ba4 -0.00351 -0.01283 -0.00439
Ba5 0.00300 0.00414 -0.00680

Ba3 moved by 0.00271 0.00317 0.01441
Mg1 0.00166 -0.00407 -0.00189
Mg2 -0.00244 -0.00364 -0.00397
Mg3 -0.00117 -0.00178 0.00209
Mg4 -0.00204 0.00159 0.00616
Br1 -0.00095 0.00061 0.00168
Br2 -0.00194 0.00071 -0.00435
Br3 -0.00037 -0.00032 -0.00048
Br4 0.00342 0.00349 0.00833
Br5 0.00196 -0.00118 -0.00355
Br6 0.00025 -0.00025 -0.00470
Br7 0.00007 -0.00118 -0.00303
Br8 0.00321 0.00903 0.01114
Br9 -0.00349 -0.00768 0.01224
Br10 -0.00209 0.00043 -0.00122
Br11 0.00021 0.00153 -0.00009
Br12 0.00134 -0.00032 0.00755
Br13 -0.00553 0.00291 0.00862
Br14 0.00174 -0.00054 -0.00412
Br15 0.00448 0.00603 0.00594
Br16 -0.00078 -0.00033 -0.00319
Br17 0.00618 -0.00289 0.00813
Br18 -0.00009 0.00210 0.00308
Ba1 0.00249 0.00221 0.01079
Ba2 -0.00184 -0.00223 0.00868
Ba3 -0.00666 -0.00895 -0.05346
Ba4 0.00128 0.00079 -0.01426
Ba5 0.00108 0.00392 0.00388

Ba3 moved by -0.00271 -0.00317 -0.01441
Mg1 -0.00096 0.00472 0.00264
Mg2 0.00344 -0.00032 -0.00052
Mg3 0.00122 0.00034 -0.00804
Mg4 -0.00128 0.00105 -0.00357
Br1 -0.00101 -0.00063 0.00152
Br2 0.00057 -0.00078 0.00052
Br3 0.00095 -0.00068 0.00400
Br4 -0.00226 -0.00391 -0.00895
Br5 0.00147 -0.00154 0.00395
Br6 0.00053 0.00119 0.00213
Br7 -0.00028 -0.00161 0.00191
Br8 -0.00392 -0.00724 -0.00970
Br9 0.00171 0.00765 -0.01106
Br10 -0.00285 0.00007 0.00525
Br11 0.00062 -0.00010 -0.00166
Br12 -0.00181 -0.00073 -0.00325
Br13 0.00463 -0.00307 -0.00750
Br14 0.00133 0.00011 0.00137
Br15 -0.00271 -0.00651 -0.00489
Br16 -0.00028 0.00000 0.00111
Br17 -0.00430 0.00396 -0.00591
Br18 -0.00167 -0.00166 0.00097
Ba1 0.00041 -0.00204 -0.00202
Ba2 -0.00090 0.00308 -0.00393
Ba3 0.00653 0.00908 0.05029
Ba4 -0.00149 -0.00193 0.00804
Ba5 0.00233 0.00152 -0.01270

Ba4 moved by 0.01500 -0.00001 0.00000
Mg1 -0.00543 -0.00210 -0.00074
Mg2 0.00676 -0.00426 -0.00106
Mg3 -0.00179 0.00059 -0.00372
Mg4 -0.00164 0.00154 0.00112
Br1 -0.00107 -0.00034 0.00023
Br2 0.00040 0.00022 -0.00256
Br3 0.00015 -0.00032 0.00250
Br4 0.00003 -0.00022 -0.00038
Br5 0.00187 -0.00163 0.00005
Br6 0.00038 0.00046 -0.00108
Br7 -0.00027 -0.00151 -0.00018
Br8 0.00251 0.00505 -0.00297
Br9 0.00725 0.00501 0.00709
Br10 -0.00255 0.00029 0.00232
Br11 0.00445 -0.00002 -0.00499
Br12 0.00326 -0.00796 0.00365
Br13 0.00199 -0.00360 0.00284
Br14 0.00169 -0.00015 -0.00080
Br15 0.01326 0.00517 -0.00040
Br16 -0.00082 -0.00015 -0.00129
Br17 0.00232 -0.00535 -0.00374
Br18 -0.00126 -0.00076 0.00161
Ba1 0.00030 0.00161 0.00367
Ba2 0.00029 0.00004 0.00265
Ba3 0.00489 0.00330 -0.00172
Ba4 -0.04028 0.00229 0.00374
Ba5 0.00330 0.00281 -0.00586

Ba4 moved by -0.01500 0.00001 0.00000
Mg1 0.00607 0.00281 0.00153
Mg2 -0.00580 0.00025 -0.00363
Mg3 0.00184 -0.00205 -0.00223
Mg4 -0.00168 0.00110 0.00148
Br1 -0.00093 0.00032 0.00298
Br2 -0.00176 -0.00031 -0.00126
Br3 0.00043 -0.00067 0.00104
Br4 0.00076 -0.00036 -0.00105
Br5 0.00156 -0.00109 0.00035
Br6 0.00039 0.00048 -0.00149
Br7 0.00006 -0.00129 -0.00095
Br8 -0.00284 -0.00247 0.00457
Br9 -0.00866 -0.00455 -0.00571
Br10 -0.00239 0.00021 0.00170
Br11 -0.00366 0.00149 0.00340
Br12 -0.00363 0.00693 0.00063
Br13 -0.00265 0.00325 -0.00193
Br14 0.00138 -0.00028 -0.00196
Br15 -0.01270 -0.00611 0.00150
Br16 -0.00024 -0.00017 -0.00080
Br17 -0.00025 0.00619 0.00608
Br18 -0.00059 0.00119 0.00267
Ba1 0.00259 -0.00146 0.00508
Ba2 -0.00302 0.00084 0.00208
Ba3 -0.00534 -0.00342 -0.00119
Ba4 0.04096 -0.00348 -0.00997
Ba5 0.00010 0.00265 -0.00293

Ba4 moved by 0.00008 0.01500 -0.00001
Mg1 0.00104 0.01174 0.00859
Mg2 -0.00181 -0.00731 0.00173
Mg3 0.00203 -0.00198 0.00139
Mg4 -0.00166 0.00128 0.00198
Br1 -0.00201 0.00261 0.00115
Br2 -0.00046 -0.00155 -0.00182
Br3 0.00116 0.00114 0.00098
Br4 0.00021 -0.00239 -0.00146
Br5 0.00172 -0.00127 -0.00011
Br6 0.00033 0.00030 -0.00163
Br7 -0.00012 -0.00109 -0.00088
Br8 0.00214 0.00691 -0.00107
Br9 0.00447 0.00406 0.00566
Br10 -0.00261 0.00023 0.00181
Br11 -0.00067 0.00424 -0.00065
Br12 -0.00632 0.02217 -0.00184
Br13 -0.00494 0.00524 -0.00614
Br14 0.00181 -0.00116 -0.00237
Br15 0.00769 0.00220 -0.00036
Br16 -0.00011 0.00051 -0.00138
Br17 -0.00416 0.01543 0.01188
Br18 -0.00039 -0.00125 0.00154
Ba1 0.00286 -0.00175 0.00238
Ba2 -0.00121 0.00155 0.00462
Ba3 -0.00342 0.01228 -0.00215
Ba4 0.00240 -0.07550 -0.01624
Ba5 0.00203 0.00335 -0.00557

Ba4 moved by -0.00008 -0.01500 0.00001
Mg1 -0.00040 -0.01100 -0.00758
Mg2 0.00284 0.00337 -0.00624
Mg3 -0.00202 0.00054 -0.00737
Mg4 -0.00167 0.00136 0.00062
Br1 0.00004 -0.00264 0.00204
Br2 -0.00089 0.00147 -0.00200
Br3 -0.00059 -0.00215 0.00258
Br4 0.00059 0.00180 0.00000
Br5 0.00171 -0.00145 0.00050
Br6 0.00045 0.00063 -0.00095
Br7 -0.00009 -0.00171 -0.00025
Br8 -0.00256 -0.00441 0.00281
Br9 -0.00594 -0.00372 -0.00436
Br10 -0.00232 0.00027 0.00221
Br11 0.00150 -0.00278 -0.00108
Br12 0.00542 -0.02171 0.00601
Br13 0.00452 -0.00617 0.00751
Br14 0.00125 0.00074 -0.00039
Br15 -0.00602 -0.00273 0.00146
Br16 -0.00095 -0.00083 -0.00072
Br17 0.00652 -0.01512 -0.01008
Br18 -0.00145 0.00165 0.00272
Ba1 0.00002 0.00192 0.00641
Ba2 -0.00151 -0.00067 0.00012
Ba3 0.00303 -0.01233 -0.00079
Ba4 -0.00286 0.07358 0.01001
Ba5 0.00137 0.00210 -0.00320

Ba4 moved by 0.00271 0.00317 0.01441
Mg1 -0.00269 0.00807 0.00103
Mg2 -0.00058 -0.00082 -0.00156
Mg3 0.00013 0.00223 0.00374
Mg4 -0.00213 0.00148 0.00621
Br1 -0.00326 -0.00056 -0.00054
Br2 -0.00096 -0.00107 -0.00428
Br3 0.00001 -0.00016 -0.00031
Br4 0.00053 -0.00127 -0.00010
Br5 0.00195 -0.00185 -0.00365
Br6 0.00031 0.00007 -0.00420
Br7 0.00014 -0.00107 -0.00329
Br8 -0.00288 0.00144 0.00620
Br9 0.00847 0.00690 0.01327
Br10 -0.00215 0.00065 -0.00131
Br11 -0.00430 0.00238 0.00724
Br12 0.00087 0.00052 0.00725
Br13 0.00134 -0.00685 0.00916
Br14 0.00146 -0.00052 -0.00389
Br15 0.00617 0.00068 0.00479
Br16 -0.00059 0.00028 -0.00385
Br17 -0.00288 0.01440 0.01504
Br18 -0.00077 -0.00125 0.00207
Ba1 0.00129 -0.00248 0.01123
Ba2 -0.00181 0.00181 0.00914
Ba3 0.00046 0.00439 -0.01316
Ba4 -0.00052 -0.02845 -0.05777
Ba5 0.00240 0.00104 0.00153

Ba4 moved by -0.00271 -0.00317 -0.01441
Mg1 0.00330 -0.00722 -0.00022
Mg2 0.00157 -0.00315 -0.00292
Mg3 -0.00009 -0.00373 -0.00972
Mg4 -0.00118 0.00116 -0.00361
Br1 0.00128 0.00054 0.00361
Br2 -0.00040 0.00096 0.00045
Br3 0.00057 -0.00083 0.00384
Br4 0.00026 0.00068 -0.00131
Br5 0.00147 -0.00087 0.00405
Br6 0.00047 0.00087 0.00162
Br7 -0.00035 -0.00172 0.00216
Br8 0.00243 0.00103 -0.00444
Br9 -0.00963 -0.00624 -0.01172
Br10 -0.00279 -0.00015 0.00533
Br11 0.00481 -0.00080 -0.00847
Br12 -0.00126 -0.00166 -0.00295
Br13 -0.00195 0.00630 -0.00817
Br14 0.00161 0.00010 0.00113
Br15 -0.00448 -0.00122 -0.00365
Br16 -0.00047 -0.00060 0.00175
Br17 0.00526 -0.01417 -0.01314
Br18 -0.00106 0.00168 0.00217
Ba1 0.00159 0.00259 -0.00243
Ba2 -0.00091 -0.00091 -0.00439
Ba3 -0.00087 -0.00447 0.01023
Ba4 -0.00018 0.02742 0.05109
Ba5 0.00098 0.00443 -0.01029

Ba5 moved by 0.01500 -0.00001 0.00000
Mg1 0.00033 0.00041 0.00021
Mg2 -0.00580 0.00009 -0.00263
Mg3 0.00659 -0.00610 -0.00512
Mg4 0.00640 0.00122 0.00590
Br1 0.00273 -0.00153 0.00359
Br2 -0.00024 0.00028 -0.00144
Br3 0.00366 0.00623 0.00320
Br4 0.00058 -0.00027 -0.00087
Br5 -0.00018 -0.00034 -0.00050
Br6 0.00322 0.00175 0.00123
Br7 0.00057 -0.00093 -0.00197
Br8 0.00196 0.00182 -0.00222
Br9 -0.00101 0.00016 0.00089
Br10 0.01296 -0.00221 -0.02129
Br11 0.00043 0.00060 -0.00078
Br12 -0.00042 -0.00052 0.00193
Br13 -0.00037 -0.00014 0.00064
Br14 0.02348 -0.01157 -0.00451
Br15 0.00174 -0.00062 -0.00017
Br16 -0.00156 -0.00078 -0.00025
Br17 0.00058 0.00081 0.00204
Br18 0.00167 0.00426 0.00516
Ba1 -0.00131 0.00029 0.00296
Ba2 -0.00015 0.00136 0.00291
Ba3 -0.00130 -0.00134 -0.00164
Ba4 0.00151 -0.00026 -0.00275
Ba5 -0.05606 0.00735 0.01547

Ba5 moved by -0.01500 0.00001 0.00000
Mg1 0.00031 0.00030 0.00060
Mg2 0.00679 -0.00404 -0.00193
Mg3 -0.00658 0.00471 -0.00080
Mg4 -0.00972 0.00145 -0.00344
Br1 -0.00448 0.00131 -0.00023
Br2 -0.00112 -0.00036 -0.00237
Br3 -0.00311 -0.00739 0.00034
Br4 0.00022 -0.00033 -0.00055
Br5 0.00361 -0.00240 0.00091
Br6 -0.00253 -0.00084 -0.00398
Br7 -0.00080 -0.00187 0.00084
Br8 -0.00254 0.00056 0.00417
Br9 -0.00066 0.00001 0.00020
Br10 -0.01749 0.00273 0.02447
Br11 0.00042 0.00082 -0.00098
Br12 0.00001 -0.00054 0.00235
Br13 -0.00027 -0.00018 0.00028
Br14 -0.02182 0.01190 0.00187
Br15 0.00002 0.00009 0.00129
Br16 0.00050 0.00047 -0.00184
Br17 0.00149 0.00004 0.00033
Br18 -0.00353 -0.00375 -0.00087
Ba1 0.00419 -0.00014 0.00580
Ba2 -0.00257 -0.00047 0.00183
Ba3 0.00089 0.00124 -0.00131
Ba4 -0.00170 -0.00090 -0.00349
Ba5 0.06047 -0.00242 -0.02349

Ba5 moved by 0.00008 0.01500 -0.00001
Mg1 0.00043 0.00049 0.00028
Mg2 -0.00115 0.00874 -0.00937
Mg3 0.00519 0.01052 -0.00375
Mg4 -0.00350 0.00054 -0.00334
Br1 -0.00416 0.00046 0.00038
Br2 -0.00057 -0.00003 -0.00167
Br3 0.00492 0.01298 0.00426
Br4 0.00040 -0.00038 -0.00065
Br5 0.00140 -0.00413 -0.00014
Br6 0.00094 0.00343 0.00002
Br7 0.00128 -0.00309 0.00236
Br8 0.00109 0.00458 -0.00162
Br9 -0.00082 0.00029 0.00080
Br10 -0.00205 -0.00070 0.00226
Br11 0.00029 0.00073 -0.00056
Br12 -0.00058 -0.00014 0.00218
Br13 -0.00033 -0.00026 0.00065
Br14 -0.01280 0.00410 0.00076
Br15 0.00063 -0.00152 0.00034
Br16 -0.00029 0.00027 -0.00107
Br17 0.00116 -0.00190 0.00245
Br18 0.00394 0.00556 0.00850
Ba1 0.00121 -0.00096 0.00357
Ba2 -0.00175 0.00165 0.00220
Ba3 -0.00138 -0.00145 0.00032
Ba4 -0.00001 0.00005 -0.00502
Ba5 0.00649 -0.03981 -0.00413

Ba5 moved by -0.00008 -0.01500 0.00001
Mg1 0.00020 0.00022 0.00056
Mg2 0.00218 -0.01276 0.00500
Mg3 -0.00518 -0.01204 -0.00221
Mg4 0.00014 0.00200 0.00593
Br1 0.00236 -0.00063 0.00294
Br2 -0.00078 -0.00006 -0.00217
Br3 -0.00483 -0.01505 -0.00070
Br4 0.00039 -0.00022 -0.00079
Br5 0.00202 0.00144 0.00057
Br6 -0.00017 -0.00250 -0.00264
Br7 -0.00149 0.00032 -0.00346
Br8 -0.00164 -0.00216 0.00343
Br9 -0.00085 -0.00012 0.00027
Br10 -0.00303 0.00122 0.00192
Br11 0.00056 0.00069 -0.00122
Br12 0.00017 -0.00093 0.00210
Br13 -0.00030 -0.00006 0.00026
Br14 0.01555 -0.00447 -0.00349
Br15 0.00114 0.00099 0.00077
Br16 -0.00076 -0.00057 -0.00103
Br17 0.00093 0.00277 -0.00009
Br18 -0.00553 -0.00462 -0.00382
Ba1 0.00169 0.00108 0.00525
Ba2 -0.00098 -0.00073 0.00254
Ba3 0.00096 0.00135 -0.00322
Ba4 -0.00019 -0.00120 -0.00119
Ba5 -0.00255 0.04605 -0.00550

Ba5 moved by 0.00271 0.00317 0.01441
Mg1 -0.00010 0.00043 0.00572
Mg2 -0.00244 -0.00442 -0.00381
Mg3 0.00525 -0.00113 -0.01103
Mg4 -0.00076 -0.00624 -0.00209
Br1 0.00074 -0.00178 0.00649
Br2 -0.00069 -0.00057 -0.00462
Br3 0.00293 0.00358 0.00630
Br4 0.00012 -0.00068 -0.00438
Br5 0.00169 -0.00136 0.00441
Br6 0.00520 0.00284 0.00526
Br7 -0.00148 0.00093 -0.00163
Br8 -0.00371 0.00037 0.01123
Br9 -0.00086 -0.00011 -0.00288
Br10 -0.02104 0.00221 0.02569
Br11 0.00113 0.00100 -0.00418
Br12 -0.00053 -0.00078 -0.00085
Br13 0.00052 -0.00007 -0.00254
Br14 0.00159 -0.00020 0.00347
Br15 0.00020 0.00020 -0.00197
Br16 -0.00087 0.00109 -0.00328
Br17 0.00095 0.00052 0.00198
Br18 0.00271 0.00743 0.01072
Ba1 0.00078 -0.00148 0.01305
Ba2 -0.00011 0.00299 0.00740
Ba3 -0.00069 0.00175 0.00669
Ba4 -0.00120 -0.00153 0.00296
Ba5 0.01067 -0.00500 -0.06812

Ba5 moved by -0.00271 -0.00317 -0.01441
Mg1 0.00073 0.00028 -0.00489
Mg2 0.00345 0.00043 -0.00079
Mg3 -0.00517 -0.00034 0.00504
Mg4 -0.00261 0.00894 0.00473
Br1 -0.00262 0.00166 -0.00324
Br2 -0.00067 0.00049 0.00080
Br3 -0.00237 -0.00461 -0.00271
Br4 0.00068 0.00009 0.00295
Br5 0.00172 -0.00135 -0.00404
Br6 -0.00483 -0.00210 -0.00857
Br7 0.00127 -0.00374 0.00048
Br8 0.00289 0.00187 -0.00880
Br9 -0.00080 0.00028 0.00397
Br10 0.01685 -0.00164 -0.02230
Br11 -0.00028 0.00042 0.00241
Br12 0.00011 -0.00029 0.00513
Br13 -0.00115 -0.00026 0.00346
Br14 0.00159 -0.00027 -0.00626
Br15 0.00156 -0.00072 0.00310
Br16 -0.00018 -0.00141 0.00118
Br17 0.00114 0.00034 0.00043
Br18 -0.00437 -0.00652 -0.00616
Ba1 0.00213 0.00164 -0.00431
Ba2 -0.00263 -0.00213 -0.00266
Ba3 0.00026 -0.00182 -0.00958
Ba4 0.00100 0.00035 -0.00920
Ba5 -0.00772 0.01038 0.05984
```

### The modes' shifts

Each relaxed mode's eigenvector was applied to the two cells' dynamical matrices, which gives its frequency in each to first order and keeps the modes paired. The bulk modulus from the two cells is 0.4905/0.02400 = 20.4 GPa. For the highest mode the slope is (290.14 − 286.22)/0.4905 = 7.99 cm⁻¹ per GPa, and its Grüneisen parameter, the modulus times the slope over the frequency, is 20.4 × 7.99/288.2 = 0.57. An error bar is half the difference between the slopes from squeezing and from stretching, so it holds both the noise and the curvature.

| cm⁻¹ | Symmetry | Squeezed | Stretched | Slope (cm⁻¹ per GPa) | Grüneisen parameter | Kinetic energy and motion |
| --- | --- | --- | --- | --- | --- | --- |
| 26.63 | A | 27.35 | 26.62 | 1.47 ± 1.40 | 1.13 | Br 62%, Ba 35% |
| 31.16 | A | 31.89 | 30.52 | 2.78 ± 0.13 | 1.83 | Br 56%, Ba 41% |
| 34.30 | A | 34.63 | 34.08 | 1.12 ± 0.23 | 0.67 | Br 57%, Ba 37% |
| 39.24 | A | 40.18 | 38.36 | 3.72 ± 0.05 | 1.94 | Br 64%, Ba 31% |
| 41.73 | A | 42.75 | 40.80 | 3.98 ± 0.09 | 1.95 | Br 62%, Ba 34% |
| 45.60 | A | 47.27 | 44.04 | 6.59 ± 0.09 | 2.96 | Br 70%, Ba 28% |
| 47.37 | A | 48.62 | 46.36 | 4.59 ± 0.41 | 1.98 | Br 60%, Ba 38% |
| 48.37 | A | 49.46 | 47.39 | 4.23 ± 0.16 | 1.79 | Br 64%, Ba 32% |
| 52.38 | A | 53.49 | 51.39 | 4.29 ± 0.14 | 1.67 | Br 61%, Ba 37% |
| 54.82 | A | 56.02 | 53.75 | 4.63 ± 0.20 | 1.73 | Br 64%, Ba 34% |
| 56.41 | A | 57.57 | 55.34 | 4.55 ± 0.08 | 1.65 | Br 71%, Ba 28% |
| 56.81 | A | 57.61 | 56.10 | 3.08 ± 0.10 | 1.11 | Ba 51%, Br 48% |
| 58.88 | A | 59.44 | 58.40 | 2.12 ± 0.09 | 0.74 | Ba 52%, Br 47% |
| 60.90 | A | 61.89 | 60.00 | 3.86 ± 0.11 | 1.30 | Br 60%, Ba 36% |
| 63.35 | A | 64.63 | 62.14 | 5.06 ± 0.02 | 1.63 | Br 82%, Ba 15% |
| 64.68 | A | 65.81 | 63.63 | 4.44 ± 0.07 | 1.40 | Br 57%, Ba 41% |
| 66.99 | A | 68.02 | 66.01 | 4.10 ± 0.01 | 1.25 | Br 66%, Ba 31% |
| 67.83 | A | 69.31 | 66.49 | 5.75 ± 0.17 | 1.73 | Br 67%, Ba 29% |
| 69.82 | A | 70.57 | 69.13 | 2.94 ± 0.06 | 0.86 | Br 71%, Ba 27% |
| 72.17 | A | 73.12 | 71.29 | 3.73 ± 0.09 | 1.06 | Br 73%, Ba 25% |
| 73.35 | A | 74.93 | 71.88 | 6.22 ± 0.09 | 1.73 | Br 80% |
| 74.86 | A | 75.97 | 73.80 | 4.42 ± 0.01 | 1.21 | Br 69%, Ba 29% |
| 75.34 | A | 76.57 | 74.13 | 4.98 ± 0.04 | 1.35 | Br 78%, Ba 18% |
| 79.68 | A | 80.91 | 78.50 | 4.92 ± 0.01 | 1.26 | Br 84%, Ba 15% |
| 81.25 | A | 82.28 | 80.29 | 4.07 ± 0.04 | 1.02 | Br 82%, Ba 17% |
| 82.22 | A | 83.11 | 81.35 | 3.57 ± 0.04 | 0.89 | Br 82%, Ba 17% |
| 83.93 | A | 85.02 | 82.87 | 4.37 ± 0.02 | 1.06 | Br 74%, Ba 24% |
| 84.79 | A | 85.86 | 83.74 | 4.33 ± 0.06 | 1.04 | Br 66%, Ba 31% |
| 87.69 | A | 88.72 | 86.72 | 4.08 ± 0.05 | 0.95 | Br 89% |
| 88.32 | A | 89.89 | 86.82 | 6.26 ± 0.02 | 1.45 | Br 83%, Ba 16% |
| 89.82 | A | 91.02 | 88.63 | 4.89 ± 0.08 | 1.11 | Br 74%, Ba 23% |
| 90.29 | A | 91.25 | 89.39 | 3.80 ± 0.02 | 0.86 | Br 80%, Ba 16% |
| 92.40 | A | 93.52 | 91.30 | 4.53 ± 0.06 | 1.00 | Br 84% |
| 92.95 | A | 93.98 | 91.97 | 4.10 ± 0.04 | 0.90 | Br 80%, Ba 18% |
| 94.69 | A | 95.98 | 93.41 | 5.25 ± 0.07 | 1.13 | Br 86% |
| 95.81 | A | 97.39 | 94.25 | 6.40 ± 0.13 | 1.36 | Br 81%, Ba 15% |
| 96.83 | A | 98.23 | 95.44 | 5.68 ± 0.12 | 1.20 | Br 87% |
| 97.86 | A | 99.30 | 96.44 | 5.83 ± 0.10 | 1.22 | Br 81%, Ba 17% |
| 98.94 | A | 100.04 | 97.86 | 4.44 ± 0.04 | 0.92 | Br 81% |
| 100.99 | A | 102.73 | 99.27 | 7.05 ± 0.11 | 1.43 | Br 82%, Ba 16% |
| 103.20 | A | 104.99 | 101.45 | 7.20 ± 0.07 | 1.43 | Br 86% |
| 104.79 | A | 106.10 | 103.48 | 5.35 ± 0.10 | 1.04 | Br 70%, Ba 28% |
| 105.57 | A | 107.21 | 103.95 | 6.65 ± 0.10 | 1.29 | Br 88% |
| 107.54 | A | 109.26 | 105.83 | 7.00 ± 0.15 | 1.33 | Br 91% |
| 109.77 | A | 111.64 | 107.92 | 7.59 ± 0.12 | 1.41 | Br 83%, Ba 16% |
| 110.01 | A | 111.60 | 108.43 | 6.47 ± 0.10 | 1.20 | Br 80%, Ba 17% |
| 114.05 | A | 115.62 | 112.51 | 6.34 ± 0.08 | 1.14 | Br 87% |
| 115.68 | A | 117.30 | 114.08 | 6.56 ± 0.09 | 1.16 | Br 82%, Ba 17% |
| 118.94 | A | 120.69 | 117.21 | 7.10 ± 0.12 | 1.22 | Br 82%, Ba 16% |
| 122.18 | A | 123.82 | 120.52 | 6.73 ± 0.15 | 1.13 | Br 82%, Ba 17% |
| 122.55 | A | 123.82 | 121.30 | 5.14 ± 0.09 | 0.86 | Br 85% |
| 123.47 | A | 125.14 | 121.82 | 6.77 ± 0.11 | 1.12 | Br 84% |
| 123.69 | A | 125.19 | 122.23 | 6.03 ± 0.07 | 1.00 | Br 86% |
| 126.58 | A | 128.08 | 125.10 | 6.07 ± 0.11 | 0.98 | Br 90% |
| 127.97 | A | 129.45 | 126.49 | 6.02 ± 0.15 | 0.96 | Br 86% |
| 128.64 | A | 130.24 | 127.04 | 6.53 ± 0.13 | 1.04 | Br 84% |
| 129.34 | A | 131.06 | 127.66 | 6.94 ± 0.06 | 1.10 | Br 89% |
| 132.26 | A | 133.84 | 130.70 | 6.42 ± 0.11 | 0.99 | Br 78%, Ba 21% |
| 134.07 | A | 135.95 | 132.20 | 7.65 ± 0.14 | 1.17 | Br 78%, Ba 20% |
| 135.31 | A | 136.90 | 133.71 | 6.50 ± 0.18 | 0.98 | Br 85% |
| 138.25 | A | 139.79 | 136.66 | 6.37 ± 0.24 | 0.94 | Br 75%, Ba 24% |
| 143.77 | A | 145.23 | 142.25 | 6.07 ± 0.28 | 0.86 | Br 87% |
| 144.88 | A | 146.49 | 143.27 | 6.57 ± 0.13 | 0.93 | Br 90% |
| 146.66 | A | 148.48 | 144.88 | 7.35 ± 0.08 | 1.02 | Br 89% |
| 151.51 | A | 152.47 | 150.47 | 4.07 ± 0.27 | 0.55 | Br 91% |
| 165.49 | A | 167.08 | 163.38 | 7.55 ± 1.25 | 0.93 | Br 75%, Ba 17% |
| 170.96 | A | 173.69 | 168.27 | 11.06 ± 0.15 | 1.32 | Mg 65%, Br 32%; stretches Mg–Br |
| 189.92 | A | 191.95 | 187.90 | 8.25 ± 0.15 | 0.89 | Mg 83%; stretches Mg–Br |
| 204.39 | A | 205.34 | 203.41 | 3.93 ± 0.15 | 0.39 | Mg 84%, Br 16%; stretches Mg–Br |
| 210.83 | A | 214.63 | 207.04 | 15.48 ± 0.31 | 1.50 | Mg 89%; stretches Mg–Br |
| 225.08 | A | 229.71 | 220.53 | 18.72 ± 0.25 | 1.70 | Mg 88%; stretches Mg–Br |
| 237.14 | A | 238.40 | 235.85 | 5.20 ± 0.20 | 0.45 | Mg 88%; stretches Mg–Br |
| 239.08 | A | 240.70 | 237.45 | 6.63 ± 0.17 | 0.57 | Mg 88%; stretches Mg–Br |
| 255.93 | A | 258.00 | 253.82 | 8.52 ± 0.26 | 0.68 | Mg 88%; stretches Mg–Br |
| 263.38 | A | 264.58 | 262.12 | 5.01 ± 0.25 | 0.39 | Mg 90%; stretches Mg–Br |
| 277.60 | A | 279.63 | 275.48 | 8.46 ± 0.39 | 0.62 | Mg 88%; stretches Mg–Br |
| 282.18 | A | 284.08 | 279.99 | 8.35 ± 0.77 | 0.60 | Mg 87%; stretches Mg–Br |
| 288.21 | A | 290.14 | 286.22 | 7.99 ± 0.31 | 0.57 | Mg 88%; stretches Mg–Br |

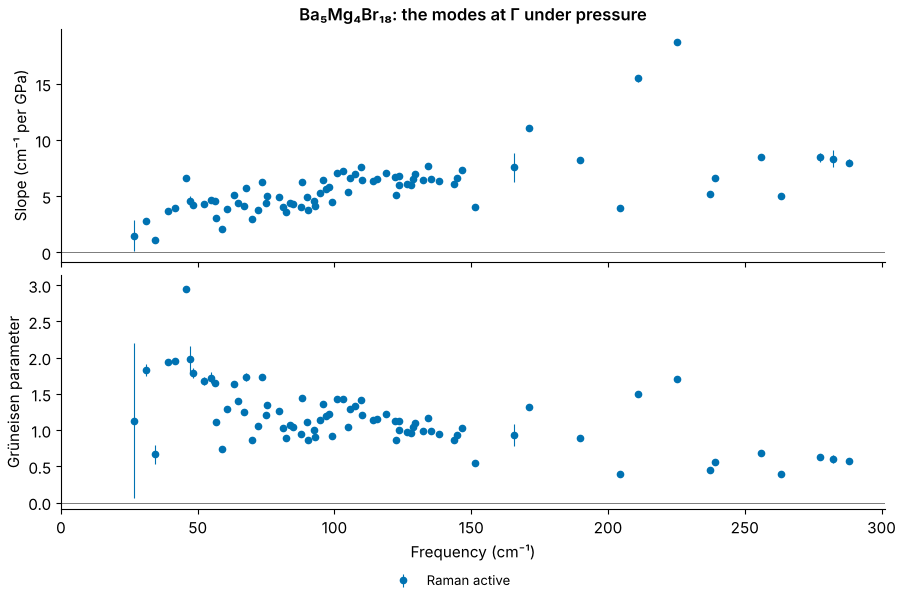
The slope with pressure (top) and the Grüneisen parameter (bottom) of each mode at Γ of polymorph S1 of Ba5Mg4Br18. An error bar is half the difference between the slopes from squeezing and from stretching.

The error bars are numerical, and rounded up. They leave out the functional's own error, which is usually the larger, and all effects of temperature.


```
Our DFT code, r²SCAN+rVV10, the forces in the squeezed cell: 27 atoms (P1 at rest), 4×3×2 k-points, 500 eV, 3 s (median of 163 runs) on one NVIDIA H100 GPU
Our DFT code, r²SCAN+rVV10, the forces in the stretched cell: 27 atoms (P1 at rest), 4×3×2 k-points, 500 eV, 3 s (median of 163 runs) on one NVIDIA H100 GPU
```

## Optical properties of Ba5Mg4Br18 in polymorph S1

It is one ordered structure, in space group P1.

#### Set-up

The cell has 27 atoms, and these vectors in Å, which fix the axes x, y and z and all fractional coordinates: a₁ = (6.9993, 0.0007, 0.0030); a₂ = (0.0479, 8.1416, 0.0108); a₃ = (2.8292, 3.2971, 15.0625). The ground state is that of r²SCAN+rVV10 in VASP, at 600 eV on a 4×3×2 mesh, with 184 valence electrons.

```
       N       E                     dE             d eps       ncg     rms          rms(c)
DAV:   1    -0.446021752269E+03   -0.44602E+03   -0.55618E+00  4104   0.931E+00    0.152E+00
DAV:   2    -0.446027287107E+03   -0.55348E-02   -0.48058E-01  5216   0.295E+00    0.118E+00
DAV:   3    -0.445997420369E+03    0.29867E-01   -0.15094E-01  4336   0.111E+00    0.254E-01
DAV:   4    -0.445999439184E+03   -0.20188E-02   -0.35841E-02  4648   0.568E-01    0.178E-01
DAV:   5    -0.445999564456E+03   -0.12527E-03   -0.28566E-03  5304   0.213E-01    0.107E-01
DAV:   6    -0.445999240432E+03    0.32402E-03   -0.13262E-03  4504   0.100E-01    0.221E-02
DAV:   7    -0.445999253101E+03   -0.12669E-04   -0.18495E-04  4888   0.520E-02    0.119E-02
DAV:   8    -0.445999256014E+03   -0.29128E-05   -0.42221E-05  3976   0.250E-02
   1 F= -.44599926E+03 E0= -.44599926E+03  d E =-.320679E-17
```

Its density was then held while many empty bands were found on other meshes. ε₂ is the sum of the squared dipoles of all the vertical transitions at each energy, integrated by tetrahedra, and ε₁ follows from it by the Kramers–Kronig relation. This treats electrons and holes as independent, so it has no excitons, no local fields and no transitions that need a phonon. These are the optical run's main settings.

```
ENCUT = 600
NBANDS = 335
ISMEAR = -5
SIGMA = 0.03
METAGGA = R2SCAN
LUSE_VDW = True
BPARAM = 11.95
CPARAM = 0.0093
ICHARG = 11
LOPTICS = True
OMEGAMAX = 120
NEDOS = 12001
CSHIFT = 1e-06
```

#### Convergence

On the 3×3×1 mesh VASP's real part begins with the static tensor:

```
  frequency dependent      REAL DIELECTRIC FUNCTION (independent particle, no local field effects) density-density
     E(ev)        X           Y           Z          XY          YZ          ZX
    0.000000    3.535257    3.549079    3.568429   -0.001163    0.002316   -0.013905
```

On the 4×4×2 mesh VASP's real part begins with the static tensor:

```
  frequency dependent      REAL DIELECTRIC FUNCTION (independent particle, no local field effects) density-density
     E(ev)        X           Y           Z          XY          YZ          ZX
    0.000000    3.479701    3.494650    3.505690    0.004793    0.006386   -0.018350
```

| Mesh | Distinct points | Bands | Complete to (eV) | Least direct gap (eV) | ε₁(0) along x | Along y | Along z | Mean |
| --- | --- | --- | --- | --- | --- | --- | --- | --- |
| 3×3×1 | 5 | 336 | 22.25 | 4.770 | 3.535 | 3.549 | 3.568 | 3.551 |
| 4×4×2 | 20 | 336 | 22.13 | 4.770 | 3.480 | 3.495 | 3.506 | 3.493 |

A run is complete up to its top band's lowest level, measured from the valence top. VASP rounds the number of bands up to suit its processors, so two meshes can have unlike numbers. The finer mesh is the one used from here on. As a check, the static limit was also summed directly from the dipoles at the mesh's points, as ε = 1 + (8π e²/V) Σ w r²/ΔE, where r² is the squared dipole as a mean over x, y and z, with e² = 14.400 eV Å, V = 858.03 Å³ and w each point's weight with its spins. That gives 3.493, against 3.493 from VASP. Up to 20 eV, where both runs are complete, this sum is 3.437 on the coarser mesh and 3.434 on the finer. The table shows how this sum and the oscillator strengths build up with the transitions' energy.

| Up to (eV) | ε₁(0) so far | Electrons' worth of strength |
| --- | --- | --- |
| 5 | 1.002 | 0.03 |
| 6 | 1.080 | 1.62 |
| 7 | 1.523 | 13.55 |
| 8 | 1.999 | 30.09 |
| 9 | 2.316 | 44.27 |
| 10 | 2.599 | 60.15 |
| 11 | 2.824 | 75.46 |
| 12 | 2.954 | 86.12 |
| 14 | 3.136 | 105.00 |
| 16 | 3.226 | 117.47 |
| 18 | 3.353 | 140.70 |
| 20 | 3.434 | 158.50 |
| 22 | 3.467 | 167.54 |
| 24 | 3.482 | 172.46 |
| 26 | 3.487 | 174.32 |
| 28 | 3.489 | 175.28 |
| 30 | 3.491 | 176.14 |
| all | 3.493 | 177.54 |

A complete set of bands would give about the cell's 184 electrons, so 6 are missing, all in transitions above 22.13 eV. One electron's strength at the energy ΔE adds (4π e² ħ²/mV)/ΔE² = 1.61 eV²/ΔE² to the static permittivity. So the permittivity here is too low, by at most 6 × 1.61/22.13² = 0.02, and by less as far as those transitions lie higher.

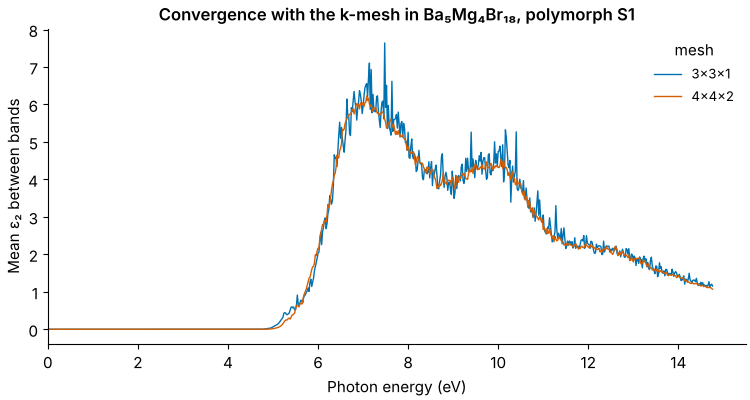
The mean ε₂ of transitions between bands on each k-mesh, as calculated, with no shift and no further smoothing.

#### The gap

The band edges were sought on the finer mesh and in a further run at the held density, at Γ and at the band edges' own points. These are VASP's levels in eV round the gap, where the edges and the least direct gap lie.

```
 k-point     1 :       0.0000    0.0000    0.0000
  band No.  band energies     occupation
     91       0.3664      2.00000
     92       0.5492      2.00000
     93       5.3188      0.00000
     94       5.8996      0.00000
```

So r²SCAN+rVV10 has the valence top at Γ and the conduction bottom at Γ, and its gap is 5.3188 − 0.5492 = 4.770 eV. The least direct gap is 4.770 eV, at Γ.

A semilocal functional tends to make gaps too narrow, so the levels were calculated again in the hybrid HSE06. A gap needs fewer k-points than a spectrum does. It was run at 500 eV on a 2×2×1 mesh, with the band edges' own points added at no weight where the mesh lacks them. r²SCAN was run first with the same settings and no rVV10, to give the starting orbitals and a gap to compare with.

```
 k-point     1 :       0.0000    0.0000    0.0000
  band No.  band energies     occupation
     91       0.3757      2.00000
     92       0.5581      2.00000
     93       5.4069      0.00000
     94       5.9534      0.00000
```

Its gap is 5.4069 − 0.5581 = 4.849 eV, and its least direct gap among these few points 4.849 eV. The hybrid then took these settings and cycles.

```
ENCUT = 500
NBANDS = 120
GGA = PE
LHFCALC = True
HFSCREEN = 0.20787
PRECFOCK = Fast
```

```
       N       E                     dE             d eps       ncg     rms          rms(c)
DAV:   1    -0.121005826267E+03   -0.12101E+03   -0.48971E+00  1168   0.813E+00    0.272E+00
DAV:   2    -0.121033685358E+03   -0.27859E-01   -0.15568E-01  1532   0.226E+00    0.218E+00
DAV:   3    -0.121028911236E+03    0.47741E-02   -0.73208E-03  1432   0.389E-01    0.165E+00
DAV:   4    -0.121027266831E+03    0.16444E-02   -0.47473E-03  1140   0.173E-01    0.123E+00
DAV:   5    -0.121027198999E+03    0.67832E-04   -0.24260E-03  1060   0.154E-01    0.924E-01
DAV:   6    -0.121027429877E+03   -0.23088E-03   -0.71893E-04   696   0.123E-01    0.693E-01
DAV:   7    -0.121027637850E+03   -0.20797E-03   -0.33077E-04   672   0.150E-01
   1 F= -.12102764E+03 E0= -.12102764E+03  d E =-.873419E-13
```

These are its levels at every point that was run.

```
 k-point     1 :       0.0000    0.0000    0.0000
  band No.  band energies     occupation
     91      -0.0909      2.00000
     92       0.0917      2.00000
     93       5.3649      0.00000
     94       6.1134      0.00000
 k-point     2 :       0.5000    0.0000    0.0000
  band No.  band energies     occupation
     91      -0.2676      2.00000
     92      -0.1416      2.00000
     93       5.7790      0.00000
     94       5.9743      0.00000
 k-point     3 :       0.0000    0.5000    0.0000
  band No.  band energies     occupation
     91      -0.1448      2.00000
     92       0.0566      2.00000
     93       5.9124      0.00000
     94       6.2531      0.00000
 k-point     4 :       0.5000    0.5000    0.0000
  band No.  band energies     occupation
     91      -0.2658      2.00000
     92      -0.1363      2.00000
     93       5.7022      0.00000
     94       6.1110      0.00000
```

The valence top lies at Γ and the conduction bottom at Γ, so the gap is 5.3649 − 0.0917 = 5.273 eV. Among these points the least direct gap is 5.273 eV, at Γ. At the same settings the hybrid thus changes the gap by +0.424 eV. Those settings, with no rVV10, a lower cutoff and fewer points, take the gap from r²SCAN+rVV10's 4.770 to 4.849 eV, which no error bar here covers. Against the gap of the spectrum's own bands, HSE06's lies 5.2732 − 4.7696 = 0.5036 eV higher. Moving all their empty levels up by that puts their least direct gap at 4.770 + 0.504 = 5.27 eV.

For an error bar both were run again on a 1×1×1 mesh. First r²SCAN, then HSE06:

```
 k-point     1 :       0.0000    0.0000    0.0000
  band No.  band energies     occupation
     91       0.4018      2.00000
     92       0.5940      2.00000
     93       5.4152      0.00000
     94       5.9587      0.00000
```

```
 k-point     1 :       0.0000    0.0000    0.0000
  band No.  band energies     occupation
     91      -0.0921      2.00000
     92       0.0686      2.00000
     93       5.3968      0.00000
     94       6.1357      0.00000
```

Here the gaps are 5.4152 − 0.5940 = 4.821 eV and 5.3968 − 0.0686 = 5.328 eV, so the hybrid's change is +0.507 eV. HSE06's gaps on the two meshes differ by |5.2732 − 5.3282| = 0.0550 eV.

Heavy atoms' orbitals make up part of the band edges, so r²SCAN was also run with spinors and spin–orbit coupling, self-consistently on a 2×2×1 mesh with the band edges' own points added. Without the coupling it gave edges that are already printed above. These are the edges with it, where each level holds one electron.

```
 k-point     1 :       0.0000    0.0000    0.0000
  band No.  band energies     occupation
    181       0.4612      1.00000
    182       0.4612      1.00000
    183       0.6343      1.00000
    184       0.6343      1.00000
    185       5.4063      0.00000
    186       5.4063      0.00000
    187       5.9466      0.00000
    188       5.9466      0.00000
```

The gap goes from 5.4069 − 0.5581 = 4.849 eV to 5.4063 − 0.6343 = 4.772 eV, a change of -0.077 eV. Added to HSE06's gap, that gives 5.20 eV. The spectrum below leaves the coupling out.

#### Which transitions are allowed

A transition's oscillator strength along an axis is f = ΔE |r|² / (ħ²/2m), with r the dipole between its two states, read from VASP's file WAVEDER. It is added up over degenerate levels, for one spin. ħ²/2m is 3.810 eV Å². Here and below, physical constants are CODATA's. V1 is the highest filled band and C1 the lowest empty one. Here a transition counts as allowed if f reaches 0.05 along some axis, as forbidden if it stays under 0.001, and as weak in between. These are the lowest at the points of the further run, among those from at most the 11 highest filled bands to at most the 7 lowest empty ones, with r²SCAN+rVV10's own energies.

At Γ:

| ΔE (eV) | From | To | r² along x, y, z (Å²) | f along x | f along y | f along z | Kind |
| --- | --- | --- | --- | --- | --- | --- | --- |
| 4.770 | V1 (Br p 98%) | C1 (Br s 51% and Mg s 26%) | 0.2944, 0.0066, 0.0047 | 0.3686 | 0.0083 | 0.0059 | allowed |
| 4.952 | V2 (Br p 98%) | C1 (Br s 51% and Mg s 26%) | 0.1956, 0.2035, 0.3224 | 0.2543 | 0.2645 | 0.4191 | allowed |
| 5.066 | V3 (Br p 98%) | C1 (Br s 51% and Mg s 26%) | 0.0192, 0.0626, 0.0120 | 0.0255 | 0.0833 | 0.0160 | allowed |
| 5.102 | V4 (Br p 98%) | C1 (Br s 51% and Mg s 26%) | 0.4012, 0.0053, 0.2911 | 0.5372 | 0.0071 | 0.3898 | allowed |
| 5.134 | V5 (Br p 98%) | C1 (Br s 51% and Mg s 26%) | 0.0387, 0.4450, 0.3878 | 0.0521 | 0.5997 | 0.5226 | allowed |
| 5.197 | V6 (Br p 98%) | C1 (Br s 51% and Mg s 26%) | 0.0002, 0.0389, 0.0029 | 0.0003 | 0.0531 | 0.0040 | allowed |
| 5.297 | V7 (Br p 98%) | C1 (Br s 51% and Mg s 26%) | 0.1594, 0.0517, 0.0022 | 0.2216 | 0.0719 | 0.0031 | allowed |
| 5.350 | V1 (Br p 98%) | C2 (Ba d 61% and Br d 13%) | 0.0009, 0.0001, 0.0003 | 0.0012 | 0.0002 | 0.0004 | weak |
| 5.351 | V8 (Br p 98%) | C1 (Br s 51% and Mg s 26%) | 0.0076, 0.0135, 0.0034 | 0.0107 | 0.0190 | 0.0047 | weak |
| 5.396 | V1 (Br p 98%) | C3 (Ba d 62%, Br d 13% and Br p 11%) | 0.0025, 0.0019, 0.0062 | 0.0035 | 0.0027 | 0.0088 | weak |
| 5.397 | V9+10 (Br p 98%) | C1 (Br s 51% and Mg s 26%) | 0.0570, 0.1561, 0.1234 | 0.0807 | 0.2211 | 0.1748 | allowed |
| 5.460 | V1 (Br p 98%) | C4 (Ba d 59%, Br p 13% and Br d 12%) | 0.0975, 0.0020, 0.0011 | 0.1397 | 0.0029 | 0.0015 | allowed |

The lowest transition, at Γ, goes from Br p 98% to Br s 51% and Mg s 26%. It is allowed, with f = 0.369 along x.

#### The spectrum

These are rows of VASP's imaginary part, every 0.1 eV and then every 0.5, on the 4×4×2 mesh, from just under the gap, before any shift.

```
  frequency dependent IMAGINARY DIELECTRIC FUNCTION (independent particle, no local field effects) density-density
     E(ev)      X         Y         Z        XY        YZ        ZX
    4.500000    0.000000    0.000000    0.000000    0.000000    0.000000    0.000000
    4.600000    0.000000    0.000000    0.000000    0.000000    0.000000    0.000000
    4.700000    0.000000    0.000000    0.000000    0.000000    0.000000    0.000000
    4.800000    0.000628    0.000059    0.000028   -0.000088    0.000004    0.000092
    4.900000    0.011508    0.001086    0.000512   -0.001614    0.000076    0.001686
    5.000000    0.037608    0.004820    0.004018   -0.003601    0.001993    0.007131
    5.100000    0.085566    0.021027    0.026832    0.003919    0.017477    0.028352
    5.200000    0.188054    0.068662    0.092844    0.021017    0.047449    0.059068
    5.300000    0.234678    0.280050    0.243867    0.081459    0.109742    0.072161
    5.400000    0.482957    0.186302    0.293259    0.001805    0.003581   -0.049158
    5.500000    0.707282    0.370065    0.541120   -0.089761   -0.035556   -0.218205
    5.600000    0.783857    0.628375    0.664110    0.146983    0.178075    0.067598
    5.700000    1.049495    0.836832    0.997264    0.014669    0.027749    0.063526
    5.800000    1.570555    1.321258    1.222383   -0.060029    0.043100    0.172365
    5.900000    1.852516    1.550293    1.580873   -0.010997   -0.086743    0.051243
    6.000000    2.490399    1.945261    2.076198    0.173000   -0.043891   -0.106155
    6.100000    3.147071    2.722871    2.598462    0.305358    0.030410    0.064856
    6.200000    3.178880    2.949999    2.995851    0.014281   -0.029821    0.005297
    6.300000    4.021664    3.498352    3.749777   -0.036771    0.009240    0.067484
    6.400000    4.408021    4.188228    4.261049   -0.031540    0.158820    0.170703
    6.500000    5.287281    4.522965    4.705893   -0.294243    0.022565   -0.131495
    6.600000    5.774357    5.513044    5.310966    0.137937    0.376677    0.131683
    6.700000    6.445325    5.315846    5.559527   -0.268401    0.378528   -0.014707
    6.800000    6.093645    5.568389    5.505628    0.023081    0.107150   -0.163986
    6.900000    5.961903    5.911076    6.196233   -0.042125   -0.173887   -0.293465
    7.000000    6.006872    6.163601    6.203577    0.039231   -0.037140   -0.355821
    7.100000    5.871190    5.975253    6.040384   -0.002771    0.148876   -0.298723
    7.200000    5.422952    5.937196    6.496985    0.195857   -0.154547   -0.565814
    7.300000    5.165665    5.907503    6.309572    0.209085   -0.191622   -0.415622
    7.400000    5.092529    5.952637    6.193718   -0.058106   -0.268222   -0.533978
    7.500000    4.705779    5.863049    6.067215    0.201322   -0.400960   -0.385144
    7.600000    4.552125    6.005745    6.098861    0.009753   -0.026592   -0.213029
    7.700000    4.521607    5.884243    5.674059    0.078628   -0.156684   -0.095829
    7.800000    4.351856    5.804530    5.371387   -0.082177   -0.006461    0.066593
    7.900000    4.481872    5.513716    5.427149   -0.182893   -0.038204    0.035970
    8.000000    4.340916    5.509400    4.916416   -0.045250    0.212247    0.009895
    8.100000    4.230925    5.296628    4.681076   -0.037806    0.011120   -0.043127
    8.200000    4.132224    4.917264    4.709220    0.182853   -0.143997   -0.089484
    8.300000    4.278645    4.725769    4.218046    0.167549   -0.121616   -0.102451
    8.400000    3.972403    4.262418    4.117528    0.208716    0.028913    0.065471
    8.500000    4.037172    4.371319    4.021841    0.089387    0.025502   -0.103445
    8.600000    3.840568    4.307980    4.070761    0.226578   -0.092604   -0.241056
    8.700000    3.762313    3.956879    3.916244    0.057029    0.132343    0.013441
    8.800000    4.105523    3.814484    3.828855    0.039913    0.285651   -0.290094
    8.900000    3.813555    4.085409    3.988752   -0.028102    0.133261   -0.232563
    9.000000    3.894664    4.093555    4.114994   -0.108258    0.262601   -0.214606
    9.100000    3.845442    4.024337    3.983473   -0.246303   -0.102729    0.031440
    9.200000    4.223682    4.019198    4.327321   -0.083798   -0.175072    0.029446
    9.300000    3.964823    3.827418    4.201978    0.184064    0.009462    0.106983
    9.400000    4.553702    3.947364    4.070059    0.031474    0.044461    0.266180
    9.500000    4.536357    4.401652    4.277043   -0.037133    0.128673    0.065986
    9.600000    4.422230    4.360686    4.342944   -0.058648    0.100336   -0.141842
    9.700000    4.673995    4.094335    4.115656    0.137217    0.048168   -0.268050
    9.800000    4.227131    4.117865    4.508779   -0.043712   -0.123890   -0.259461
    9.900000    4.314650    4.229163    4.596524   -0.073189    0.093130   -0.150623
   10.000000    4.279821    4.404503    4.445014   -0.083581   -0.079904   -0.081859
   10.100000    4.330498    4.085610    4.351970   -0.005011   -0.090285    0.012653
   10.200000    4.192224    4.280178    4.412574   -0.089870    0.065309    0.022897
   10.300000    4.118509    4.482737    4.149533   -0.071505   -0.180936    0.132023
   10.400000    3.575923    3.948448    3.934153   -0.043633    0.082163    0.121210
   10.500000    3.876511    3.884471    3.787572   -0.011042   -0.007856    0.080737
   10.600000    3.264541    3.425105    3.424885    0.061468   -0.081359    0.050978
   10.700000    3.241665    3.524766    3.449785    0.000865   -0.116455    0.125720
   10.800000    3.288786    3.264463    3.155897   -0.073157   -0.017059    0.040604
   10.900000    2.859749    2.943032    2.853439    0.100043   -0.103790   -0.008593
   11.000000    2.724833    2.568555    2.637952   -0.115689   -0.041713    0.081220
   11.100000    2.620477    2.619712    2.475940    0.043574   -0.063122    0.047034
   11.200000    2.312297    2.383856    2.415310    0.000864    0.095052    0.076413
   11.300000    2.455139    2.276865    2.369836   -0.009484    0.010832   -0.063890
   11.400000    2.419393    2.311700    2.466766   -0.008317    0.039638    0.025976
   11.500000    2.331325    2.167274    2.228973    0.045302   -0.010917    0.013833
   11.600000    2.292314    2.201613    2.260659   -0.027043    0.022081   -0.003493
   11.700000    2.258270    2.207677    2.262857   -0.076014    0.003209    0.050484
   11.800000    2.209578    2.079346    2.213963   -0.047538    0.019317   -0.059628
   11.900000    2.212079    2.073758    2.242101   -0.018115    0.034016    0.061120
   12.000000    2.175866    2.184595    2.201532   -0.118898   -0.063967    0.045671
   12.100000    2.151014    2.082121    2.259949   -0.038959   -0.025868    0.048272
   12.200000    2.201210    2.037791    2.161717   -0.131927   -0.001891    0.067233
   12.300000    2.113695    1.978350    2.096292   -0.117559   -0.044990    0.050523
   12.400000    2.288517    2.226526    2.170663   -0.029471   -0.018581    0.028572
   12.500000    2.200699    1.977541    1.973509   -0.065915   -0.016144    0.009157
   12.600000    2.224614    2.280434    2.179777   -0.028470   -0.032535   -0.045743
   12.700000    2.036815    2.125171    2.018319   -0.141065   -0.009500   -0.058700
   12.800000    2.118822    1.874186    1.896073    0.071723    0.001092   -0.048090
   12.900000    2.044580    1.975316    1.976004   -0.009320   -0.011401   -0.034113
   13.000000    1.853395    1.737297    1.718394   -0.001594   -0.032072   -0.029143
   13.100000    1.933835    1.875092    1.880153    0.066325    0.110611    0.090322
   13.200000    1.807848    1.735167    1.711643    0.090623    0.043133    0.052294
   13.300000    1.786254    1.679713    1.576254    0.053097   -0.006160    0.054268
   13.400000    1.664094    1.663892    1.577511    0.007398    0.044614   -0.021397
   13.500000    1.555693    1.516447    1.479861   -0.033506   -0.057953    0.016140
   13.600000    1.621103    1.566212    1.544194   -0.017907    0.017404    0.052598
   13.700000    1.489518    1.537176    1.443254    0.010059    0.009715    0.032377
   13.800000    1.480169    1.511871    1.412950    0.014785   -0.000146    0.088418
   13.900000    1.533342    1.459193    1.367461    0.008632   -0.034191    0.029478
   14.000000    1.479325    1.383538    1.424314    0.000906   -0.014952    0.055385
   14.100000    1.393999    1.383531    1.359898   -0.051194    0.003316    0.045644
   14.200000    1.241466    1.257556    1.267626   -0.002158   -0.043992    0.042444
   14.300000    1.250352    1.245921    1.254359    0.021797   -0.013355    0.086745
   14.400000    1.276677    1.228084    1.207288   -0.029583    0.026916    0.050617
   14.500000    1.160809    1.139621    1.133155   -0.003032    0.065542    0.031659
   14.600000    1.170376    1.115625    1.157312   -0.009602    0.003830    0.035137
   14.700000    1.134657    1.192997    1.080910   -0.004464    0.011548    0.028421
   15.000000    1.071245    0.984817    0.939102    0.024428    0.016749    0.028523
   15.500000    0.943498    0.946703    0.881627    0.022921   -0.055534    0.019683
   16.000000    0.901233    0.810013    0.796448   -0.005574   -0.002694   -0.003210
   16.500000    0.962228    0.980871    0.919649    0.043831   -0.005484    0.051301
   17.000000    2.587964    2.407332    2.020430    0.019073    0.093248    0.041032
   17.500000    2.303545    2.199960    2.327923    0.068252   -0.165982    0.040314
   18.000000    1.804842    1.958512    2.130710   -0.042217    0.049526   -0.025740
   18.500000    1.840239    1.726070    1.607294   -0.066703    0.080692    0.018514
   19.000000    0.965451    0.918079    0.853311   -0.031600   -0.041499    0.041014
   19.500000    0.721753    0.672439    0.750744    0.038758   -0.017768   -0.019398
   20.000000    0.615914    0.674507    0.673578    0.011719   -0.001231   -0.018225
   20.500000    0.566600    0.651596    0.596144    0.017989   -0.003700    0.008972
   21.000000    0.522662    0.615666    0.553956   -0.025963   -0.006107    0.006632
   21.500000    0.438529    0.464463    0.439599    0.002902   -0.002573    0.012568
   22.000000    0.393879    0.394426    0.376599    0.003018   -0.007657   -0.002673
```

Every transition under 30 eV was moved up by the 0.504 eV that brings the gap to HSE06's, with its dipole kept, and ε₁ was found again. That takes the mean static permittivity from 3.49 to 3.36, with principal values from 3.34 to 3.38.

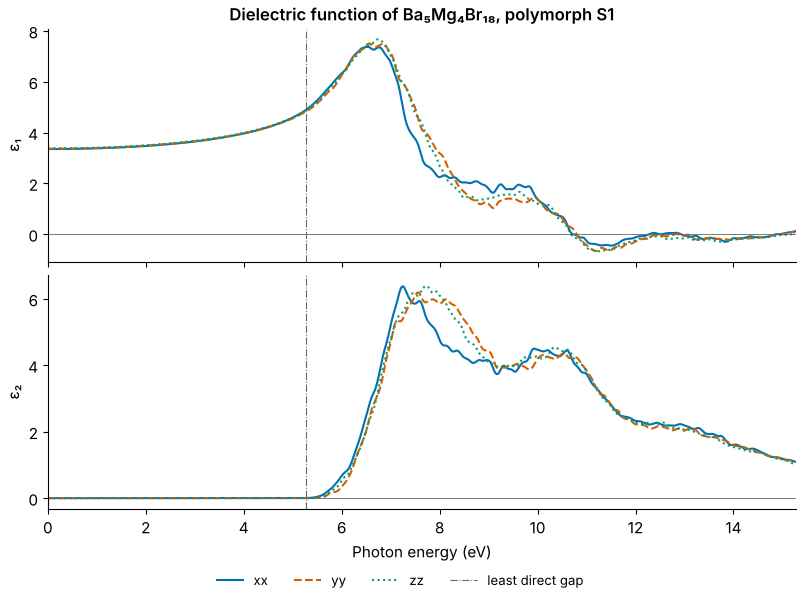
The real (top) and imaginary (bottom) diagonal parts of the dielectric tensor from independent transitions in r²SCAN+rVV10, moved up by 0.50 eV to HSE06's gap, smoothed by 0.05 eV.

The table gives the tensor that results, in the axes above, each value as a mean over 0.02 eV. The complex index is n + ik = √ε, the absorption coefficient is α = 4πk/λ, and the reflectance face on is |(√ε − 1)/(√ε + 1)|². In the table n, k and α are those of the mean of the tensor's diagonal, and R is the mean over its three principal polarisations.

| Energy (eV) | ε₁ xx | ε₁ yy | ε₁ zz | ε₁ xy | ε₁ xz | ε₁ yz | ε₂ xx | ε₂ yy | ε₂ zz | ε₂ xy | ε₂ xz | ε₂ yz | n | k | α (1/µm) | R (%) |
| --- | --- | --- | --- | --- | --- | --- | --- | --- | --- | --- | --- | --- | --- | --- | --- | --- |
| 0.0 | 3.35 | 3.36 | 3.37 | 0.00 | -0.02 | 0.01 | 0.00 | 0.00 | 0.00 | 0.00 | 0.00 | 0.00 | 1.833 | 0.000 | 0.00 | 8.6 |
| 0.5 | 3.35 | 3.37 | 3.38 | 0.00 | -0.02 | 0.01 | 0.00 | 0.00 | 0.00 | 0.00 | 0.00 | 0.00 | 1.835 | 0.000 | 0.00 | 8.7 |
| 1.0 | 3.38 | 3.39 | 3.40 | 0.00 | -0.02 | 0.01 | 0.00 | 0.00 | 0.00 | 0.00 | 0.00 | 0.00 | 1.841 | 0.000 | 0.00 | 8.8 |
| 1.5 | 3.41 | 3.43 | 3.44 | 0.00 | -0.02 | 0.01 | 0.00 | 0.00 | 0.00 | 0.00 | 0.00 | 0.00 | 1.851 | 0.000 | 0.00 | 8.9 |
| 2.0 | 3.47 | 3.48 | 3.49 | 0.00 | -0.02 | 0.01 | 0.00 | 0.00 | 0.00 | 0.00 | 0.00 | 0.00 | 1.866 | 0.000 | 0.00 | 9.1 |
| 2.5 | 3.54 | 3.56 | 3.57 | 0.01 | -0.02 | 0.01 | 0.00 | 0.00 | 0.00 | 0.00 | 0.00 | 0.00 | 1.886 | 0.000 | 0.00 | 9.4 |
| 3.0 | 3.64 | 3.66 | 3.67 | 0.01 | -0.02 | 0.01 | 0.00 | 0.00 | 0.00 | 0.00 | 0.00 | 0.00 | 1.912 | 0.000 | 0.00 | 9.8 |
| 3.5 | 3.78 | 3.79 | 3.80 | 0.01 | -0.02 | 0.01 | 0.00 | 0.00 | 0.00 | 0.00 | 0.00 | 0.00 | 1.947 | 0.000 | 0.00 | 10.3 |
| 4.0 | 3.96 | 3.96 | 3.98 | 0.01 | -0.02 | 0.01 | 0.00 | 0.00 | 0.00 | 0.00 | 0.00 | 0.00 | 1.992 | 0.000 | 0.00 | 11.0 |
| 4.3 | 4.10 | 4.10 | 4.12 | 0.01 | -0.02 | 0.01 | 0.00 | 0.00 | 0.00 | 0.00 | 0.00 | 0.00 | 2.026 | 0.000 | 0.00 | 11.5 |
| 4.4 | 4.15 | 4.15 | 4.17 | 0.01 | -0.03 | 0.01 | 0.00 | 0.00 | 0.00 | 0.00 | 0.00 | 0.00 | 2.039 | 0.000 | 0.00 | 11.7 |
| 4.5 | 4.21 | 4.21 | 4.23 | 0.01 | -0.03 | 0.01 | 0.00 | 0.00 | 0.00 | 0.00 | 0.00 | 0.00 | 2.053 | 0.000 | 0.00 | 11.9 |
| 4.6 | 4.27 | 4.26 | 4.29 | 0.01 | -0.03 | 0.01 | 0.00 | 0.00 | 0.00 | 0.00 | 0.00 | 0.00 | 2.068 | 0.000 | 0.00 | 12.1 |
| 4.7 | 4.34 | 4.33 | 4.35 | 0.01 | -0.03 | 0.01 | 0.00 | 0.00 | 0.00 | 0.00 | 0.00 | 0.00 | 2.084 | 0.000 | 0.00 | 12.3 |
| 4.8 | 4.41 | 4.40 | 4.43 | 0.01 | -0.03 | 0.02 | 0.00 | 0.00 | 0.00 | 0.00 | 0.00 | 0.00 | 2.101 | 0.000 | 0.00 | 12.6 |
| 4.9 | 4.50 | 4.47 | 4.50 | 0.01 | -0.03 | 0.02 | 0.00 | 0.00 | 0.00 | 0.00 | 0.00 | 0.00 | 2.119 | 0.000 | 0.00 | 12.9 |
| 5.0 | 4.58 | 4.56 | 4.59 | 0.01 | -0.03 | 0.02 | 0.00 | 0.00 | 0.00 | 0.00 | 0.00 | 0.00 | 2.139 | 0.000 | 0.00 | 13.2 |
| 5.1 | 4.68 | 4.65 | 4.68 | 0.01 | -0.03 | 0.02 | 0.00 | 0.00 | 0.00 | 0.00 | 0.00 | 0.00 | 2.161 | 0.000 | 0.00 | 13.5 |
| 5.2 | 4.80 | 4.75 | 4.79 | 0.02 | -0.03 | 0.02 | 0.00 | 0.00 | 0.00 | 0.00 | 0.00 | 0.00 | 2.185 | 0.000 | 0.00 | 13.8 |
| 5.3 | 4.93 | 4.86 | 4.90 | 0.02 | -0.02 | 0.02 | 0.00 | 0.00 | 0.00 | 0.00 | 0.00 | 0.00 | 2.213 | 0.000 | 0.00 | 14.2 |
| 5.4 | 5.08 | 4.99 | 5.04 | 0.02 | -0.02 | 0.03 | 0.01 | 0.00 | 0.00 | 0.00 | 0.00 | 0.00 | 2.244 | 0.001 | 0.05 | 14.7 |
| 5.5 | 5.26 | 5.14 | 5.20 | 0.03 | -0.01 | 0.04 | 0.04 | 0.00 | 0.00 | 0.00 | 0.01 | 0.00 | 2.281 | 0.003 | 0.18 | 15.2 |
| 5.6 | 5.46 | 5.32 | 5.40 | 0.04 | -0.01 | 0.05 | 0.08 | 0.02 | 0.03 | 0.00 | 0.03 | 0.02 | 2.323 | 0.009 | 0.53 | 15.8 |
| 5.7 | 5.70 | 5.55 | 5.65 | 0.05 | -0.03 | 0.05 | 0.18 | 0.07 | 0.09 | 0.02 | 0.06 | 0.05 | 2.374 | 0.024 | 1.38 | 16.6 |
| 5.8 | 5.89 | 5.68 | 5.83 | 0.02 | -0.10 | 0.00 | 0.25 | 0.25 | 0.24 | 0.08 | 0.07 | 0.10 | 2.409 | 0.051 | 2.99 | 17.1 |
| 5.9 | 6.14 | 5.95 | 6.07 | -0.04 | -0.15 | -0.03 | 0.47 | 0.18 | 0.28 | 0.00 | -0.04 | 0.00 | 2.461 | 0.063 | 3.74 | 17.8 |
| 6.0 | 6.38 | 6.28 | 6.39 | 0.02 | -0.07 | 0.02 | 0.68 | 0.35 | 0.52 | -0.08 | -0.20 | -0.04 | 2.522 | 0.103 | 6.25 | 18.8 |
| 6.1 | 6.53 | 6.57 | 6.42 | 0.13 | 0.14 | 0.10 | 0.76 | 0.58 | 0.66 | 0.12 | 0.05 | 0.14 | 2.554 | 0.131 | 8.07 | 19.2 |
| 6.2 | 6.87 | 6.89 | 6.84 | 0.03 | -0.01 | -0.02 | 1.05 | 0.83 | 0.97 | 0.01 | 0.07 | 0.03 | 2.627 | 0.180 | 11.33 | 20.3 |
| 6.3 | 7.08 | 7.17 | 6.98 | 0.02 | -0.03 | -0.01 | 1.54 | 1.28 | 1.21 | -0.04 | 0.17 | 0.06 | 2.672 | 0.252 | 16.09 | 21.1 |
| 6.4 | 7.31 | 7.24 | 7.15 | 0.13 | -0.20 | -0.05 | 1.89 | 1.55 | 1.60 | 0.02 | 0.07 | -0.06 | 2.707 | 0.310 | 20.10 | 21.8 |
| 6.5 | 7.32 | 7.38 | 7.40 | 0.07 | -0.21 | -0.10 | 2.46 | 1.94 | 2.05 | 0.19 | -0.09 | -0.03 | 2.742 | 0.392 | 25.84 | 22.5 |
| 6.6 | 7.34 | 7.53 | 7.33 | -0.12 | -0.08 | 0.07 | 3.08 | 2.68 | 2.57 | 0.30 | 0.06 | 0.03 | 2.766 | 0.502 | 33.58 | 23.4 |
| 6.7 | 7.45 | 7.42 | 7.70 | -0.29 | -0.26 | -0.08 | 3.18 | 2.94 | 2.96 | 0.03 | 0.01 | -0.02 | 2.796 | 0.542 | 36.80 | 23.9 |
| 6.8 | 7.48 | 7.50 | 7.65 | -0.17 | 0.10 | -0.01 | 3.94 | 3.43 | 3.69 | -0.01 | 0.04 | -0.02 | 2.823 | 0.653 | 44.99 | 24.9 |
| 6.9 | 7.00 | 7.70 | 7.42 | -0.33 | -0.10 | 0.14 | 4.47 | 4.16 | 4.25 | -0.03 | 0.14 | 0.13 | 2.820 | 0.761 | 53.23 | 25.7 |
| 7.0 | 6.80 | 7.22 | 6.99 | -0.01 | -0.19 | 0.23 | 5.24 | 4.50 | 4.73 | -0.31 | -0.10 | 0.00 | 2.785 | 0.866 | 61.41 | 26.1 |
| 7.1 | 6.18 | 6.54 | 6.77 | -0.08 | -0.16 | 0.23 | 5.70 | 5.45 | 5.25 | 0.09 | 0.09 | 0.32 | 2.738 | 0.998 | 71.81 | 26.8 |
| 7.2 | 5.48 | 6.00 | 6.08 | -0.08 | -0.32 | -0.07 | 6.41 | 5.25 | 5.55 | -0.24 | -0.02 | 0.40 | 2.650 | 1.082 | 78.96 | 26.9 |
| 7.3 | 4.30 | 5.86 | 5.88 | 0.13 | -0.30 | -0.45 | 6.20 | 5.57 | 5.54 | 0.01 | -0.16 | 0.13 | 2.570 | 1.123 | 83.07 | 26.8 |
| 7.4 | 3.97 | 5.31 | 5.31 | 0.20 | -0.43 | -0.22 | 5.96 | 5.87 | 6.15 | -0.07 | -0.28 | -0.17 | 2.508 | 1.195 | 89.59 | 27.0 |
| 7.5 | 3.74 | 5.03 | 4.63 | 0.04 | -0.12 | -0.12 | 5.88 | 6.08 | 6.16 | 0.02 | -0.34 | -0.05 | 2.447 | 1.234 | 93.82 | 27.0 |
| 7.6 | 3.30 | 4.17 | 4.57 | 0.12 | -0.18 | -0.10 | 6.04 | 6.19 | 6.15 | -0.03 | -0.34 | 0.17 | 2.380 | 1.287 | 99.13 | 27.3 |
| 7.7 | 2.65 | 3.96 | 4.01 | 0.15 | -0.12 | -0.24 | 5.42 | 5.89 | 6.44 | 0.20 | -0.52 | -0.15 | 2.284 | 1.296 | 101.11 | 26.7 |
| 7.8 | 2.60 | 3.79 | 3.32 | -0.10 | -0.10 | -0.20 | 5.21 | 5.97 | 6.33 | 0.21 | -0.44 | -0.17 | 2.226 | 1.311 | 103.65 | 26.5 |
| 7.9 | 2.45 | 3.39 | 3.34 | 0.07 | 0.13 | -0.17 | 5.11 | 5.99 | 6.19 | -0.06 | -0.52 | -0.24 | 2.190 | 1.316 | 105.40 | 26.4 |
| 8.0 | 2.15 | 3.16 | 2.51 | -0.04 | 0.36 | 0.22 | 4.70 | 5.82 | 6.08 | 0.19 | -0.39 | -0.42 | 2.088 | 1.326 | 107.48 | 26.0 |
| 8.1 | 2.38 | 2.98 | 2.42 | -0.11 | 0.32 | 0.04 | 4.55 | 6.06 | 6.10 | 0.01 | -0.20 | -0.04 | 2.090 | 1.332 | 109.38 | 26.1 |
| 8.2 | 2.09 | 2.41 | 2.04 | -0.02 | 0.18 | 0.06 | 4.54 | 5.88 | 5.65 | 0.07 | -0.06 | -0.14 | 1.996 | 1.342 | 111.51 | 25.8 |
| 8.3 | 2.29 | 2.25 | 1.73 | -0.10 | 0.33 | 0.02 | 4.38 | 5.82 | 5.45 | -0.08 | 0.02 | 0.02 | 1.963 | 1.329 | 111.79 | 25.5 |
| 8.4 | 2.00 | 1.82 | 1.77 | 0.08 | 0.24 | 0.10 | 4.47 | 5.54 | 5.38 | -0.18 | 0.06 | -0.03 | 1.913 | 1.340 | 114.12 | 25.5 |
| 8.5 | 2.05 | 1.72 | 1.42 | 0.13 | -0.14 | 0.11 | 4.28 | 5.43 | 4.87 | -0.06 | 0.04 | 0.20 | 1.856 | 1.309 | 112.77 | 24.8 |
| 8.6 | 1.99 | 1.55 | 1.53 | 0.05 | 0.09 | -0.19 | 4.22 | 5.25 | 4.69 | -0.02 | -0.05 | 0.03 | 1.830 | 1.289 | 112.36 | 24.3 |
| 8.7 | 2.11 | 1.48 | 1.53 | 0.21 | 0.05 | -0.04 | 4.11 | 4.90 | 4.70 | 0.16 | -0.09 | -0.14 | 1.814 | 1.259 | 111.05 | 23.7 |
| 8.8 | 2.11 | 1.17 | 1.33 | 0.14 | 0.13 | 0.18 | 4.26 | 4.77 | 4.26 | 0.16 | -0.09 | -0.13 | 1.764 | 1.255 | 111.98 | 23.6 |
| 8.9 | 2.04 | 1.28 | 1.39 | -0.02 | 0.00 | 0.13 | 4.02 | 4.32 | 4.18 | 0.22 | 0.07 | 0.02 | 1.736 | 1.202 | 108.41 | 22.3 |
| 9.0 | 1.87 | 1.27 | 1.41 | -0.14 | -0.07 | 0.08 | 4.06 | 4.37 | 4.04 | 0.12 | -0.10 | 0.04 | 1.723 | 1.205 | 109.96 | 22.3 |
| 9.1 | 1.50 | 0.93 | 1.42 | -0.16 | 0.18 | 0.16 | 3.82 | 4.25 | 4.02 | 0.22 | -0.23 | -0.07 | 1.661 | 1.214 | 111.94 | 22.4 |
| 9.2 | 1.90 | 1.37 | 1.50 | -0.06 | 0.06 | 0.16 | 3.75 | 3.94 | 3.93 | 0.06 | 0.02 | 0.13 | 1.699 | 1.139 | 106.24 | 20.9 |
| 9.3 | 1.86 | 1.19 | 1.42 | -0.16 | 0.03 | -0.05 | 4.16 | 3.91 | 3.94 | 0.01 | -0.29 | 0.30 | 1.697 | 1.179 | 111.13 | 21.7 |
| 9.4 | 1.82 | 1.38 | 1.58 | 0.03 | 0.09 | -0.07 | 3.82 | 4.09 | 4.01 | -0.03 | -0.23 | 0.14 | 1.714 | 1.159 | 110.40 | 21.3 |
| 9.5 | 1.59 | 1.42 | 1.50 | -0.15 | 0.29 | -0.10 | 3.96 | 4.06 | 4.11 | -0.11 | -0.19 | 0.26 | 1.706 | 1.185 | 114.13 | 21.9 |
| 9.6 | 1.98 | 1.19 | 1.63 | -0.03 | 0.21 | -0.26 | 3.91 | 4.10 | 4.00 | -0.25 | 0.01 | -0.07 | 1.719 | 1.164 | 113.27 | 21.5 |
| 9.7 | 1.95 | 1.25 | 1.57 | 0.11 | 0.20 | -0.01 | 4.14 | 3.99 | 4.31 | -0.10 | 0.03 | -0.16 | 1.737 | 1.194 | 117.39 | 22.2 |
| 9.8 | 1.88 | 1.19 | 1.42 | 0.15 | 0.03 | -0.02 | 3.99 | 3.85 | 4.20 | 0.16 | 0.12 | 0.01 | 1.700 | 1.181 | 117.27 | 21.8 |
| 9.9 | 1.67 | 1.48 | 1.29 | -0.05 | 0.12 | 0.00 | 4.56 | 3.94 | 4.11 | 0.04 | 0.21 | 0.04 | 1.723 | 1.220 | 122.42 | 22.6 |
| 10.0 | 1.39 | 1.39 | 1.11 | 0.00 | -0.14 | -0.04 | 4.53 | 4.36 | 4.33 | -0.04 | 0.08 | 0.12 | 1.716 | 1.284 | 130.16 | 24.0 |
| 10.1 | 1.17 | 1.24 | 1.19 | -0.06 | -0.21 | 0.03 | 4.39 | 4.31 | 4.25 | -0.05 | -0.14 | 0.08 | 1.685 | 1.281 | 131.13 | 23.9 |
| 10.2 | 1.13 | 0.89 | 1.23 | -0.11 | 0.18 | -0.24 | 4.56 | 4.12 | 4.15 | 0.11 | -0.29 | 0.02 | 1.658 | 1.290 | 133.33 | 24.1 |
| 10.3 | 0.92 | 0.77 | 1.09 | -0.06 | 0.15 | -0.04 | 4.23 | 4.18 | 4.54 | -0.05 | -0.23 | -0.12 | 1.634 | 1.321 | 137.91 | 24.7 |
| 10.4 | 0.81 | 0.81 | 0.65 | -0.14 | 0.28 | 0.10 | 4.26 | 4.21 | 4.54 | -0.04 | -0.13 | 0.06 | 1.606 | 1.350 | 142.32 | 25.5 |
| 10.5 | 0.76 | 0.57 | 0.46 | -0.01 | 0.09 | -0.15 | 4.23 | 4.36 | 4.40 | -0.07 | -0.08 | -0.05 | 1.576 | 1.373 | 146.16 | 26.0 |
| 10.6 | 0.46 | 0.19 | 0.39 | -0.05 | 0.32 | -0.05 | 4.39 | 4.20 | 4.39 | -0.02 | -0.03 | -0.09 | 1.531 | 1.414 | 151.88 | 27.2 |
| 10.7 | -0.09 | 0.25 | -0.14 | 0.07 | 0.08 | -0.02 | 4.16 | 4.26 | 4.37 | -0.08 | 0.04 | 0.07 | 1.462 | 1.459 | 158.20 | 28.6 |
| 10.8 | 0.07 | 0.08 | -0.09 | -0.04 | 0.14 | -0.06 | 4.04 | 4.42 | 4.06 | -0.06 | 0.10 | -0.13 | 1.448 | 1.441 | 157.76 | 28.3 |
| 10.9 | -0.09 | -0.22 | -0.20 | 0.01 | 0.11 | 0.08 | 3.62 | 3.99 | 3.96 | -0.02 | 0.11 | 0.06 | 1.359 | 1.419 | 156.76 | 28.3 |
| 11.0 | -0.32 | -0.43 | -0.62 | 0.03 | -0.01 | -0.08 | 3.90 | 3.92 | 3.86 | -0.01 | 0.09 | -0.01 | 1.316 | 1.479 | 164.90 | 30.3 |
| 11.1 | -0.37 | -0.58 | -0.67 | 0.08 | 0.08 | 0.10 | 3.39 | 3.54 | 3.54 | 0.05 | 0.04 | -0.12 | 1.223 | 1.427 | 160.53 | 29.9 |
| 11.2 | -0.41 | -0.72 | -0.70 | 0.00 | 0.13 | 0.11 | 3.31 | 3.44 | 3.43 | 0.01 | 0.12 | -0.09 | 1.191 | 1.425 | 161.75 | 30.3 |
| 11.3 | -0.44 | -0.37 | -0.68 | 0.01 | 0.05 | 0.02 | 3.16 | 3.15 | 3.10 | -0.10 | 0.07 | -0.02 | 1.158 | 1.356 | 155.26 | 28.7 |
| 11.4 | -0.44 | -0.58 | -0.50 | -0.05 | 0.02 | -0.06 | 2.92 | 2.97 | 2.88 | 0.09 | 0.01 | -0.08 | 1.110 | 1.318 | 152.24 | 28.3 |
| 11.5 | -0.49 | -0.72 | -0.71 | 0.01 | 0.06 | 0.14 | 2.78 | 2.64 | 2.72 | -0.11 | 0.09 | -0.04 | 1.036 | 1.309 | 152.60 | 29.3 |
| 11.6 | -0.37 | -0.49 | -0.56 | 0.04 | 0.06 | 0.07 | 2.63 | 2.65 | 2.51 | 0.04 | 0.06 | -0.04 | 1.040 | 1.248 | 146.73 | 27.3 |
| 11.7 | -0.24 | -0.61 | -0.42 | -0.03 | 0.01 | 0.03 | 2.37 | 2.46 | 2.47 | 0.02 | 0.09 | 0.12 | 1.011 | 1.203 | 142.62 | 26.4 |
| 11.8 | -0.24 | -0.38 | -0.32 | -0.07 | 0.04 | -0.05 | 2.44 | 2.30 | 2.37 | -0.01 | -0.05 | 0.03 | 1.019 | 1.164 | 139.17 | 25.0 |
| 11.9 | -0.20 | -0.41 | -0.32 | 0.00 | -0.03 | -0.01 | 2.39 | 2.32 | 2.41 | 0.02 | 0.03 | 0.04 | 1.020 | 1.162 | 140.15 | 24.9 |
| 12.0 | -0.11 | -0.27 | -0.21 | -0.01 | 0.03 | 0.03 | 2.30 | 2.18 | 2.23 | 0.04 | 0.03 | -0.01 | 1.013 | 1.105 | 134.40 | 23.2 |
| 12.1 | -0.09 | -0.20 | -0.20 | -0.05 | 0.01 | -0.07 | 2.32 | 2.21 | 2.25 | -0.02 | 0.01 | 0.04 | 1.026 | 1.102 | 135.21 | 22.9 |
| 12.2 | -0.04 | -0.16 | -0.06 | -0.07 | 0.00 | 0.01 | 2.26 | 2.21 | 2.27 | -0.05 | 0.06 | 0.00 | 1.040 | 1.081 | 133.65 | 22.0 |
| 12.3 | 0.03 | -0.11 | -0.12 | -0.03 | 0.03 | -0.07 | 2.19 | 2.08 | 2.22 | -0.05 | -0.05 | 0.04 | 1.024 | 1.056 | 131.63 | 21.4 |
| 12.4 | 0.07 | -0.03 | -0.08 | -0.05 | 0.05 | -0.03 | 2.21 | 2.08 | 2.24 | -0.02 | 0.07 | 0.03 | 1.040 | 1.047 | 131.53 | 20.9 |
| 12.5 | -0.04 | -0.10 | -0.05 | -0.01 | -0.05 | -0.03 | 2.19 | 2.19 | 2.21 | -0.10 | 0.06 | -0.05 | 1.033 | 1.064 | 134.77 | 21.5 |
| 12.6 | 0.02 | -0.09 | -0.20 | -0.05 | -0.02 | 0.01 | 2.17 | 2.10 | 2.30 | -0.04 | 0.06 | -0.04 | 1.026 | 1.068 | 136.45 | 21.8 |
| 12.7 | 0.05 | -0.10 | -0.15 | -0.02 | -0.02 | 0.01 | 2.20 | 2.04 | 2.15 | -0.12 | 0.06 | 0.00 | 1.016 | 1.048 | 134.93 | 21.3 |
| 12.8 | 0.04 | 0.03 | -0.12 | 0.10 | -0.07 | -0.06 | 2.12 | 1.99 | 2.07 | -0.12 | 0.05 | -0.03 | 1.011 | 1.020 | 132.29 | 20.5 |
| 12.9 | 0.03 | 0.00 | -0.13 | 0.05 | -0.01 | -0.06 | 2.26 | 2.18 | 2.13 | -0.02 | 0.03 | -0.01 | 1.038 | 1.055 | 137.96 | 21.2 |
| 13.0 | -0.09 | -0.12 | -0.18 | -0.01 | -0.08 | 0.04 | 2.20 | 2.00 | 1.98 | -0.05 | 0.00 | -0.02 | 0.983 | 1.048 | 138.03 | 21.8 |
| 13.1 | -0.10 | 0.03 | -0.13 | -0.06 | 0.00 | 0.01 | 2.22 | 2.24 | 2.16 | -0.03 | -0.05 | -0.04 | 1.035 | 1.067 | 141.66 | 21.6 |
| 13.2 | -0.04 | -0.19 | -0.23 | 0.03 | 0.03 | 0.02 | 2.04 | 2.12 | 2.01 | -0.13 | -0.06 | -0.02 | 0.977 | 1.052 | 140.80 | 22.1 |
| 13.3 | -0.18 | -0.27 | -0.16 | 0.07 | 0.04 | -0.04 | 2.14 | 1.90 | 1.90 | 0.06 | -0.06 | 0.00 | 0.945 | 1.048 | 141.24 | 22.6 |
| 13.4 | -0.23 | -0.17 | -0.28 | 0.05 | 0.05 | 0.04 | 2.02 | 1.93 | 1.93 | -0.02 | -0.02 | -0.02 | 0.935 | 1.047 | 142.26 | 22.8 |
| 13.5 | -0.15 | -0.15 | -0.18 | 0.04 | 0.11 | 0.05 | 1.88 | 1.78 | 1.76 | 0.00 | -0.03 | -0.04 | 0.909 | 0.994 | 136.06 | 21.5 |
| 13.6 | -0.18 | -0.10 | -0.26 | 0.08 | 0.10 | 0.03 | 1.94 | 1.86 | 1.88 | 0.07 | 0.08 | 0.09 | 0.927 | 1.019 | 140.50 | 22.1 |
| 13.7 | -0.10 | -0.16 | -0.27 | 0.01 | 0.09 | -0.06 | 1.80 | 1.74 | 1.72 | 0.09 | 0.05 | 0.04 | 0.891 | 0.985 | 136.80 | 21.7 |
| 13.8 | -0.34 | -0.18 | -0.30 | -0.01 | 0.03 | -0.01 | 1.81 | 1.70 | 1.61 | 0.05 | 0.05 | 0.00 | 0.852 | 1.000 | 139.84 | 23.1 |
| 13.9 | -0.29 | -0.26 | -0.22 | -0.07 | 0.04 | -0.03 | 1.67 | 1.67 | 1.58 | 0.00 | -0.02 | 0.04 | 0.838 | 0.979 | 137.91 | 22.7 |
| 14.0 | -0.09 | -0.21 | -0.24 | -0.02 | 0.04 | 0.00 | 1.57 | 1.55 | 1.51 | -0.04 | 0.02 | -0.06 | 0.830 | 0.931 | 132.17 | 21.3 |
| 14.1 | -0.17 | -0.15 | -0.16 | -0.02 | 0.02 | 0.04 | 1.60 | 1.56 | 1.51 | -0.01 | 0.05 | 0.01 | 0.838 | 0.929 | 132.71 | 21.0 |
| 14.2 | -0.16 | -0.16 | -0.18 | 0.01 | 0.04 | -0.03 | 1.49 | 1.54 | 1.45 | 0.01 | 0.03 | 0.01 | 0.817 | 0.913 | 131.38 | 21.0 |
| 14.3 | -0.08 | -0.16 | -0.12 | 0.00 | 0.03 | -0.02 | 1.47 | 1.50 | 1.41 | 0.01 | 0.09 | 0.00 | 0.819 | 0.890 | 128.99 | 20.2 |
| 14.4 | -0.10 | -0.18 | -0.11 | -0.03 | 0.01 | 0.00 | 1.53 | 1.45 | 1.38 | 0.00 | 0.03 | -0.03 | 0.815 | 0.891 | 130.05 | 20.3 |
| 14.5 | -0.14 | -0.11 | -0.08 | -0.02 | 0.00 | -0.01 | 1.47 | 1.38 | 1.42 | 0.00 | 0.06 | -0.02 | 0.813 | 0.877 | 128.89 | 19.8 |
| 14.6 | -0.11 | -0.14 | -0.11 | -0.03 | -0.01 | 0.00 | 1.39 | 1.38 | 1.36 | -0.05 | 0.05 | 0.01 | 0.793 | 0.867 | 128.23 | 20.0 |
| 14.7 | -0.11 | -0.09 | -0.14 | 0.04 | 0.04 | -0.01 | 1.26 | 1.26 | 1.28 | -0.01 | 0.04 | -0.04 | 0.761 | 0.833 | 124.10 | 19.8 |
| 14.8 | -0.03 | -0.04 | -0.07 | -0.01 | 0.02 | 0.02 | 1.24 | 1.24 | 1.24 | 0.02 | 0.08 | -0.01 | 0.773 | 0.802 | 120.29 | 18.4 |
| 14.9 | 0.00 | -0.04 | -0.04 | -0.02 | -0.02 | 0.03 | 1.26 | 1.23 | 1.19 | -0.03 | 0.05 | 0.03 | 0.775 | 0.792 | 119.57 | 18.0 |
| 15.0 | 0.02 | -0.01 | -0.01 | 0.02 | -0.01 | 0.00 | 1.17 | 1.15 | 1.14 | -0.01 | 0.04 | 0.07 | 0.761 | 0.759 | 115.45 | 17.3 |
| 15.1 | 0.07 | 0.05 | -0.06 | 0.00 | 0.01 | -0.05 | 1.17 | 1.12 | 1.16 | -0.01 | 0.04 | 0.01 | 0.766 | 0.750 | 114.80 | 16.8 |
| 15.2 | 0.08 | 0.09 | 0.02 | 0.03 | -0.02 | -0.02 | 1.13 | 1.18 | 1.07 | -0.01 | 0.03 | 0.01 | 0.773 | 0.729 | 112.34 | 15.9 |
| 15.5 | 0.17 | 0.14 | 0.10 | 0.02 | 0.00 | -0.02 | 1.07 | 0.99 | 0.95 | 0.02 | 0.03 | 0.01 | 0.759 | 0.663 | 104.18 | 14.1 |
| 16.0 | 0.38 | 0.35 | 0.34 | -0.01 | 0.03 | -0.02 | 0.95 | 0.95 | 0.89 | 0.02 | 0.02 | -0.06 | 0.821 | 0.565 | 91.63 | 9.7 |
| 16.5 | 0.63 | 0.58 | 0.64 | -0.03 | 0.02 | 0.02 | 0.90 | 0.81 | 0.80 | -0.01 | 0.00 | -0.01 | 0.911 | 0.461 | 77.15 | 5.7 |
| 17.0 | 1.47 | 1.23 | 1.20 | -0.05 | 0.09 | 0.02 | 0.96 | 0.98 | 0.92 | 0.04 | 0.05 | -0.01 | 1.205 | 0.394 | 67.95 | 4.0 |
| 17.5 | 1.23 | 0.92 | 1.55 | -0.04 | -0.05 | 0.03 | 2.61 | 2.45 | 2.01 | 0.00 | 0.06 | 0.09 | 1.396 | 0.845 | 149.80 | 13.6 |
| 18.0 | 0.08 | 0.20 | 0.18 | 0.08 | -0.25 | -0.03 | 2.31 | 2.20 | 2.35 | 0.05 | 0.04 | -0.16 | 1.106 | 1.034 | 188.61 | 19.7 |
| 18.5 | -0.20 | -0.23 | -0.21 | -0.08 | 0.06 | 0.17 | 1.83 | 2.01 | 2.16 | -0.02 | -0.05 | 0.03 | 0.948 | 1.055 | 197.88 | 22.8 |
| 19.0 | -0.51 | -0.61 | -0.81 | 0.05 | 0.08 | 0.07 | 1.86 | 1.74 | 1.61 | -0.06 | 0.03 | 0.07 | 0.778 | 1.118 | 215.23 | 29.7 |
| 19.5 | -0.78 | -0.72 | -0.69 | 0.00 | -0.03 | -0.06 | 0.97 | 0.92 | 0.87 | -0.04 | 0.04 | -0.03 | 0.472 | 0.974 | 192.50 | 39.4 |
| 20.0 | -0.44 | -0.39 | -0.39 | 0.01 | -0.02 | -0.01 | 0.72 | 0.68 | 0.75 | 0.03 | -0.02 | -0.02 | 0.458 | 0.783 | 158.79 | 33.2 |
| 20.5 | -0.33 | -0.25 | -0.34 | 0.02 | 0.01 | 0.00 | 0.62 | 0.68 | 0.68 | 0.01 | -0.02 | 0.00 | 0.458 | 0.720 | 149.50 | 30.8 |
| 21.0 | -0.21 | -0.11 | -0.22 | -0.01 | 0.01 | 0.01 | 0.57 | 0.65 | 0.60 | 0.01 | 0.01 | 0.00 | 0.477 | 0.639 | 135.96 | 26.5 |
| 21.5 | -0.17 | -0.16 | -0.19 | 0.02 | -0.02 | -0.01 | 0.52 | 0.61 | 0.56 | -0.02 | 0.01 | 0.00 | 0.457 | 0.618 | 134.60 | 27.1 |
| 22.0 | -0.10 | -0.12 | -0.14 | -0.01 | 0.01 | 0.00 | 0.45 | 0.48 | 0.46 | 0.01 | 0.01 | 0.00 | 0.424 | 0.546 | 121.83 | 27.1 |
| 22.5 | -0.07 | -0.10 | -0.10 | -0.01 | 0.00 | 0.00 | 0.39 | 0.40 | 0.38 | 0.00 | 0.00 | -0.01 | 0.393 | 0.496 | 113.14 | 28.1 |

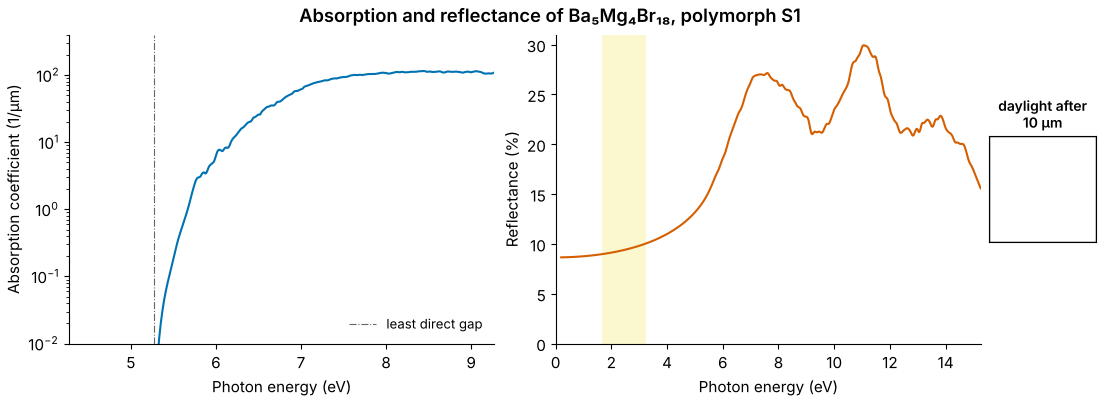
The absorption coefficient of the mean permittivity (left), and the reflectance face on as a mean over polarisations, smoothed by 0.05 eV (middle), moved up by 0.50 eV to HSE06's gap. Yellow marks the visible range. The square is the colour of daylight after 10 µm of the crystal, with no loss to reflection.

Daylight that has passed 10 µm of the crystal has the CIELAB coordinates L* 100, a* 0, b* 0, which is colourless. With no shift it has L* 100, a* 0, b* 0, which is colourless. Daylight and the eye are the CIE's standards, D65 and the observer of 1931.

These are the most prominent peaks of the mean ε₂ between bands below 15 eV, after smoothing by 0.1 eV. The shares are those of the transitions within 0.25 eV of each, by the shells on which they start and end.

| Energy (eV) | ε₂ | Largest shares |
| --- | --- | --- |
| 7.56 | 6.03 | Br p → Ba d 53%, Br p → Br p 15% and Br p → Br d 11% |

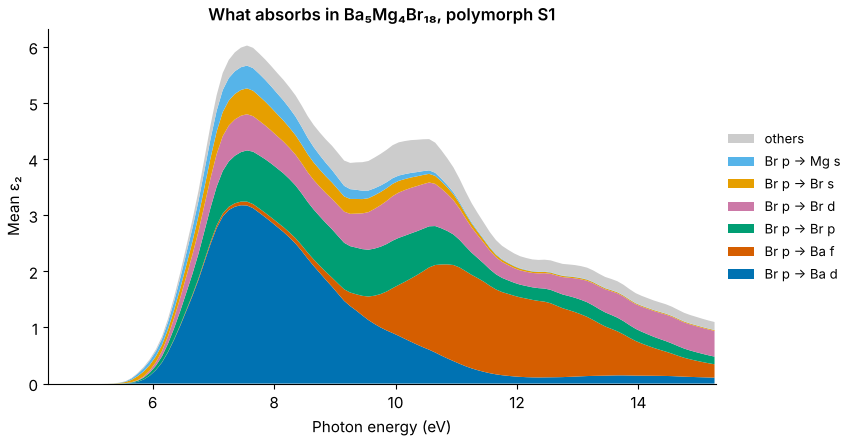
The mean ε₂, moved up by 0.50 eV to HSE06's gap, smoothed by 0.1 eV and split by the shells on which its transitions start and end. The shares are those at the coarser mesh's points, by the states' weights in the atoms' spheres.

#### Energy loss and films

A fast electron loses energy in proportion to −Im(1/ε), which peaks at a plasmon, where ε₁ passes through zero. A peak at which ε₁ stays far from zero comes from transitions between bands, and the main plasmon can lie above the range shown. Local fields, which are left out, move such peaks, and transitions above 30 eV count here only by their static part. The curve is highest near the end of its range, and isn't reliable there, since local fields can damp such a rise strongly and the calculated bands are running out.

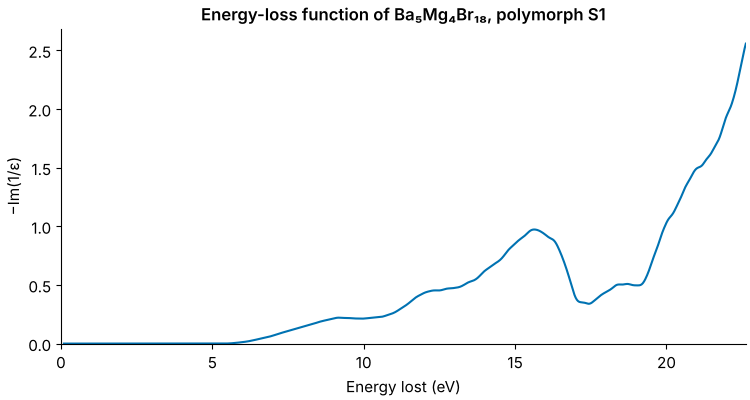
The loss function of the mean permittivity, as fast electrons would see it at small angles, moved up by 0.50 eV to HSE06's gap, smoothed by 0.1 eV.

| Peak (eV) | −Im(1/ε) | ε₁ there | ε₂ there |
| --- | --- | --- | --- |
| 15.64 | 0.97 | 0.21 | 0.98 |

A free-standing film of thickness d passes the share |(1 − r²) e^(iδ) / (1 − r² e^(2iδ))|² of the light, with r = (√ε − 1)/(√ε + 1) and δ = 2π √ε d/λ. The table gives it in %, for the mean permittivity.

| Wavelength (nm) | 50 nm | 200 nm | 1000 nm |
| --- | --- | --- | --- |
| 193 | 18.4 | 0.9 | 0.0 |
| 248 | 89.1 | 59.5 | 74.1 |
| 355 | 66.6 | 85.7 | 99.4 |
| 405 | 67.5 | 94.9 | 67.6 |
| 486 | 71.1 | 69.0 | 83.3 |
| 589 | 76.1 | 80.0 | 74.0 |
| 656 | 79.0 | 93.0 | 76.0 |
| 1064 | 89.8 | 77.8 | 70.5 |
| 1550 | 94.7 | 70.6 | 73.8 |
| 2500 | 97.9 | 79.1 | 70.8 |

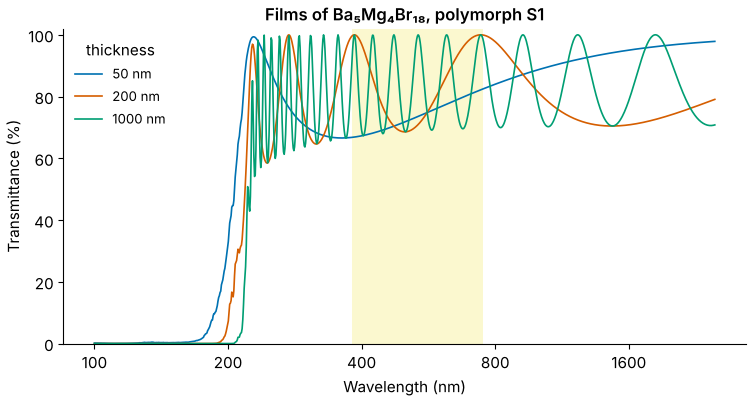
The transmittance of free-standing films of fine grains, with their interference fringes, moved up by 0.50 eV to HSE06's gap. Yellow marks the visible range.

#### Refractive index

Under the gap the principal indices are the roots of the tensor's eigenvalues, and the birefringence is the greatest less the least. The lattice's part, which lowers the index in the infrared, is left out.

| Wavelength (nm) | Least | Middle | Greatest | Mean | Birefringence |
| --- | --- | --- | --- | --- | --- |
| 248 | 2.129 | 2.140 | 2.148 | 2.139 | 0.018 |
| 355 | 1.939 | 1.947 | 1.953 | 1.946 | 0.014 |
| 405 | 1.909 | 1.917 | 1.923 | 1.916 | 0.013 |
| 486 | 1.881 | 1.889 | 1.894 | 1.888 | 0.013 |
| 589 | 1.863 | 1.870 | 1.876 | 1.870 | 0.013 |
| 656 | 1.856 | 1.863 | 1.868 | 1.862 | 0.013 |
| 1064 | 1.837 | 1.845 | 1.850 | 1.844 | 0.012 |
| 1550 | 1.832 | 1.839 | 1.844 | 1.838 | 0.012 |
| 2500 | 1.829 | 1.836 | 1.841 | 1.835 | 0.012 |
| 5000 | 1.827 | 1.834 | 1.839 | 1.834 | 0.012 |

The Abbe number is (n₅₈₉ − 1)/(n₄₈₆ − n₆₅₆) = 0.8695/0.02611 = 33. Infrared phonons and excitons, which are missing, would both lower it.

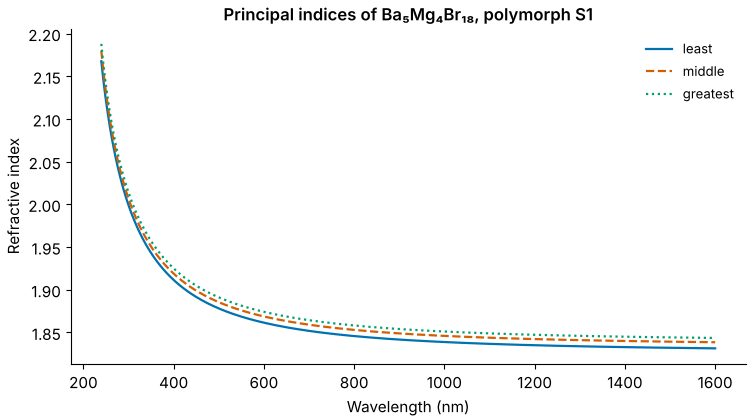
The three principal refractive indices where the crystal doesn't absorb by direct transitions, moved up by 0.50 eV to HSE06's gap. The lattice's part is left out.

Up to 3.95 eV the mean permittivity fits Sellmeier's form n² = 1.6202 + 1.7405 λ²/(λ² − 0.02486), with λ in µm, and misses by 1.7e-04 as a root mean square. From it come the group index, n − λ dn/dλ, and the dispersion of the group velocity, λ³/(2πc²) d²n/dλ². The lattice's part, which turns the dispersion negative in the infrared, is left out.

| Wavelength (nm) | Index | Group index | Dispersion (fs²/mm) |
| --- | --- | --- | --- |
| 355 | 1.946 | 2.220 | 661 |
| 405 | 1.916 | 2.107 | 496 |
| 486 | 1.888 | 2.009 | 355 |
| 589 | 1.870 | 1.947 | 264 |
| 656 | 1.862 | 1.923 | 227 |
| 1064 | 1.844 | 1.866 | 126 |
| 1550 | 1.838 | 1.848 | 83 |
| 2500 | 1.835 | 1.839 | 51 |

#### Excitons

The band structure's run gave the edges' curvatures along x, y and z, as inverse masses in units of the free electron's: 1.711, 0.126, 0.010 for holes and 2.793, 2.803, 2.688 for electrons. Their means are 0.616 and 2.761, so the reduced mass is μ = 1/(0.616 + 2.761) = 0.296. With the electronic permittivity ε = 3.36, the hydrogen model binds an exciton by 13.606 eV × μ/ε² = 357 meV, at a radius of 0.529 Å × ε/μ = 6.0 Å. That radius is under 8 Å, the least at which the model is trusted here, so the number only says that the exciton is tightly bound.

#### Error bars

Each value was found again from the coarser mesh's spectrum, and with the gap raised by its own error bar. Its error bar is the root of the sum of the two changes' squares. That covers the sampling of the Brillouin zone alone. The last column has each value with r²SCAN+rVV10's own gap, and so shows how much it hangs on the functional. Neither covers excitons, local fields or the lattice's motion.

|  | Finer mesh | Coarser mesh | Gap raised by its error bar | ± | With no shift |
| --- | --- | --- | --- | --- | --- |
| Mean electronic permittivity after the shift | 3.361 | 3.414 | 3.347 | 0.055 | 3.493 |
| Least principal permittivity | 3.337 | 3.394 | 3.324 | 0.059 | 3.468 |
| Greatest principal permittivity | 3.381 | 3.435 | 3.368 | 0.056 | 3.516 |
| Mean index at 589 nm | 1.8695 | 1.8846 | 1.8652 | 0.0157 | 1.9126 |
| Birefringence at 589 nm without local fields | 0.0127 | 0.0115 | 0.0127 | 0.0013 | 0.0134 |
| Abbe number | 33.3 | 33.4 | 33.8 | 0.5 | 28.8 |
| Energy at which absorption first reaches 1 per µm (eV) | 5.669 | 5.529 | 5.723 | 0.150 | 5.175 |
| Absorption 0.5 eV above the least direct gap (1/µm) | 2.83 | 5.31 | 2.86 | 2.48 | 2.58 |
| Absorption 1 eV above the least direct gap (1/µm) | 14.56 | 12.86 | 14.70 | 1.71 | 13.35 |
| Reflectance at 589 nm (%) | 9.18 | 9.40 | 9.12 | 0.23 | 9.82 |

The error bar of HSE06's gaps is the 0.0550 eV between its two meshes, and covers the mesh alone.

#### Limits

The shift rests on HSE06. Another hybrid can give another gap, which the error bars don't cover.

The exciton's radius is too small for the hydrogen model, so its binding is only a rough size.

Local fields differ between the axes, so they can change the birefringence by far more than its error bar here. A self-consistent response to a field includes them, and this spectrum doesn't.



## Molecular dynamics of Ba5Mg4Br18, polymorph S1

Classical molecular dynamics in a learned interatomic potential, by velocity Verlet with stochastic rescaling of the velocities and of the cell, which sample the constant-temperature, constant-pressure ensemble. It asks whether the structure survives heat, where it melts, and how its atoms move. The nuclei are classical, which overstates the heat capacity and the expansion of light or stiffly bound atoms near room temperature, and understates their motion. The potential has no explicit electrons. The runs last tens of picoseconds in small boxes, so surviving them shows that nothing happens quickly, and says nothing of slow decomposition.

### The box

Relaxed again in the learned potential, the cell has 27 atoms, with a = 6.979, b = 8.133 and c = 15.563 Å, α = 77.8°, β = 79.6° and γ = 89.7°. Its volume is 31.433 Å³ per atom, 1.1% less than in r²SCAN+rVV10. This is the smallest cell with its shortest edges, and all directions below refer to it.

| Atom | Element | x | y | z |
| --- | --- | --- | --- | --- |
| 1 | Mg | 0.0580 | 0.6667 | 0.8985 |
| 2 | Mg | 0.7071 | 0.2963 | 0.5579 |
| 3 | Mg | 0.2621 | 0.2287 | 0.4386 |
| 4 | Mg | 0.4021 | 0.0354 | 0.2320 |
| 5 | Br | 0.0524 | 0.4618 | 0.5060 |
| 6 | Br | 0.0751 | 0.6135 | 0.0660 |
| 7 | Br | 0.6053 | 0.3894 | 0.4035 |
| 8 | Br | 0.7253 | 0.8231 | 0.9312 |
| 9 | Br | 0.2085 | 0.3054 | 0.2756 |
| 10 | Br | 0.6190 | 0.7622 | 0.2074 |
| 11 | Br | 0.7326 | 0.2043 | 0.2073 |
| 12 | Br | 0.5373 | 0.5806 | 0.6003 |
| 13 | Br | 0.3920 | 0.5130 | 0.8674 |
| 14 | Br | 0.1140 | 0.8356 | 0.2406 |
| 15 | Br | 0.8739 | 0.3654 | 0.9278 |
| 16 | Br | 0.0443 | 0.7204 | 0.7255 |
| 17 | Br | 0.2396 | 0.9754 | 0.8651 |
| 18 | Br | 0.3693 | 0.9337 | 0.4096 |
| 19 | Br | 0.7394 | 0.2147 | 0.7257 |
| 20 | Br | 0.3968 | 0.1354 | 0.0604 |
| 21 | Br | 0.3623 | 0.1145 | 0.6033 |
| 22 | Br | 0.8858 | 0.0263 | 0.5203 |
| 23 | Ba | 0.9517 | 0.0069 | 0.0607 |
| 24 | Ba | 0.5237 | 0.5008 | 0.0831 |
| 25 | Ba | 0.6017 | 0.8370 | 0.7307 |
| 26 | Ba | 0.1712 | 0.3398 | 0.7393 |
| 27 | Ba | 0.7761 | 0.7628 | 0.4000 |

It was repeated 3×2×2 times, which gives 324 atoms and a box 15.9 Å wide at its narrowest. The time step was 3 fs, set by the lightest atom.

### Heating until it flows

Three independent runs began at 100 K and were heated at 20 K/ps at zero pressure, with the cell free to change size and shape. The first run's table has every element. Each row is a mean over 2 ps. An element's order is the projection of its 20 strongest Bragg amplitudes on those of the crystal at rest, Re Σ F(hkl) F₀(hkl)* / Σ |F₀(hkl)|². Vibration lowers it gently, and melting takes it to 0. Its move is the mean squared shift, in Å², of its atoms' mean positions since two rows before. The order counts as lost from where its mean over the atoms stays under 0.25, which sliding layers or turning groups can bring about too. The box flows from where every element's move stays over 1.5 Å².

| T (K) | Enthalpy (meV/atom) | V (Å³/atom) | Mg order | Br order | Ba order | Mean order | Mg move | Br move | Ba move |
| --- | --- | --- | --- | --- | --- | --- | --- | --- | --- |
| 120 | 0.0 | 31.708 | 0.98 | 0.97 | 0.99 | 0.97 | 0.00 | 0.00 | 0.00 |
| 160 | 9.1 | 31.834 | 0.98 | 0.96 | 0.98 | 0.97 | 0.00 | 0.00 | 0.00 |
| 199 | 21.0 | 32.070 | 0.97 | 0.95 | 0.97 | 0.96 | 0.00 | 0.00 | 0.00 |
| 239 | 30.3 | 32.037 | 0.97 | 0.94 | 0.97 | 0.95 | 0.00 | 0.00 | 0.00 |
| 279 | 42.5 | 32.228 | 0.96 | 0.93 | 0.96 | 0.94 | 0.00 | 0.00 | 0.00 |
| 319 | 52.1 | 32.281 | 0.96 | 0.92 | 0.95 | 0.93 | 0.00 | 0.00 | 0.00 |
| 358 | 60.3 | 32.240 | 0.95 | 0.91 | 0.96 | 0.93 | 0.00 | 0.00 | 0.00 |
| 398 | 71.7 | 32.443 | 0.94 | 0.90 | 0.95 | 0.92 | 0.01 | 0.01 | 0.01 |
| 438 | 83.8 | 32.369 | 0.94 | 0.89 | 0.94 | 0.91 | 0.01 | 0.01 | 0.01 |
| 478 | 97.8 | 32.569 | 0.92 | 0.87 | 0.93 | 0.89 | 0.01 | 0.01 | 0.01 |
| 518 | 107.5 | 32.693 | 0.91 | 0.86 | 0.93 | 0.88 | 0.01 | 0.01 | 0.01 |
| 557 | 116.8 | 32.846 | 0.90 | 0.84 | 0.92 | 0.87 | 0.01 | 0.01 | 0.01 |
| 597 | 126.3 | 32.983 | 0.91 | 0.86 | 0.91 | 0.87 | 0.01 | 0.01 | 0.01 |
| 637 | 139.1 | 33.328 | 0.90 | 0.82 | 0.92 | 0.85 | 0.01 | 0.01 | 0.01 |
| 677 | 149.9 | 33.344 | 0.89 | 0.82 | 0.91 | 0.84 | 0.02 | 0.02 | 0.02 |
| 716 | 159.4 | 33.324 | 0.88 | 0.81 | 0.89 | 0.84 | 0.02 | 0.02 | 0.02 |
| 756 | 173.2 | 33.285 | 0.88 | 0.80 | 0.89 | 0.83 | 0.03 | 0.02 | 0.03 |
| 796 | 190.7 | 33.703 | 0.88 | 0.78 | 0.88 | 0.82 | 0.02 | 0.02 | 0.03 |
| 836 | 200.7 | 33.885 | 0.85 | 0.76 | 0.87 | 0.79 | 0.03 | 0.03 | 0.07 |
| 876 | 212.3 | 33.924 | 0.85 | 0.74 | 0.86 | 0.78 | 0.04 | 0.04 | 0.06 |
| 915 | 223.6 | 34.652 | 0.82 | 0.72 | 0.84 | 0.76 | 0.06 | 0.05 | 0.10 |
| 955 | 226.4 | 34.305 | 0.84 | 0.72 | 0.84 | 0.76 | 0.09 | 0.05 | 0.08 |
| 995 | 249.2 | 34.963 | 0.80 | 0.68 | 0.81 | 0.72 | 0.08 | 0.06 | 0.06 |
| 1035 | 263.8 | 34.743 | 0.78 | 0.65 | 0.79 | 0.70 | 0.09 | 0.07 | 0.08 |
| 1074 | 269.9 | 34.619 | 0.78 | 0.66 | 0.79 | 0.70 | 0.08 | 0.06 | 0.06 |
| 1114 | 279.8 | 34.987 | 0.78 | 0.65 | 0.80 | 0.70 | 0.09 | 0.09 | 0.10 |
| 1154 | 298.7 | 34.881 | 0.77 | 0.63 | 0.79 | 0.68 | 0.22 | 0.09 | 0.10 |
| 1194 | 326.1 | 35.677 | 0.74 | 0.54 | 0.71 | 0.60 | 0.46 | 0.15 | 0.27 |
| 1234 | 339.0 | 35.920 | 0.64 | 0.45 | 0.62 | 0.51 | 0.51 | 0.32 | 0.84 |
| 1273 | 368.2 | 36.858 | 0.53 | 0.41 | 0.56 | 0.45 | 1.41 | 0.72 | 0.98 |
| 1313 | 399.8 | 38.100 | 0.42 | 0.26 | 0.42 | 0.31 | 2.73 | 1.63 | 1.94 |
| 1353 | 433.3 | 39.807 | 0.21 | 0.08 | 0.21 | 0.12 | 3.21 | 3.33 | 3.14 |
| 1393 | 471.4 | 41.511 | 0.14 | 0.00 | 0.08 | 0.04 | 6.17 | 7.27 | 5.51 |
| 1433 | 495.5 | 42.470 | 0.05 | -0.02 | 0.01 | -0.01 | 10.58 | 11.93 | 7.89 |
| 1472 | 493.5 | 43.102 | 0.02 | 0.00 | 0.03 | 0.01 | 13.07 | 15.66 | 11.11 |
| 1512 | 504.7 | 41.837 | 0.00 | 0.00 | 0.02 | 0.00 | 10.29 | 12.50 | 9.44 |

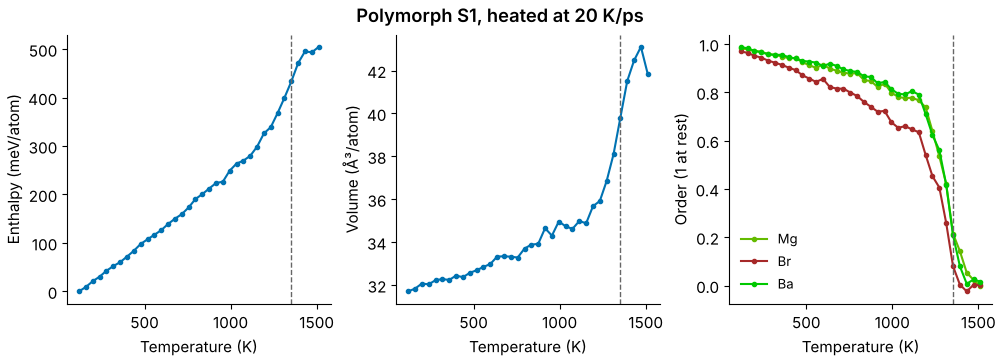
The enthalpy (from the first point), volume and each element's order as polymorph S1 is heated at 20 K/ps in the learned potential. The dashed line, at 1353 K, is where the order's mean over the atoms falls under 0.25 for good.

Heated at 20 K/ps, the crystal lost its order at about 1353 K, and all its atoms flowed from about 1313 K. A perfect crystal with no surface superheats at this rate, so it would melt below where it flowed.

Another run, with the order's mean over the atoms, and the least move among the elements:

| T (K) | Enthalpy (meV/atom) | V (Å³/atom) | Mean order | Move |
| --- | --- | --- | --- | --- |
| 120 | 0.0 | 31.698 | 0.97 | 0.00 |
| 160 | 11.3 | 31.814 | 0.96 | 0.00 |
| 199 | 22.7 | 31.954 | 0.95 | 0.00 |
| 239 | 32.6 | 32.063 | 0.95 | 0.00 |
| 279 | 43.1 | 31.981 | 0.94 | 0.00 |
| 319 | 52.6 | 32.256 | 0.94 | 0.00 |
| 358 | 62.3 | 32.295 | 0.92 | 0.00 |
| 398 | 71.1 | 32.379 | 0.91 | 0.00 |
| 438 | 82.5 | 32.630 | 0.90 | 0.01 |
| 478 | 96.1 | 32.523 | 0.88 | 0.01 |
| 518 | 106.9 | 32.915 | 0.89 | 0.01 |
| 557 | 118.6 | 32.857 | 0.87 | 0.01 |
| 597 | 127.9 | 33.020 | 0.85 | 0.01 |
| 637 | 142.2 | 33.127 | 0.84 | 0.01 |
| 677 | 156.5 | 33.375 | 0.83 | 0.02 |
| 716 | 162.1 | 33.579 | 0.82 | 0.02 |
| 756 | 171.8 | 33.549 | 0.82 | 0.02 |
| 796 | 185.8 | 33.543 | 0.80 | 0.02 |
| 836 | 199.8 | 34.053 | 0.77 | 0.03 |
| 876 | 217.2 | 34.293 | 0.76 | 0.04 |
| 915 | 229.3 | 34.334 | 0.76 | 0.05 |
| 955 | 236.8 | 34.660 | 0.75 | 0.04 |
| 995 | 249.2 | 34.673 | 0.70 | 0.09 |
| 1035 | 262.1 | 34.463 | 0.71 | 0.07 |
| 1074 | 271.5 | 34.874 | 0.70 | 0.10 |
| 1114 | 295.7 | 35.083 | 0.66 | 0.10 |
| 1154 | 313.0 | 35.962 | 0.61 | 0.22 |
| 1194 | 314.1 | 36.344 | 0.57 | 0.43 |
| 1234 | 342.3 | 36.918 | 0.52 | 0.69 |
| 1273 | 376.1 | 37.179 | 0.41 | 0.73 |
| 1313 | 393.5 | 38.594 | 0.29 | 2.20 |
| 1353 | 428.1 | 39.058 | 0.12 | 3.30 |
| 1393 | 451.5 | 40.414 | 0.06 | 4.51 |
| 1433 | 472.4 | 41.488 | 0.05 | 5.79 |
| 1472 | 477.5 | 41.186 | 0.01 | 7.80 |
| 1512 | 491.4 | 40.920 | 0.00 | 10.25 |

Another run, with the order's mean over the atoms, and the least move among the elements:

| T (K) | Enthalpy (meV/atom) | V (Å³/atom) | Mean order | Move |
| --- | --- | --- | --- | --- |
| 120 | 0.0 | 31.690 | 0.97 | 0.00 |
| 160 | 8.5 | 31.859 | 0.96 | 0.00 |
| 199 | 19.3 | 31.918 | 0.96 | 0.00 |
| 239 | 31.2 | 31.919 | 0.95 | 0.00 |
| 279 | 39.8 | 32.000 | 0.94 | 0.00 |
| 319 | 50.0 | 32.067 | 0.93 | 0.00 |
| 358 | 61.8 | 32.239 | 0.92 | 0.00 |
| 398 | 72.9 | 32.488 | 0.91 | 0.01 |
| 438 | 85.9 | 32.405 | 0.90 | 0.01 |
| 478 | 96.9 | 32.458 | 0.88 | 0.01 |
| 518 | 102.7 | 32.694 | 0.88 | 0.01 |
| 557 | 121.1 | 33.026 | 0.86 | 0.01 |
| 597 | 128.7 | 32.966 | 0.86 | 0.01 |
| 637 | 140.7 | 33.093 | 0.85 | 0.01 |
| 677 | 143.5 | 32.952 | 0.85 | 0.02 |
| 716 | 161.0 | 33.434 | 0.83 | 0.02 |
| 756 | 175.0 | 33.573 | 0.82 | 0.02 |
| 796 | 183.2 | 33.661 | 0.82 | 0.02 |
| 836 | 206.9 | 34.188 | 0.79 | 0.02 |
| 876 | 209.3 | 34.322 | 0.78 | 0.04 |
| 915 | 235.4 | 34.734 | 0.72 | 0.06 |
| 955 | 240.9 | 34.754 | 0.71 | 0.05 |
| 995 | 256.4 | 34.961 | 0.71 | 0.07 |
| 1035 | 265.6 | 35.290 | 0.70 | 0.08 |
| 1074 | 288.8 | 35.795 | 0.61 | 0.18 |
| 1114 | 305.5 | 35.577 | 0.64 | 0.14 |
| 1154 | 305.7 | 35.177 | 0.62 | 0.16 |
| 1194 | 330.3 | 35.125 | 0.60 | 0.23 |
| 1234 | 327.5 | 35.402 | 0.57 | 0.30 |
| 1273 | 334.4 | 35.563 | 0.58 | 0.42 |
| 1313 | 348.3 | 35.940 | 0.55 | 0.65 |
| 1353 | 389.9 | 36.888 | 0.41 | 0.79 |
| 1393 | 428.5 | 38.382 | 0.19 | 2.57 |
| 1433 | 461.7 | 39.699 | 0.06 | 5.03 |
| 1472 | 492.7 | 41.538 | 0.01 | 7.20 |
| 1512 | 501.8 | 42.470 | 0.02 | 7.59 |
| 1552 | 513.8 | 43.055 | 0.01 | 9.20 |
| 1592 | 532.4 | 43.274 | 0.00 | 9.14 |

Read in the same way, the runs give:

| Run | Order lost (K) | Flows (K) |
| --- | --- | --- |
| 1 | 1353 | 1313 |
| 2 | 1353 | 1313 |
| 3 | 1393 | 1393 |

Over 3 independent heating runs the order was lost at 1366 ± 20 K. That error is the runs' scatter, and leaves out the potential's own. It is the standard error of the mean, or half the step between rows if that is larger.

### The crystal beside its own melt

A second copy of the box was melted, and cooled to 960 K. That melt and the crystal were each followed there for 8 ps at zero pressure. The enthalpy is from the crystal at rest. Errors are from five blocks, and are doubled, since blocks so short are correlated.

|  | Enthalpy (meV/atom) | V (Å³/atom) |
| --- | --- | --- |
| Crystal | 275.1 ± 4.4 | 34.694 ± 0.182 |
| Melt | 343.7 ± 3.0 | 38.203 ± 0.395 |

So the heat of melting at that temperature is 343.7 − 275.1 = 69 ± 5 meV per atom, and the volume changes by 38.203/34.694 − 1 = 10%. A melt that is thick at that temperature may not have had time to settle, which those errors leave out.

A surface takes away the barrier to melting, so such a melt was stacked on a slab of the crystal 42.9 Å thick, cut across the a axis where that leaves the least dipole. That gave 972 atoms, 67.6 Å long, with two interfaces of 518 Å². Copies settled for 4 ps at each temperature and then ran for 40 ps at zero pressure. Melting takes up heat and freezing gives it out, so the enthalpy shows which side grows. The table has it in meV per atom, from the mean of each run's first three values.

| Time (ps) | 760 K | 850 K | 950 K | 1040 K | 1140 K | 1230 K |
| --- | --- | --- | --- | --- | --- | --- |
| 1 | 1.7 | 1.2 | -1.5 | -0.8 | -5.7 | -8.1 |
| 3 | 1.1 | 1.2 | 0.1 | -2.5 | -2.1 | 2.1 |
| 5 | -2.7 | -2.4 | 1.5 | 3.3 | 7.8 | 6.0 |
| 7 | -8.0 | -4.0 | -5.1 | 2.0 | 4.7 | 10.5 |
| 9 | -11.3 | -3.7 | -6.9 | 9.1 | 8.2 | 18.6 |
| 11 | -8.0 | -5.6 | -0.8 | 7.1 | 5.1 | 33.0 |
| 13 | -7.4 | -5.8 | 1.0 | 13.5 | 9.6 | 33.3 |
| 15 | -5.4 | -3.2 | -2.7 | 13.8 | 15.7 | 34.1 |
| 17 | -9.1 | -9.9 | 6.7 | 13.1 | 18.8 | 27.8 |
| 19 | -13.0 | -11.8 | 7.8 | 10.4 | 10.6 | 24.4 |
| 21 | -13.0 | -7.0 | 5.2 | 6.0 | 19.3 | 22.0 |
| 23 | -12.3 | -4.3 | 5.9 | 13.0 | 17.4 | 25.0 |
| 25 | -7.7 | 0.8 | 9.6 | 15.7 | 22.7 | 26.7 |
| 27 | -13.0 | -1.8 | 14.9 | 26.7 | 15.9 | 26.0 |
| 29 | -15.0 | -8.0 | 13.1 | 22.7 | 18.9 | 15.5 |
| 31 | -9.4 | -4.6 | 14.0 | 21.1 | 22.1 | 20.6 |
| 33 | -14.8 | -5.7 | 8.1 | 28.3 | 26.7 | 25.3 |
| 35 | -13.9 | -3.6 | 10.2 | 32.7 | 18.4 | 19.3 |
| 37 | -14.1 | -0.6 | 19.5 | 32.0 | 22.4 | 25.6 |
| 39 | -14.0 | -6.3 | 22.2 | 31.8 | 23.0 | 23.7 |

The mean of the last three values, over the heat of melting of 69 meV per atom, is the run's rise, which is about the share of the box that melted between those times. It misses what melted sooner, so it can be small in a hot run whose slab has gone. Its error is from the scatter between successive values, taken 1.6 times since they are correlated. The table also gives the share of each element's atoms in the slab that ended within 1.5 Å of where they began, and the share of the melt's atoms within 0.7 Å of the crystal's lattice, carried on beyond its faces, at the start and at the end. A run melts if its rise is over 6% and over twice its error. If instead no element kept 30% of its places, its slab counts as gone, by melting while it settled, provided that a colder run melted. Otherwise it has only left its places, as sliding would do too. It grows if half the melt ends on the lattice, or if the enthalpy fell by 6% and the share on the lattice rose by 10 points, since a cold melt also gives out heat by relaxing.

| T (K) | Rise (%) | Mg kept (%) | Br kept (%) | Ba kept (%) | Melt on the lattice (%) | Verdict |
| --- | --- | --- | --- | --- | --- | --- |
| 760 | -20 ± 4 | 91 | 91 | 92 | 4 to 3 | steady |
| 850 | -5 ± 5 | 85 | 83 | 84 | 3 to 3 | steady |
| 950 | 25 ± 6 | 57 | 54 | 53 | 3 to 2 | melts |
| 1040 | 47 ± 6 | 6 | 9 | 8 | 3 to 2 | melts |
| 1140 | 31 ± 7 | 1 | 1 | 2 | 1 to 3 | melts |
| 1230 | 33 ± 8 | 1 | 0 | 0 | 2 to 2 | melts |

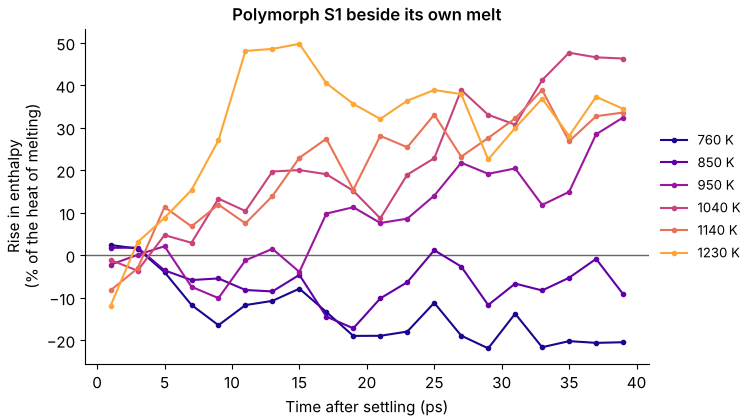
The enthalpy of a box of polymorph S1 and its melt against time, at 6 temperatures, from each run's start and as a share of the heat of melting. A rising line is melting, and a falling one is growth or a relaxing melt. A level line is a slab that neither melts nor grows, or one that has already gone.

Beside its own melt it melted from 950 K, and at 850 K did not clearly melt in 40 ps. It was never seen to grow, so the melting point may be well below 950 K, and below runs in which the slab stood. A complex crystal grows far more slowly than it melts, and a slab this thin can melt a little below the bulk. This is melting to a liquid of the same composition, and a real sample may first split into other compounds, which takes longer than any of these runs.

### Runs at fixed temperatures

Independent runs began from the crystal at rest. Each settled for 10 ps and was measured for 20 ps at zero pressure, and then ran for 20 ps in its mean cell with a weak thermostat, so that the vibrations are undisturbed. The temperatures were chosen from the runs above. The enthalpy is measured from the crystal at rest, and errors are from five blocks.

| T set (K) | T found (K) | Enthalpy (meV/atom) | V (Å³/atom) | a (Å) | b (Å) | c (Å) | α (°) | β (°) | γ (°) |
| --- | --- | --- | --- | --- | --- | --- | --- | --- | --- |
| 300 | 300 | 79.1 ± 1.1 | 32.189 ± 0.017 | 7.041 ± 0.012 | 8.189 ± 0.020 | 15.700 ± 0.046 | 77.54 ± 0.15 | 79.66 ± 0.18 | 89.38 ± 0.09 |
| 450 | 451 | 120.5 ± 0.4 | 32.652 ± 0.072 | 7.074 ± 0.009 | 8.236 ± 0.009 | 15.760 ± 0.010 | 77.93 ± 0.08 | 79.26 ± 0.15 | 89.50 ± 0.24 |
| 600 | 593 | 160.1 ± 0.9 | 33.049 ± 0.046 | 7.116 ± 0.002 | 8.209 ± 0.020 | 15.897 ± 0.017 | 78.23 ± 0.06 | 79.07 ± 0.14 | 88.97 ± 0.29 |
| 725 | 721 | 197.8 ± 2.6 | 33.539 ± 0.078 | 7.144 ± 0.025 | 8.275 ± 0.024 | 15.985 ± 0.018 | 77.86 ± 0.09 | 78.83 ± 0.21 | 89.55 ± 0.15 |
| 875 | 875 | 246.8 ± 0.8 | 34.278 ± 0.102 | 7.173 ± 0.018 | 8.225 ± 0.056 | 16.266 ± 0.096 | 79.19 ± 0.16 | 79.23 ± 0.49 | 89.00 ± 0.26 |

A run that is still changing shows a drift. These are successive tenths of each measured stretch, as the enthalpy in meV per atom and V in Å³ per atom.

| Tenth | 300 K | 450 K | 600 K | 725 K | 875 K |
| --- | --- | --- | --- | --- | --- |
| 1 | 83.0, 32.162 | 122.8, 32.920 | 159.5, 33.048 | 202.5, 33.864 | 250.1, 33.950 |
| 2 | 80.6, 32.082 | 121.0, 32.656 | 161.2, 33.136 | 190.6, 33.523 | 246.9, 33.905 |
| 3 | 76.3, 32.234 | 120.1, 32.538 | 160.0, 33.282 | 187.0, 33.475 | 246.9, 34.172 |
| 4 | 74.4, 32.140 | 118.2, 32.660 | 163.3, 33.083 | 191.7, 33.665 | 241.1, 34.460 |
| 5 | 80.3, 32.321 | 117.3, 32.787 | 154.9, 32.956 | 202.8, 33.847 | 249.0, 34.330 |
| 6 | 79.0, 32.098 | 123.8, 32.924 | 159.0, 32.975 | 190.7, 33.394 | 245.9, 34.117 |
| 7 | 80.6, 32.189 | 123.2, 32.588 | 160.8, 33.077 | 203.8, 33.124 | 249.5, 34.528 |
| 8 | 79.0, 32.244 | 118.1, 32.387 | 158.4, 32.776 | 205.7, 33.356 | 246.5, 34.568 |
| 9 | 79.5, 32.292 | 119.3, 32.578 | 161.0, 33.083 | 199.7, 33.354 | 244.6, 34.375 |
| 10 | 78.8, 32.127 | 120.7, 32.479 | 162.6, 33.072 | 203.3, 33.792 | 247.3, 34.379 |

Straight lines were put through the runs at 300, 450, 600, 725 and 875 K. They take the two coldest runs, and further ones for as long as the framework stands, no element diffuses and the relaxed frame stays within 3 meV per atom of the coldest's (below). A line's slope is Σ (T − T̄) y / Σ (T − T̄)², where T is the temperature found and Σ (T − T̄)² = 201796 K². With y = ln V, the volume's expansion is 21.691/201796 = 107 ± 7 × 10⁻⁶/K. The same for a, b and c gives 33 ± 5, 9 ± 11 and 60 ± 9 × 10⁻⁶/K. With y the enthalpy in meV, the heat capacity is 58630/201796 = 0.2905 meV/K per atom, or 3.37 ± 0.06 k. The errors are from the blocks' errors, or from the points' scatter about the line where that is larger. These are means over that range with classical nuclei, and a classical harmonic crystal has exactly 3 k.

### Whether it survives

The last frame of each run was relaxed at 0 K, cell and all. A crystal that only vibrated returns to its starting energy, one that gathered defects ends above it, and an end below it is a lower structure or distortion that this box can hold. The framework counts as standing if the order's mean over the atoms is over 0.2 and some element's is over 0.3.

| T (K) | Mg order | Br order | Ba order | Mean order | Relaxed energy (meV/atom) | Relaxed V (Å³/atom) | Atoms off their sites |
| --- | --- | --- | --- | --- | --- | --- | --- |
| 300 | 0.96 | 0.92 | 0.96 | 0.93 | 0.0 | 31.446 | 0 |
| 450 | 0.93 | 0.88 | 0.93 | 0.89 | 0.0 | 31.439 | 0 |
| 600 | 0.90 | 0.82 | 0.91 | 0.85 | 0.0 | 31.439 | 0 |
| 725 | 0.88 | 0.79 | 0.88 | 0.82 | 0.0 | 31.443 | 0 |
| 875 | 0.83 | 0.71 | 0.85 | 0.75 | 1.3 | 31.515 | 1 Br, 1 Ba |

The framework stood for 50 ps at 300, 450, 600, 725 and 875 K. Relaxed at 0 K, the last frame from 300, 450, 600 and 725 K returned to the starting structure. That from 875 K ended 1.3 meV per atom above the starting structure, with 2 atoms more than 0.7 Å from any starting site of their element. No element's own diffusion was resolved while the framework stood.

### Thermal motion

The atoms' paths were followed over the last 40 ps of each run.

The mean squared displacement of Mg, in Å²:

| Time (ps) | 300 K | 450 K | 600 K | 725 K | 875 K |
| --- | --- | --- | --- | --- | --- |
| 0.05 | 0.053 | 0.080 | 0.106 | 0.132 | 0.156 |
| 0.10 | 0.074 | 0.118 | 0.160 | 0.206 | 0.252 |
| 0.15 | 0.083 | 0.134 | 0.186 | 0.240 | 0.302 |
| 0.26 | 0.125 | 0.199 | 0.277 | 0.352 | 0.450 |
| 0.46 | 0.152 | 0.238 | 0.347 | 0.436 | 0.577 |
| 0.77 | 0.154 | 0.239 | 0.355 | 0.448 | 0.633 |
| 1.33 | 0.131 | 0.201 | 0.295 | 0.378 | 0.551 |
| 2.29 | 0.127 | 0.209 | 0.302 | 0.388 | 0.550 |
| 3.98 | 0.130 | 0.203 | 0.301 | 0.388 | 0.544 |
| 6.02 | 0.136 | 0.206 | 0.310 | 0.395 | 0.570 |
| 8.01 | 0.128 | 0.205 | 0.304 | 0.388 | 0.536 |
| 10.00 | 0.125 | 0.197 | 0.296 | 0.386 | 0.572 |
| 11.98 | 0.128 | 0.205 | 0.301 | 0.401 | 0.566 |
| 13.97 | 0.134 | 0.215 | 0.306 | 0.405 | 0.590 |
| 16.01 | 0.136 | 0.207 | 0.321 | 0.409 | 0.552 |

The mean squared displacement of Br, in Å²:

| Time (ps) | 300 K | 450 K | 600 K | 725 K | 875 K |
| --- | --- | --- | --- | --- | --- |
| 0.05 | 0.023 | 0.034 | 0.045 | 0.055 | 0.066 |
| 0.10 | 0.071 | 0.107 | 0.144 | 0.175 | 0.214 |
| 0.15 | 0.114 | 0.172 | 0.235 | 0.289 | 0.357 |
| 0.26 | 0.142 | 0.220 | 0.314 | 0.391 | 0.504 |
| 0.46 | 0.167 | 0.253 | 0.374 | 0.460 | 0.623 |
| 0.77 | 0.163 | 0.247 | 0.375 | 0.463 | 0.655 |
| 1.33 | 0.142 | 0.210 | 0.305 | 0.391 | 0.570 |
| 2.29 | 0.135 | 0.213 | 0.317 | 0.404 | 0.570 |
| 3.98 | 0.144 | 0.211 | 0.321 | 0.402 | 0.572 |
| 6.02 | 0.152 | 0.217 | 0.322 | 0.406 | 0.577 |
| 8.01 | 0.143 | 0.213 | 0.325 | 0.408 | 0.563 |
| 10.00 | 0.136 | 0.212 | 0.318 | 0.401 | 0.577 |
| 11.98 | 0.134 | 0.213 | 0.316 | 0.407 | 0.571 |
| 13.97 | 0.140 | 0.222 | 0.320 | 0.402 | 0.592 |
| 16.01 | 0.142 | 0.223 | 0.307 | 0.407 | 0.578 |

The mean squared displacement of Ba, in Å²:

| Time (ps) | 300 K | 450 K | 600 K | 725 K | 875 K |
| --- | --- | --- | --- | --- | --- |
| 0.05 | 0.014 | 0.020 | 0.027 | 0.033 | 0.040 |
| 0.10 | 0.045 | 0.068 | 0.091 | 0.111 | 0.137 |
| 0.15 | 0.080 | 0.122 | 0.164 | 0.200 | 0.249 |
| 0.26 | 0.129 | 0.200 | 0.276 | 0.341 | 0.434 |
| 0.46 | 0.167 | 0.257 | 0.376 | 0.463 | 0.622 |
| 0.77 | 0.155 | 0.238 | 0.362 | 0.457 | 0.656 |
| 1.33 | 0.132 | 0.196 | 0.280 | 0.370 | 0.562 |
| 2.29 | 0.123 | 0.197 | 0.298 | 0.388 | 0.570 |
| 3.98 | 0.133 | 0.199 | 0.298 | 0.380 | 0.573 |
| 6.02 | 0.144 | 0.205 | 0.305 | 0.386 | 0.572 |
| 8.01 | 0.136 | 0.194 | 0.306 | 0.386 | 0.560 |
| 10.00 | 0.127 | 0.195 | 0.291 | 0.369 | 0.581 |
| 11.98 | 0.125 | 0.205 | 0.306 | 0.385 | 0.546 |
| 13.97 | 0.131 | 0.206 | 0.300 | 0.383 | 0.575 |
| 16.01 | 0.132 | 0.210 | 0.291 | 0.390 | 0.585 |

U is the variance of an atom's position along one direction, for the atoms that kept to one site, with their mean position over each picosecond within 1 Å of it, and B = 8π²U is the thermal factor that diffraction would measure. Their errors are from the scatter among copies of one site, and from how far the run was off its temperature, and are doubled, since the copies don't move independently. The counts and the furthest move compare an atom's mean position in the last picosecond with that in the first, so they leave out vibration and fast turning. D is a sixth of the slope of the mean squared displacement, between a tenth and four tenths of the run. It is resolved if it's over three times its error, from resampling the atoms, and ten atoms went beyond 2 Å, or if it's over twice its error and five went beyond 6 Å. The element then diffuses if two went beyond 6 Å, and otherwise D is an upper limit. Short of that, it changes place if any atom went beyond 2 Å, and strays if over a quarter of its atoms didn't keep to one site. Otherwise it vibrates, off its site if half its atoms ended over 0.5 Å from any.

| T (K) | Element | Atoms | Kept one site | Median from a site (Å) | U (Å²) | B (Å²) | Over 2 Å | Over 6 Å | Furthest (Å) | D (cm²/s) | Verdict |
| --- | --- | --- | --- | --- | --- | --- | --- | --- | --- | --- | --- |
| 300 | Mg | 48 | 48 | 0.08 | 0.0219 ± 0.0005 | 1.73 ± 0.04 | 0 | 0 | 0.3 | not resolved | vibrates |
| 300 | Br | 216 | 216 | 0.08 | 0.0236 ± 0.0002 | 1.86 ± 0.02 | 0 | 0 | 0.3 | not resolved | vibrates |
| 300 | Ba | 60 | 60 | 0.09 | 0.0220 ± 0.0004 | 1.74 ± 0.03 | 0 | 0 | 0.3 | not resolved | vibrates |
| 450 | Mg | 48 | 48 | 0.11 | 0.0345 ± 0.0007 | 2.72 ± 0.05 | 0 | 0 | 0.3 | not resolved | vibrates |
| 450 | Br | 216 | 216 | 0.11 | 0.0361 ± 0.0004 | 2.85 ± 0.03 | 0 | 0 | 0.4 | not resolved | vibrates |
| 450 | Ba | 60 | 60 | 0.11 | 0.0340 ± 0.0008 | 2.69 ± 0.06 | 0 | 0 | 0.4 | not resolved | vibrates |
| 600 | Mg | 48 | 48 | 0.13 | 0.0506 ± 0.0015 | 3.99 ± 0.12 | 0 | 0 | 0.4 | not resolved | vibrates |
| 600 | Br | 216 | 216 | 0.13 | 0.0534 ± 0.0013 | 4.22 ± 0.11 | 0 | 0 | 0.5 | not resolved | vibrates |
| 600 | Ba | 60 | 60 | 0.14 | 0.0502 ± 0.0016 | 3.96 ± 0.13 | 0 | 0 | 0.4 | not resolved | vibrates |
| 725 | Mg | 48 | 47 | 0.14 | 0.0641 ± 0.0014 | 5.06 ± 0.11 | 0 | 0 | 0.4 | not resolved | vibrates |
| 725 | Br | 216 | 216 | 0.15 | 0.0671 ± 0.0010 | 5.30 ± 0.08 | 0 | 0 | 0.6 | not resolved | vibrates |
| 725 | Ba | 60 | 59 | 0.14 | 0.0638 ± 0.0014 | 5.04 ± 0.11 | 0 | 0 | 0.5 | not resolved | vibrates |
| 875 | Mg | 48 | 47 | 0.23 | 0.0917 ± 0.0025 | 7.24 ± 0.20 | 0 | 0 | 1.0 | not resolved | vibrates |
| 875 | Br | 216 | 215 | 0.23 | 0.0955 ± 0.0012 | 7.54 ± 0.10 | 0 | 0 | 0.9 | not resolved | vibrates |
| 875 | Ba | 60 | 52 | 0.22 | 0.0879 ± 0.0030 | 6.94 ± 0.24 | 0 | 0 | 1.7 | not resolved | vibrates |

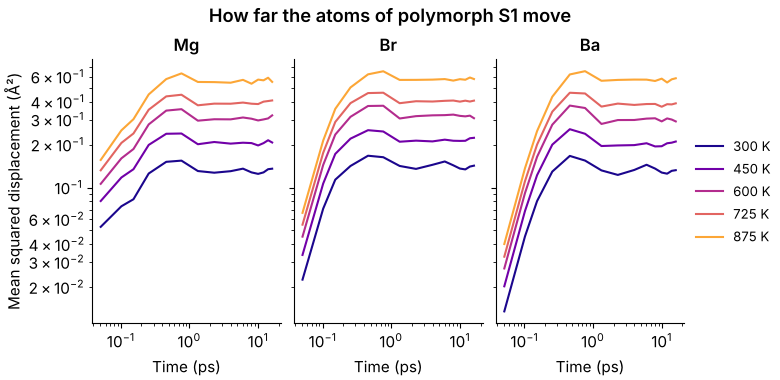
Each element's mean squared displacement against time in polymorph S1, with no defects put in. A level line is bounded motion, such as vibration or a group's turning, and one that keeps rising is hopping, diffusion or the sliding of layers or chains.

### Radial distributions

g(r) is the density of one element's atoms at a distance r from another's, over their mean density. It was gathered in the mean cell in steps of 0.05 Å, and is printed in steps of 0.1 Å from the first that isn't empty.

At 300 K:

| r (Å) | Mg–Mg | Mg–Br | Mg–Ba | Br–Br | Br–Ba | Ba–Ba |
| --- | --- | --- | --- | --- | --- | --- |
| 2.35 | 0 | 0.09 | 0 | 0 | 0 | 0 |
| 2.45 | 0 | 1.98 | 0 | 0 | 0 | 0 |
| 2.55 | 0 | 7.52 | 0 | 0 | 0 | 0 |
| 2.65 | 0 | 10.11 | 0 | 0 | 0 | 0 |
| 2.75 | 0 | 6.77 | 0 | 0 | 0 | 0 |
| 2.85 | 0 | 3.19 | 0 | 0 | 0.02 | 0 |
| 2.95 | 0 | 1.22 | 0 | 0 | 0.23 | 0 |
| 3.05 | 0 | 0.44 | 0 | 0 | 1.63 | 0 |
| 3.15 | 0 | 0.22 | 0 | 0 | 4.80 | 0 |
| 3.25 | 0 | 0.11 | 0 | 0.01 | 6.93 | 0 |
| 3.35 | 0 | 0.06 | 0 | 0.13 | 5.89 | 0 |
| 3.45 | 0.02 | 0.05 | 0 | 0.65 | 3.56 | 0 |
| 3.55 | 0.12 | 0.04 | 0 | 1.66 | 1.98 | 0 |
| 3.65 | 0.64 | 0.03 | 0.01 | 3.00 | 1.08 | 0 |
| 3.75 | 1.69 | 0.03 | 0.14 | 3.81 | 0.70 | 0 |
| 3.85 | 3.00 | 0.02 | 0.78 | 3.71 | 0.58 | 0 |
| 3.95 | 3.44 | 0.02 | 2.14 | 3.11 | 0.46 | 0 |
| 4.05 | 2.84 | 0.02 | 3.36 | 2.32 | 0.42 | 0 |
| 4.15 | 2.16 | 0.04 | 3.88 | 1.71 | 0.36 | 0 |
| 4.25 | 1.24 | 0.07 | 3.49 | 1.29 | 0.34 | 0 |
| 4.35 | 0.58 | 0.11 | 3.29 | 0.99 | 0.28 | 0 |
| 4.45 | 0.33 | 0.15 | 2.66 | 0.92 | 0.23 | 0 |
| 4.55 | 0.11 | 0.24 | 2.19 | 0.83 | 0.18 | 0.02 |
| 4.65 | 0.06 | 0.38 | 1.83 | 0.78 | 0.16 | 0.06 |
| 4.75 | 0 | 0.57 | 1.48 | 0.69 | 0.21 | 0.47 |
| 4.85 | 0.01 | 0.77 | 1.27 | 0.57 | 0.29 | 1.08 |
| 4.95 | 0 | 1.02 | 1.17 | 0.47 | 0.46 | 2.15 |
| 5.05 | 0 | 1.10 | 1.12 | 0.44 | 0.67 | 3.02 |
| 5.15 | 0 | 1.09 | 1.23 | 0.50 | 0.83 | 3.06 |
| 5.25 | 0 | 1.13 | 1.54 | 0.54 | 0.94 | 2.56 |
| 5.35 | 0 | 1.28 | 2.01 | 0.52 | 0.92 | 1.85 |
| 5.45 | 0 | 1.36 | 2.08 | 0.46 | 0.90 | 1.33 |
| 5.55 | 0 | 1.42 | 1.84 | 0.43 | 0.88 | 1.30 |
| 5.65 | 0 | 1.37 | 1.52 | 0.46 | 0.90 | 1.52 |
| 5.75 | 0 | 1.33 | 1.05 | 0.55 | 0.98 | 1.62 |
| 5.85 | 0 | 1.42 | 0.63 | 0.70 | 1.08 | 1.41 |
| 5.95 | 0.01 | 1.56 | 0.46 | 0.87 | 1.31 | 1.03 |

At 450 K:

| r (Å) | Mg–Mg | Mg–Br | Mg–Ba | Br–Br | Br–Ba | Ba–Ba |
| --- | --- | --- | --- | --- | --- | --- |
| 2.35 | 0 | 0.33 | 0 | 0 | 0 | 0 |
| 2.45 | 0 | 2.64 | 0 | 0 | 0 | 0 |
| 2.55 | 0 | 7.64 | 0 | 0 | 0 | 0 |
| 2.65 | 0 | 8.70 | 0 | 0 | 0 | 0 |
| 2.75 | 0 | 6.22 | 0 | 0 | 0 | 0 |
| 2.85 | 0 | 3.34 | 0 | 0 | 0.04 | 0 |
| 2.95 | 0 | 1.57 | 0 | 0 | 0.47 | 0 |
| 3.05 | 0 | 0.74 | 0 | 0 | 2.09 | 0 |
| 3.15 | 0 | 0.39 | 0 | 0 | 4.65 | 0 |
| 3.25 | 0.01 | 0.21 | 0 | 0.05 | 6.04 | 0 |
| 3.35 | 0.01 | 0.10 | 0 | 0.25 | 5.26 | 0 |
| 3.45 | 0.03 | 0.08 | 0 | 0.82 | 3.73 | 0 |
| 3.55 | 0.27 | 0.06 | 0.02 | 1.74 | 2.24 | 0 |
| 3.65 | 0.82 | 0.05 | 0.04 | 2.77 | 1.36 | 0 |
| 3.75 | 1.88 | 0.03 | 0.31 | 3.33 | 0.85 | 0 |
| 3.85 | 2.63 | 0.03 | 0.93 | 3.42 | 0.64 | 0 |
| 3.95 | 2.89 | 0.03 | 1.94 | 3.04 | 0.50 | 0 |
| 4.05 | 2.70 | 0.03 | 2.94 | 2.40 | 0.41 | 0 |
| 4.15 | 1.93 | 0.05 | 3.70 | 1.87 | 0.39 | 0 |
| 4.25 | 1.60 | 0.07 | 3.30 | 1.43 | 0.32 | 0 |
| 4.35 | 0.73 | 0.13 | 3.17 | 1.14 | 0.31 | 0 |
| 4.45 | 0.45 | 0.18 | 2.60 | 0.98 | 0.27 | 0.01 |
| 4.55 | 0.24 | 0.27 | 2.44 | 0.83 | 0.23 | 0.04 |
| 4.65 | 0.13 | 0.41 | 1.87 | 0.77 | 0.22 | 0.21 |
| 4.75 | 0.02 | 0.59 | 1.68 | 0.68 | 0.26 | 0.51 |
| 4.85 | 0 | 0.72 | 1.35 | 0.58 | 0.32 | 1.08 |
| 4.95 | 0 | 0.95 | 1.32 | 0.54 | 0.45 | 1.95 |
| 5.05 | 0 | 1.00 | 1.12 | 0.48 | 0.59 | 2.45 |
| 5.15 | 0 | 1.06 | 1.37 | 0.52 | 0.75 | 2.81 |
| 5.25 | 0 | 1.13 | 1.52 | 0.53 | 0.81 | 2.63 |
| 5.35 | 0 | 1.25 | 1.80 | 0.53 | 0.89 | 2.01 |
| 5.45 | 0 | 1.29 | 1.80 | 0.50 | 0.96 | 1.64 |
| 5.55 | 0 | 1.30 | 1.77 | 0.46 | 0.91 | 1.28 |
| 5.65 | 0 | 1.32 | 1.45 | 0.48 | 0.93 | 1.43 |
| 5.75 | 0.01 | 1.34 | 1.19 | 0.56 | 1.01 | 1.56 |
| 5.85 | 0 | 1.43 | 0.81 | 0.68 | 1.13 | 1.37 |
| 5.95 | 0 | 1.53 | 0.59 | 0.85 | 1.27 | 1.07 |

At 600 K:

| r (Å) | Mg–Mg | Mg–Br | Mg–Ba | Br–Br | Br–Ba | Ba–Ba |
| --- | --- | --- | --- | --- | --- | --- |
| 2.25 | 0 | 0.04 | 0 | 0 | 0 | 0 |
| 2.35 | 0 | 0.66 | 0 | 0 | 0 | 0 |
| 2.45 | 0 | 3.42 | 0 | 0 | 0 | 0 |
| 2.55 | 0 | 7.08 | 0 | 0 | 0 | 0 |
| 2.65 | 0 | 7.95 | 0 | 0 | 0 | 0 |
| 2.75 | 0 | 5.55 | 0 | 0 | 0.01 | 0 |
| 2.85 | 0 | 3.28 | 0 | 0 | 0.10 | 0 |
| 2.95 | 0 | 1.92 | 0 | 0 | 0.73 | 0 |
| 3.05 | 0 | 1.00 | 0 | 0 | 2.51 | 0 |
| 3.15 | 0.01 | 0.55 | 0 | 0.01 | 4.51 | 0 |
| 3.25 | 0.01 | 0.30 | 0 | 0.10 | 5.28 | 0 |
| 3.35 | 0.05 | 0.15 | 0 | 0.37 | 4.74 | 0 |
| 3.45 | 0.25 | 0.14 | 0.01 | 0.95 | 3.51 | 0 |
| 3.55 | 0.42 | 0.09 | 0.01 | 1.83 | 2.41 | 0 |
| 3.65 | 1.08 | 0.05 | 0.13 | 2.65 | 1.62 | 0 |
| 3.75 | 1.64 | 0.05 | 0.42 | 3.02 | 1.03 | 0 |
| 3.85 | 2.27 | 0.03 | 0.95 | 3.09 | 0.77 | 0 |
| 3.95 | 2.30 | 0.06 | 1.96 | 2.83 | 0.56 | 0 |
| 4.05 | 2.42 | 0.06 | 2.49 | 2.41 | 0.45 | 0 |
| 4.15 | 2.16 | 0.07 | 3.26 | 1.92 | 0.39 | 0 |
| 4.25 | 1.42 | 0.12 | 3.18 | 1.59 | 0.35 | 0 |
| 4.35 | 0.99 | 0.13 | 3.07 | 1.27 | 0.31 | 0.01 |
| 4.45 | 0.62 | 0.22 | 2.67 | 1.07 | 0.28 | 0.04 |
| 4.55 | 0.38 | 0.32 | 2.40 | 0.89 | 0.30 | 0.13 |
| 4.65 | 0.13 | 0.40 | 2.14 | 0.76 | 0.30 | 0.25 |
| 4.75 | 0.13 | 0.57 | 1.83 | 0.69 | 0.31 | 0.69 |
| 4.85 | 0.06 | 0.69 | 1.55 | 0.58 | 0.41 | 1.16 |
| 4.95 | 0.04 | 0.86 | 1.44 | 0.54 | 0.47 | 1.76 |
| 5.05 | 0.01 | 0.94 | 1.38 | 0.51 | 0.58 | 2.10 |
| 5.15 | 0.01 | 1.04 | 1.53 | 0.54 | 0.67 | 2.35 |
| 5.25 | 0 | 1.11 | 1.59 | 0.57 | 0.72 | 2.42 |
| 5.35 | 0 | 1.22 | 1.64 | 0.51 | 0.81 | 2.09 |
| 5.45 | 0 | 1.25 | 1.70 | 0.53 | 0.81 | 1.85 |
| 5.55 | 0 | 1.31 | 1.58 | 0.50 | 0.88 | 1.77 |
| 5.65 | 0 | 1.32 | 1.30 | 0.51 | 0.93 | 1.45 |
| 5.75 | 0.01 | 1.37 | 1.12 | 0.60 | 1.04 | 1.37 |
| 5.85 | 0.04 | 1.42 | 0.78 | 0.70 | 1.13 | 1.26 |
| 5.95 | 0.02 | 1.50 | 0.65 | 0.84 | 1.27 | 1.15 |

At 725 K:

| r (Å) | Mg–Mg | Mg–Br | Mg–Ba | Br–Br | Br–Ba | Ba–Ba |
| --- | --- | --- | --- | --- | --- | --- |
| 2.25 | 0 | 0.08 | 0 | 0 | 0 | 0 |
| 2.35 | 0 | 1.02 | 0 | 0 | 0 | 0 |
| 2.45 | 0 | 3.73 | 0 | 0 | 0 | 0 |
| 2.55 | 0 | 6.76 | 0 | 0 | 0 | 0 |
| 2.65 | 0 | 7.19 | 0 | 0 | 0 | 0 |
| 2.75 | 0 | 5.36 | 0 | 0 | 0.01 | 0 |
| 2.85 | 0 | 3.32 | 0 | 0 | 0.19 | 0 |
| 2.95 | 0 | 2.02 | 0 | 0 | 0.99 | 0 |
| 3.05 | 0.02 | 1.12 | 0 | 0 | 2.55 | 0 |
| 3.15 | 0.02 | 0.68 | 0 | 0.03 | 4.40 | 0 |
| 3.25 | 0.01 | 0.39 | 0 | 0.15 | 4.83 | 0 |
| 3.35 | 0.08 | 0.27 | 0.01 | 0.45 | 4.41 | 0 |
| 3.45 | 0.22 | 0.18 | 0.01 | 1.02 | 3.42 | 0 |
| 3.55 | 0.40 | 0.13 | 0.04 | 1.73 | 2.47 | 0 |
| 3.65 | 0.99 | 0.10 | 0.14 | 2.47 | 1.70 | 0 |
| 3.75 | 1.49 | 0.06 | 0.56 | 2.87 | 1.15 | 0 |
| 3.85 | 1.92 | 0.06 | 0.97 | 2.86 | 0.88 | 0 |
| 3.95 | 2.26 | 0.06 | 1.64 | 2.79 | 0.68 | 0 |
| 4.05 | 2.45 | 0.05 | 2.39 | 2.34 | 0.55 | 0 |
| 4.15 | 1.92 | 0.08 | 3.01 | 2.05 | 0.42 | 0 |
| 4.25 | 1.53 | 0.10 | 3.16 | 1.65 | 0.39 | 0 |
| 4.35 | 1.25 | 0.14 | 2.95 | 1.33 | 0.33 | 0.01 |
| 4.45 | 0.69 | 0.22 | 2.87 | 1.13 | 0.32 | 0.06 |
| 4.55 | 0.52 | 0.31 | 2.45 | 0.94 | 0.28 | 0.14 |
| 4.65 | 0.28 | 0.40 | 2.22 | 0.80 | 0.34 | 0.37 |
| 4.75 | 0.16 | 0.54 | 1.91 | 0.70 | 0.34 | 0.65 |
| 4.85 | 0.08 | 0.67 | 1.66 | 0.63 | 0.39 | 1.14 |
| 4.95 | 0.06 | 0.83 | 1.53 | 0.56 | 0.48 | 1.55 |
| 5.05 | 0.02 | 0.95 | 1.41 | 0.55 | 0.53 | 1.86 |
| 5.15 | 0.01 | 1.03 | 1.48 | 0.56 | 0.60 | 2.15 |
| 5.25 | 0 | 1.13 | 1.60 | 0.56 | 0.69 | 2.34 |
| 5.35 | 0.01 | 1.18 | 1.55 | 0.55 | 0.78 | 2.06 |
| 5.45 | 0.01 | 1.22 | 1.57 | 0.55 | 0.82 | 1.81 |
| 5.55 | 0.01 | 1.27 | 1.39 | 0.54 | 0.84 | 1.87 |
| 5.65 | 0.02 | 1.28 | 1.27 | 0.52 | 0.95 | 1.66 |
| 5.75 | 0.01 | 1.35 | 1.22 | 0.58 | 1.04 | 1.47 |
| 5.85 | 0.03 | 1.43 | 0.89 | 0.69 | 1.11 | 1.27 |
| 5.95 | 0.10 | 1.48 | 0.77 | 0.82 | 1.24 | 1.09 |

At 875 K:

| r (Å) | Mg–Mg | Mg–Br | Mg–Ba | Br–Br | Br–Ba | Ba–Ba |
| --- | --- | --- | --- | --- | --- | --- |
| 2.15 | 0 | 0.01 | 0 | 0 | 0 | 0 |
| 2.25 | 0 | 0.18 | 0 | 0 | 0 | 0 |
| 2.35 | 0 | 1.28 | 0 | 0 | 0 | 0 |
| 2.45 | 0 | 4.12 | 0 | 0 | 0 | 0 |
| 2.55 | 0 | 6.57 | 0 | 0 | 0 | 0 |
| 2.65 | 0 | 6.43 | 0 | 0 | 0 | 0 |
| 2.75 | 0 | 5.15 | 0 | 0 | 0.02 | 0 |
| 2.85 | 0 | 3.30 | 0 | 0 | 0.27 | 0 |
| 2.95 | 0 | 2.09 | 0 | 0 | 1.17 | 0 |
| 3.05 | 0 | 1.25 | 0 | 0.02 | 2.72 | 0 |
| 3.15 | 0 | 0.75 | 0 | 0.06 | 4.10 | 0 |
| 3.25 | 0.09 | 0.47 | 0 | 0.23 | 4.50 | 0 |
| 3.35 | 0.10 | 0.33 | 0 | 0.54 | 4.03 | 0 |
| 3.45 | 0.35 | 0.26 | 0.02 | 1.08 | 3.36 | 0 |
| 3.55 | 0.54 | 0.16 | 0.06 | 1.62 | 2.50 | 0 |
| 3.65 | 1.02 | 0.16 | 0.17 | 2.33 | 1.74 | 0 |
| 3.75 | 1.52 | 0.13 | 0.44 | 2.57 | 1.33 | 0 |
| 3.85 | 1.71 | 0.10 | 0.81 | 2.72 | 0.94 | 0 |
| 3.95 | 2.08 | 0.08 | 1.54 | 2.65 | 0.76 | 0 |
| 4.05 | 2.17 | 0.09 | 2.15 | 2.35 | 0.58 | 0.01 |
| 4.15 | 1.63 | 0.12 | 2.71 | 2.02 | 0.49 | 0.01 |
| 4.25 | 1.51 | 0.13 | 2.81 | 1.73 | 0.41 | 0.01 |
| 4.35 | 1.15 | 0.19 | 2.85 | 1.42 | 0.42 | 0.05 |
| 4.45 | 0.85 | 0.22 | 2.90 | 1.24 | 0.38 | 0.10 |
| 4.55 | 0.58 | 0.33 | 2.78 | 1.01 | 0.35 | 0.25 |
| 4.65 | 0.44 | 0.42 | 2.34 | 0.88 | 0.39 | 0.48 |
| 4.75 | 0.28 | 0.55 | 2.12 | 0.75 | 0.42 | 0.81 |
| 4.85 | 0.19 | 0.67 | 1.75 | 0.65 | 0.44 | 1.12 |
| 4.95 | 0.17 | 0.73 | 1.77 | 0.60 | 0.48 | 1.39 |
| 5.05 | 0.09 | 0.88 | 1.61 | 0.57 | 0.52 | 1.72 |
| 5.15 | 0.04 | 0.97 | 1.52 | 0.59 | 0.57 | 1.71 |
| 5.25 | 0.02 | 1.01 | 1.64 | 0.57 | 0.65 | 2.00 |
| 5.35 | 0 | 1.09 | 1.55 | 0.57 | 0.73 | 1.82 |
| 5.45 | 0.02 | 1.15 | 1.55 | 0.54 | 0.74 | 1.86 |
| 5.55 | 0.04 | 1.21 | 1.35 | 0.54 | 0.84 | 1.84 |
| 5.65 | 0.02 | 1.27 | 1.21 | 0.58 | 0.93 | 1.64 |
| 5.75 | 0.04 | 1.36 | 1.05 | 0.63 | 0.98 | 1.65 |
| 5.85 | 0.05 | 1.42 | 0.89 | 0.70 | 1.09 | 1.39 |
| 5.95 | 0.05 | 1.46 | 0.73 | 0.79 | 1.20 | 1.27 |

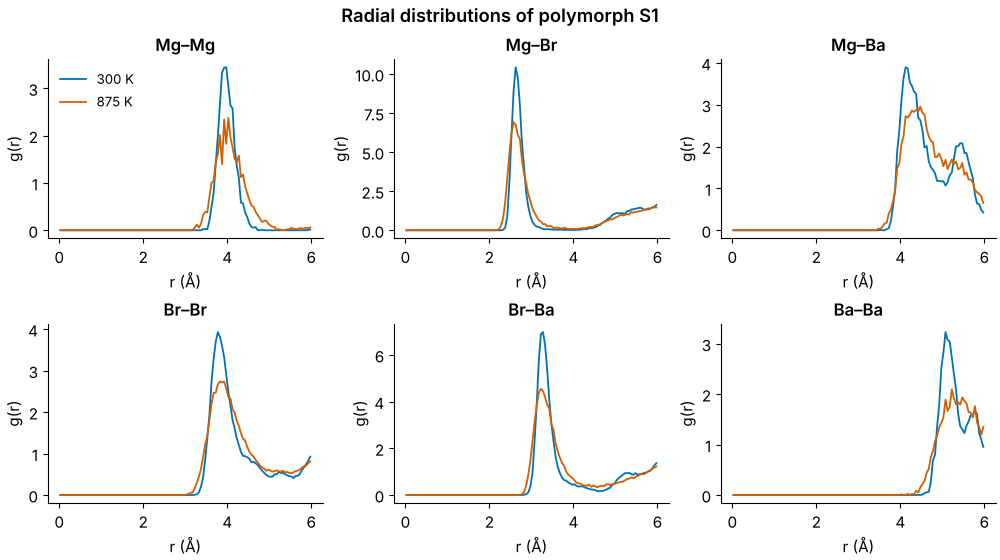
The radial distribution of each pair of elements in polymorph S1, at 300 and 875 K.

The number of neighbours is the integral of 4πr²ρ g(r) out to the minimum after the first peak, on the finer steps. A peak under 0.8 doesn't count, and a pair is left out unless g(r), smoothed, then falls to under 1 and under 0.6 of the peak within the range gathered.

| T (K) | Pair | Peak (Å) | Height | Minimum (Å) | Of the second round the first | Of the first round the second |
| --- | --- | --- | --- | --- | --- | --- |
| 300 | Mg–Mg | 3.98 | 3.4 | 5.00 | 1.50 | 1.50 |
| 450 | Mg–Mg | 4.03 | 2.9 | 4.90 | 1.50 | 1.50 |
| 600 | Mg–Mg | 3.98 | 2.5 | 5.35 | 1.50 | 1.50 |
| 725 | Mg–Mg | 4.08 | 2.6 | 5.30 | 1.50 | 1.50 |
| 875 | Mg–Mg | 4.03 | 2.4 | 5.35 | 1.50 | 1.50 |
| 300 | Mg–Br | 2.62 | 10.4 | 4.00 | 6.01 | 1.33 |
| 450 | Mg–Br | 2.62 | 9.0 | 4.00 | 6.00 | 1.33 |
| 600 | Mg–Br | 2.62 | 8.5 | 3.85 | 5.97 | 1.33 |
| 725 | Mg–Br | 2.62 | 7.7 | 4.00 | 5.99 | 1.33 |
| 875 | Mg–Br | 2.58 | 6.9 | 4.00 | 5.97 | 1.33 |
| 300 | Br–Br | 3.78 | 3.9 | 5.60 | 13.30 | 13.30 |
| 450 | Br–Br | 3.83 | 3.5 | 5.60 | 13.24 | 13.24 |
| 600 | Br–Br | 3.78 | 3.1 | 5.60 | 13.18 | 13.18 |
| 725 | Br–Br | 3.78 | 3.0 | 5.65 | 13.34 | 13.34 |
| 875 | Br–Br | 3.83 | 2.7 | 5.50 | 12.52 | 12.52 |
| 300 | Br–Ba | 3.28 | 7.0 | 4.65 | 2.50 | 9.01 |
| 450 | Br–Ba | 3.28 | 6.2 | 4.65 | 2.49 | 8.98 |
| 600 | Br–Ba | 3.28 | 5.3 | 4.45 | 2.40 | 8.65 |
| 725 | Br–Ba | 3.28 | 5.0 | 4.55 | 2.44 | 8.77 |
| 875 | Br–Ba | 3.23 | 4.5 | 4.55 | 2.41 | 8.67 |

### Vibrational spectra

Each element's spectrum is the power of the Fourier transform of its velocities, in overlapping windows of 4 ps, with the frequencies corrected for the time step. For comparison the 972 harmonic modes of the same box were found at 0 K by finite displacements, up to 9.2 THz, and none is imaginary beyond 0.3i THz. The difference between the two is from expansion and anharmonic motion.

The spectrum of Mg in 1/THz, smoothed by a Gaussian of σ = 0.15 THz, up to 10.4 THz and without the empty rows:

| THz | Harmonic | 300 K | 450 K | 600 K | 725 K | 875 K |
| --- | --- | --- | --- | --- | --- | --- |
| 0.12 | 0.002 | 0.002 | 0.002 | 0.002 | 0.003 | 0.004 |
| 0.38 | 0.006 | 0.009 | 0.009 | 0.011 | 0.011 | 0.015 |
| 0.62 | 0.024 | 0.021 | 0.020 | 0.026 | 0.026 | 0.032 |
| 0.88 | 0.037 | 0.032 | 0.031 | 0.037 | 0.036 | 0.042 |
| 1.12 | 0.038 | 0.035 | 0.039 | 0.042 | 0.040 | 0.046 |
| 1.38 | 0.030 | 0.038 | 0.043 | 0.046 | 0.045 | 0.049 |
| 1.62 | 0.033 | 0.041 | 0.048 | 0.048 | 0.051 | 0.052 |
| 1.88 | 0.045 | 0.045 | 0.052 | 0.050 | 0.052 | 0.056 |
| 2.12 | 0.049 | 0.046 | 0.051 | 0.052 | 0.051 | 0.058 |
| 2.38 | 0.046 | 0.046 | 0.049 | 0.053 | 0.052 | 0.057 |
| 2.62 | 0.044 | 0.046 | 0.048 | 0.052 | 0.054 | 0.057 |
| 2.88 | 0.042 | 0.045 | 0.048 | 0.050 | 0.056 | 0.057 |
| 3.12 | 0.037 | 0.043 | 0.046 | 0.050 | 0.056 | 0.056 |
| 3.38 | 0.032 | 0.043 | 0.045 | 0.052 | 0.057 | 0.056 |
| 3.62 | 0.029 | 0.044 | 0.046 | 0.052 | 0.058 | 0.059 |
| 3.88 | 0.029 | 0.041 | 0.047 | 0.051 | 0.058 | 0.062 |
| 4.12 | 0.018 | 0.040 | 0.047 | 0.051 | 0.059 | 0.064 |
| 4.38 | 0.015 | 0.041 | 0.049 | 0.054 | 0.064 | 0.066 |
| 4.62 | 0.013 | 0.046 | 0.055 | 0.061 | 0.071 | 0.072 |
| 4.88 | 0.009 | 0.061 | 0.066 | 0.073 | 0.081 | 0.083 |
| 5.12 | 0.037 | 0.083 | 0.084 | 0.090 | 0.095 | 0.096 |
| 5.38 | 0.094 | 0.109 | 0.107 | 0.110 | 0.109 | 0.111 |
| 5.62 | 0.149 | 0.134 | 0.130 | 0.133 | 0.126 | 0.127 |
| 5.88 | 0.190 | 0.161 | 0.153 | 0.154 | 0.145 | 0.143 |
| 6.12 | 0.088 | 0.193 | 0.179 | 0.166 | 0.167 | 0.159 |
| 6.38 | 0.262 | 0.212 | 0.197 | 0.178 | 0.177 | 0.172 |
| 6.62 | 0.274 | 0.209 | 0.202 | 0.187 | 0.177 | 0.183 |
| 6.88 | 0.196 | 0.207 | 0.204 | 0.193 | 0.187 | 0.187 |
| 7.12 | 0.232 | 0.213 | 0.212 | 0.203 | 0.204 | 0.190 |
| 7.38 | 0.259 | 0.209 | 0.219 | 0.209 | 0.212 | 0.193 |
| 7.62 | 0.183 | 0.205 | 0.220 | 0.214 | 0.202 | 0.182 |
| 7.88 | 0.199 | 0.213 | 0.225 | 0.214 | 0.186 | 0.165 |
| 8.12 | 0.250 | 0.233 | 0.219 | 0.194 | 0.167 | 0.149 |
| 8.38 | 0.318 | 0.235 | 0.188 | 0.159 | 0.141 | 0.132 |
| 8.62 | 0.340 | 0.183 | 0.139 | 0.125 | 0.116 | 0.115 |
| 8.88 | 0.237 | 0.114 | 0.093 | 0.098 | 0.096 | 0.098 |
| 9.12 | 0.091 | 0.071 | 0.069 | 0.076 | 0.079 | 0.082 |
| 9.38 | 0.020 | 0.048 | 0.056 | 0.060 | 0.065 | 0.069 |
| 9.62 | 0.001 | 0.035 | 0.043 | 0.049 | 0.056 | 0.056 |
| 9.88 | 0.000 | 0.027 | 0.034 | 0.041 | 0.047 | 0.047 |
| 10.12 | 0.000 | 0.023 | 0.029 | 0.034 | 0.039 | 0.040 |
| 10.38 | 0.000 | 0.019 | 0.026 | 0.030 | 0.032 | 0.035 |

The spectrum of Br in 1/THz, smoothed by a Gaussian of σ = 0.15 THz, up to 10.4 THz and without the empty rows:

| THz | Harmonic | 300 K | 450 K | 600 K | 725 K | 875 K |
| --- | --- | --- | --- | --- | --- | --- |
| 0.12 | 0.007 | 0.006 | 0.007 | 0.007 | 0.009 | 0.012 |
| 0.38 | 0.018 | 0.031 | 0.030 | 0.037 | 0.040 | 0.050 |
| 0.62 | 0.076 | 0.081 | 0.076 | 0.098 | 0.097 | 0.112 |
| 0.88 | 0.129 | 0.126 | 0.128 | 0.147 | 0.146 | 0.162 |
| 1.12 | 0.151 | 0.152 | 0.165 | 0.173 | 0.180 | 0.190 |
| 1.38 | 0.150 | 0.174 | 0.188 | 0.200 | 0.211 | 0.215 |
| 1.62 | 0.164 | 0.198 | 0.218 | 0.225 | 0.240 | 0.244 |
| 1.88 | 0.206 | 0.227 | 0.256 | 0.252 | 0.265 | 0.275 |
| 2.12 | 0.238 | 0.259 | 0.289 | 0.285 | 0.287 | 0.298 |
| 2.38 | 0.274 | 0.292 | 0.310 | 0.310 | 0.302 | 0.303 |
| 2.62 | 0.317 | 0.325 | 0.316 | 0.316 | 0.310 | 0.300 |
| 2.88 | 0.357 | 0.336 | 0.315 | 0.303 | 0.300 | 0.291 |
| 3.12 | 0.349 | 0.314 | 0.295 | 0.283 | 0.282 | 0.272 |
| 3.38 | 0.307 | 0.293 | 0.274 | 0.269 | 0.268 | 0.250 |
| 3.62 | 0.282 | 0.281 | 0.261 | 0.251 | 0.246 | 0.224 |
| 3.88 | 0.282 | 0.243 | 0.230 | 0.216 | 0.204 | 0.188 |
| 4.12 | 0.211 | 0.193 | 0.182 | 0.168 | 0.154 | 0.149 |
| 4.38 | 0.188 | 0.143 | 0.129 | 0.121 | 0.112 | 0.113 |
| 4.62 | 0.099 | 0.091 | 0.084 | 0.083 | 0.079 | 0.077 |
| 4.88 | 0.036 | 0.054 | 0.053 | 0.053 | 0.053 | 0.050 |
| 5.12 | 0.035 | 0.030 | 0.032 | 0.032 | 0.034 | 0.034 |
| 5.38 | 0.013 | 0.018 | 0.020 | 0.022 | 0.024 | 0.025 |
| 5.62 | 0.011 | 0.014 | 0.016 | 0.017 | 0.019 | 0.020 |
| 5.88 | 0.008 | 0.012 | 0.013 | 0.014 | 0.015 | 0.016 |
| 6.12 | 0.003 | 0.010 | 0.012 | 0.012 | 0.013 | 0.014 |
| 6.38 | 0.008 | 0.010 | 0.010 | 0.011 | 0.012 | 0.012 |
| 6.62 | 0.008 | 0.009 | 0.009 | 0.010 | 0.010 | 0.011 |
| 6.88 | 0.006 | 0.008 | 0.009 | 0.009 | 0.009 | 0.010 |
| 7.12 | 0.007 | 0.008 | 0.008 | 0.009 | 0.009 | 0.009 |
| 7.38 | 0.008 | 0.007 | 0.008 | 0.008 | 0.009 | 0.008 |
| 7.62 | 0.006 | 0.007 | 0.008 | 0.008 | 0.008 | 0.008 |
| 7.88 | 0.006 | 0.007 | 0.007 | 0.007 | 0.007 | 0.007 |
| 8.12 | 0.006 | 0.007 | 0.007 | 0.006 | 0.006 | 0.006 |
| 8.38 | 0.008 | 0.007 | 0.006 | 0.005 | 0.005 | 0.005 |
| 8.62 | 0.010 | 0.006 | 0.005 | 0.004 | 0.004 | 0.004 |
| 8.88 | 0.007 | 0.004 | 0.003 | 0.003 | 0.004 | 0.004 |
| 9.12 | 0.003 | 0.002 | 0.002 | 0.003 | 0.003 | 0.003 |
| 9.38 | 0.001 | 0.002 | 0.002 | 0.002 | 0.002 | 0.003 |
| 9.62 | 0.000 | 0.001 | 0.002 | 0.002 | 0.002 | 0.002 |
| 9.88 | 0.000 | 0.001 | 0.001 | 0.001 | 0.002 | 0.002 |
| 10.12 | 0.000 | 0.001 | 0.001 | 0.001 | 0.001 | 0.002 |
| 10.38 | 0.000 | 0.001 | 0.001 | 0.001 | 0.001 | 0.001 |

The spectrum of Ba in 1/THz, smoothed by a Gaussian of σ = 0.15 THz, up to 10.4 THz and without the empty rows:

| THz | Harmonic | 300 K | 450 K | 600 K | 725 K | 875 K |
| --- | --- | --- | --- | --- | --- | --- |
| 0.12 | 0.011 | 0.012 | 0.013 | 0.013 | 0.018 | 0.026 |
| 0.38 | 0.033 | 0.059 | 0.059 | 0.071 | 0.083 | 0.102 |
| 0.62 | 0.138 | 0.161 | 0.156 | 0.196 | 0.203 | 0.220 |
| 0.88 | 0.243 | 0.261 | 0.269 | 0.297 | 0.303 | 0.305 |
| 1.12 | 0.291 | 0.312 | 0.329 | 0.332 | 0.341 | 0.344 |
| 1.38 | 0.305 | 0.336 | 0.338 | 0.349 | 0.348 | 0.352 |
| 1.62 | 0.331 | 0.343 | 0.340 | 0.347 | 0.342 | 0.341 |
| 1.88 | 0.339 | 0.319 | 0.334 | 0.317 | 0.324 | 0.323 |
| 2.12 | 0.285 | 0.286 | 0.310 | 0.285 | 0.294 | 0.293 |
| 2.38 | 0.262 | 0.273 | 0.277 | 0.264 | 0.264 | 0.259 |
| 2.62 | 0.261 | 0.261 | 0.246 | 0.239 | 0.241 | 0.229 |
| 2.88 | 0.253 | 0.238 | 0.225 | 0.214 | 0.214 | 0.203 |
| 3.12 | 0.239 | 0.209 | 0.202 | 0.193 | 0.184 | 0.179 |
| 3.38 | 0.216 | 0.188 | 0.176 | 0.175 | 0.161 | 0.159 |
| 3.62 | 0.183 | 0.179 | 0.165 | 0.159 | 0.145 | 0.141 |
| 3.88 | 0.197 | 0.156 | 0.150 | 0.137 | 0.122 | 0.118 |
| 4.12 | 0.151 | 0.119 | 0.116 | 0.103 | 0.093 | 0.093 |
| 4.38 | 0.103 | 0.082 | 0.077 | 0.075 | 0.071 | 0.070 |
| 4.62 | 0.045 | 0.054 | 0.053 | 0.056 | 0.054 | 0.050 |
| 4.88 | 0.026 | 0.038 | 0.038 | 0.038 | 0.040 | 0.037 |
| 5.12 | 0.030 | 0.024 | 0.025 | 0.025 | 0.028 | 0.028 |
| 5.38 | 0.005 | 0.014 | 0.017 | 0.018 | 0.020 | 0.021 |
| 5.62 | 0.003 | 0.010 | 0.013 | 0.014 | 0.016 | 0.017 |
| 5.88 | 0.004 | 0.008 | 0.011 | 0.012 | 0.014 | 0.014 |
| 6.12 | 0.001 | 0.008 | 0.009 | 0.011 | 0.012 | 0.011 |
| 6.38 | 0.004 | 0.007 | 0.008 | 0.009 | 0.010 | 0.010 |
| 6.62 | 0.005 | 0.006 | 0.006 | 0.007 | 0.008 | 0.009 |
| 6.88 | 0.003 | 0.005 | 0.006 | 0.006 | 0.007 | 0.007 |
| 7.12 | 0.003 | 0.005 | 0.005 | 0.005 | 0.006 | 0.006 |
| 7.38 | 0.003 | 0.004 | 0.004 | 0.005 | 0.005 | 0.005 |
| 7.62 | 0.003 | 0.003 | 0.004 | 0.004 | 0.004 | 0.004 |
| 7.88 | 0.002 | 0.003 | 0.003 | 0.003 | 0.003 | 0.003 |
| 8.12 | 0.002 | 0.002 | 0.003 | 0.003 | 0.003 | 0.003 |
| 8.38 | 0.002 | 0.002 | 0.002 | 0.002 | 0.002 | 0.002 |
| 8.62 | 0.002 | 0.002 | 0.001 | 0.001 | 0.002 | 0.002 |
| 8.88 | 0.002 | 0.001 | 0.001 | 0.001 | 0.001 | 0.001 |
| 9.12 | 0.001 | 0.001 | 0.001 | 0.001 | 0.001 | 0.001 |
| 9.38 | 0.000 | 0.000 | 0.000 | 0.001 | 0.001 | 0.001 |
| 9.62 | 0.000 | 0.000 | 0.000 | 0.000 | 0.001 | 0.001 |

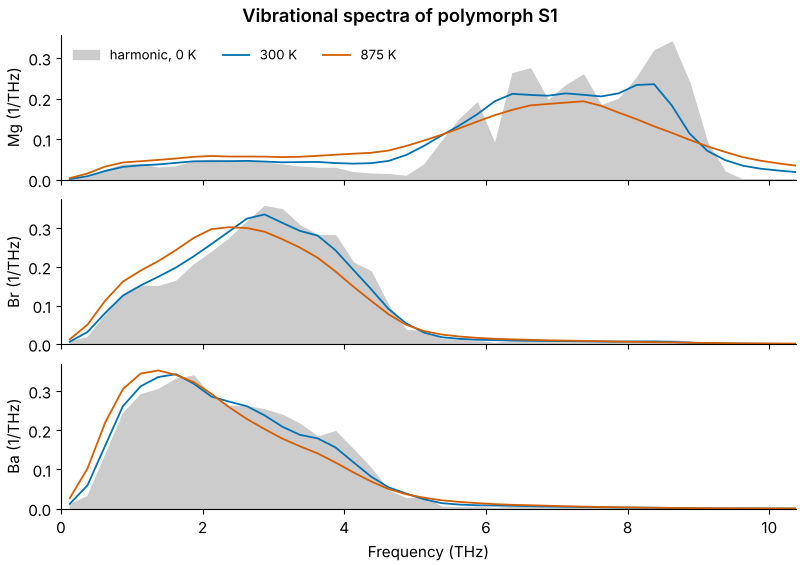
Each element's vibrational spectrum in polymorph S1, from its velocities at 300 and 875 K, over the harmonic spectrum of the same box at 0 K (grey). Each curve has an area of 1.

Each element's mean frequency is the first moment of its spectrum before smoothing, from 0.2 THz to a quarter above the highest harmonic mode. Broad tails count in it, so it can rise while the peaks fall. The table has it in THz, with the error from the scatter between parts of the run, and its change from the harmonic one.

| Element | Harmonic | 300 K | 450 K | 600 K | 725 K | 875 K |
| --- | --- | --- | --- | --- | --- | --- |
| Mg | 6.68 | 6.51 ± 0.04 (−2.6%) | 6.44 ± 0.03 (−3.6%) | 6.37 ± 0.03 (−4.6%) | 6.32 ± 0.03 (−5.3%) | 6.24 ± 0.03 (−6.6%) |
| Br | 2.95 | 2.90 ± 0.02 (−1.7%) | 2.86 ± 0.01 (−3.0%) | 2.81 ± 0.01 (−4.6%) | 2.80 ± 0.01 (−5.1%) | 2.75 ± 0.01 (−6.7%) |
| Ba | 2.41 | 2.36 ± 0.02 (−2.1%) | 2.35 ± 0.02 (−2.7%) | 2.31 ± 0.02 (−4.4%) | 2.28 ± 0.02 (−5.5%) | 2.25 ± 0.01 (−6.8%) |

## NMR shieldings of Ba5Mg4Br18, polymorph S1

A magnetic field drives currents in the electrons, whose own field at a nucleus is −σB. The shielding tensor σ has principal values σ₁₁ ≤ σ₂₂ ≤ σ₃₃. Their mean is the isotropic shielding, which places a line under fast spinning. The span σ₃₃ − σ₁₁ and the skew, 3(mean − σ₂₂)/span, give the shape of a powder's line at rest. A spectrum shows shifts and not shieldings, δ = σ(reference) − σ, so each reference here is calculated too.

VASP finds the currents by linear response with gauge-including projectors (GIPAW), at a cutoff of 600 eV and with scalar relativity. It has that response neither for hybrids nor with the kinetic-energy density, so the functional is r²SCAN-L, the form of r²SCAN that takes the density's Laplacian in its place, on the structures as r²SCAN+rVV10 relaxed them. Its gaps are too narrow, which tends to stretch the differences between sites. The k-meshes are moved off Γ, which makes them converge faster, and each crystal is run on two. Their difference is the error bar, which leaves out the functional's error, vibrations and spin–orbit coupling. That last omission matters at and beside Br.

VASP lists each atom's tensor without and with the field of the sample's own magnetisation. The first is used here, and that field is added for a sphere from the valence electrons' susceptibility, since spherical cores add nothing to another nucleus's isotropic shielding. VASP has two approximations to that susceptibility, and this is the one called vGv, whereas its own second column takes pGv. The tensors are then averaged over the crystal's symmetry, of which VASP may use only a part.

Polymorph S1 has the space group P1 and 27 atoms in its cell.

For reference, BaBr2 and MgBr2 are relaxed in the same way and put through the same calculation. They made up the lowest mixture of competing phases at 0 K in the learned potential of the structure search. DFT may favour another mixture, so a sample that split could hold other phases, with other spectra.

### Ba5Mg4Br18, polymorph S1

Within 0.02 Å its space group is P1, and its cell of 27 atoms has these vectors in Å, which fix x, y and z: a₁ = (6.9993, 0.0000, 0.0000); a₂ = (0.0487, 8.1416, 0.0000); a₃ = (2.8359, 3.3167, 15.0570). Each atom's number in VASP's tables for this cell (a supercell has its own), its site and its fractional coordinates are:

```
  1 Mg1   0.05707 0.66636 0.89842
  2 Mg2   0.70679 0.29872 0.55769
  3 Mg3   0.25937 0.22731 0.43936
  4 Mg4   0.40237 0.03483 0.23269
  5 Br1   0.05336 0.46399 0.50625
  6 Br2   0.07304 0.61040 0.06576
  7 Br3   0.60370 0.39000 0.40382
  8 Br4   0.72477 0.82447 0.93078
  9 Br5   0.20750 0.30507 0.27641
 10 Br6   0.61953 0.76026 0.20785
 11 Br7   0.73377 0.20312 0.20868
 12 Br8   0.53691 0.58365 0.59925
 13 Br9   0.39150 0.51158 0.86787
 14 Br10  0.11661 0.83252 0.23994
 15 Br11  0.87266 0.36479 0.92689
 16 Br12  0.04470 0.72194 0.72556
 17 Br13  0.23966 0.97536 0.86584
 18 Br14  0.36839 0.93183 0.40949
 19 Br15  0.73841 0.21657 0.72515
 20 Br16  0.39793 0.13384 0.06136
 21 Br17  0.36261 0.11368 0.60272
 22 Br18  0.88832 0.02935 0.51939
 23 Ba1   0.95127 0.00649 0.06103
 24 Ba2   0.52431 0.50066 0.08329
 25 Ba3   0.60057 0.83677 0.73094
 26 Ba4   0.17250 0.34008 0.73864
 27 Ba5   0.77878 0.76563 0.39882
```

| Site | Atoms in the cell | Neighbours (within 1.2 times either atom's nearest, as they are or scaled by covalent radii, with no atom but hydrogen between; a cation among anions lists only those) |
| --- | --- | --- |
| Mg1 | 1 | 6 Br at 2.59–2.73 Å |
| Mg2 | 1 | 6 Br at 2.60–2.75 Å |
| Mg3 | 1 | 6 Br at 2.59–2.99 Å |
| Mg4 | 1 | 6 Br at 2.57–2.75 Å |
| Br1 | 1 | 2 Mg at 2.68–2.69 Å; 1 Ba at 3.45 Å; 1 Ba at 3.81 Å |
| Br2 | 1 | 1 Mg at 2.59 Å; 2 Ba at 3.32 Å; 1 Ba at 3.90 Å |
| Br3 | 1 | 2 Mg at 2.60–2.67 Å; 1 Ba at 3.28 Å |
| Br4 | 1 | 1 Mg at 2.67 Å; 3 Ba at 3.28–3.38 Å |
| Br5 | 1 | 2 Mg at 2.59–2.73 Å; 1 Ba at 3.49 Å |
| Br6 | 1 | 1 Mg at 2.75 Å; 3 Ba at 3.30–3.39 Å |
| Br7 | 1 | 1 Mg at 2.63 Å; 2 Ba at 3.24–3.30 Å |
| Br8 | 1 | 1 Mg at 2.75 Å; 3 Ba at 3.30–3.38 Å |
| Br9 | 1 | 1 Mg at 2.67 Å; 2 Ba at 3.20–3.28 Å; 1 Ba at 3.64 Å |
| Br10 | 1 | 1 Mg at 2.57 Å; 2 Ba at 3.07–3.27 Å |
| Br11 | 1 | 1 Mg at 2.69 Å; 3 Ba at 3.32–3.48 Å |
| Br12 | 1 | 1 Mg at 2.67 Å; 2 Ba at 3.20–3.23 Å |
| Br13 | 1 | 1 Mg at 2.73 Å; 3 Ba at 3.29–3.40 Å |
| Br14 | 1 | 2 Mg at 2.63–2.69 Å; 1 Ba at 3.16 Å |
| Br15 | 1 | 1 Mg at 2.62 Å; 2 Ba at 3.22–3.26 Å |
| Br16 | 1 | 1 Mg at 2.64 Å; 2 Ba at 3.22–3.30 Å |
| Br17 | 1 | 2 Mg at 2.75–2.76 Å; 2 Ba at 3.21–3.34 Å |
| Br18 | 1 | 2 Mg at 2.65–2.99 Å; 2 Ba at 3.32–3.59 Å |
| Ba1 | 1 | 8 Br at 3.24–3.40 Å |
| Ba2 | 1 | 9 Br at 3.22–3.90 Å |
| Ba3 | 1 | 8 Br at 3.20–3.59 Å |
| Ba4 | 1 | 7 Br at 3.20–3.38 Å; 1 Br at 3.81 Å |
| Ba5 | 1 | 7 Br at 3.07–3.45 Å |

The main mesh makes the crystal repeat after at least 15.7 Å, with 9 k-points. On it r²SCAN-L's least direct gap is 5.00 eV. VASP's susceptibility, in 10⁻⁶ cm³ per mole of cells, and its tensors, in ppm, are:

```
Approximate magnetic susceptibility, vGv (10^-6 cm^3/mole)
     1       -502.861787         -1.333795          0.613310
     2         -1.171129       -504.923020          0.091714
     3          0.598834         -0.072511       -498.852247

CSA tensor (J. Mason, Solid State Nucl. Magn. Reson. 2, 285 (1993))
  for chemical shielding  (including the isotropic core contribution)
  BDIR labels direction of applied magnetic field (i.e. B0)
  For BDIR==1, B0 along x-axis, etc.
  Induced field listed along cartesian directions for each BDIR
 ------------------------------------------------------------------------------------------
                 EXCLUDING G=0 CONTRIBUTION              INCLUDING G=0 CONTRIBUTION
 ------------------------------------------------------------------------------------------
  ion  BDIR            X           Y           Z                X           Y           Z
          (   iso_shield        span        skew ) (   iso_shield        span        skew )
 ------------------------------------------------------------------------------------------
    1     1     553.0932      0.1434      2.0971         564.3458      0.1749      2.0877
          2       0.8565    553.5233      2.6940           0.8819    564.8132      2.6914
          3       0.7388      0.9219    561.3103           0.7274      0.9232    572.5266
          (     555.9756      9.2065      0.9007 ) (     567.2285      9.1876      0.8867 )
    2     1     552.0352     -3.3001      6.1402         563.2878     -3.2687      6.1308
          2      -4.7366    551.0950     -1.5151          -4.7112    562.3849     -1.5177
          3       4.9879      0.0013    563.6806           4.9766      0.0025    574.8969
          (     555.6036     19.4104      0.2899 ) (     566.8565     19.3263      0.2918 )
    3     1     558.0121     -4.7204      0.5651         569.2647     -4.6890      0.5557
          2      -2.1158    558.5322      5.5993          -2.0903    569.8221      5.5967
          3       2.4553      5.6694    561.7188           2.4439      5.6707    572.9350
          (     559.4210     14.0500     -0.1535 ) (     570.6739     14.0042     -0.1485 )
    4     1     560.1715      6.7471      0.4233         571.4240      6.7785      0.4138
          2       5.9908    555.0789     -1.1861           6.0163    566.3688     -1.1887
          3      -1.9524     -0.8558    552.6265          -1.9638     -0.8545    563.8428
          (     555.9590     13.9335      0.7234 ) (     567.2119     13.9722      0.7299 )
    5     1    2519.8347    -37.2149    -27.6916        2531.0873    -37.1834    -27.7011
          2     -37.3756   2531.5789     -4.1407         -37.3501   2542.8688     -4.1434
          3     -23.6915      8.7769   2402.3021         -23.7029      8.7782   2413.5183
          (    2484.5719    168.9021     -0.1215 ) (    2495.8248    168.9339     -0.1223 )
    6     1    2439.1782    -65.8292     33.9200        2450.4308    -65.7978     33.9105
          2     -64.4001   2347.7945      8.5527         -64.3747   2359.0844      8.5501
          3      34.1456     15.7236   2263.6305          34.1342     15.7249   2274.8468
          (    2350.2011    225.9747      0.3386 ) (    2361.4540    225.9748      0.3381 )
    7     1    2378.1868     73.9282      8.4674        2389.4394     73.9596      8.4580
          2      80.2087   2368.6138    -22.4921          80.2341   2379.9037    -22.4947
          3       5.5811    -24.8095   2371.7301           5.5697    -24.8082   2382.9464
          (    2372.8436    162.0351     -0.0614 ) (    2384.0965    162.0888     -0.0606 )
    8     1    2374.1148     19.4570      2.4833        2385.3674     19.4884      2.4739
          2      23.5238   2335.6565    -56.0109          23.5493   2346.9464    -56.0135
          3       6.9723    -64.8126   2366.0394           6.9609    -64.8113   2377.2556
          (    2358.6035    131.3516     -0.4014 ) (    2369.8564    131.3567     -0.4012 )
    9     1    2416.2867    -68.1175     24.6256        2427.5393    -68.0861     24.6162
          2     -52.0303   2483.1794     -8.4072         -52.0049   2494.4693     -8.4099
          3      20.0409     -1.9039   2546.3870          20.0295     -1.9027   2557.6033
          (    2481.9510    175.5177     -0.5091 ) (    2493.2040    175.4462     -0.5093 )
   10     1    2301.2821     46.2063     32.4431        2312.5347     46.2378     32.4337
          2      26.8258   2370.3621     57.2965          26.8513   2381.6520     57.2939
          3      25.1121     51.6983   2262.8831          25.1007     51.6996   2274.0993
          (    2311.5091    174.4474      0.4395 ) (    2322.7620    174.5014      0.4397 )
   11     1    2309.9013    -52.1823     12.6496        2321.1539    -52.1508     12.6402
          2     -57.9826   2314.2740     66.1924         -57.9572   2325.5639     66.1898
          3      14.9216     83.5474   2304.4557          14.9102     83.5486   2315.6719
          (    2309.5437    187.1131     -0.1861 ) (    2320.7966    187.0837     -0.1857 )
   12     1    2310.1616     -3.4094     26.0833        2321.4142     -3.3779     26.0739
          2     -10.8478   2345.6875     41.8375         -10.8224   2356.9774     41.8348
          3       5.6950     51.9115   2392.8776           5.6837     51.9128   2404.0939
          (    2349.5756    124.4063      0.5232 ) (    2360.8285    124.3580      0.5238 )
   13     1    2326.0960     31.1837     -8.0813        2337.3486     31.2152     -8.0907
          2      39.1534   2284.3947    -76.1801          39.1788   2295.6846    -76.1827
          3       0.3209    -90.2138   2287.4524           0.3095    -90.2125   2298.6686
          (    2299.3144    184.3665     -0.2762 ) (    2310.5673    184.3956     -0.2758 )
   14     1    2210.3015      7.7586   -188.5363        2221.5541      7.7900   -188.5458
          2       0.6523   2060.3367      2.4292           0.6778   2071.6266      2.4266
          3    -190.6692    -15.3957   2267.9870        -190.6806    -15.3945   2279.2032
          (    2179.5417    383.8094      0.9323 ) (    2190.7946    383.8216      0.9321 )
   15     1    2359.6718    -13.0999     22.2987        2370.9244    -13.0684     22.2893
          2      -2.6920   2363.2792    -59.2931          -2.6665   2374.5691    -59.2957
          3      -2.3507    -84.1205   2373.1840          -2.3620    -84.1192   2384.4002
          (    2365.3783    145.7238      0.1573 ) (    2376.6312    145.7125      0.1571 )
   16     1    2396.8205   -106.7409     16.7074        2408.0731   -106.7094     16.6980
          2    -111.9155   2381.8958    -44.4588        -111.8901   2393.1857    -44.4614
          3      22.3379    -22.7802   2152.6803          22.3265    -22.7789   2163.8965
          (    2310.4655    355.1231      0.2513 ) (    2321.7184    355.1455      0.2509 )
   17     1    2374.6819    -27.4175     -0.0839        2385.9345    -27.3861     -0.0933
          2     -16.9280   2379.5178    -68.2311         -16.9025   2390.8077    -68.2337
          3      -7.8491    -75.9505   2353.9556          -7.8605    -75.9492   2365.1719
          (    2369.3851    153.1553     -0.1124 ) (    2380.6380    153.1530     -0.1125 )
   18     1    2353.7707   -140.5927     -3.8137        2365.0233   -140.5612     -3.8232
          2    -142.7257   2329.7672     29.2659        -142.7002   2341.0571     29.2633
          3      15.2042     12.5950   2236.9596          15.1929     12.5963   2248.1758
          (    2306.8325    292.9442      0.6356 ) (    2318.0854    292.8923      0.6361 )
   19     1    2394.1311     90.9789     48.3807        2405.3837     91.0104     48.3713
          2      94.5345   2383.3271     -7.9263          94.5600   2394.6170     -7.9289
          3      47.2725    -26.5350   2188.4868          47.2611    -26.5337   2199.7030
          (    2321.9817    313.1071      0.0951 ) (    2333.2346    313.1788      0.0952 )
   20     1    2356.8744    129.7248    -10.9212        2368.1270    129.7562    -10.9306
          2     134.3731   2387.1305     32.1156         134.3985   2398.4204     32.1130
          3      -7.9846     20.0521   2223.2111          -7.9960     20.0534   2234.4274
          (    2322.4053    300.4400      0.6572 ) (    2333.6583    300.5220      0.6572 )
   21     1    2294.3159     -8.3328     20.6372        2305.5685     -8.3013     20.6278
          2       1.2687   2255.3371     27.3038           1.2942   2266.6270     27.3012
          3      28.8324     35.3208   2348.6758          28.8211     35.3221   2359.8921
          (    2299.4429    122.1040      0.2459 ) (    2310.6959    122.0328      0.2463 )
   22     1    2400.3773     36.5251    -21.6152        2411.6299     36.5565    -21.6247
          2      30.4055   2491.1480     92.7107          30.4310   2502.4379     92.7081
          3     -32.4811    105.5304   2313.6450         -32.4924    105.5317   2324.8613
          (    2401.7235    279.4645     -0.0673 ) (    2412.9764    279.5279     -0.0673 )
   23     1    5115.7845    -21.6649    -12.9983        5127.0371    -21.6335    -13.0077
          2     -10.2006   5188.6763     19.9167         -10.1751   5199.9662     19.9140
          3     -11.9668     12.9559   5130.6310         -11.9782     12.9572   5141.8473
          (    5145.0306     89.1216      0.5185 ) (    5156.2835     89.1507      0.5186 )
   24     1    5173.2252     27.5461      7.8601        5184.4778     27.5776      7.8507
          2      16.3408   5288.6442    -46.1645          16.3663   5299.9341    -46.1671
          3       9.5426    -50.7286   5129.5605           9.5312    -50.7273   5140.7767
          (    5197.1433    192.4434      0.3607 ) (    5208.3962    192.5119      0.3608 )
   25     1    5124.0250     20.3935    -20.0782        5135.2775     20.4249    -20.0876
          2       8.2599   5202.3628    -30.9066           8.2854   5213.6527    -30.9093
          3     -13.5658    -34.8796   5043.1041         -13.5772    -34.8783   5054.3203
          (    5123.1639    177.8925      0.0074 ) (    5134.4168    177.9720      0.0076 )
   26     1    5088.9662    -18.0297    -15.5915        5100.2188    -17.9983    -15.6009
          2      -5.1056   5220.7173     44.1510          -5.0802   5232.0072     44.1483
          3      -7.9372     48.6979   5037.7894          -7.9485     48.6992   5049.0057
          (    5115.8243    207.7265      0.3899 ) (    5127.0772    207.7905      0.3896 )
   27     1    5102.9007    -22.0903   -162.2103        5114.1533    -22.0588   -162.2197
          2     -22.9517   5038.3631     23.0434         -22.9263   5049.6530     23.0408
          3    -159.7224     16.0635   5108.2856        -159.7338     16.0647   5119.5018
          (    5083.1831    325.8484      0.4472 ) (    5094.4361    325.8631      0.4468 )
```

The susceptibility's mean is -502.2. For a cell of 858.0 Å³ that is -0.972×10⁻⁶ by volume, so the sample's own field adds −(8π/3) × (-0.972) = 8.14 ppm. Atom 1's tensor without that term has the diagonal 553.09, 553.52, 561.31, whose mean is 555.98. With the term, and averaged over like atoms, Mg1 has 564.12 ppm. Like atoms differ by at most 0.00 ppm before they are averaged.

| Site | σ₁₁ | σ₂₂ | σ₃₃ | Isotropic |
| --- | --- | --- | --- | --- |
| Mg1 | 560.9 | 561.4 | 570.1 | 564.1 |
| Mg2 | 555.0 | 561.9 | 574.3 | 563.7 |
| Mg3 | 560.2 | 568.3 | 574.2 | 567.6 |
| Mg4 | 558.8 | 560.7 | 572.8 | 564.1 |
| Br1 | 2404.8 | 2499.6 | 2573.8 | 2492.7 |
| Br2 | 2258.1 | 2332.9 | 2484.1 | 2358.3 |
| Br3 | 2298.3 | 2384.2 | 2460.4 | 2381.0 |
| Br4 | 2292.3 | 2384.3 | 2423.6 | 2366.7 |
| Br5 | 2387.5 | 2519.9 | 2562.9 | 2490.1 |
| Br6 | 2245.2 | 2294.1 | 2419.7 | 2319.7 |
| Br7 | 2218.3 | 2329.3 | 2405.4 | 2317.7 |
| Br8 | 2306.4 | 2336.0 | 2430.7 | 2357.7 |
| Br9 | 2206.8 | 2324.4 | 2391.2 | 2307.5 |
| Br10 | 2055.4 | 2068.4 | 2439.2 | 2187.7 |
| Br11 | 2304.5 | 2365.9 | 2450.2 | 2373.5 |
| Br12 | 2155.9 | 2288.9 | 2511.0 | 2318.6 |
| Br13 | 2298.1 | 2383.3 | 2451.2 | 2377.5 |
| Br14 | 2199.6 | 2252.9 | 2492.5 | 2315.0 |
| Br15 | 2178.5 | 2320.2 | 2491.7 | 2330.1 |
| Br16 | 2213.2 | 2264.7 | 2513.7 | 2330.5 |
| Br17 | 2251.6 | 2297.6 | 2373.6 | 2307.6 |
| Br18 | 2267.0 | 2416.1 | 2546.5 | 2409.9 |
| Ba1 | 5116.3 | 5137.7 | 5205.5 | 5153.2 |
| Ba2 | 5120.6 | 5182.1 | 5313.1 | 5205.3 |
| Ba3 | 5042.5 | 5130.9 | 5220.5 | 5131.3 |
| Ba4 | 5033.5 | 5097.0 | 5241.4 | 5124.0 |
| Ba5 | 4952.7 | 5042.8 | 5278.5 | 5091.3 |

The coarser mesh makes the crystal repeat after at least 14 Å, with 4 k-points. On it r²SCAN-L's least direct gap is 5.07 eV. VASP's susceptibility, in 10⁻⁶ cm³ per mole of cells, and its tensors, in ppm, are:

```
Approximate magnetic susceptibility, vGv (10^-6 cm^3/mole)
     1       -503.295324         -2.916562          0.326139
     2         -2.971203       -509.856786          3.271818
     3          0.820476          3.375651       -503.833607

CSA tensor (J. Mason, Solid State Nucl. Magn. Reson. 2, 285 (1993))
  for chemical shielding  (including the isotropic core contribution)
  BDIR labels direction of applied magnetic field (i.e. B0)
  For BDIR==1, B0 along x-axis, etc.
  Induced field listed along cartesian directions for each BDIR
 ------------------------------------------------------------------------------------------
                 EXCLUDING G=0 CONTRIBUTION              INCLUDING G=0 CONTRIBUTION
 ------------------------------------------------------------------------------------------
  ion  BDIR            X           Y           Z                X           Y           Z
          (   iso_shield        span        skew ) (   iso_shield        span        skew )
 ------------------------------------------------------------------------------------------
    1     1     553.2177      0.0346      2.4391         564.4887      0.1009      2.4365
          2       1.0251    553.5059      2.6419           1.0907    564.8735      2.5876
          3       0.8990      1.3619    560.6103           0.8838      1.3057    571.8836
          (     555.7780      8.6993      0.9498 ) (     567.0819      8.7203      0.9075 )
    2     1     551.8648     -3.3020      6.2664         563.1358     -3.2357      6.2638
          2      -4.8795    550.8465     -1.6254          -4.8139    562.2141     -1.6797
          3       5.0162     -0.1078    563.5183           5.0009     -0.1640    574.7917
          (     555.4099     19.6056      0.2948 ) (     566.7138     19.4894      0.3060 )
    3     1     557.4712     -4.8079      0.7434         568.7422     -4.7416      0.7408
          2      -2.3633    559.3500      4.8258          -2.2976    570.7176      4.7715
          3       2.9109      5.1086    563.6693           2.8956      5.0524    574.9426
          (     560.1635     14.2326     -0.1390 ) (     571.4675     14.0808     -0.1317 )
    4     1     560.2172      6.7516      0.5605         571.4883      6.8180      0.5579
          2       5.4260    555.2700     -1.0506           5.4916    566.6376     -1.1049
          3      -1.8294     -0.8008    553.3262          -1.8447     -0.8570    564.5995
          (     556.2712     13.3219      0.6674 ) (     567.5751     13.4294      0.6674 )
    5     1    2516.6989    -37.6687    -25.9992        2527.9699    -37.6024    -26.0018
          2     -37.2559   2544.9351    -11.5388         -37.1903   2556.3027    -11.5932
          3     -20.5106     -4.4941   2424.3895         -20.5259     -4.5503   2435.6629
          (    2495.3412    154.6194     -0.0576 ) (    2506.6451    154.6277     -0.0591 )
    6     1    2438.3088    -62.7105     30.3185        2449.5798    -62.6442     30.3160
          2     -74.7785   2369.3413     23.8432         -74.7129   2380.7089     23.7888
          3      30.4886     23.6840   2314.5575          30.4733     23.6278   2325.8308
          (    2374.0692    198.3736      0.2603 ) (    2385.3732    198.2424      0.2606 )
    7     1    2379.9547     70.9971      8.7194        2391.2257     71.0634      8.7169
          2      81.9640   2408.2960    -43.0933          82.0297   2419.6636    -43.1477
          3       2.0424    -44.6437   2399.5394           2.0271    -44.6999   2410.8127
          (    2395.9300    178.9343     -0.0577 ) (    2407.2340    179.1160     -0.0570 )
    8     1    2372.3448     17.3216     -0.8614        2383.6158     17.3879     -0.8639
          2      21.6959   2356.6956    -41.3805          21.7615   2368.0632    -41.4349
          3       7.9143    -48.3993   2389.7289           7.8991    -48.4555   2401.0022
          (    2372.9231    103.3109     -0.1204 ) (    2384.2271    103.4287     -0.1197 )
    9     1    2417.3350    -72.8459     19.1484        2428.6060    -72.7796     19.1459
          2     -61.7238   2520.4806    -29.7849         -61.6581   2531.8482    -29.8392
          3      19.4224    -24.5744   2574.8224          19.4071    -24.6306   2586.0957
          (    2504.2127    214.9198     -0.3565 ) (    2515.5166    214.8985     -0.3558 )
   10     1    2305.9291     46.8256     29.6414        2317.2002     46.8920     29.6388
          2      19.4411   2375.6706     37.4481          19.5068   2387.0382     37.3938
          3      19.5020     35.0304   2325.1373          19.4867     34.9742   2336.4106
          (    2335.5790    122.4601      0.6715 ) (    2346.8830    122.5365      0.6705 )
   11     1    2311.6114    -53.8180     14.3955        2322.8824    -53.7517     14.3930
          2     -60.5009   2339.3037     50.8072         -60.4352   2350.6713     50.7529
          3      16.0211     67.0938   2341.1935          16.0058     67.0376   2352.4668
          (    2330.7029    169.3170     -0.1840 ) (    2342.0069    169.1654     -0.1834 )
   12     1    2308.2353     -4.8916     22.0916        2319.5064     -4.8252     22.0891
          2      -4.7506   2378.0416     17.4347          -4.6849   2389.4092     17.3803
          3       3.9391     28.6154   2441.9287           3.9238     28.5592   2453.2020
          (    2376.0685    143.9465      0.0902 ) (    2387.3725    143.9100      0.0888 )
   13     1    2320.8420     30.9379     -7.7502        2332.1130     31.0042     -7.7528
          2      30.1294   2298.3089    -57.2712          30.1951   2309.6765    -57.3255
          3      -5.7018    -71.6429   2322.3280          -5.7171    -71.6991   2333.6014
          (    2313.8263    145.7433     -0.0420 ) (    2325.1303    145.8796     -0.0410 )
   14     1    2215.6181      9.3440   -192.4879        2226.8891      9.4103   -192.4904
          2      -6.2256   2075.7871     -4.8574          -6.1600   2087.1547     -4.9118
          3    -200.1681    -28.0374   2308.1230        -200.1834    -28.0936   2319.3963
          (    2199.8427    408.0799      0.8849 ) (    2211.1467    408.0732      0.8847 )
   15     1    2362.7592    -12.4063     21.7170        2374.0303    -12.3400     21.7144
          2      -3.1493   2389.2944    -55.7179          -3.0836   2400.6620    -55.7722
          3       0.5285    -71.9194   2403.4072           0.5132    -71.9756   2414.6805
          (    2385.1536    130.3283      0.5554 ) (    2396.4576    130.4180      0.5553 )
   16     1    2398.1306   -103.4427     12.3762        2409.4017   -103.3764     12.3736
          2    -121.5352   2404.4399    -44.3155        -121.4696   2415.8075    -44.3698
          3      17.4681    -28.3690   2197.9000          17.4528    -28.4252   2209.1733
          (    2333.4902    326.4126      0.3913 ) (    2344.7941    326.4191      0.3905 )
   17     1    2376.1411    -25.6551      1.0404        2387.4121    -25.5887      1.0378
          2     -16.7101   2395.3171    -60.7582         -16.6444   2406.6847    -60.8125
          3      -9.0020    -63.1873   2386.3002          -9.0173    -63.2435   2397.5735
          (    2385.9195    132.1964      0.1392 ) (    2397.2234    132.2669      0.1401 )
   18     1    2353.9309   -142.6945     -8.8201        2365.2019   -142.6281     -8.8227
          2    -140.1109   2345.0089     10.2940        -140.0452   2356.3765     10.2397
          3      11.3659      1.6936   2264.7077          11.3506      1.6375   2275.9810
          (    2321.2158    283.4643      0.5936 ) (    2332.5198    283.3211      0.5942 )
   19     1    2396.3267     87.1219     45.8989        2407.5977     87.1882     45.8964
          2     100.7386   2420.1834    -19.6006         100.8042   2431.5510    -19.6550
          3      42.8610    -34.5378   2237.1650          42.8457    -34.5940   2248.4383
          (    2351.2250    291.9954      0.1241 ) (    2362.5290    292.1362      0.1243 )
   20     1    2361.1164    123.9120    -20.6452        2372.3874    123.9783    -20.6478
          2     143.8216   2423.0420     37.4884         143.8873   2434.4096     37.4341
          3     -13.3158     25.1620   2270.2563         -13.3311     25.1058   2281.5296
          (    2351.4716    301.7222      0.5550 ) (    2362.7755    301.8259      0.5554 )
   21     1    2294.1051    -10.2440     22.1179        2305.3761    -10.1776     22.1154
          2       4.7243   2268.9408     16.0695           4.7900   2280.3084     16.0152
          3      30.8572     20.8094   2373.2609          30.8419     20.7532   2384.5343
          (    2312.1023    120.1192      0.5808 ) (    2323.4063    119.9657      0.5833 )
   22     1    2405.6107     35.0823    -27.8622        2416.8818     35.1486    -27.8647
          2      30.7326   2509.3816     90.0053          30.7983   2520.7492     89.9509
          3     -34.1188     90.5911   2342.3473         -34.1341     90.5349   2353.6206
          (    2419.1132    263.1220      0.0105 ) (    2430.4172    263.1481      0.0108 )
   23     1    5115.4383    -20.8032    -14.3519        5126.7093    -20.7369    -14.3545
          2     -26.8935   5205.1473     18.3053         -26.8279   5216.5149     18.2510
          3     -13.3949     12.7023   5153.6106         -13.4102     12.6461   5164.8839
          (    5158.0654    109.2465      0.2120 ) (    5169.3694    109.2500      0.2114 )
   24     1    5174.4911     26.4631      2.7213        5185.7622     26.5294      2.7187
          2      18.7198   5299.5061    -37.2778          18.7854   5310.8737    -37.3322
          3       6.5179    -46.5076   5152.3437           6.5026    -46.5638   5163.6170
          (    5208.7803    175.5222      0.5857 ) (    5220.0843    175.6809      0.5859 )
   25     1    5122.1468     18.0455    -21.1374        5133.4179     18.1118    -21.1400
          2      11.3875   5205.4981    -24.6572          11.4531   5216.8656    -24.7115
          3      -9.0440    -29.8772   5059.6795          -9.0593    -29.9334   5070.9528
          (    5129.1081    161.1438      0.1491 ) (    5140.4121    161.2899      0.1500 )
   26     1    5087.2416    -15.2058    -15.7683        5098.5126    -15.1394    -15.7708
          2     -18.2753   5241.1390     38.7056         -18.2097   5252.5066     38.6512
          3      -5.4064     45.4815   5063.2181          -5.4217     45.4254   5074.4914
          (    5130.5329    200.2808      0.6599 ) (    5141.8369    200.3158      0.6599 )
   27     1    5101.5342    -24.9218   -163.7798        5112.8052    -24.8555   -163.7824
          2     -22.4346   5044.8886      9.4742         -22.3689   5056.2562      9.4198
          3    -163.2364      7.2551   5133.5006        -163.2516      7.1989   5144.7740
          (    5093.3078    332.1718      0.4418 ) (    5104.6118    332.1699      0.4411 )
```

The susceptibility's mean is -505.7. For a cell of 858.0 Å³ that is -0.979×10⁻⁶ by volume, so the sample's own field adds −(8π/3) × (-0.979) = 8.20 ppm. Atom 1's tensor without that term has the diagonal 553.22, 553.51, 560.61, whose mean is 555.78. With the term, and averaged over like atoms, Mg1 has 563.98 ppm. Like atoms differ by at most 0.00 ppm before they are averaged.

| Site | σ₁₁ | σ₂₂ | σ₃₃ | Isotropic |
| --- | --- | --- | --- | --- |
| Mg1 | 560.9 | 561.3 | 569.7 | 564.0 |
| Mg2 | 554.8 | 561.6 | 574.3 | 563.6 |
| Mg3 | 561.0 | 569.0 | 575.1 | 568.4 |
| Mg4 | 559.3 | 561.5 | 572.7 | 564.5 |
| Br1 | 2424.7 | 2506.6 | 2579.3 | 2503.5 |
| Br2 | 2291.7 | 2365.0 | 2490.0 | 2382.3 |
| Br3 | 2312.9 | 2407.5 | 2492.0 | 2404.1 |
| Br4 | 2327.4 | 2385.2 | 2430.8 | 2381.1 |
| Br5 | 2392.2 | 2537.9 | 2607.1 | 2512.4 |
| Br6 | 2296.2 | 2316.4 | 2418.7 | 2343.8 |
| Br7 | 2249.1 | 2349.2 | 2418.3 | 2338.9 |
| Br8 | 2314.4 | 2380.0 | 2458.4 | 2384.3 |
| Br9 | 2248.1 | 2324.0 | 2394.0 | 2322.0 |
| Br10 | 2064.2 | 2087.7 | 2472.2 | 2208.0 |
| Br11 | 2340.2 | 2369.2 | 2470.6 | 2393.4 |
| Br12 | 2199.7 | 2299.2 | 2526.2 | 2341.7 |
| Br13 | 2331.1 | 2387.9 | 2463.3 | 2394.1 |
| Br14 | 2215.8 | 2273.3 | 2499.2 | 2329.4 |
| Br15 | 2219.4 | 2347.3 | 2511.5 | 2359.4 |
| Br16 | 2236.7 | 2303.8 | 2538.5 | 2359.7 |
| Br17 | 2272.0 | 2297.0 | 2391.9 | 2320.3 |
| Br18 | 2296.2 | 2426.4 | 2559.4 | 2427.3 |
| Ba1 | 5115.5 | 5158.6 | 5224.8 | 5166.3 |
| Ba2 | 5146.3 | 5182.7 | 5322.0 | 5217.0 |
| Ba3 | 5060.7 | 5129.2 | 5222.0 | 5137.3 |
| Ba4 | 5060.6 | 5094.7 | 5260.9 | 5138.7 |
| Ba5 | 4959.8 | 5052.7 | 5292.0 | 5101.5 |

| Site | Atoms | Isotropic shielding (ppm) | Span (ppm) | Skew |
| --- | --- | --- | --- | --- |
| Mg1 | 1 | 564.1 ± 0.1 | 9.2 ± 0.4 | +0.89 |
| Mg2 | 1 | 563.7 ± 0.1 | 19.3 ± 0.2 | +0.29 |
| Mg3 | 1 | 567.6 ± 0.8 | 14.0 ± 0.1 | -0.15 |
| Mg4 | 1 | 564.1 ± 0.4 | 14.0 ± 0.6 | +0.73 |
| Br1 | 1 | 2492.7 ± 10.8 | 169.0 ± 14.3 | -0.12 |
| Br2 | 1 | 2358.3 ± 23.9 | 226.0 ± 27.7 | +0.34 |
| Br3 | 1 | 2381.0 ± 23.1 | 162.1 ± 17.0 | -0.06 |
| Br4 | 1 | 2366.7 ± 14.4 | 131.3 ± 27.9 | -0.40 |
| Br5 | 1 | 2490.1 ± 22.3 | 175.4 ± 39.5 | -0.51 |
| Br6 | 1 | 2319.7 ± 24.1 | 174.5 ± 52.0 | +0.44 |
| Br7 | 1 | 2317.7 ± 21.2 | 187.1 ± 17.9 | -0.19 |
| Br8 | 1 | 2357.7 ± 26.5 | 124.3 ± 19.6 | +0.52 |
| Br9 | 1 | 2307.5 ± 14.6 | 184.4 ± 38.5 | -0.28 |
| Br10 | 1 | 2187.7 ± 20.4 | 383.8 ± 24.3 | +0.93 |
| Br11 | 1 | 2373.5 ± 19.8 | 145.7 ± 15.3 | +0.16 |
| Br12 | 1 | 2318.6 ± 23.1 | 355.2 ± 28.7 | +0.25 |
| Br13 | 1 | 2377.5 ± 16.6 | 153.2 ± 20.9 | -0.11 |
| Br14 | 1 | 2315.0 ± 14.4 | 292.9 ± 9.6 | +0.64 |
| Br15 | 1 | 2330.1 ± 29.3 | 313.2 ± 21.1 | +0.10 |
| Br16 | 1 | 2330.5 ± 29.1 | 300.5 ± 1.3 | +0.66 |
| Br17 | 1 | 2307.6 ± 12.7 | 122.0 ± 2.0 | +0.25 |
| Br18 | 1 | 2409.9 ± 17.4 | 279.5 ± 16.4 | -0.07 |
| Ba1 | 1 | 5153.2 ± 13.1 | 89.2 ± 20.1 | +0.52 |
| Ba2 | 1 | 5205.3 ± 11.7 | 192.5 ± 16.9 | +0.36 |
| Ba3 | 1 | 5131.3 ± 6.0 | 178.0 ± 16.7 | +0.01 |
| Ba4 | 1 | 5124.0 ± 14.8 | 207.8 ± 7.5 | +0.39 |
| Ba5 | 1 | 5091.3 ± 10.2 | 325.9 ± 6.3 | +0.45 |

### BaBr2, a competing phase

Within 0.02 Å its space group is Pnma, and its cell of 12 atoms has these vectors in Å, which fix x, y and z: a₁ = (0.0000, -4.9364, 0.0000); a₂ = (-8.2427, 0.0000, 0.0000); a₃ = (0.0000, 0.0000, -9.9259). Each atom's number in VASP's tables for this cell (a supercell has its own), its site and its fractional coordinates are:

```
  1 Br1   0.75000 0.97099 0.82974
  2 Br1   0.25000 0.02901 0.17026
  3 Br1   0.75000 0.47099 0.67026
  4 Br1   0.25000 0.52901 0.32974
  5 Br2   0.25000 0.64363 0.93104
  6 Br2   0.75000 0.35637 0.06896
  7 Br2   0.25000 0.14363 0.56896
  8 Br2   0.75000 0.85637 0.43104
  9 Ba1   0.75000 0.75140 0.11974
 10 Ba1   0.25000 0.24860 0.88026
 11 Ba1   0.75000 0.25139 0.38026
 12 Ba1   0.25000 0.74860 0.61974
```

| Site | Atoms in the cell | Neighbours (within 1.2 times either atom's nearest, as they are or scaled by covalent radii, with no atom but hydrogen between; a cation among anions lists only those) |
| --- | --- | --- |
| Br1 | 4 | 5 Ba at 3.40–3.71 Å; 6 Br at 3.79–4.07 Å |
| Br2 | 4 | 4 Ba at 3.21–3.29 Å; 8 Br at 3.68–4.07 Å |
| Ba1 | 4 | 9 Br at 3.21–3.71 Å |

The main mesh makes the crystal repeat after at least 29.6 Å, with 72 k-points. On it r²SCAN-L's least direct gap is 4.72 eV. VASP's susceptibility, in 10⁻⁶ cm³ per mole of cells, and its tensors, in ppm, are:

```
Approximate magnetic susceptibility, vGv (10^-6 cm^3/mole)
     1       -238.851469          0.000000          0.000000
     2          0.000000       -241.105611          0.000000
     3          0.000000          0.000000       -241.836493

CSA tensor (J. Mason, Solid State Nucl. Magn. Reson. 2, 285 (1993))
  for chemical shielding  (including the isotropic core contribution)
  BDIR labels direction of applied magnetic field (i.e. B0)
  For BDIR==1, B0 along x-axis, etc.
  Induced field listed along cartesian directions for each BDIR
 ------------------------------------------------------------------------------------------
                 EXCLUDING G=0 CONTRIBUTION              INCLUDING G=0 CONTRIBUTION
 ------------------------------------------------------------------------------------------
  ion  BDIR            X           Y           Z                X           Y           Z
          (   iso_shield        span        skew ) (   iso_shield        span        skew )
 ------------------------------------------------------------------------------------------
    1     1    2481.1066      0.0000    -37.7304        2493.0329      0.0000    -37.7304
          2       0.0000   2447.5318      0.0000           0.0000   2459.5254      0.0000
          3     -21.7889      0.0000   2248.2240         -21.7889      0.0000   2260.2615
          (    2392.2875    240.3682     -0.6895 ) (    2404.2733    240.2605     -0.6899 )
    2     1    2481.1066     -0.0000    -37.7304        2493.0329     -0.0000    -37.7304
          2      -0.0000   2447.5318     -0.0000          -0.0000   2459.5254     -0.0000
          3     -21.7889      0.0000   2248.2240         -21.7889      0.0000   2260.2615
          (    2392.2875    240.3682     -0.6895 ) (    2404.2733    240.2605     -0.6899 )
    3     1    2481.1066      0.0000     37.7304        2493.0329     -0.0000     37.7304
          2      -0.0000   2447.5318     -0.0000          -0.0000   2459.5254     -0.0000
          3      21.7889      0.0000   2248.2240          21.7889      0.0000   2260.2615
          (    2392.2875    240.3682     -0.6895 ) (    2404.2733    240.2605     -0.6899 )
    4     1    2481.1066      0.0000     37.7304        2493.0329     -0.0000     37.7304
          2      -0.0000   2447.5318      0.0000          -0.0000   2459.5254      0.0000
          3      21.7889     -0.0000   2248.2240          21.7889     -0.0000   2260.2615
          (    2392.2875    240.3682     -0.6895 ) (    2404.2733    240.2605     -0.6899 )
    5     1    2069.4782     -0.0000     23.9266        2081.4045     -0.0000     23.9266
          2      -0.0000   2150.4794     -0.0000          -0.0000   2162.4731     -0.0000
          3      22.5976     -0.0000   2266.4905          22.5976     -0.0000   2278.5281
          (    2162.1494    202.4312      0.1729 ) (    2174.1352    202.5394      0.1727 )
    6     1    2069.4782      0.0000     23.9266        2081.4045      0.0000     23.9266
          2      -0.0000   2150.4794     -0.0000          -0.0000   2162.4731     -0.0000
          3      22.5976      0.0000   2266.4905          22.5976      0.0000   2278.5281
          (    2162.1494    202.4312      0.1729 ) (    2174.1352    202.5394      0.1727 )
    7     1    2069.4782     -0.0000    -23.9266        2081.4045     -0.0000    -23.9266
          2       0.0000   2150.4794      0.0000           0.0000   2162.4731      0.0000
          3     -22.5976      0.0000   2266.4905         -22.5976      0.0000   2278.5281
          (    2162.1494    202.4312      0.1729 ) (    2174.1352    202.5394      0.1727 )
    8     1    2069.4782     -0.0000    -23.9266        2081.4045     -0.0000    -23.9266
          2       0.0000   2150.4794      0.0000           0.0000   2162.4731      0.0000
          3     -22.5976     -0.0000   2266.4905         -22.5976     -0.0000   2278.5281
          (    2162.1494    202.4312      0.1729 ) (    2174.1352    202.5394      0.1727 )
    9     1    5082.5058     -0.0000     74.8274        5094.4321     -0.0000     74.8274
          2       0.0000   5105.2257      0.0000           0.0000   5117.2193      0.0000
          3      86.9868      0.0000   5190.9813          86.9868      0.0000   5203.0188
          (    5126.2376    194.8096      0.3236 ) (    5138.2234    194.8715      0.3234 )
   10     1    5082.5058     -0.0000     74.8274        5094.4321     -0.0000     74.8274
          2       0.0000   5105.2257      0.0000           0.0000   5117.2193      0.0000
          3      86.9868      0.0000   5190.9813          86.9868      0.0000   5203.0188
          (    5126.2376    194.8096      0.3236 ) (    5138.2234    194.8715      0.3234 )
   11     1    5082.5058     -0.0000    -74.8274        5094.4321     -0.0000    -74.8274
          2       0.0000   5105.2257      0.0000           0.0000   5117.2193      0.0000
          3     -86.9868      0.0000   5190.9813         -86.9868      0.0000   5203.0188
          (    5126.2376    194.8096      0.3236 ) (    5138.2234    194.8715      0.3234 )
   12     1    5082.5058     -0.0000    -74.8274        5094.4321     -0.0000    -74.8274
          2       0.0000   5105.2257      0.0000           0.0000   5117.2193      0.0000
          3     -86.9868      0.0000   5190.9813         -86.9868      0.0000   5203.0188
          (    5126.2376    194.8096      0.3236 ) (    5138.2234    194.8715      0.3234 )
```

The susceptibility's mean is -240.6. For a cell of 403.9 Å³ that is -0.989×10⁻⁶ by volume, so the sample's own field adds −(8π/3) × (-0.989) = 8.29 ppm. Atom 1's tensor without that term has the diagonal 2481.11, 2447.53, 2248.22, whose mean is 2392.29. With the term, and averaged over like atoms, Br1 has 2400.57 ppm. Like atoms differ by at most 0.00 ppm before they are averaged.

| Site | σ₁₁ | σ₂₂ | σ₃₃ | Isotropic |
| --- | --- | --- | --- | --- |
| Br1 | 2252.8 | 2455.8 | 2493.1 | 2400.6 |
| Br2 | 2075.0 | 2158.8 | 2277.5 | 2170.4 |
| Ba1 | 5047.6 | 5113.5 | 5242.5 | 5134.5 |

The coarser mesh makes the crystal repeat after at least 19.9 Å, with 30 k-points. On it r²SCAN-L's least direct gap is 4.87 eV. VASP's susceptibility, in 10⁻⁶ cm³ per mole of cells, and its tensors, in ppm, are:

```
Approximate magnetic susceptibility, vGv (10^-6 cm^3/mole)
     1       -238.974404          0.000000          0.000000
     2          0.000000       -241.758878          0.000000
     3          0.000000          0.000000       -241.948882

CSA tensor (J. Mason, Solid State Nucl. Magn. Reson. 2, 285 (1993))
  for chemical shielding  (including the isotropic core contribution)
  BDIR labels direction of applied magnetic field (i.e. B0)
  For BDIR==1, B0 along x-axis, etc.
  Induced field listed along cartesian directions for each BDIR
 ------------------------------------------------------------------------------------------
                 EXCLUDING G=0 CONTRIBUTION              INCLUDING G=0 CONTRIBUTION
 ------------------------------------------------------------------------------------------
  ion  BDIR            X           Y           Z                X           Y           Z
          (   iso_shield        span        skew ) (   iso_shield        span        skew )
 ------------------------------------------------------------------------------------------
    1     1    2485.5147     -0.0000    -37.4303        2497.4426     -0.0000    -37.4303
          2       0.0000   2450.6041     -0.0000          -0.0000   2462.6219     -0.0000
          3     -21.7698      0.0000   2248.6505         -21.7698      0.0000   2260.6952
          (    2394.9231    244.1501     -0.6842 ) (    2406.9199    244.0369     -0.6848 )
    2     1    2485.5147     -0.0000    -37.4303        2497.4426     -0.0000    -37.4303
          2       0.0000   2450.6041     -0.0000          -0.0000   2462.6219     -0.0000
          3     -21.7698      0.0000   2248.6505         -21.7698      0.0000   2260.6952
          (    2394.9231    244.1501     -0.6842 ) (    2406.9199    244.0369     -0.6848 )
    3     1    2485.5147     -0.0000     37.4303        2497.4426     -0.0000     37.4303
          2      -0.0000   2450.6041     -0.0000          -0.0000   2462.6219     -0.0000
          3      21.7698      0.0000   2248.6505          21.7698      0.0000   2260.6952
          (    2394.9231    244.1501     -0.6842 ) (    2406.9199    244.0369     -0.6848 )
    4     1    2485.5147     -0.0000     37.4303        2497.4426     -0.0000     37.4303
          2      -0.0000   2450.6041     -0.0000          -0.0000   2462.6219     -0.0000
          3      21.7698      0.0000   2248.6505          21.7698      0.0000   2260.6952
          (    2394.9231    244.1501     -0.6842 ) (    2406.9199    244.0369     -0.6848 )
    5     1    2071.7250     -0.0000     25.6360        2083.6529     -0.0000     25.6360
          2      -0.0000   2152.5012     -0.0000          -0.0000   2164.5190     -0.0000
          3      22.4370     -0.0000   2267.2660          22.4370     -0.0000   2279.3106
          (    2163.8307    201.3636      0.1688 ) (    2175.8275    201.4769      0.1684 )
    6     1    2071.7250      0.0000     25.6360        2083.6529      0.0000     25.6360
          2      -0.0000   2152.5012     -0.0000          -0.0000   2164.5190     -0.0000
          3      22.4370     -0.0000   2267.2660          22.4370     -0.0000   2279.3106
          (    2163.8307    201.3636      0.1688 ) (    2175.8275    201.4769      0.1684 )
    7     1    2071.7250     -0.0000    -25.6360        2083.6529     -0.0000    -25.6360
          2       0.0000   2152.5012      0.0000           0.0000   2164.5190      0.0000
          3     -22.4370      0.0000   2267.2660         -22.4370      0.0000   2279.3106
          (    2163.8307    201.3636      0.1688 ) (    2175.8275    201.4769      0.1684 )
    8     1    2071.7250      0.0000    -25.6360        2083.6529      0.0000    -25.6360
          2       0.0000   2152.5012      0.0000           0.0000   2164.5190      0.0000
          3     -22.4370      0.0000   2267.2660         -22.4370      0.0000   2279.3106
          (    2163.8307    201.3636      0.1688 ) (    2175.8275    201.4769      0.1684 )
    9     1    5084.4337      0.0000     75.1954        5096.3617      0.0000     75.1954
          2       0.0000   5107.1790      0.0000          -0.0000   5119.1968      0.0000
          3      86.8901     -0.0000   5191.0605          86.8901     -0.0000   5203.1052
          (    5127.5577    194.0128      0.3151 ) (    5139.5545    194.0770      0.3147 )
   10     1    5084.4337      0.0000     75.1954        5096.3617      0.0000     75.1954
          2       0.0000   5107.1790      0.0000          -0.0000   5119.1968      0.0000
          3      86.8901     -0.0000   5191.0605          86.8901     -0.0000   5203.1052
          (    5127.5577    194.0128      0.3151 ) (    5139.5545    194.0770      0.3147 )
   11     1    5084.4337      0.0000    -75.1954        5096.3617      0.0000    -75.1954
          2       0.0000   5107.1790     -0.0000           0.0000   5119.1968     -0.0000
          3     -86.8901      0.0000   5191.0605         -86.8901      0.0000   5203.1052
          (    5127.5577    194.0128      0.3151 ) (    5139.5545    194.0770      0.3147 )
   12     1    5084.4337      0.0000    -75.1954        5096.3617      0.0000    -75.1954
          2       0.0000   5107.1790     -0.0000           0.0000   5119.1968     -0.0000
          3     -86.8901      0.0000   5191.0605         -86.8901      0.0000   5203.1052
          (    5127.5577    194.0128      0.3151 ) (    5139.5545    194.0770      0.3147 )
```

The susceptibility's mean is -240.9. For a cell of 403.9 Å³ that is -0.990×10⁻⁶ by volume, so the sample's own field adds −(8π/3) × (-0.990) = 8.30 ppm. Atom 1's tensor without that term has the diagonal 2485.51, 2450.60, 2248.65, whose mean is 2394.92. With the term, and averaged over like atoms, Br1 has 2403.22 ppm. Like atoms differ by at most 0.00 ppm before they are averaged.

| Site | σ₁₁ | σ₂₂ | σ₃₃ | Isotropic |
| --- | --- | --- | --- | --- |
| Br1 | 2253.3 | 2458.9 | 2497.4 | 2403.2 |
| Br2 | 2077.0 | 2160.8 | 2278.5 | 2172.1 |
| Ba1 | 5049.0 | 5115.5 | 5243.1 | 5135.9 |

| Site | Atoms | Isotropic shielding (ppm) | Span (ppm) | Skew |
| --- | --- | --- | --- | --- |
| Br1 | 4 | 2400.6 ± 2.6 | 240.3 ± 3.8 | -0.69 |
| Br2 | 4 | 2170.4 ± 1.7 | 202.5 ± 1.1 | +0.17 |
| Ba1 | 4 | 5134.5 ± 1.3 | 194.9 ± 0.8 | +0.32 |

### MgBr2, a competing phase

Within 0.02 Å its space group is R-3m, and its cell of 3 atoms has these vectors in Å, which fix x, y and z: a₁ = (-3.8232, 0.0000, 0.0000); a₂ = (1.9116, -3.3110, 0.0000); a₃ = (1.9116, 1.1037, 6.2911). Each atom's number in VASP's tables for this cell (a supercell has its own), its site and its fractional coordinates are:

```
  1 Mg1   0.00000 0.00000 0.00000
  2 Br1   0.49202 0.74601 0.23803
  3 Br1   0.50798 0.25399 0.76197
```

| Site | Atoms in the cell | Neighbours (within 1.2 times either atom's nearest, as they are or scaled by covalent radii, with no atom but hydrogen between; a cation among anions lists only those) |
| --- | --- | --- |
| Mg1 | 1 | 6 Br at 2.67 Å |
| Br1 | 2 | 3 Mg at 2.67 Å |

The main mesh makes the crystal repeat after at least 30.6 Å, with 384 k-points. On it r²SCAN-L's least direct gap is 5.29 eV. VASP's susceptibility, in 10⁻⁶ cm³ per mole of cells, and its tensors, in ppm, are:

```
Approximate magnetic susceptibility, vGv (10^-6 cm^3/mole)
     1        -48.896097         -0.000000         -0.000000
     2         -0.000000        -48.916227         -0.037075
     3         -0.000000         -0.119400        -48.689281

CSA tensor (J. Mason, Solid State Nucl. Magn. Reson. 2, 285 (1993))
  for chemical shielding  (including the isotropic core contribution)
  BDIR labels direction of applied magnetic field (i.e. B0)
  For BDIR==1, B0 along x-axis, etc.
  Induced field listed along cartesian directions for each BDIR
 ------------------------------------------------------------------------------------------
                 EXCLUDING G=0 CONTRIBUTION              INCLUDING G=0 CONTRIBUTION
 ------------------------------------------------------------------------------------------
  ion  BDIR            X           Y           Z                X           Y           Z
          (   iso_shield        span        skew ) (   iso_shield        span        skew )
 ------------------------------------------------------------------------------------------
    1     1     560.0023      0.0000      0.0000         571.0699      0.0000      0.0000
          2       0.0000    559.9904      0.0104           0.0000    571.0624      0.0360
          3       0.0000      0.0173    555.4396           0.0000      0.0403    566.4519
          (     558.4774      4.5628     -0.9948 ) (     569.5281      4.6184     -0.9969 )
    2     1    2423.4603     -0.0000     -0.0000        2434.5280     -0.0000     -0.0000
          2      -0.0000   2423.0391     -0.0711          -0.0000   2434.1111     -0.0456
          3       0.0000     -0.1421   2398.0969           0.0000     -0.1191   2409.1091
          (    2414.8654     25.3639     -0.9668 ) (    2425.9161     25.4191     -0.9672 )
    3     1    2423.4603     -0.0000     -0.0000        2434.5280     -0.0000     -0.0000
          2      -0.0000   2423.0391     -0.0711          -0.0000   2434.1111     -0.0456
          3       0.0000     -0.1421   2398.0969           0.0000     -0.1191   2409.1091
          (    2414.8654     25.3639     -0.9668 ) (    2425.9161     25.4191     -0.9672 )
```

The susceptibility's mean is -48.8. For a cell of 79.6 Å³ that is -1.018×10⁻⁶ by volume, so the sample's own field adds −(8π/3) × (-1.018) = 8.53 ppm. Atom 1's tensor without that term has the diagonal 560.00, 559.99, 555.44, whose mean is 558.48. With the term, and averaged over like atoms, Mg1 has 567.01 ppm. Like atoms differ by at most 0.00 ppm before they are averaged.

| Site | σ₁₁ | σ₂₂ | σ₃₃ | Isotropic |
| --- | --- | --- | --- | --- |
| Mg1 | 563.9 | 568.5 | 568.5 | 567.0 |
| Br1 | 2406.6 | 2431.8 | 2431.8 | 2423.4 |

The coarser mesh makes the crystal repeat after at least 18.9 Å, with 108 k-points. On it r²SCAN-L's least direct gap is 5.70 eV. VASP's susceptibility, in 10⁻⁶ cm³ per mole of cells, and its tensors, in ppm, are:

```
Approximate magnetic susceptibility, vGv (10^-6 cm^3/mole)
     1        -48.598952          0.000000         -0.000000
     2          0.000000        -48.814843         -0.167328
     3         -0.000000         -0.264557        -45.819204

CSA tensor (J. Mason, Solid State Nucl. Magn. Reson. 2, 285 (1993))
  for chemical shielding  (including the isotropic core contribution)
  BDIR labels direction of applied magnetic field (i.e. B0)
  For BDIR==1, B0 along x-axis, etc.
  Induced field listed along cartesian directions for each BDIR
 ------------------------------------------------------------------------------------------
                 EXCLUDING G=0 CONTRIBUTION              INCLUDING G=0 CONTRIBUTION
 ------------------------------------------------------------------------------------------
  ion  BDIR            X           Y           Z                X           Y           Z
          (   iso_shield        span        skew ) (   iso_shield        span        skew )
 ------------------------------------------------------------------------------------------
    1     1     560.3706      0.0000      0.0000         571.3661      0.0000      0.0000
          2       0.0000    560.0187      0.1463           0.0000    571.0602      0.1980
          3       0.0000      0.2084    555.5516           0.0000      0.2623    565.9884
          (     558.6470      4.8260     -0.8571 ) (     569.4715      5.3882     -0.8903 )
    2     1    2431.6273      0.0000     -0.0000        2442.6228      0.0000     -0.0000
          2       0.0000   2427.4080     -0.6216           0.0000   2438.4494     -0.5699
          3      -0.0000     -0.9956   2400.0944          -0.0000     -0.9417   2410.5311
          (    2419.7099     31.5569     -0.7341 ) (    2430.5344     32.1122     -0.7413 )
    3     1    2431.6273      0.0000     -0.0000        2442.6228      0.0000     -0.0000
          2       0.0000   2427.4080     -0.6216           0.0000   2438.4494     -0.5699
          3      -0.0000     -0.9956   2400.0944          -0.0000     -0.9417   2410.5311
          (    2419.7099     31.5569     -0.7341 ) (    2430.5344     32.1122     -0.7413 )
```

The susceptibility's mean is -47.7. For a cell of 79.6 Å³ that is -0.996×10⁻⁶ by volume, so the sample's own field adds −(8π/3) × (-0.996) = 8.34 ppm. Atom 1's tensor without that term has the diagonal 560.37, 560.02, 555.55, whose mean is 558.65. With the term, and averaged over like atoms, Mg1 has 566.99 ppm. Like atoms differ by at most 0.00 ppm before they are averaged.

| Site | σ₁₁ | σ₂₂ | σ₃₃ | Isotropic |
| --- | --- | --- | --- | --- |
| Mg1 | 563.6 | 568.7 | 568.7 | 567.0 |
| Br1 | 2408.1 | 2438.0 | 2438.0 | 2428.1 |

| Site | Atoms | Isotropic shielding (ppm) | Span (ppm) | Skew |
| --- | --- | --- | --- | --- |
| Mg1 | 1 | 567.0 ± <0.1 | 4.6 ± 0.6 | -1.00 |
| Br1 | 2 | 2423.4 ± 4.7 | 25.2 ± 4.7 | -1.00 |

### Shifts

Mg's mean shielding in MgBr2 is 567.0 ppm, so Mg1 has a shift of 567.0 − (564.1) = +2.9 ppm. The others follow in the same way.

| Element | Reference | Its mean shielding (ppm) |
| --- | --- | --- |
| Mg | MgBr2 | 567.0 |
| Br | BaBr2 | 2285.5 |
| Ba | BaBr2 | 5134.5 |

| Phase | Site | Reference | Shift (ppm) |
| --- | --- | --- | --- |
| S1 | Mg1 | MgBr2 | +2.9 ± 0.1 |
| S1 | Mg2 | MgBr2 | +3.3 ± 0.1 |
| S1 | Mg3 | MgBr2 | -0.6 ± 0.8 |
| S1 | Mg4 | MgBr2 | +2.9 ± 0.4 |
| S1 | Br1 | BaBr2 | -207.2 ± 8.7 |
| S1 | Br2 | BaBr2 | -72.8 ± 21.8 |
| S1 | Br3 | BaBr2 | -95.5 ± 21.0 |
| S1 | Br4 | BaBr2 | -81.2 ± 12.2 |
| S1 | Br5 | BaBr2 | -204.6 ± 20.1 |
| S1 | Br6 | BaBr2 | -34.1 ± 22.0 |
| S1 | Br7 | BaBr2 | -32.2 ± 19.0 |
| S1 | Br8 | BaBr2 | -72.2 ± 24.4 |
| S1 | Br9 | BaBr2 | -22.0 ± 12.4 |
| S1 | Br10 | BaBr2 | +97.8 ± 18.2 |
| S1 | Br11 | BaBr2 | -88.0 ± 17.7 |
| S1 | Br12 | BaBr2 | -33.1 ± 20.9 |
| S1 | Br13 | BaBr2 | -92.0 ± 14.4 |
| S1 | Br14 | BaBr2 | -29.5 ± 12.3 |
| S1 | Br15 | BaBr2 | -44.6 ± 27.1 |
| S1 | Br16 | BaBr2 | -45.0 ± 27.0 |
| S1 | Br17 | BaBr2 | -22.1 ± 10.5 |
| S1 | Br18 | BaBr2 | -124.4 ± 15.3 |
| BaBr2 | Br1 | BaBr2 | -115.1 ± 0.5 |
| BaBr2 | Br2 | BaBr2 | +115.1 ± 0.5 |
| MgBr2 | Br1 | BaBr2 | -137.9 ± 2.5 |
| S1 | Ba1 | BaBr2 | -18.6 ± 11.8 |
| S1 | Ba2 | BaBr2 | -70.8 ± 10.4 |
| S1 | Ba3 | BaBr2 | +3.2 ± 4.7 |
| S1 | Ba4 | BaBr2 | +10.6 ± 13.4 |
| S1 | Ba5 | BaBr2 | +43.2 ± 8.9 |

### Pictures

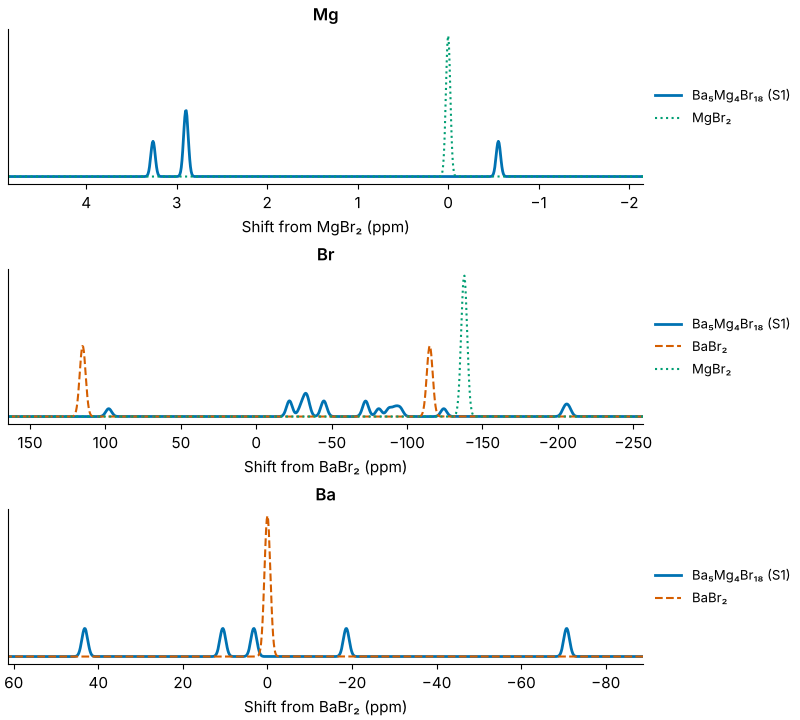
The isotropic NMR lines of Ba5Mg4Br18 (S1) and of its competing phases, as fast spinning would leave them, in r²SCAN-L. Areas follow the numbers of atoms. The widths are only for drawing, and quadrupolar shifts and broadening are left out.

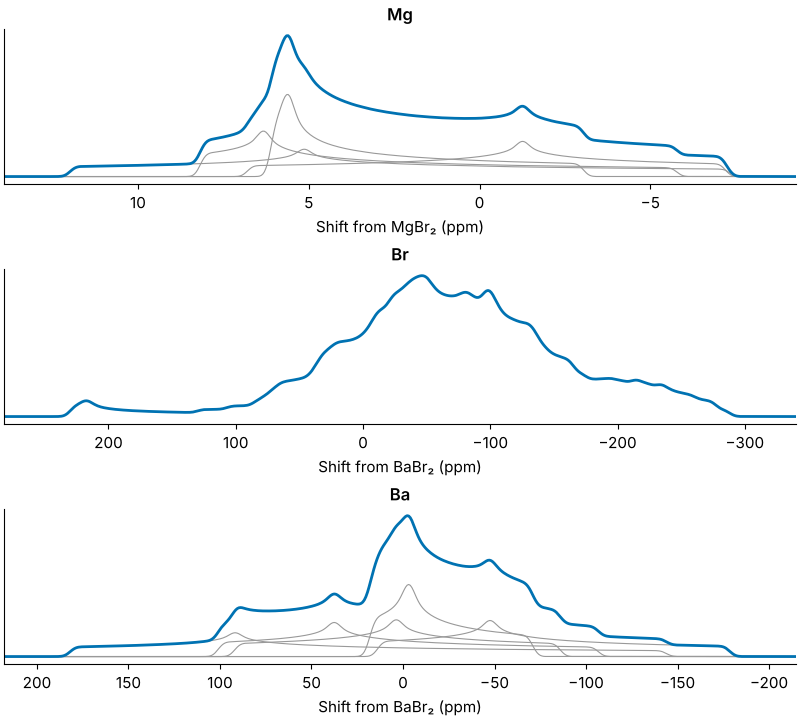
The lines of a powder of Ba5Mg4Br18 (S1) at rest, from the shieldings' anisotropy alone. Thick lines are the sums, and thin ones single sites. Quadrupolar and dipolar broadening are left out.


Each is the whole time from the start to the converged result. Like runs can differ several times over from one machine to another.

```
```

## Core-level photoemission of Ba5Mg4Br18, polymorph S1

A core electron's binding energy is the cost of taking it out, and has two parts. The first is the depth of its level in the ground state, which follows the electrostatic potential at the atom. The second is the energy that the other electrons gain as they screen the hole. The second's change between crystals can outweigh the first's, so both are calculated. What the hole adds to the depth is E(hole) − E(ground) + the level in that supercell + the images' correction, or in a metal less the Fermi level in place of that correction. Softer PAW files move the zero of all levels, so a supercell's level differs from that in the crystal's own cell.

The depths come from the crystal's own cell, in r²SCAN at a cutoff of 500 eV, on the structure that r²SCAN+rVV10 relaxed. They are repeated in LAK, a meta-GGA of another design, for an error bar. A level includes exchange and correlation, and feels the potential over its own shell, so its shifts differ from shell to shell, and from those of the electrostatic potential at the core. The holes are made one at a time in supercells, in the same functional at 450 eV with the atoms held, and with softer PAW files for the atoms that only screen. They are made on sites that are picked to differ in depth and in neighbours, and each other site takes the screening of the one that is most like it in both.

Every energy with a hole holds a constant of that atom's PAW file, so the sums below aren't binding energies, and only their differences between crystals or sites have meaning. Each crystal's energies are counted from its own valence top, or from its Fermi level if it has no gap. A spectrometer counts from the Fermi level, whose place in a gap depends on the sample, so a measurement would shift all of one insulator's lines together, and their spacings are the safer test. Spin–orbit partners, multiplets and satellites aren't calculated.

Polymorph S1 has the space group P1 and 27 atoms in its cell.

For reference, BaBr2 and MgBr2 are relaxed in the same way and put through the same calculation. They made up the lowest mixture of competing phases at 0 K in the learned potential of the structure search. DFT may favour another mixture, so a sample that split could hold other phases, with other spectra.

### Ba5Mg4Br18, polymorph S1

Within 0.02 Å its space group is P1, and its cell of 27 atoms has these vectors in Å, which fix x, y and z: a₁ = (6.9993, 0.0007, 0.0030); a₂ = (0.0479, 8.1416, 0.0108); a₃ = (2.8292, 3.2971, 15.0625). Each atom's number in VASP's tables for this cell (a supercell has its own), its site and its fractional coordinates are:

```
  1 Mg1   0.05707 0.66636 0.89842
  2 Mg2   0.70679 0.29872 0.55769
  3 Mg3   0.25937 0.22731 0.43936
  4 Mg4   0.40237 0.03483 0.23269
  5 Br1   0.05336 0.46399 0.50625
  6 Br2   0.07304 0.61040 0.06576
  7 Br3   0.60370 0.39000 0.40382
  8 Br4   0.72477 0.82447 0.93078
  9 Br5   0.20750 0.30507 0.27641
 10 Br6   0.61953 0.76026 0.20785
 11 Br7   0.73377 0.20312 0.20868
 12 Br8   0.53691 0.58365 0.59925
 13 Br9   0.39150 0.51158 0.86787
 14 Br10  0.11661 0.83252 0.23994
 15 Br11  0.87266 0.36479 0.92689
 16 Br12  0.04470 0.72194 0.72556
 17 Br13  0.23966 0.97536 0.86584
 18 Br14  0.36839 0.93183 0.40949
 19 Br15  0.73841 0.21657 0.72515
 20 Br16  0.39793 0.13384 0.06136
 21 Br17  0.36261 0.11368 0.60272
 22 Br18  0.88832 0.02935 0.51939
 23 Ba1   0.95127 0.00649 0.06103
 24 Ba2   0.52431 0.50066 0.08329
 25 Ba3   0.60057 0.83677 0.73094
 26 Ba4   0.17250 0.34007 0.73864
 27 Ba5   0.77878 0.76563 0.39882
```

(This table is printed above, under “NMR shieldings of Ba5Mg4Br18, polymorph S1”.)

The ground state in r²SCAN, on a 4×3×2 mesh, where the highest filled level is at 0.5574 and the lowest empty one at 5.4055 eV. Its core levels, by atom, are:

```
       N       E                     dE             d eps       ncg     rms          rms(c)
DAV:   9    -0.452066478811E+03    0.16527E-05   -0.48337E-05  4472   0.248E-02
   1 F= -.45206648E+03 E0= -.45206648E+03  d E =-.862289E-15

the core state eigenenergies are
   1-  1s  -1276.2532  2s    -80.4018  2p    -46.5233
   2-  1s  -1276.4743  2s    -80.6197  2p    -46.7412
   3-  1s  -1276.7867  2s    -80.8668  2p    -46.9877
   4-  1s  -1276.0514  2s    -80.2049  2p    -46.3264
   5-  1s -13385.8186  2s  -1751.3310  2p  -1548.3387  3s   -241.4638  3p   -176.1129
       3d    -67.5299
   6-  1s -13385.2062  2s  -1750.7262  2p  -1547.7329  3s   -240.8721  3p   -175.5217
       3d    -66.9399
   7-  1s -13385.4450  2s  -1750.9675  2p  -1547.9738  3s   -241.1190  3p   -175.7688
       3d    -67.1873
   8-  1s -13385.4809  2s  -1751.0008  2p  -1548.0075  3s   -241.1461  3p   -175.7957
       3d    -67.2138
   9-  1s -13385.2509  2s  -1750.7638  2p  -1547.7714  3s   -240.8978  3p   -175.5470
       3d    -66.9640
  10-  1s -13385.2318  2s  -1750.7530  2p  -1547.7595  3s   -240.8999  3p   -175.5495
       3d    -66.9678
  11-  1s -13385.0998  2s  -1750.6183  2p  -1547.6252  3s   -240.7622  3p   -175.4118
       3d    -66.8297
  12-  1s -13385.5994  2s  -1751.1188  2p  -1548.1256  3s   -241.2619  3p   -175.9113
       3d    -67.3293
  13-  1s -13385.4325  2s  -1750.9540  2p  -1547.9605  3s   -241.1030  3p   -175.7527
       3d    -67.1711
  14-  1s -13385.0331  2s  -1750.5684  2p  -1547.5730  3s   -240.7417  3p   -175.3921
       3d    -66.8126
  15-  1s -13385.3556  2s  -1750.8739  2p  -1547.8808  3s   -241.0155  3p   -175.6649
       3d    -67.0828
  16-  1s -13385.4667  2s  -1750.9869  2p  -1547.9936  3s   -241.1327  3p   -175.7823
       3d    -67.2004
  17-  1s -13385.4546  2s  -1750.9732  2p  -1547.9801  3s   -241.1149  3p   -175.7643
       3d    -67.1822
  18-  1s -13385.5133  2s  -1751.0401  2p  -1548.0459  3s   -241.1990  3p   -175.8490
       3d    -67.2682
  19-  1s -13385.5057  2s  -1751.0266  2p  -1548.0332  3s   -241.1735  3p   -175.8231
       3d    -67.2414
  20-  1s -13385.1635  2s  -1750.6831  2p  -1547.6899  3s   -240.8280  3p   -175.4776
       3d    -66.8957
  21-  1s -13385.8348  2s  -1751.3612  2p  -1548.3669  3s   -241.5191  3p   -176.1690
       3d    -67.5881
  22-  1s -13385.6118  2s  -1751.1273  2p  -1548.1346  3s   -241.2640  3p   -175.9133
       3d    -67.3307
  23-  1s -37378.2484  2s  -5930.6543  2p  -5324.1075  3s  -1257.8925  3p  -1062.2752
       3d   -778.5447  4s   -245.9865  4p   -182.2761  4d    -89.2433
  24-  1s -37378.5601  2s  -5930.9641  2p  -5324.4177  3s  -1258.1964  3p  -1062.5792
       3d   -778.8494  4s   -246.2794  4p   -182.5679  4d    -89.5329
  25-  1s -37378.5597  2s  -5930.9660  2p  -5324.4192  3s  -1258.2047  3p  -1062.5874
       3d   -778.8569  4s   -246.2995  4p   -182.5891  4d    -89.5566
  26-  1s -37378.5761  2s  -5930.9827  2p  -5324.4359  3s  -1258.2216  3p  -1062.6044
       3d   -778.8738  4s   -246.3170  4p   -182.6067  4d    -89.5743
  27-  1s -37378.5568  2s  -5930.9632  2p  -5324.4164  3s  -1258.2026  3p  -1062.5854
       3d   -778.8547  4s   -246.2991  4p   -182.5890  4d    -89.5568
```

The ground state in LAK, on a 4×3×2 mesh, where the highest filled level is at 0.6037 and the lowest empty one at 5.6332 eV. Its core levels, by atom, are:

```
       N       E                     dE             d eps       ncg     rms          rms(c)
DAV:  10     0.432879265072E+03   -0.21379E-05   -0.74542E-06  2904   0.127E-02
   1 F= 0.43287927E+03 E0= 0.43287927E+03  d E =-.311421E-11

the core state eigenenergies are
   1-  1s  -1278.0215  2s    -82.1049  2p    -47.7876
   2-  1s  -1278.2386  2s    -82.3195  2p    -48.0021
   3-  1s  -1278.5245  2s    -82.5496  2p    -48.2299
   4-  1s  -1277.8122  2s    -81.9001  2p    -47.5829
   5-  1s -13400.8660  2s  -1759.1187  2p  -1556.9646  3s   -245.2079  3p   -179.5729
       3d    -70.2907
   6-  1s -13400.2266  2s  -1758.4885  2p  -1556.3332  3s   -244.5937  3p   -178.9592
       3d    -69.6785
   7-  1s -13400.4774  2s  -1758.7403  2p  -1556.5848  3s   -244.8489  3p   -179.2145
       3d    -69.9340
   8-  1s -13400.4926  2s  -1758.7550  2p  -1556.5996  3s   -244.8606  3p   -179.2261
       3d    -69.9455
   9-  1s -13400.2970  2s  -1758.5497  2p  -1556.3956  3s   -244.6396  3p   -179.0046
       3d    -69.7226
  10-  1s -13400.2299  2s  -1758.4939  2p  -1556.3384  3s   -244.6017  3p   -178.9673
       3d    -69.6868
  11-  1s -13400.1199  2s  -1758.3804  2p  -1556.2252  3s   -244.4839  3p   -178.8494
       3d    -69.5687
  12-  1s -13400.6142  2s  -1758.8755  2p  -1556.7204  3s   -244.9780  3p   -179.3434
       3d    -70.0625
  13-  1s -13400.4409  2s  -1758.7050  2p  -1556.5494  3s   -244.8146  3p   -179.1802
       3d    -69.8999
  14-  1s -13400.0443  2s  -1758.3213  2p  -1556.1640  3s   -244.4538  3p   -178.8201
       3d    -69.5418
  15-  1s -13400.3689  2s  -1758.6293  2p  -1556.4743  3s   -244.7307  3p   -179.0961
       3d    -69.8151
  16-  1s -13400.4963  2s  -1758.7581  2p  -1556.6029  3s   -244.8628  3p   -179.2283
       3d    -69.9476
  17-  1s -13400.4679  2s  -1758.7287  2p  -1556.5737  3s   -244.8303  3p   -179.1956
       3d    -69.9147
  18-  1s -13400.5380  2s  -1758.8057  2p  -1556.6496  3s   -244.9224  3p   -179.2882
       3d    -70.0085
  19-  1s -13400.5370  2s  -1758.7991  2p  -1556.6438  3s   -244.9044  3p   -179.2699
       3d    -69.9893
  20-  1s -13400.1857  2s  -1758.4472  2p  -1556.2920  3s   -244.5515  3p   -178.9170
       3d    -69.6363
  21-  1s -13400.8369  2s  -1759.1061  2p  -1556.9498  3s   -245.2251  3p   -179.5909
       3d    -70.3114
  22-  1s -13400.6377  2s  -1758.8947  2p  -1556.7401  3s   -244.9899  3p   -179.3551
       3d    -70.0736
  23-  1s -37404.3656  2s  -5945.6471  2p  -5340.3072  3s  -1263.8733  3p  -1068.4854
       3d   -785.6666  4s   -249.1858  4p   -185.3663  4d    -91.8705
  24-  1s -37404.6782  2s  -5945.9569  2p  -5340.6176  3s  -1264.1761  3p  -1068.7883
       3d   -785.9702  4s   -249.4761  4p   -185.6555  4d    -92.1576
  25-  1s -37404.6764  2s  -5945.9581  2p  -5340.6183  3s  -1264.1846  3p  -1068.7967
       3d   -785.9778  4s   -249.4975  4p   -185.6781  4d    -92.1825
  26-  1s -37404.6913  2s  -5945.9732  2p  -5340.6333  3s  -1264.1999  3p  -1068.8120
       3d   -785.9932  4s   -249.5132  4p   -185.6938  4d    -92.1984
  27-  1s -37404.6565  2s  -5945.9385  2p  -5340.5985  3s  -1264.1656  3p  -1068.7777
       3d   -785.9588  4s   -249.4801  4p   -185.6609  4d    -92.1656
```

A level's depth is the highest filled level less its own energy:

| Site | Shell | Depth in r²SCAN (eV) | Depth in LAK (eV) |
| --- | --- | --- | --- |
| Mg1 | 2p | 47.081 | 48.391 |
| Mg2 | 2p | 47.299 | 48.606 |
| Mg3 | 2p | 47.545 | 48.834 |
| Mg4 | 2p | 46.884 | 48.187 |
| Br1 | 3d | 68.087 | 70.894 |
| Br2 | 3d | 67.497 | 70.282 |
| Br3 | 3d | 67.745 | 70.538 |
| Br4 | 3d | 67.771 | 70.549 |
| Br5 | 3d | 67.521 | 70.326 |
| Br6 | 3d | 67.525 | 70.291 |
| Br7 | 3d | 67.387 | 70.172 |
| Br8 | 3d | 67.887 | 70.666 |
| Br9 | 3d | 67.728 | 70.504 |
| Br10 | 3d | 67.370 | 70.145 |
| Br11 | 3d | 67.640 | 70.419 |
| Br12 | 3d | 67.758 | 70.551 |
| Br13 | 3d | 67.740 | 70.518 |
| Br14 | 3d | 67.826 | 70.612 |
| Br15 | 3d | 67.799 | 70.593 |
| Br16 | 3d | 67.453 | 70.240 |
| Br17 | 3d | 68.145 | 70.915 |
| Br18 | 3d | 67.888 | 70.677 |
| Ba1 | 3d | 779.102 | 786.270 |
| Ba2 | 3d | 779.407 | 786.574 |
| Ba3 | 3d | 779.414 | 786.582 |
| Ba4 | 3d | 779.431 | 786.597 |
| Ba5 | 3d | 779.412 | 786.562 |

Its holes are made in a supercell of 54 atoms, in which a hole's images lie at least 10.7 Å away. The electron leaves the cell, whose charge a uniform background cancels.

The charge's images are screened by the electrons' permittivity, which r²SCAN gives, for independent particles and at zero frequency, as:

```
  frequency dependent      REAL DIELECTRIC FUNCTION (independent particle, no local field effects) density-density
     E(ev)        X           Y           Z
  ------------------------------------------------
    0.000000    3.476422    3.488500    3.499089
```

Only the diagonal is shown and used.

With it, Ewald's sum for a point charge in this supercell gives 0.469 eV, which the images have taken off the hole's energy and is added back.

A hole in Mg2's 2p shell, on a 2×2×1 mesh. The settings with the hole are below, and then the last cycles without it and with it.

```
ENCUT = 450
LREAL = Auto
NBANDS = 193
ISMEAR = 0
SIGMA = 0.03
METAGGA = R2SCAN
ICORELEVEL = 2
CLNT = 1
CLN = 2
CLL = 1
CLZ = 1
NELECT = 368.0

       N       E                     dE             d eps       ncg     rms          rms(c)
DAV:   6    -0.889876669571E+03   -0.61313E-05   -0.93832E-04  1880   0.661E-02    0.445E-02
DAV:   7    -0.889876679355E+03   -0.97845E-05   -0.21643E-04  1224   0.345E-02
   1 F= -.88987668E+03 E0= -.88987668E+03  d E =-.223082E-19
the core state eigenenergies are
   1-  1s  -1277.0851  2s    -81.2312  2p    -47.3527

       N       E                     dE             d eps       ncg     rms          rms(c)
DAV:  18    -0.880204414605E+03    0.79633E-04   -0.79639E-05   920   0.246E-02    0.845E-02
DAV:  19    -0.880204367254E+03    0.47351E-04   -0.19755E-04  1184   0.391E-02
   1 F= -.88020437E+03 E0= -.88020437E+03  d E =-.471663E-21
```

VASP's list of core levels for the supercell without the hole has it at -47.3527 eV. So the hole adds (-880.204) − (-889.877) + (-47.353) + 0.469 = -37.211 eV to the level's depth.

A hole in Mg3's 2p shell, on a 2×2×1 mesh. The settings with the hole are below, and then the last cycles without it and with it.

```
ENCUT = 450
LREAL = Auto
NBANDS = 193
ISMEAR = 0
SIGMA = 0.03
METAGGA = R2SCAN
ICORELEVEL = 2
CLNT = 1
CLN = 2
CLL = 1
CLZ = 1
NELECT = 368.0

       N       E                     dE             d eps       ncg     rms          rms(c)
DAV:   6    -0.889876250050E+03   -0.23517E-04   -0.93902E-04  1928   0.654E-02    0.458E-02
DAV:   7    -0.889876256788E+03   -0.67378E-05   -0.23872E-04  1310   0.351E-02
   1 F= -.88987626E+03 E0= -.88987626E+03  d E =-.226802E-16
the core state eigenenergies are
   1-  1s  -1277.3967  2s    -81.4771  2p    -47.5980

       N       E                     dE             d eps       ncg     rms          rms(c)
DAV:  15    -0.879916151520E+03    0.82977E-04   -0.30035E-04  1392   0.508E-02    0.596E-02
DAV:  16    -0.879916103638E+03    0.47882E-04   -0.48876E-04  1528   0.543E-02
   1 F= -.87991610E+03 E0= -.87991610E+03  d E =-.123843E-28
```

VASP's list of core levels for the supercell without the hole has it at -47.5980 eV. So the hole adds (-879.916) − (-889.876) + (-47.598) + 0.469 = -37.168 eV to the level's depth.

A hole in Mg4's 2p shell, on a 2×2×1 mesh. The settings with the hole are below, and then the last cycles without it and with it.

```
ENCUT = 450
LREAL = Auto
NBANDS = 193
ISMEAR = 0
SIGMA = 0.03
METAGGA = R2SCAN
ICORELEVEL = 2
CLNT = 1
CLN = 2
CLL = 1
CLZ = 1
NELECT = 368.0

       N       E                     dE             d eps       ncg     rms          rms(c)
DAV:   6    -0.889876773839E+03   -0.61447E-06   -0.92686E-04  1880   0.665E-02    0.437E-02
DAV:   7    -0.889876783918E+03   -0.10079E-04   -0.18712E-04  1142   0.329E-02
   1 F= -.88987678E+03 E0= -.88987678E+03  d E =-.219350E-16
the core state eigenenergies are
   1-  1s  -1276.6575  2s    -80.8115  2p    -46.9331

       N       E                     dE             d eps       ncg     rms          rms(c)
DAV:  15    -0.880619879999E+03    0.31927E-04   -0.11000E-03  1584   0.754E-02    0.831E-02
DAV:  16    -0.880619864207E+03    0.15792E-04   -0.39675E-04  1528   0.439E-02
   1 F= -.88061986E+03 E0= -.88061986E+03  d E =-.194929E-22
```

VASP's list of core levels for the supercell without the hole has it at -46.9331 eV. So the hole adds (-880.620) − (-889.877) + (-46.933) + 0.469 = -37.207 eV to the level's depth.

A hole in Br5's 3d shell, on a 2×2×1 mesh. The settings with the hole are below, and then the last cycles without it and with it.

```
ENCUT = 450
LREAL = Auto
NBANDS = 193
ISMEAR = 0
SIGMA = 0.03
METAGGA = R2SCAN
ICORELEVEL = 2
CLNT = 2
CLN = 3
CLL = 2
CLZ = 1
NELECT = 368.0

       N       E                     dE             d eps       ncg     rms          rms(c)
DAV:   6    -0.889880849345E+03   -0.42433E-04   -0.95301E-04  1616   0.663E-02    0.461E-02
DAV:   7    -0.889880853359E+03   -0.40141E-05   -0.28185E-04  1344   0.361E-02
   1 F= -.88988085E+03 E0= -.88988085E+03  d E =-.416671E-16
the core state eigenenergies are
   9-  1s -13385.8573  2s  -1751.3704  2p  -1548.3780  3s   -241.5050  3p   -176.1542
       3d    -67.5713

       N       E                     dE             d eps       ncg     rms          rms(c)
DAV:  14    -0.956435096669E+03    0.20791E-03   -0.73582E-04  1856   0.986E-02    0.743E-02
DAV:  15    -0.956435083629E+03    0.13040E-04   -0.53417E-04  1504   0.496E-02
   1 F= -.95643508E+03 E0= -.95643508E+03  d E =-.475249E-20
```

VASP's list of core levels for the supercell without the hole has it at -67.5713 eV. So the hole adds (-956.435) − (-889.881) + (-67.571) + 0.469 = -133.656 eV to the level's depth.

A hole in Br6's 3d shell, on a 2×2×1 mesh. The settings with the hole are below, and then the last cycles without it and with it.

```
ENCUT = 450
LREAL = Auto
NBANDS = 193
ISMEAR = 0
SIGMA = 0.03
METAGGA = R2SCAN
ICORELEVEL = 2
CLNT = 2
CLN = 3
CLL = 2
CLZ = 1
NELECT = 368.0

       N       E                     dE             d eps       ncg     rms          rms(c)
DAV:   6    -0.889880497764E+03   -0.43770E-04   -0.96659E-04  1600   0.667E-02    0.463E-02
DAV:   7    -0.889880501574E+03   -0.38098E-05   -0.29181E-04  1344   0.364E-02
   1 F= -.88988050E+03 E0= -.88988050E+03  d E =-.324180E-16
the core state eigenenergies are
   9-  1s -13385.8339  2s  -1751.3553  2p  -1548.3618  3s   -241.5027  3p   -176.1523
       3d    -67.5706

       N       E                     dE             d eps       ncg     rms          rms(c)
DAV:  15    -0.956505218243E+03    0.36077E-04   -0.83229E-04  1800   0.661E-02    0.470E-02
DAV:  16    -0.956505220706E+03   -0.24626E-05   -0.22381E-04  1336   0.290E-02
   1 F= -.95650522E+03 E0= -.95650522E+03  d E =-.860602E-20
```

VASP's list of core levels for the supercell without the hole has it at -67.5706 eV. So the hole adds (-956.505) − (-889.881) + (-67.571) + 0.469 = -133.726 eV to the level's depth.

A hole in Br8's 3d shell, on a 2×2×1 mesh. The settings with the hole are below, and then the last cycles without it and with it.

```
ENCUT = 450
LREAL = Auto
NBANDS = 193
ISMEAR = 0
SIGMA = 0.03
METAGGA = R2SCAN
ICORELEVEL = 2
CLNT = 2
CLN = 3
CLL = 2
CLZ = 1
NELECT = 368.0

       N       E                     dE             d eps       ncg     rms          rms(c)
DAV:   6    -0.889880968392E+03   -0.40698E-04   -0.94894E-04  1608   0.661E-02    0.461E-02
DAV:   7    -0.889880972290E+03   -0.38979E-05   -0.28543E-04  1344   0.364E-02
   1 F= -.88988097E+03 E0= -.88988097E+03  d E =-.387366E-16
the core state eigenenergies are
   9-  1s -13386.2101  2s  -1751.7292  2p  -1548.7360  3s   -241.8717  3p   -176.5212
       3d    -67.9391

       N       E                     dE             d eps       ncg     rms          rms(c)
DAV:  15    -0.956123654583E+03    0.62752E-04   -0.87402E-04  1816   0.675E-02    0.462E-02
DAV:  16    -0.956123663165E+03   -0.85819E-05   -0.24503E-04  1336   0.287E-02
   1 F= -.95612366E+03 E0= -.95612366E+03  d E =-.472578E-21
```

VASP's list of core levels for the supercell without the hole has it at -67.9391 eV. So the hole adds (-956.124) − (-889.881) + (-67.939) + 0.469 = -133.712 eV to the level's depth.

A hole in Br10's 3d shell, on a 2×2×1 mesh. The settings with the hole are below, and then the last cycles without it and with it.

```
ENCUT = 450
LREAL = Auto
NBANDS = 193
ISMEAR = 0
SIGMA = 0.03
METAGGA = R2SCAN
ICORELEVEL = 2
CLNT = 2
CLN = 3
CLL = 2
CLZ = 1
NELECT = 368.0

       N       E                     dE             d eps       ncg     rms          rms(c)
DAV:   6    -0.889879833245E+03   -0.42346E-04   -0.96891E-04  1584   0.661E-02    0.465E-02
DAV:   7    -0.889879837173E+03   -0.39286E-05   -0.29131E-04  1344   0.366E-02
   1 F= -.88987984E+03 E0= -.88987984E+03  d E =-.298534E-16
the core state eigenenergies are
   9-  1s -13385.6390  2s  -1751.1740  2p  -1548.1786  3s   -241.3466  3p   -175.9971
       3d    -67.4175

       N       E                     dE             d eps       ncg     rms          rms(c)
DAV:  15    -0.956607688996E+03    0.30290E-04   -0.70996E-04  1720   0.596E-02    0.476E-02
DAV:  16    -0.956607695019E+03   -0.60224E-05   -0.17399E-04  1168   0.261E-02
   1 F= -.95660770E+03 E0= -.95660770E+03  d E =-.204203E-27
```

VASP's list of core levels for the supercell without the hole has it at -67.4175 eV. So the hole adds (-956.608) − (-889.880) + (-67.418) + 0.469 = -133.676 eV to the level's depth.

A hole in Br12's 3d shell, on a 2×2×1 mesh. The settings with the hole are below, and then the last cycles without it and with it.

```
ENCUT = 450
LREAL = Auto
NBANDS = 193
ISMEAR = 0
SIGMA = 0.03
METAGGA = R2SCAN
ICORELEVEL = 2
CLNT = 2
CLN = 3
CLL = 2
CLZ = 1
NELECT = 368.0

       N       E                     dE             d eps       ncg     rms          rms(c)
DAV:   6    -0.889879515542E+03   -0.42420E-04   -0.96925E-04  1600   0.667E-02    0.463E-02
DAV:   7    -0.889879519023E+03   -0.34812E-05   -0.29281E-04  1344   0.364E-02
   1 F= -.88987952E+03 E0= -.88987952E+03  d E =-.414345E-16
the core state eigenenergies are
   9-  1s -13386.0754  2s  -1751.5953  2p  -1548.6020  3s   -241.7405  3p   -176.3900
       3d    -67.8082

       N       E                     dE             d eps       ncg     rms          rms(c)
DAV:  14    -0.956236437218E+03    0.19950E-03   -0.86014E-04  1688   0.791E-02    0.561E-02
DAV:  15    -0.956236443496E+03   -0.62779E-05   -0.46702E-04  1504   0.442E-02
   1 F= -.95623644E+03 E0= -.95623644E+03  d E =-.871747E-12
```

VASP's list of core levels for the supercell without the hole has it at -67.8082 eV. So the hole adds (-956.236) − (-889.880) + (-67.808) + 0.469 = -133.696 eV to the level's depth.

A hole in Br14's 3d shell, on a 2×2×1 mesh. The settings with the hole are below, and then the last cycles without it and with it.

```
ENCUT = 450
LREAL = Auto
NBANDS = 193
ISMEAR = 0
SIGMA = 0.03
METAGGA = R2SCAN
ICORELEVEL = 2
CLNT = 2
CLN = 3
CLL = 2
CLZ = 1
NELECT = 368.0

       N       E                     dE             d eps       ncg     rms          rms(c)
DAV:   6    -0.889880813082E+03   -0.41200E-04   -0.95674E-04  1624   0.661E-02    0.462E-02
DAV:   7    -0.889880816925E+03   -0.38428E-05   -0.28011E-04  1344   0.360E-02
   1 F= -.88988082E+03 E0= -.88988082E+03  d E =-.396389E-16
the core state eigenenergies are
   9-  1s -13386.1147  2s  -1751.6421  2p  -1548.6477  3s   -241.8020  3p   -176.4520
       3d    -67.8713

       N       E                     dE             d eps       ncg     rms          rms(c)
DAV:  15    -0.956148748369E+03    0.28971E-04   -0.59958E-04  1568   0.537E-02    0.522E-02
DAV:  16    -0.956148757050E+03   -0.86814E-05   -0.12119E-04   976   0.240E-02
   1 F= -.95614876E+03 E0= -.95614876E+03  d E =-.258701E-13
```

VASP's list of core levels for the supercell without the hole has it at -67.8713 eV. So the hole adds (-956.149) − (-889.881) + (-67.871) + 0.469 = -133.670 eV to the level's depth.

A hole in Br17's 3d shell, on a 2×2×1 mesh. The settings with the hole are below, and then the last cycles without it and with it.

```
ENCUT = 450
LREAL = Auto
NBANDS = 193
ISMEAR = 0
SIGMA = 0.03
METAGGA = R2SCAN
ICORELEVEL = 2
CLNT = 2
CLN = 3
CLL = 2
CLZ = 1
NELECT = 368.0

       N       E                     dE             d eps       ncg     rms          rms(c)
DAV:   6    -0.889880864367E+03   -0.45270E-04   -0.95818E-04  1600   0.660E-02    0.464E-02
DAV:   7    -0.889880867727E+03   -0.33603E-05   -0.28097E-04  1344   0.359E-02
   1 F= -.88988087E+03 E0= -.88988087E+03  d E =-.394730E-16
the core state eigenenergies are
   9-  1s -13386.4352  2s  -1751.9623  2p  -1548.9680  3s   -242.1217  3p   -176.7717
       3d    -68.1909

       N       E                     dE             d eps       ncg     rms          rms(c)
DAV:  15    -0.955879959801E+03    0.24916E-04   -0.84778E-04  1664   0.631E-02    0.646E-02
DAV:  16    -0.955879961134E+03   -0.13325E-05   -0.22513E-04  1240   0.276E-02
   1 F= -.95587996E+03 E0= -.95587996E+03  d E =-.441914E-23
```

VASP's list of core levels for the supercell without the hole has it at -68.1909 eV. So the hole adds (-955.880) − (-889.881) + (-68.191) + 0.469 = -133.721 eV to the level's depth.

The hole in Ba1 gave nothing, since the electrons didn't settle.

A hole in Ba2's 3d shell, on a 2×2×1 mesh. The settings with the hole are below, and then the last cycles without it and with it.

```
ENCUT = 450
LREAL = Auto
NBANDS = 193
ISMEAR = 0
SIGMA = 0.03
METAGGA = R2SCAN
ICORELEVEL = 2
CLNT = 3
CLN = 3
CLL = 2
CLZ = 1
NELECT = 368.0

       N       E                     dE             d eps       ncg     rms          rms(c)
DAV:   6    -0.891275426998E+03    0.24009E-03   -0.22214E-03  2152   0.121E-01    0.507E-02
DAV:   7    -0.891275452928E+03   -0.25930E-04   -0.13310E-04  1024   0.356E-02
   1 F= -.89127545E+03 E0= -.89127545E+03  d E =-.612082E-22
the core state eigenenergies are
  45-  1s -37379.1057  2s  -5931.5093  2p  -5324.9630  3s  -1258.7412  3p  -1063.1241
       3d   -779.3943  4s   -246.8238  4p   -183.1123  4d    -90.0770

       N       E                     dE             d eps       ncg     rms          rms(c)
DAV:  97    -0.919739436498E+03   -0.18072E-03   -0.51847E-04  1502   0.144E-01    0.230E-01
DAV:  98    -0.919739418385E+03    0.18113E-04   -0.32085E-04  1576   0.432E-02
   1 F= -.91973942E+03 E0= -.91973942E+03  d E =-.432902E-14
```

VASP's list of core levels for the supercell without the hole has it at -779.3943 eV. So the hole adds (-919.739) − (-891.275) + (-779.394) + 0.469 = -807.389 eV to the level's depth.

The hole in Ba4 gave nothing, since the electrons didn't settle.

The hole in Ba5 gave nothing, since the electrons didn't settle.

| Site | Depth (eV) | Hole taken from | What it adds (eV) | Sum (eV) |
| --- | --- | --- | --- | --- |
| Mg1 | 47.081 | Mg2 | -37.211 | 9.870 |
| Mg2 | 47.299 | Mg2 | -37.211 | 10.088 |
| Mg3 | 47.545 | Mg3 | -37.168 | 10.377 |
| Mg4 | 46.884 | Mg4 | -37.207 | 9.677 |
| Br1 | 68.087 | Br17 | -133.721 | -65.633 |
| Br2 | 67.497 | Br6 | -133.726 | -66.229 |
| Br3 | 67.745 | Br14 | -133.670 | -65.925 |
| Br4 | 67.771 | Br8 | -133.712 | -65.941 |
| Br5 | 67.521 | Br5 | -133.656 | -66.135 |
| Br6 | 67.525 | Br6 | -133.726 | -66.201 |
| Br7 | 67.387 | Br10 | -133.676 | -66.289 |
| Br8 | 67.887 | Br8 | -133.712 | -65.826 |
| Br9 | 67.728 | Br8 | -133.712 | -65.984 |
| Br10 | 67.370 | Br10 | -133.676 | -66.306 |
| Br11 | 67.640 | Br6 | -133.726 | -66.086 |
| Br12 | 67.758 | Br12 | -133.696 | -65.938 |
| Br13 | 67.740 | Br8 | -133.712 | -65.973 |
| Br14 | 67.826 | Br14 | -133.670 | -65.844 |
| Br15 | 67.799 | Br12 | -133.696 | -65.897 |
| Br16 | 67.453 | Br10 | -133.676 | -66.223 |
| Br17 | 68.145 | Br17 | -133.721 | -65.575 |
| Br18 | 67.888 | Br17 | -133.721 | -65.832 |
| Ba1 | 779.102 | Ba2 | -807.389 | -28.287 |
| Ba2 | 779.407 | Ba2 | -807.389 | -27.982 |
| Ba3 | 779.414 | Ba2 | -807.389 | -27.974 |
| Ba4 | 779.431 | Ba2 | -807.389 | -27.958 |
| Ba5 | 779.412 | Ba2 | -807.389 | -27.977 |

### BaBr2, a competing phase

Within 0.02 Å its space group is Pnma, and its cell of 12 atoms has these vectors in Å, which fix x, y and z: a₁ = (0.0000, -4.9364, 0.0000); a₂ = (-8.2427, 0.0000, 0.0000); a₃ = (0.0000, 0.0000, -9.9259). Each atom's number in VASP's tables for this cell (a supercell has its own), its site and its fractional coordinates are:

(This output is printed above, under “NMR shieldings of Ba5Mg4Br18, polymorph S1”.)

(This table is printed above, under “NMR shieldings of Ba5Mg4Br18, polymorph S1”.)

The ground state in r²SCAN, on a 5×3×3 mesh, where the highest filled level is at 1.0696 and the lowest empty one at 5.8032 eV. Its core levels, by atom, are:

```
       N       E                     dE             d eps       ncg     rms          rms(c)
DAV:   8    -0.247697916958E+03    0.69683E-07   -0.37459E-06  1192   0.964E-03
   1 F= -.24769792E+03 E0= -.24769792E+03  d E =-.899852E-12

the core state eigenenergies are
   1-  1s -13384.5584  2s  -1750.0661  2p  -1547.0745  3s   -240.1872  3p   -174.8360
       3d    -66.2521
   2-  1s -13384.5584  2s  -1750.0661  2p  -1547.0745  3s   -240.1872  3p   -174.8360
       3d    -66.2521
   3-  1s -13384.5584  2s  -1750.0661  2p  -1547.0745  3s   -240.1872  3p   -174.8360
       3d    -66.2521
   4-  1s -13384.5584  2s  -1750.0661  2p  -1547.0745  3s   -240.1872  3p   -174.8360
       3d    -66.2521
   5-  1s -13384.5440  2s  -1750.0754  2p  -1547.0806  3s   -240.2395  3p   -174.8897
       3d    -66.3095
   6-  1s -13384.5440  2s  -1750.0754  2p  -1547.0806  3s   -240.2395  3p   -174.8897
       3d    -66.3095
   7-  1s -13384.5440  2s  -1750.0754  2p  -1547.0806  3s   -240.2395  3p   -174.8897
       3d    -66.3095
   8-  1s -13384.5440  2s  -1750.0754  2p  -1547.0806  3s   -240.2395  3p   -174.8897
       3d    -66.3095
   9-  1s -37377.6658  2s  -5930.0710  2p  -5323.5243  3s  -1257.3076  3p  -1061.6903
       3d   -777.9600  4s   -245.3987  4p   -181.6880  4d    -88.6546
  10-  1s -37377.6658  2s  -5930.0710  2p  -5323.5243  3s  -1257.3076  3p  -1061.6903
       3d   -777.9600  4s   -245.3987  4p   -181.6880  4d    -88.6546
  11-  1s -37377.6658  2s  -5930.0710  2p  -5323.5243  3s  -1257.3076  3p  -1061.6903
       3d   -777.9600  4s   -245.3987  4p   -181.6880  4d    -88.6546
  12-  1s -37377.6658  2s  -5930.0710  2p  -5323.5243  3s  -1257.3076  3p  -1061.6903
       3d   -777.9600  4s   -245.3987  4p   -181.6880  4d    -88.6546
```

The ground state in LAK, on a 5×3×3 mesh, where the highest filled level is at 1.1340 and the lowest empty one at 5.9648 eV. Its core levels, by atom, are:

```
       N       E                     dE             d eps       ncg     rms          rms(c)
DAV:  10     0.252332609694E+03    0.13817E-05   -0.10770E-06  1152   0.128E-02
   1 F= 0.25233261E+03 E0= 0.25233261E+03  d E =-.662312E-23

the core state eigenenergies are
   1-  1s -13399.5488  2s  -1757.7994  2p  -1555.6457  3s   -243.8814  3p   -178.2463
       3d    -68.9641
   2-  1s -13399.5488  2s  -1757.7994  2p  -1555.6457  3s   -243.8814  3p   -178.2463
       3d    -68.9641
   3-  1s -13399.5488  2s  -1757.7994  2p  -1555.6457  3s   -243.8814  3p   -178.2463
       3d    -68.9641
   4-  1s -13399.5488  2s  -1757.7994  2p  -1555.6457  3s   -243.8814  3p   -178.2463
       3d    -68.9641
   5-  1s -13399.5075  2s  -1757.7825  2p  -1555.6255  3s   -243.9089  3p   -178.2750
       3d    -68.9962
   6-  1s -13399.5075  2s  -1757.7825  2p  -1555.6255  3s   -243.9089  3p   -178.2750
       3d    -68.9962
   7-  1s -13399.5075  2s  -1757.7825  2p  -1555.6255  3s   -243.9089  3p   -178.2750
       3d    -68.9962
   8-  1s -13399.5075  2s  -1757.7825  2p  -1555.6255  3s   -243.9089  3p   -178.2750
       3d    -68.9962
   9-  1s -37403.7620  2s  -5945.0424  2p  -5339.7027  3s  -1263.2667  3p  -1067.8788
       3d   -785.0602  4s   -248.5758  4p   -184.7560  4d    -91.2596
  10-  1s -37403.7620  2s  -5945.0424  2p  -5339.7027  3s  -1263.2667  3p  -1067.8788
       3d   -785.0602  4s   -248.5758  4p   -184.7560  4d    -91.2596
  11-  1s -37403.7620  2s  -5945.0424  2p  -5339.7027  3s  -1263.2667  3p  -1067.8788
       3d   -785.0602  4s   -248.5758  4p   -184.7560  4d    -91.2596
  12-  1s -37403.7620  2s  -5945.0424  2p  -5339.7027  3s  -1263.2667  3p  -1067.8788
       3d   -785.0602  4s   -248.5758  4p   -184.7560  4d    -91.2596
```

A level's depth is the highest filled level less its own energy:

| Site | Shell | Depth in r²SCAN (eV) | Depth in LAK (eV) |
| --- | --- | --- | --- |
| Br1 | 3d | 67.322 | 70.098 |
| Br2 | 3d | 67.379 | 70.130 |
| Ba1 | 3d | 779.030 | 786.194 |

Its holes are made in a supercell of 48 atoms, in which a hole's images lie at least 12.9 Å away. The electron leaves the cell, whose charge a uniform background cancels.

The charge's images are screened by the electrons' permittivity, which r²SCAN gives, for independent particles and at zero frequency, as:

```
  frequency dependent      REAL DIELECTRIC FUNCTION (independent particle, no local field effects) density-density
     E(ev)        X           Y           Z          XY          YZ          ZX
  --------------------------------------------------------------------------------------------------------------
    0.000000    3.645062    3.671198    3.700744   -0.000000    0.000000    0.000000
```

With it, Ewald's sum for a point charge in this supercell gives 0.483 eV, which the images have taken off the hole's energy and is added back.

A hole in Br1's 3d shell, on a 2×2×2 mesh. The settings with the hole are below, and then the last cycles without it and with it.

```
ENCUT = 450
LREAL = Auto
NBANDS = 200
ISMEAR = 0
SIGMA = 0.03
METAGGA = R2SCAN
ICORELEVEL = 2
CLNT = 1
CLN = 3
CLL = 2
CLZ = 1
NELECT = 384.0

       N       E                     dE             d eps       ncg     rms          rms(c)
DAV:   6    -0.968131842873E+03   -0.12013E-03   -0.10134E-03  2240   0.604E-02    0.327E-02
DAV:   7    -0.968131863082E+03   -0.20210E-04   -0.98022E-05  1464   0.249E-02
   1 F= -.96813186E+03 E0= -.96813186E+03  d E =-.759182E-18
the core state eigenenergies are
   1-  1s -13385.5890  2s  -1751.0974  2p  -1548.1058  3s   -241.2198  3p   -175.8686
       3d    -67.2849

       N       E                     dE             d eps       ncg     rms          rms(c)
DAV:  11    -0.103512625672E+04   -0.31396E-03   -0.18703E-03  2656   0.854E-02    0.850E-02
DAV:  12    -0.103512622105E+04    0.35672E-04   -0.17490E-04  1680   0.242E-02
   1 F= -.10351262E+04 E0= -.10351262E+04  d E =-.403930E-25
```

VASP's list of core levels for the supercell without the hole has it at -67.2849 eV. So the hole adds (-1035.126) − (-968.132) + (-67.285) + 0.483 = -133.797 eV to the level's depth.

A hole in Br2's 3d shell, on a 2×2×2 mesh. The settings with the hole are below, and then the last cycles without it and with it.

```
ENCUT = 450
LREAL = Auto
NBANDS = 200
ISMEAR = 0
SIGMA = 0.03
METAGGA = R2SCAN
ICORELEVEL = 2
CLNT = 1
CLN = 3
CLL = 2
CLZ = 1
NELECT = 384.0

       N       E                     dE             d eps       ncg     rms          rms(c)
DAV:   6    -0.968131874510E+03   -0.11922E-03   -0.10109E-03  2224   0.605E-02    0.321E-02
DAV:   7    -0.968131894530E+03   -0.20020E-04   -0.96824E-05  1432   0.246E-02
   1 F= -.96813189E+03 E0= -.96813189E+03  d E =-.726955E-18
the core state eigenenergies are
   1-  1s -13385.5635  2s  -1751.0962  2p  -1548.1012  3s   -241.2626  3p   -175.9128
       3d    -67.3329

       N       E                     dE             d eps       ncg     rms          rms(c)
DAV:  11    -0.103504277644E+04   -0.54232E-03   -0.23302E-03  2768   0.108E-01    0.844E-02
DAV:  12    -0.103504275945E+04    0.16995E-04   -0.25521E-04  2152   0.316E-02
   1 F= -.10350428E+04 E0= -.10350428E+04  d E =-.236650E-17
```

VASP's list of core levels for the supercell without the hole has it at -67.3329 eV. So the hole adds (-1035.043) − (-968.132) + (-67.333) + 0.483 = -133.761 eV to the level's depth.

The hole in Ba1 gave nothing, since the electrons didn't settle.

| Site | Depth (eV) | Hole taken from | What it adds (eV) | Sum (eV) |
| --- | --- | --- | --- | --- |
| Br1 | 67.322 | Br1 | -133.797 | -66.475 |
| Br2 | 67.379 | Br2 | -133.761 | -66.382 |

### MgBr2, a competing phase

Within 0.02 Å its space group is R-3m, and its cell of 3 atoms has these vectors in Å, which fix x, y and z: a₁ = (-3.8232, 0.0000, 0.0000); a₂ = (1.9116, -3.3110, 0.0000); a₃ = (1.9116, 1.1037, 6.2911). Each atom's number in VASP's tables for this cell (a supercell has its own), its site and its fractional coordinates are:

```
  1 Mg1   0.00000 0.00000 0.00000
  2 Br1   0.49202 0.74601 0.23803
  3 Br1   0.50798 0.25399 0.76196
```

| Site | Atoms in the cell | Neighbours (within 1.2 times either atom's nearest, as they are or scaled by covalent radii, with no atom but hydrogen between; a cation among anions lists only those) |
| --- | --- | --- |
| Mg1 | 1 | 6 Br at 2.67 Å |
| Br1 | 2 | 3 Mg at 2.67 Å |

The ground state in r²SCAN, on a 7×7×4 mesh, where the highest filled level is at -0.1372 and the lowest empty one at 5.0803 eV. Its core levels, by atom, are:

```
       N       E                     dE             d eps       ncg     rms          rms(c)
DAV:   7    -0.358206495031E+02   -0.54593E-06   -0.25610E-06  2272   0.911E-03
   1 F= -.35820650E+02 E0= -.35820650E+02  d E =-.177151E-22

the core state eigenenergies are
   1-  1s  -1276.7854  2s    -80.9307  2p    -47.0521
   2-  1s -13386.0406  2s  -1751.5613  2p  -1548.5677  3s   -241.7124  3p   -176.3622
       3d    -67.7805
   3-  1s -13386.0406  2s  -1751.5613  2p  -1548.5677  3s   -241.7124  3p   -176.3622
       3d    -67.7805
```

The ground state in LAK, on a 7×7×4 mesh, where the highest filled level is at -0.1117 and the lowest empty one at 5.4130 eV. Its core levels, by atom, are:

```
       N       E                     dE             d eps       ncg     rms          rms(c)
DAV:   9     0.291461732226E+02    0.18646E-06   -0.19421E-07  1184   0.338E-03
   1 F= 0.29146173E+02 E0= 0.29146173E+02  d E =-.134108E-25

the core state eigenenergies are
   1-  1s  -1278.5501  2s    -82.6310  2p    -48.3135
   2-  1s -13401.0762  2s  -1759.3378  2p  -1557.1824  3s   -245.4468  3p   -179.8124
       3d    -70.5319
   3-  1s -13401.0762  2s  -1759.3378  2p  -1557.1824  3s   -245.4468  3p   -179.8124
       3d    -70.5319
```

A level's depth is the highest filled level less its own energy:

| Site | Shell | Depth in r²SCAN (eV) | Depth in LAK (eV) |
| --- | --- | --- | --- |
| Mg1 | 2p | 46.915 | 48.202 |
| Br1 | 3d | 67.643 | 70.420 |

Its holes are made in a supercell of 33 atoms, in which a hole's images lie at least 10.1 Å away. The electron leaves the cell, whose charge a uniform background cancels.

The charge's images are screened by the electrons' permittivity, which r²SCAN gives, for independent particles and at zero frequency, as:

```
  frequency dependent      REAL DIELECTRIC FUNCTION (independent particle, no local field effects) density-density
     E(ev)        X           Y           Z          XY          YZ          ZX
  --------------------------------------------------------------------------------------------------------------
    0.000000    3.491660    3.491660    3.387045   -0.000000    0.000000    0.000000
```

With it, Ewald's sum for a point charge in this supercell gives 0.626 eV, which the images have taken off the hole's energy and is added back.

A hole in Mg1's 2p shell, on a 2×2×2 mesh. The settings with the hole are below, and then the last cycles without it and with it.

```
ENCUT = 450
LREAL = Auto
NBANDS = 96
ISMEAR = 0
SIGMA = 0.03
METAGGA = R2SCAN
ICORELEVEL = 2
CLNT = 1
CLN = 2
CLL = 1
CLZ = 1
NELECT = 176.0

       N       E                     dE             d eps       ncg     rms          rms(c)
DAV:   5    -0.393916414346E+03    0.36415E-03   -0.14208E-03  1704   0.106E-01    0.810E-02
DAV:   6    -0.393916432775E+03   -0.18428E-04   -0.26450E-04  1680   0.443E-02
   1 F= -.39391643E+03 E0= -.39391643E+03  d E =-.469886E-17
the core state eigenenergies are
   1-  1s  -1276.7836  2s    -80.9286  2p    -47.0501

       N       E                     dE             d eps       ncg     rms          rms(c)
DAV:  12    -0.384682158492E+03   -0.43462E-04   -0.11540E-04  1272   0.330E-02    0.541E-02
DAV:  13    -0.384682166607E+03   -0.81154E-05   -0.14301E-04  1456   0.342E-02
   1 F= -.38468217E+03 E0= -.38468217E+03  d E =-.547500E-16
```

VASP's list of core levels for the supercell without the hole has it at -47.0501 eV. So the hole adds (-384.682) − (-393.916) + (-47.050) + 0.626 = -37.190 eV to the level's depth.

A hole in Br1's 3d shell, on a 2×2×2 mesh. The settings with the hole are below, and then the last cycles without it and with it.

```
ENCUT = 450
LREAL = Auto
NBANDS = 96
ISMEAR = 0
SIGMA = 0.03
METAGGA = R2SCAN
ICORELEVEL = 2
CLNT = 2
CLN = 3
CLL = 2
CLZ = 1
NELECT = 176.0

       N       E                     dE             d eps       ncg     rms          rms(c)
DAV:   5    -0.393920426231E+03    0.22206E-03   -0.19425E-03  1656   0.106E-01    0.574E-02
DAV:   6    -0.393920423650E+03    0.25811E-05   -0.22552E-04  1536   0.395E-02
   1 F= -.39392042E+03 E0= -.39392042E+03  d E =-.126021E-15
the core state eigenenergies are
  12-  1s -13386.0396  2s  -1751.5600  2p  -1548.5665  3s   -241.7107  3p   -176.3605
       3d    -67.7788

       N       E                     dE             d eps       ncg     rms          rms(c)
DAV:  12    -0.460429580755E+03   -0.65880E-04   -0.22375E-04  1592   0.452E-02    0.307E-02
DAV:  13    -0.460429589797E+03   -0.90425E-05   -0.49097E-05  1008   0.236E-02
   1 F= -.46042959E+03 E0= -.46042959E+03  d E =-.701207E-15
```

VASP's list of core levels for the supercell without the hole has it at -67.7788 eV. So the hole adds (-460.430) − (-393.920) + (-67.779) + 0.626 = -133.662 eV to the level's depth.

| Site | Depth (eV) | Hole taken from | What it adds (eV) | Sum (eV) |
| --- | --- | --- | --- | --- |
| Mg1 | 46.915 | Mg1 | -37.190 | 9.725 |
| Br1 | 67.643 | Br1 | -133.662 | -66.019 |

### Shifts

The mean of Mg's sums in MgBr2, weighted by atoms, is 9.725 eV. So Mg1's line lies at 9.870 − (9.725) = +0.15 eV from it. The column without the hole is the same difference of the depths alone, and the error bar is how much that changes in LAK.

| Element | Reference | Mean of its sums (eV) |
| --- | --- | --- |
| Mg | MgBr2 | 9.725 |
| Br | BaBr2 | -66.429 |
| Ba | S1 itself, for want of another | -28.035 |

| Line | Phase | Site | Atoms | Reference | Shift (eV) | That shell's level, without the hole (eV) | Own hole |
| --- | --- | --- | --- | --- | --- | --- | --- |
| Mg 2p | S1 | Mg1 | 1 | MgBr2 | +0.15 ± 0.02 | +0.17 | no |
| Mg 2p | S1 | Mg2 | 1 | MgBr2 | +0.36 ± 0.02 | +0.38 | yes |
| Mg 2p | S1 | Mg3 | 1 | MgBr2 | +0.65 ± <0.01 | +0.63 | yes |
| Mg 2p | S1 | Mg4 | 1 | MgBr2 | -0.05 ± 0.02 | -0.03 | yes |
| Br 3d | S1 | Br1 | 1 | BaBr2 | +0.80 ± 0.04 | +0.74 | no |
| Br 3d | S1 | Br2 | 1 | BaBr2 | +0.20 ± 0.02 | +0.15 | no |
| Br 3d | S1 | Br3 | 1 | BaBr2 | +0.50 ± 0.03 | +0.39 | no |
| Br 3d | S1 | Br4 | 1 | BaBr2 | +0.49 ± 0.01 | +0.42 | no |
| Br 3d | S1 | Br5 | 1 | BaBr2 | +0.29 ± 0.04 | +0.17 | yes |
| Br 3d | S1 | Br6 | 1 | BaBr2 | +0.23 ± <0.01 | +0.17 | yes |
| Br 3d | S1 | Br7 | 1 | BaBr2 | +0.14 ± 0.02 | +0.04 | no |
| Br 3d | S1 | Br8 | 1 | BaBr2 | +0.60 ± 0.02 | +0.54 | yes |
| Br 3d | S1 | Br9 | 1 | BaBr2 | +0.44 ± 0.01 | +0.38 | no |
| Br 3d | S1 | Br10 | 1 | BaBr2 | +0.12 ± 0.01 | +0.02 | yes |
| Br 3d | S1 | Br11 | 1 | BaBr2 | +0.34 ± 0.01 | +0.29 | no |
| Br 3d | S1 | Br12 | 1 | BaBr2 | +0.49 ± 0.03 | +0.41 | yes |
| Br 3d | S1 | Br13 | 1 | BaBr2 | +0.46 ± 0.02 | +0.39 | no |
| Br 3d | S1 | Br14 | 1 | BaBr2 | +0.58 ± 0.02 | +0.48 | yes |
| Br 3d | S1 | Br15 | 1 | BaBr2 | +0.53 ± 0.03 | +0.45 | no |
| Br 3d | S1 | Br16 | 1 | BaBr2 | +0.21 ± 0.02 | +0.10 | no |
| Br 3d | S1 | Br17 | 1 | BaBr2 | +0.85 ± 0.01 | +0.80 | yes |
| Br 3d | S1 | Br18 | 1 | BaBr2 | +0.60 ± 0.03 | +0.54 | no |
| Br 3d | BaBr2 | Br1 | 4 | BaBr2 | -0.05 ± 0.01 | -0.03 | yes |
| Br 3d | BaBr2 | Br2 | 4 | BaBr2 | +0.05 ± 0.01 | +0.03 | yes |
| Br 3d | MgBr2 | Br1 | 2 | BaBr2 | +0.41 ± 0.01 | +0.29 | yes |
| Ba 3d | S1 | Ba1 | 1 | S1's own mean | -0.25 ± <0.01 | -0.25 | no |
| Ba 3d | S1 | Ba2 | 1 | S1's own mean | +0.05 ± <0.01 | +0.05 | yes |
| Ba 3d | S1 | Ba3 | 1 | S1's own mean | +0.06 ± <0.01 | +0.06 | no |
| Ba 3d | S1 | Ba4 | 1 | S1's own mean | +0.08 ± <0.01 | +0.08 | no |
| Ba 3d | S1 | Ba5 | 1 | S1's own mean | +0.06 ± 0.01 | +0.06 | no |

The spacing of two elements' lines needs no valence top, and no correction for images while both holes stay compact, so its change from a competing phase is the surer mark. Its error bar is how much the same change, taken from the depths alone, differs in LAK.

| Lines | Phase | Competing phase | Difference of the mean sums (eV) | The same in the competing phase (eV) | Change (eV) |
| --- | --- | --- | --- | --- | --- |
| Br 3d − Mg 2p | S1 | MgBr2 | -75.994 | -75.744 | -0.25 ± 0.01 |

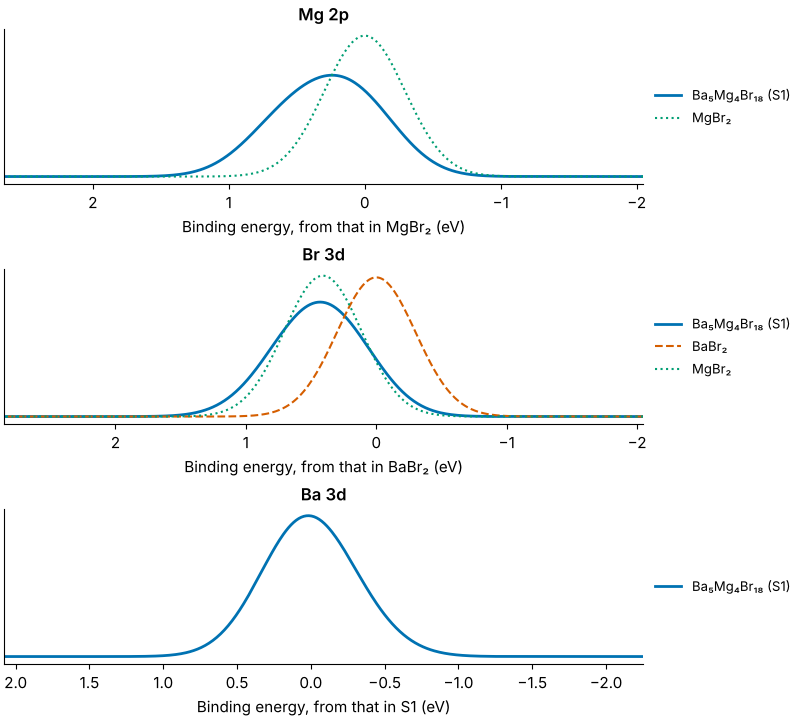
The core-level photoemission lines of Ba5Mg4Br18 (S1) and of its competing phases, with a core hole, in r²SCAN. Each crystal's energies are counted from its own valence top, or Fermi level if it has no gap, so unless both are metals, an offset between two crystals' lines includes the difference between those zeros. Each panel's zero is the mean line of the phase that its axis names. No competing phase is drawn for Ba. Lines are drawn 0.7 eV wide, without spin–orbit partners or satellites.


Each is the whole time from the start to the converged result. Like runs can differ several times over from one machine to another.

```
```

## X-ray absorption at the K edges of Ba5Mg4Br18, polymorph S1

At a K edge an X-ray lifts a 1s electron into the empty states that have p character at the same atom. The edge's place follows the atom's charge, and its shape the neighbours' arrangement, so it is a fingerprint of the site that needs no long-range order. An electron-loss spectrum at small angles has the same shape.

The hole pulls those states down, so it is put in. For each absorbing site a supercell is converged in r²SCAN at a cutoff of 450 eV, with the atoms held and one electron taken from that atom's 1s shell. With that density held, many more bands are found on a mesh at least as fine, and VASP sums the dipole transitions into the imaginary permittivity ε₂. It prints that multiplied by the factor CH_AMPLIFICATION, and the cross-section is σ = ωε₂V/c, with V the supercell's volume.

A transition's energy is the cost of making the hole, plus the empty level's own energy, which in a metal is counted from the Fermi level. That holds a constant of the absorber's PAW file, so only differences between crystals have meaning. The absorbing atom can have a fuller PAW file than the others, with its hole or without, so one supercell's energy and count of electrons can differ from one absorbing element to the next. The holes are made on sites that are picked to differ in the ground state's core levels and in neighbours, and each stands for the sites that are most like it in both. Quadrupole transitions, spin–orbit coupling, vibrations, multiplets and the hole's lifetime are left out.

Polymorph S1 has the space group P1 and 27 atoms in its cell.

For reference, BaBr2 and MgBr2 are relaxed in the same way and put through the same calculation. They made up the lowest mixture of competing phases at 0 K in the learned potential of the structure search. DFT may favour another mixture, so a sample that split could hold other phases, with other spectra.

### Ba5Mg4Br18, polymorph S1

Within 0.02 Å its space group is P1, and its cell of 27 atoms has these vectors in Å, which fix x, y and z: a₁ = (6.9993, 0.0007, 0.0030); a₂ = (0.0479, 8.1416, 0.0108); a₃ = (2.8292, 3.2971, 15.0625). Each atom's number in VASP's tables for this cell (a supercell has its own), its site and its fractional coordinates are:

(This output is printed above, under “Core-level photoemission of Ba5Mg4Br18, polymorph S1”.)

(This table is printed above, under “NMR shieldings of Ba5Mg4Br18, polymorph S1”.)

Its holes are made in a supercell of 54 atoms, in which a hole's images lie at least 10.7 Å away. The electron leaves the cell, whose charge a uniform background cancels.

With this electronic permittivity, from r²SCAN for independent particles, the images' energy is 0.469 eV.

```
  frequency dependent      REAL DIELECTRIC FUNCTION (independent particle, no local field effects) density-density
     E(ev)        X           Y           Z
  ------------------------------------------------
    0.000000    3.476422    3.488500    3.499089
```

Only the diagonal is shown and used.

A hole in Mg2's 1s shell, on a 2×2×1 mesh. The settings with the hole are below, and then the last cycles without it and with it.

```
ENCUT = 450
LREAL = Auto
NBANDS = 197
ISMEAR = 0
SIGMA = 0.03
NELECT = 376.0
METAGGA = R2SCAN
ICORELEVEL = 2
CLNT = 1
CLN = 1
CLL = 0
CLZ = 1

       N       E                     dE             d eps       ncg     rms          rms(c)
DAV:  10    -0.904028007361E+03   -0.42452E-04   -0.58309E-04  1845   0.466E-02    0.408E-02
DAV:  11    -0.904027994122E+03    0.13240E-04   -0.76321E-05  1275   0.197E-02
   1 F= -.90402799E+03 E0= -.90402799E+03  d E =-.191220E-22
the core state eigenenergies are
   1-  1s  -1276.1544

       N       E                     dE             d eps       ncg     rms          rms(c)
DAV:  15    -0.123460101703E+04    0.44337E-03   -0.84910E-04  2160   0.106E-01    0.145E-01
DAV:  16    -0.123460106085E+04   -0.43824E-04   -0.44756E-04  1695   0.354E-02
   1 F= -.12346011E+04 E0= -.12346011E+04  d E =-.970007E-24
```

The transitions use 1200 bands on a 3×3×2 mesh, and are amplified 60000 times. These are VASP's rows round the strongest, with the energy in eV on its own scale and ε₂ along xx, yy and zz, cut of the off-diagonal columns, which aren't used:

```
   1277.498812605505      0.238556791160      1.074394407168      0.046494679712
   1277.531605920441      0.360798818765      0.974848141329      0.123976108502
   1277.564399235377      0.603423605684      0.673715088135      0.272635000190
   1277.597192550313      0.641214110461      0.663857253922      0.342849834036
   1277.629985865249      0.483585143849      1.059206322745      0.345927167084
   1277.662779180185      0.511382282230      1.581732796620      0.431866088569
   1277.695572495121      0.651959518130      1.814104615435      0.498642288370
   1277.728365810057      0.606346916855      1.568426708855      0.407388774386
   1277.761159124993      0.434616792347      0.879703948599      0.288936355711
   1277.793952439929      0.437015865384      0.352497801911      0.300112259759
   1277.826745754865      0.589981382940      0.210859974150      0.299120035615
   1277.859539069801      0.863948805942      0.203282636598      0.244804166934
   1277.892332384737      1.045309737491      0.190186583245      0.204343389365
```

In the strongest row the mean of xx, yy and zz is 0.988, so before any further broadening σ = 1277.7 eV × (0.988/60000) × 1716 Å³/(ħc = 1973.3 eV Å) = 1.83 Mb, as 1 Å² is 100 Mb. The table's scale differs from the bands' by a constant, and on theirs that row is at 5.06 eV.

With the PAW file's arbitrary constant, the hole changes the energy by (-1234.601) − (-904.028) = -330.573 eV, and the lowest empty level is at 2.840 eV. So on the scale with that constant, which isn't the photon's energy, the transitions begin at -327.733 eV. This site stands for Mg1, Mg2.

A hole in Mg3's 1s shell, on a 2×2×1 mesh. The settings with the hole are below, and then the last cycles without it and with it.

```
ENCUT = 450
LREAL = Auto
NBANDS = 197
ISMEAR = 0
SIGMA = 0.03
NELECT = 376.0
METAGGA = R2SCAN
ICORELEVEL = 2
CLNT = 1
CLN = 1
CLL = 0
CLZ = 1

       N       E                     dE             d eps       ncg     rms          rms(c)
DAV:   9    -0.904034045066E+03    0.88050E-04   -0.15383E-03  2280   0.935E-02    0.385E-02
DAV:  10    -0.904034056924E+03   -0.11857E-04   -0.39612E-04  1875   0.382E-02
   1 F= -.90403406E+03 E0= -.90403406E+03  d E =-.497916E-16
the core state eigenenergies are
   1-  1s  -1276.4010

       N       E                     dE             d eps       ncg     rms          rms(c)
DAV:  15    -0.123433085510E+04   -0.58421E-04   -0.12010E-03  1995   0.750E-02    0.203E-01
DAV:  16    -0.123433084806E+04    0.70414E-05   -0.22425E-04  1605   0.358E-02
   1 F= -.12343308E+04 E0= -.12343308E+04  d E =-.292192E-65
```

The transitions use 1200 bands on a 3×3×2 mesh, and are amplified 60000 times. These are VASP's rows round the strongest, with the energy in eV on its own scale and ε₂ along xx, yy and zz, cut of the off-diagonal columns, which aren't used:

```
   1277.243396378699      0.000007749262      0.000001583658      0.000000449302
   1277.276224073409      0.000501733754      0.000102153985      0.000029050082
   1277.309051768119      0.014303356617      0.002893121789      0.000824012180
   1277.341879462829      0.183439190032      0.036689842743      0.010461529697
   1277.374707157539      1.090539731401      0.213497880601      0.061168350754
   1277.407534852249      3.139476984745      0.586460178317      0.171851503622
   1277.440362546959      4.687244458184      0.792537272275      0.248450301730
   1277.473190241670      3.972495414802      0.577164575496      0.203849909834
   1277.506017936380      2.016452195885      0.286400394859      0.102257083344
   1277.538845631090      0.596427664864      0.183475019495      0.031790267574
   1277.571673325800      0.149069754703      0.377069411960      0.011785367649
   1277.604501020510      0.247237924202      1.020187874534      0.020363889788
   1277.637328715220      0.493885167735      1.713030841989      0.032158813375
```

In the strongest row the mean of xx, yy and zz is 1.91, so before any further broadening σ = 1277.4 eV × (1.91/60000) × 1716 Å³/(ħc = 1973.3 eV Å) = 3.54 Mb, as 1 Å² is 100 Mb. The table's scale differs from the bands' by a constant, and on theirs that row is at 4.80 eV.

With the PAW file's arbitrary constant, the hole changes the energy by (-1234.331) − (-904.034) = -330.297 eV, and the lowest empty level is at 2.440 eV. So on the scale with that constant, which isn't the photon's energy, the transitions begin at -327.857 eV. This site stands for Mg3.

A hole in Mg4's 1s shell, on a 2×2×1 mesh. The settings with the hole are below, and then the last cycles without it and with it.

```
ENCUT = 450
LREAL = Auto
NBANDS = 197
ISMEAR = 0
SIGMA = 0.03
NELECT = 376.0
METAGGA = R2SCAN
ICORELEVEL = 2
CLNT = 1
CLN = 1
CLL = 0
CLZ = 1

       N       E                     dE             d eps       ncg     rms          rms(c)
DAV:  10    -0.904027831684E+03   -0.11593E-03   -0.10858E-03  1905   0.552E-02    0.468E-02
DAV:  11    -0.904027808646E+03    0.23039E-04   -0.51661E-05  1230   0.181E-02
   1 F= -.90402781E+03 E0= -.90402781E+03  d E =-.181120E-22
the core state eigenenergies are
   1-  1s  -1275.7381

       N       E                     dE             d eps       ncg     rms          rms(c)
DAV:  16    -0.123501368845E+04    0.11540E-03   -0.30918E-04  1755   0.430E-02    0.211E-01
DAV:  17    -0.123501370245E+04   -0.13997E-04   -0.12542E-04  1320   0.282E-02
   1 F= -.12350137E+04 E0= -.12350137E+04  d E =-.115035E-13
```

The transitions use 1200 bands on a 3×3×2 mesh, and are amplified 60000 times. These are VASP's rows round the strongest, with the energy in eV on its own scale and ε₂ along xx, yy and zz, cut of the off-diagonal columns, which aren't used:

```
   1277.672254712194      0.063174708282      0.050240403146      0.061954543442
   1277.705001669615      0.060170372774      0.038521364459      0.074286951534
   1277.737748627037      0.046015217825      0.046606638698      0.055822538688
   1277.770495584459      0.085953350806      0.164118644557      0.026404845471
   1277.803242541881      0.303585880809      0.543522568028      0.020138157305
   1277.835989499302      0.693020614762      1.111076751097      0.038010852982
   1277.868736456724      0.914927308607      1.341564109107      0.059598563200
   1277.901483414146      0.825858336664      1.037071910510      0.079369098953
   1277.934230371568      0.697169810287      0.652827891258      0.108128339722
   1277.966977328989      0.644616559982      0.468814570667      0.152603319264
   1277.999724286411      0.583716051644      0.469167139525      0.194696747246
   1278.032471243833      0.476653243204      0.545765052397      0.209972155918
   1278.065218201255      0.395912650653      0.568266241028      0.230317070703
```

In the strongest row the mean of xx, yy and zz is 0.772, so before any further broadening σ = 1277.9 eV × (0.772/60000) × 1716 Å³/(ħc = 1973.3 eV Å) = 1.43 Mb, as 1 Å² is 100 Mb. The table's scale differs from the bands' by a constant, and on theirs that row is at 5.23 eV.

With the PAW file's arbitrary constant, the hole changes the energy by (-1235.014) − (-904.028) = -330.986 eV, and the lowest empty level is at 3.223 eV. So on the scale with that constant, which isn't the photon's energy, the transitions begin at -327.763 eV. This site stands for Mg4.

A hole in Br5's 1s shell, on a 2×2×1 mesh. The settings with the hole are below, and then the last cycles without it and with it.

```
ENCUT = 450
LREAL = Auto
NBANDS = 193
ISMEAR = 0
SIGMA = 0.03
METAGGA = R2SCAN
ICORELEVEL = 2
CLNT = 2
CLN = 1
CLL = 0
CLZ = 1
NELECT = 368.0

       N       E                     dE             d eps       ncg     rms          rms(c)
DAV:   6    -0.889880846995E+03   -0.20594E-04   -0.69383E-04  1725   0.582E-02    0.441E-02
DAV:   7    -0.889880853905E+03   -0.69094E-05   -0.21956E-04  1350   0.334E-02
   1 F= -.88988085E+03 E0= -.88988085E+03  d E =-.275309E-18
the core state eigenenergies are
   9-  1s -13385.8578  2s  -1751.3709  2p  -1548.3785  3s   -241.5053  3p   -176.1545
       3d    -67.5716

       N       E                     dE             d eps       ncg     rms          rms(c)
DAV:  15    -0.597034874083E+03    0.71581E-04   -0.11492E-03  1770   0.835E-02    0.662E-02
DAV:  16    -0.597034869788E+03    0.42948E-05   -0.35077E-04  1380   0.381E-02
   1 F= -.59703487E+03 E0= -.59703487E+03  d E =-.273994E-23
```

The transitions use 1200 bands on a 3×3×2 mesh, and are amplified 7e+06 times. These are VASP's rows round the strongest, with the energy in eV on its own scale and ε₂ along xx, yy and zz, cut of the off-diagonal columns, which aren't used:

```
  13320.696702439926      0.013500459637      0.001346746684      0.058361781654
  13320.721245897872      0.015945912293      0.001364482008      0.074066921556
  13320.745789355820      0.029446725583      0.001989303928      0.144379593226
  13320.770332813769      0.066561848175      0.003937736346      0.327411079768
  13320.794876271715      0.127167710714      0.006925553544      0.624890989006
  13320.819419729663      0.182689102879      0.009185938580      0.900584576858
  13320.843963187612      0.189240038139      0.008753458410      0.935723052378
  13320.868506645558      0.137792022567      0.005886270131      0.681438134207
  13320.893050103507      0.068942750739      0.002757615529      0.339990553091
  13320.917593561455      0.023167473996      0.000883837735      0.113719877835
  13320.942137019401      0.005119559702      0.000189467380      0.024996796774
  13320.966680477350      0.000731280567      0.000026583407      0.003551976014
  13320.991223935298      0.000066663654      0.000002399656      0.000322254648
```

In the strongest row the mean of xx, yy and zz is 0.378, so before any further broadening σ = 13320.8 eV × (0.378/7e+06) × 1716 Å³/(ħc = 1973.3 eV Å) = 0.0625 Mb, as 1 Å² is 100 Mb. The table's scale differs from the bands' by a constant, and on theirs that row is at 4.49 eV.

With the PAW file's arbitrary constant, the hole changes the energy by (-597.035) − (-889.881) = 292.846 eV, and the lowest empty level is at 4.331 eV. So on the scale with that constant, which isn't the photon's energy, the transitions begin at 297.177 eV. This site stands for Br5.

A hole in Br6's 1s shell, on a 2×2×1 mesh. The settings with the hole are below, and then the last cycles without it and with it.

```
ENCUT = 450
LREAL = Auto
NBANDS = 193
ISMEAR = 0
SIGMA = 0.03
METAGGA = R2SCAN
ICORELEVEL = 2
CLNT = 2
CLN = 1
CLL = 0
CLZ = 1
NELECT = 368.0

       N       E                     dE             d eps       ncg     rms          rms(c)
DAV:   6    -0.889880494562E+03   -0.20777E-04   -0.70435E-04  1725   0.588E-02    0.439E-02
DAV:   7    -0.889880502095E+03   -0.75328E-05   -0.22221E-04  1350   0.333E-02
   1 F= -.88988050E+03 E0= -.88988050E+03  d E =-.250178E-18
the core state eigenenergies are
   9-  1s -13385.8339  2s  -1751.3554  2p  -1548.3619  3s   -241.5027  3p   -176.1523
       3d    -67.5707

       N       E                     dE             d eps       ncg     rms          rms(c)
DAV:  17    -0.597134047963E+03    0.99403E-04   -0.21013E-04  1290   0.242E-02    0.828E-02
DAV:  18    -0.597134015518E+03    0.32445E-04   -0.39036E-04  1425   0.424E-02
   1 F= -.59713402E+03 E0= -.59713402E+03  d E =-.197880E-19
```

The transitions use 1200 bands on a 3×3×2 mesh, and are amplified 7e+06 times. These are VASP's rows round the strongest, with the energy in eV on its own scale and ε₂ along xx, yy and zz, cut of the off-diagonal columns, which aren't used:

```
  13321.786354617801      0.175703369769      0.150368732771      0.084495676092
  13321.810900958031      0.163087929610      0.148488067795      0.130147356031
  13321.835447298261      0.175645903525      0.162011727833      0.179482459343
  13321.859993638491      0.221930358716      0.197388368821      0.223768592233
  13321.884539978721      0.281183946058      0.235642473805      0.266294036646
  13321.909086318950      0.318609093489      0.265402583270      0.295296865851
  13321.933632659180      0.314278943028      0.279337914901      0.294235568936
  13321.958178999410      0.292079158689      0.265459851484      0.281166406952
  13321.982725339638      0.286477995307      0.229256883242      0.288588384776
  13322.007271679868      0.297483266345      0.192821893899      0.313809341874
  13322.031818020097      0.296424868930      0.167814482008      0.330716917983
  13322.056364360327      0.260247715029      0.151694763450      0.333792297040
  13322.080910700557      0.207866310075      0.140885137818      0.332863444010
```

In the strongest row the mean of xx, yy and zz is 0.296, so before any further broadening σ = 13321.9 eV × (0.296/7e+06) × 1716 Å³/(ħc = 1973.3 eV Å) = 0.049 Mb, as 1 Å² is 100 Mb. The table's scale differs from the bands' by a constant, and on theirs that row is at 5.58 eV.

With the PAW file's arbitrary constant, the hole changes the energy by (-597.134) − (-889.881) = 292.746 eV, and the lowest empty level is at 4.640 eV. So on the scale with that constant, which isn't the photon's energy, the transitions begin at 297.387 eV. This site stands for Br2, Br6, Br11.

A hole in Br8's 1s shell, on a 2×2×1 mesh. The settings with the hole are below, and then the last cycles without it and with it.

```
ENCUT = 450
LREAL = Auto
NBANDS = 193
ISMEAR = 0
SIGMA = 0.03
METAGGA = R2SCAN
ICORELEVEL = 2
CLNT = 2
CLN = 1
CLL = 0
CLZ = 1
NELECT = 368.0

       N       E                     dE             d eps       ncg     rms          rms(c)
DAV:   6    -0.889880965515E+03   -0.17375E-04   -0.68165E-04  1725   0.579E-02    0.439E-02
DAV:   7    -0.889880972882E+03   -0.73672E-05   -0.21666E-04  1350   0.336E-02
   1 F= -.88988097E+03 E0= -.88988097E+03  d E =-.243031E-18
the core state eigenenergies are
   9-  1s -13386.2093  2s  -1751.7284  2p  -1548.7353  3s   -241.8711  3p   -176.5206
       3d    -67.9386

       N       E                     dE             d eps       ncg     rms          rms(c)
DAV:  15    -0.596746327895E+03   -0.69995E-05   -0.16202E-03  1740   0.789E-02    0.101E-01
DAV:  16    -0.596746319391E+03    0.85035E-05   -0.28767E-04  1455   0.355E-02
   1 F= -.59674632E+03 E0= -.59674632E+03  d E =-.427110E-12
```

The transitions use 1200 bands on a 3×3×2 mesh, and are amplified 7e+06 times. These are VASP's rows round the strongest, with the energy in eV on its own scale and ε₂ along xx, yy and zz, cut of the off-diagonal columns, which aren't used:

```
  13322.566775100857      0.106025195324      0.166000534054      0.265034061566
  13322.591321798578      0.119980929824      0.168838849306      0.295451059791
  13322.615868496297      0.127736186566      0.169814641918      0.349929183651
  13322.640415194017      0.136198539533      0.167926893789      0.420157688265
  13322.664961891736      0.151624358267      0.165495882989      0.501519653138
  13322.689508589458      0.165692491724      0.166485944904      0.579559292597
  13322.714055287177      0.164457359025      0.163893347647      0.616737079701
  13322.738601984896      0.149631869192      0.149987689407      0.589154953543
  13322.763148682616      0.138228855190      0.139119432511      0.522154907336
  13322.787695380337      0.143388374691      0.144306439966      0.456978640121
  13322.812242078056      0.163426044862      0.152558504901      0.400010712140
  13322.836788775776      0.177355108322      0.142715676783      0.328461342954
  13322.861335473495      0.162795423256      0.113058573614      0.247664202248
```

In the strongest row the mean of xx, yy and zz is 0.315, so before any further broadening σ = 13322.7 eV × (0.315/7e+06) × 1716 Å³/(ħc = 1973.3 eV Å) = 0.0521 Mb, as 1 Å² is 100 Mb. The table's scale differs from the bands' by a constant, and on theirs that row is at 6.36 eV.

With the PAW file's arbitrary constant, the hole changes the energy by (-596.746) − (-889.881) = 293.135 eV, and the lowest empty level is at 4.378 eV. So on the scale with that constant, which isn't the photon's energy, the transitions begin at 297.512 eV. This site stands for Br4, Br8, Br9, Br13.

A hole in Br10's 1s shell, on a 2×2×1 mesh. The settings with the hole are below, and then the last cycles without it and with it.

```
ENCUT = 450
LREAL = Auto
NBANDS = 193
ISMEAR = 0
SIGMA = 0.03
METAGGA = R2SCAN
ICORELEVEL = 2
CLNT = 2
CLN = 1
CLL = 0
CLZ = 1
NELECT = 368.0

       N       E                     dE             d eps       ncg     rms          rms(c)
DAV:   6    -0.889879831201E+03   -0.21094E-04   -0.70468E-04  1725   0.582E-02    0.443E-02
DAV:   7    -0.889879837950E+03   -0.67495E-05   -0.22924E-04  1350   0.341E-02
   1 F= -.88987984E+03 E0= -.88987984E+03  d E =-.199902E-18
the core state eigenenergies are
   9-  1s -13385.6378  2s  -1751.1729  2p  -1548.1775  3s   -241.3457  3p   -175.9962
       3d    -67.4167

       N       E                     dE             d eps       ncg     rms          rms(c)
DAV:  18    -0.597267593064E+03    0.80016E-04   -0.58137E-04  1530   0.467E-02    0.537E-02
DAV:  19    -0.597267592875E+03    0.18825E-06   -0.12126E-04  1185   0.219E-02
   1 F= -.59726759E+03 E0= -.59726759E+03  d E =-.104757E-12
```

The transitions use 1200 bands on a 3×3×2 mesh, and are amplified 7e+06 times. These are VASP's rows round the strongest, with the energy in eV on its own scale and ε₂ along xx, yy and zz, cut of the off-diagonal columns, which aren't used:

```
  13322.413416082767      0.161170518170      0.154230872166      0.232516761652
  13322.437968525915      0.154204671635      0.150935211499      0.199135473531
  13322.462520969066      0.162792381085      0.146994345202      0.174530758553
  13322.487073412214      0.184821951540      0.140425302706      0.161705716663
  13322.511625855364      0.217089777633      0.140009970809      0.164901446226
  13322.536178298515      0.253093517084      0.153394812598      0.181700923347
  13322.560730741663      0.276209008102      0.171554251119      0.196216123638
  13322.585283184813      0.271080878186      0.179096232602      0.193420570721
  13322.609835627962      0.247602037426      0.180717981053      0.178057651748
  13322.634388071112      0.231218719694      0.190969644379      0.167122390422
  13322.658940514260      0.223687899827      0.200724109482      0.163308380235
  13322.683492957411      0.206367122502      0.190216406240      0.153470409307
  13322.708045400559      0.178140136007      0.161847623528      0.132921797941
```

In the strongest row the mean of xx, yy and zz is 0.215, so before any further broadening σ = 13322.6 eV × (0.215/7e+06) × 1716 Å³/(ħc = 1973.3 eV Å) = 0.0355 Mb, as 1 Å² is 100 Mb. The table's scale differs from the bands' by a constant, and on theirs that row is at 6.20 eV.

With the PAW file's arbitrary constant, the hole changes the energy by (-597.268) − (-889.880) = 292.612 eV, and the lowest empty level is at 4.706 eV. So on the scale with that constant, which isn't the photon's energy, the transitions begin at 297.319 eV. This site stands for Br7, Br10, Br16.

A hole in Br12's 1s shell, on a 2×2×1 mesh. The settings with the hole are below, and then the last cycles without it and with it.

```
ENCUT = 450
LREAL = Auto
NBANDS = 193
ISMEAR = 0
SIGMA = 0.03
METAGGA = R2SCAN
ICORELEVEL = 2
CLNT = 2
CLN = 1
CLL = 0
CLZ = 1
NELECT = 368.0

       N       E                     dE             d eps       ncg     rms          rms(c)
DAV:   6    -0.889879512793E+03   -0.20470E-04   -0.69431E-04  1725   0.581E-02    0.445E-02
DAV:   7    -0.889879519580E+03   -0.67867E-05   -0.22212E-04  1350   0.337E-02
   1 F= -.88987952E+03 E0= -.88987952E+03  d E =-.309732E-18
the core state eigenenergies are
   9-  1s -13386.0754  2s  -1751.5953  2p  -1548.6020  3s   -241.7405  3p   -176.3901
       3d    -67.8083

       N       E                     dE             d eps       ncg     rms          rms(c)
DAV:  15    -0.596859852976E+03    0.30737E-04   -0.14636E-03  1890   0.789E-02    0.629E-02
DAV:  16    -0.596859862147E+03   -0.91710E-05   -0.29615E-04  1380   0.310E-02
   1 F= -.59685986E+03 E0= -.59685986E+03  d E =-.135543E-18
```

The transitions use 1200 bands on a 3×3×2 mesh, and are amplified 7e+06 times. These are VASP's rows round the strongest, with the energy in eV on its own scale and ε₂ along xx, yy and zz, cut of the off-diagonal columns, which aren't used:

```
  13321.489489122439      0.043168421452      0.145533841870      0.485210896911
  13321.514039928390      0.061216406183      0.111522166156      0.467691681228
  13321.538590734339      0.091502947977      0.084650663449      0.484590160050
  13321.563141540290      0.119774985049      0.072241324637      0.520751950300
  13321.587692346238      0.136306604109      0.064578575475      0.565327360647
  13321.612243152187      0.150375105651      0.062563942295      0.625786764372
  13321.636793958138      0.159796513819      0.068565631513      0.636635773760
  13321.661344764087      0.152267888143      0.076028147019      0.548433688270
  13321.685895570037      0.139891804292      0.077852183824      0.434241274739
  13321.710446375986      0.147749477009      0.071813132604      0.368559991170
  13321.734997181937      0.176808275877      0.065309094788      0.340230253754
  13321.759547987886      0.193015306955      0.070488604074      0.309618794864
  13321.784098793836      0.174783783773      0.091193751950      0.283671285483
```

In the strongest row the mean of xx, yy and zz is 0.288, so before any further broadening σ = 13321.6 eV × (0.288/7e+06) × 1716 Å³/(ħc = 1973.3 eV Å) = 0.0477 Mb, as 1 Å² is 100 Mb. The table's scale differs from the bands' by a constant, and on theirs that row is at 5.28 eV.

With the PAW file's arbitrary constant, the hole changes the energy by (-596.860) − (-889.880) = 293.020 eV, and the lowest empty level is at 4.501 eV. So on the scale with that constant, which isn't the photon's energy, the transitions begin at 297.520 eV. This site stands for Br12, Br15.

A hole in Br14's 1s shell, on a 2×2×1 mesh. The settings with the hole are below, and then the last cycles without it and with it.

```
ENCUT = 450
LREAL = Auto
NBANDS = 193
ISMEAR = 0
SIGMA = 0.03
METAGGA = R2SCAN
ICORELEVEL = 2
CLNT = 2
CLN = 1
CLL = 0
CLZ = 1
NELECT = 368.0

       N       E                     dE             d eps       ncg     rms          rms(c)
DAV:   6    -0.889880810994E+03   -0.21685E-04   -0.69132E-04  1725   0.580E-02    0.443E-02
DAV:   7    -0.889880817206E+03   -0.62121E-05   -0.22001E-04  1350   0.334E-02
   1 F= -.88988082E+03 E0= -.88988082E+03  d E =-.299087E-18
the core state eigenenergies are
   9-  1s -13386.1167  2s  -1751.6439  2p  -1548.6496  3s   -241.8034  3p   -176.4534
       3d    -67.8726

       N       E                     dE             d eps       ncg     rms          rms(c)
DAV:  15    -0.596784707761E+03   -0.22236E-04   -0.13767E-03  1755   0.745E-02    0.816E-02
DAV:  16    -0.596784697337E+03    0.10424E-04   -0.26053E-04  1380   0.330E-02
   1 F= -.59678470E+03 E0= -.59678470E+03  d E =-.129644E-16
```

The transitions use 1200 bands on a 3×3×2 mesh, and are amplified 7e+06 times. These are VASP's rows round the strongest, with the energy in eV on its own scale and ε₂ along xx, yy and zz, cut of the off-diagonal columns, which aren't used:

```
  13321.449748891830      0.055093740459      0.062409161107      0.522244979373
  13321.474298967918      0.049772719760      0.099566461929      0.473158791287
  13321.498849044006      0.043838860806      0.154316532989      0.380752356115
  13321.523399120095      0.042025306486      0.229594975284      0.321644605426
  13321.547949196181      0.050205927344      0.361136468001      0.375873568925
  13321.572499272270      0.059215214196      0.516587786854      0.465907180057
  13321.597049348358      0.057052097039      0.564044128099      0.451734054422
  13321.621599424447      0.048402793076      0.454525701906      0.325452365976
  13321.646149500535      0.043361778539      0.295688971077      0.204459662888
  13321.670699576622      0.041175618119      0.187510821106      0.160472258798
  13321.695249652710      0.037586377094      0.132381653606      0.158131195389
  13321.719799728799      0.035934727047      0.109117076557      0.153749119975
  13321.744349804887      0.043894031009      0.123024382513      0.159359669886
```

In the strongest row the mean of xx, yy and zz is 0.358, so before any further broadening σ = 13321.6 eV × (0.358/7e+06) × 1716 Å³/(ħc = 1973.3 eV Å) = 0.0592 Mb, as 1 Å² is 100 Mb. The table's scale differs from the bands' by a constant, and on theirs that row is at 5.24 eV.

With the PAW file's arbitrary constant, the hole changes the energy by (-596.785) − (-889.881) = 293.096 eV, and the lowest empty level is at 4.350 eV. So on the scale with that constant, which isn't the photon's energy, the transitions begin at 297.446 eV. This site stands for Br3, Br14.

A hole in Br17's 1s shell, on a 2×2×1 mesh. The settings with the hole are below, and then the last cycles without it and with it.

```
ENCUT = 450
LREAL = Auto
NBANDS = 193
ISMEAR = 0
SIGMA = 0.03
METAGGA = R2SCAN
ICORELEVEL = 2
CLNT = 2
CLN = 1
CLL = 0
CLZ = 1
NELECT = 368.0

       N       E                     dE             d eps       ncg     rms          rms(c)
DAV:   6    -0.889880862097E+03   -0.23647E-04   -0.69262E-04  1725   0.578E-02    0.444E-02
DAV:   7    -0.889880868353E+03   -0.62558E-05   -0.21888E-04  1350   0.332E-02
   1 F= -.88988087E+03 E0= -.88988087E+03  d E =-.278846E-18
the core state eigenenergies are
   9-  1s -13386.4366  2s  -1751.9636  2p  -1548.9693  3s   -242.1227  3p   -176.7727
       3d    -68.1919

       N       E                     dE             d eps       ncg     rms          rms(c)
DAV:  15    -0.596516687816E+03   -0.14806E-04   -0.12261E-03  1800   0.652E-02    0.995E-02
DAV:  16    -0.596516669353E+03    0.18463E-04   -0.17398E-04  1260   0.273E-02
   1 F= -.59651667E+03 E0= -.59651667E+03  d E =-.156892E-29
```

The transitions use 1200 bands on a 3×3×2 mesh, and are amplified 7e+06 times. These are VASP's rows round the strongest, with the energy in eV on its own scale and ε₂ along xx, yy and zz, cut of the off-diagonal columns, which aren't used:

```
  13321.187894273502      0.568911421267      0.274043290709      0.021768811821
  13321.212443598231      0.564452419075      0.306123334558      0.030261877647
  13321.236992922961      0.504055922155      0.301232205778      0.036063649250
  13321.261542247692      0.377028655041      0.231521479697      0.038661910211
  13321.286091572421      0.331725176923      0.176967563165      0.057556846578
  13321.310640897151      0.458787490392      0.196814688897      0.104034785773
  13321.335190221882      0.612302375575      0.232131130295      0.146424584988
  13321.359739546611      0.591474643256      0.207618571700      0.145579435558
  13321.384288871343      0.416981044229      0.137519858098      0.117543148101
  13321.408838196072      0.267371233812      0.077114137083      0.109386246893
  13321.433387520801      0.237041235663      0.046813034468      0.129188361419
  13321.457936845532      0.289054271208      0.036159091090      0.149206381773
  13321.482486170262      0.333549208014      0.036243807922      0.164961236963
```

In the strongest row the mean of xx, yy and zz is 0.33, so before any further broadening σ = 13321.3 eV × (0.33/7e+06) × 1716 Å³/(ħc = 1973.3 eV Å) = 0.0547 Mb, as 1 Å² is 100 Mb. The table's scale differs from the bands' by a constant, and on theirs that row is at 4.98 eV.

With the PAW file's arbitrary constant, the hole changes the energy by (-596.517) − (-889.881) = 293.364 eV, and the lowest empty level is at 4.295 eV. So on the scale with that constant, which isn't the photon's energy, the transitions begin at 297.659 eV. This site stands for Br1, Br17, Br18.

A hole in Ba1's 1s shell, on a 2×2×1 mesh. The settings with the hole are below, and then the last cycles without it and with it.

```
ENCUT = 450
LREAL = Auto
NBANDS = 193
ISMEAR = 0
SIGMA = 0.03
METAGGA = R2SCAN
ICORELEVEL = 2
CLNT = 3
CLN = 1
CLL = 0
CLZ = 1
NELECT = 368.0

       N       E                     dE             d eps       ncg     rms          rms(c)
DAV:   6    -0.891284963096E+03    0.87201E-04   -0.15946E-03  2100   0.943E-02    0.408E-02
DAV:   7    -0.891284989876E+03   -0.26779E-04   -0.10459E-04  1035   0.294E-02
   1 F= -.89128499E+03 E0= -.89128499E+03  d E =-.969632E-18
the core state eigenenergies are
  45-  1s -37378.7959  2s  -5931.2012  2p  -5324.6545  3s  -1258.4388  3p  -1062.8215
       3d   -779.0911  4s   -246.5318  4p   -182.8212  4d    -89.7882

       N       E                     dE             d eps       ncg     rms          rms(c)
DAV:  43    -0.316178529020E+03    0.32345E-03   -0.32615E-04  1560   0.377E-02    0.153E+00
DAV:  44    -0.316178496002E+03    0.33018E-04   -0.19821E-05   960   0.156E-02
   1 F= -.31617850E+03 E0= -.31617850E+03  d E =-.560319E-20
```

The transitions use 1200 bands on a 3×3×2 mesh, and are amplified 5e+07 times. These are VASP's rows round the strongest, with the energy in eV on its own scale and ε₂ along xx, yy and zz, cut of the off-diagonal columns, which aren't used:

```
  37257.412735390288      0.140849432234      0.198189672977      0.088227725670
  37257.437572260736      0.154531858687      0.175496810008      0.093114478458
  37257.462409131193      0.189199614363      0.166735247962      0.115667706576
  37257.487246001641      0.225890213529      0.174914232576      0.132886962784
  37257.512082872090      0.247155182295      0.189169677713      0.136163647305
  37257.536919742539      0.256678669150      0.192705294204      0.141669624630
  37257.561756612988      0.250120042713      0.182378424452      0.160019789976
  37257.586593483436      0.222264047765      0.170306259539      0.180653443087
  37257.611430353885      0.190133428036      0.160505095544      0.190209151153
  37257.636267224334      0.179413233262      0.149847757083      0.189313539890
  37257.661104094783      0.187798588394      0.137559901939      0.180718250116
  37257.685940965232      0.189446891925      0.123159547360      0.161538645712
  37257.710777835680      0.181106077194      0.109883815967      0.139916449240
```

In the strongest row the mean of xx, yy and zz is 0.198, so before any further broadening σ = 37257.6 eV × (0.198/5e+07) × 1716 Å³/(ħc = 1973.3 eV Å) = 0.0128 Mb, as 1 Å² is 100 Mb. The table's scale differs from the bands' by a constant, and on theirs that row is at 8.97 eV.

With the PAW file's arbitrary constant, the hole changes the energy by (-316.178) − (-891.285) = 575.106 eV, and the lowest empty level is at 0.447 eV. So on the scale with that constant, which isn't the photon's energy, the transitions begin at 575.553 eV. This site stands for Ba1.

A hole in Ba2's 1s shell, on a 2×2×1 mesh. The settings with the hole are below, and then the last cycles without it and with it.

```
ENCUT = 450
LREAL = Auto
NBANDS = 193
ISMEAR = 0
SIGMA = 0.03
METAGGA = R2SCAN
ICORELEVEL = 2
CLNT = 3
CLN = 1
CLL = 0
CLZ = 1
NELECT = 368.0

       N       E                     dE             d eps       ncg     rms          rms(c)
DAV:   6    -0.891275425495E+03    0.60937E-04   -0.15664E-03  2085   0.964E-02    0.412E-02
DAV:   7    -0.891275449807E+03   -0.24312E-04   -0.93914E-05   975   0.277E-02
   1 F= -.89127545E+03 E0= -.89127545E+03  d E =-.639349E-20
the core state eigenenergies are
  45-  1s -37379.1075  2s  -5931.5109  2p  -5324.9647  3s  -1258.7426  3p  -1063.1254
       3d   -779.3957  4s   -246.8248  4p   -183.1132  4d    -90.0778

       N       E                     dE             d eps       ncg     rms          rms(c)
DAV:   4    -0.315847285421E+03    0.52579E-06   -0.28429E-06   960   0.529E-03    0.165E-02
DAV:   5    -0.315847284759E+03    0.66219E-06   -0.21037E-06   960   0.516E-03
   1 F= -.31584728E+03 E0= -.31584728E+03  d E =-.126839E-17
```

The transitions use 1200 bands on a 3×3×2 mesh, and are amplified 5e+07 times. These are VASP's rows round the strongest, with the energy in eV on its own scale and ε₂ along xx, yy and zz, cut of the off-diagonal columns, which aren't used:

```
  37257.826051094140      0.184112448133      0.123064973712      0.200326300672
  37257.850890218317      0.171914423562      0.124682613056      0.189954474329
  37257.875729342493      0.156610757091      0.116484625786      0.157174844422
  37257.900568466670      0.151801613241      0.103566901287      0.140785776197
  37257.925407590847      0.176527865698      0.103568981873      0.150931631510
  37257.950246715023      0.227839736042      0.125730869879      0.167777654199
  37257.975085839200      0.267206594767      0.151171389607      0.177768019150
  37257.999924963377      0.263726926236      0.153040051240      0.178062127351
  37258.024764087553      0.229547188992      0.129861475232      0.166636836060
  37258.049603211737      0.193449417727      0.099094956364      0.148441265693
  37258.074442335914      0.172008622658      0.077191859675      0.137852135500
  37258.099281460090      0.169443602229      0.073770502822      0.143217216321
  37258.124120584267      0.182166816538      0.084394093348      0.154884194944
```

In the strongest row the mean of xx, yy and zz is 0.199, so before any further broadening σ = 37258.0 eV × (0.199/5e+07) × 1716 Å³/(ħc = 1973.3 eV Å) = 0.0129 Mb, as 1 Å² is 100 Mb. The table's scale differs from the bands' by a constant, and on theirs that row is at 9.38 eV.

With the PAW file's arbitrary constant, the hole changes the energy by (-315.847) − (-891.275) = 575.428 eV, and the lowest empty level is at 0.298 eV. So on the scale with that constant, which isn't the photon's energy, the transitions begin at 575.726 eV. This site stands for Ba2.

A hole in Ba4's 1s shell, on a 2×2×1 mesh. The settings with the hole are below, and then the last cycles without it and with it.

```
ENCUT = 450
LREAL = Auto
NBANDS = 193
ISMEAR = 0
SIGMA = 0.03
METAGGA = R2SCAN
ICORELEVEL = 2
CLNT = 3
CLN = 1
CLL = 0
CLZ = 1
NELECT = 368.0

       N       E                     dE             d eps       ncg     rms          rms(c)
DAV:   6    -0.891285567965E+03    0.47802E-04   -0.15621E-03  2160   0.986E-02    0.423E-02
DAV:   7    -0.891285589751E+03   -0.21786E-04   -0.87045E-05  1020   0.256E-02
   1 F= -.89128559E+03 E0= -.89128559E+03  d E =-.686469E-20
the core state eigenenergies are
  45-  1s -37379.1239  2s  -5931.5301  2p  -5324.9833  3s  -1258.7686  3p  -1063.1513
       3d   -779.4208  4s   -246.8632  4p   -183.1528  4d    -90.1202

       N       E                     dE             d eps       ncg     rms          rms(c)
DAV:  81    -0.315955544863E+03    0.62935E-02   -0.12551E-04  1035   0.630E-02    0.183E+00
DAV:  82    -0.315955512558E+03    0.32305E-04   -0.87324E-05   990   0.237E-02
   1 F= -.31595551E+03 E0= -.31595551E+03  d E =-.482521E-14
```

The transitions use 1200 bands on a 3×3×2 mesh, and are amplified 5e+07 times. These are VASP's rows round the strongest, with the energy in eV on its own scale and ε₂ along xx, yy and zz, cut of the off-diagonal columns, which aren't used:

```
  37258.422381856544      0.189537020915      0.098434822218      0.185927825345
  37258.447217843539      0.203989043457      0.077897128163      0.192114464440
  37258.472053830526      0.196799598636      0.080337804866      0.187914994794
  37258.496889817514      0.177345295698      0.104306051945      0.190605517351
  37258.521725804501      0.166437408201      0.128688061156      0.206591913522
  37258.546561791489      0.170621730659      0.142209892999      0.225879526246
  37258.571397778476      0.175733387682      0.152060193034      0.230188540922
  37258.596233765464      0.166113308766      0.158043792739      0.211611242995
  37258.621069752451      0.146720580403      0.148292825724      0.185102939176
  37258.645905739439      0.136399282459      0.129570454145      0.171429779010
  37258.670741726433      0.146783992723      0.124369395343      0.169692800013
  37258.695577713421      0.173284787882      0.134192540110      0.161691480417
  37258.720413700408      0.196838710059      0.143569257867      0.148534440153
```

In the strongest row the mean of xx, yy and zz is 0.186, so before any further broadening σ = 37258.6 eV × (0.186/5e+07) × 1716 Å³/(ħc = 1973.3 eV Å) = 0.0121 Mb, as 1 Å² is 100 Mb. The table's scale differs from the bands' by a constant, and on theirs that row is at 9.98 eV.

With the PAW file's arbitrary constant, the hole changes the energy by (-315.956) − (-891.286) = 575.330 eV, and the lowest empty level is at 0.916 eV. So on the scale with that constant, which isn't the photon's energy, the transitions begin at 576.246 eV. This site stands for Ba3, Ba4, Ba5.

The K edge of Ba5 gave nothing, since the electrons didn't settle.

### BaBr2, a competing phase

Within 0.02 Å its space group is Pnma, and its cell of 12 atoms has these vectors in Å, which fix x, y and z: a₁ = (0.0000, -4.9364, 0.0000); a₂ = (-8.2427, 0.0000, 0.0000); a₃ = (0.0000, 0.0000, -9.9259). Each atom's number in VASP's tables for this cell (a supercell has its own), its site and its fractional coordinates are:

(This output is printed above, under “NMR shieldings of Ba5Mg4Br18, polymorph S1”.)

(This table is printed above, under “NMR shieldings of Ba5Mg4Br18, polymorph S1”.)

Its holes are made in a supercell of 48 atoms, in which a hole's images lie at least 12.9 Å away. The electron leaves the cell, whose charge a uniform background cancels.

With this electronic permittivity, from r²SCAN for independent particles, the images' energy is 0.483 eV.

(This output is printed above, under “Core-level photoemission of Ba5Mg4Br18, polymorph S1”.)

A hole in Br1's 1s shell, on a 2×2×2 mesh. The settings with the hole are below, and then the last cycles without it and with it.

```
ENCUT = 450
LREAL = Auto
NBANDS = 200
ISMEAR = 0
SIGMA = 0.03
METAGGA = R2SCAN
ICORELEVEL = 2
CLNT = 1
CLN = 1
CLL = 0
CLZ = 1
NELECT = 384.0

       N       E                     dE             d eps       ncg     rms          rms(c)
DAV:   6    -0.968131838071E+03   -0.95368E-04   -0.98570E-04  2700   0.574E-02    0.337E-02
DAV:   7    -0.968131864014E+03   -0.25943E-04   -0.81035E-05  1815   0.230E-02
   1 F= -.96813186E+03 E0= -.96813186E+03  d E =-.100330E-26
the core state eigenenergies are
   1-  1s -13385.5901  2s  -1751.0984  2p  -1548.1068  3s   -241.2206  3p   -175.8694
       3d    -67.2857

       N       E                     dE             d eps       ncg     rms          rms(c)
DAV:  15    -0.675725599218E+03    0.78528E-04   -0.32253E-04  2520   0.273E-02    0.595E-02
DAV:  16    -0.675725601728E+03   -0.25099E-05   -0.17009E-05  1575   0.780E-03
   1 F= -.67572560E+03 E0= -.67572560E+03  d E =-.329227E-22
```

The transitions use 1140 bands on a 3×3×3 mesh, and are amplified 7e+06 times. These are VASP's rows round the strongest, with the energy in eV on its own scale and ε₂ along xx, yy and zz, cut of the off-diagonal columns, which aren't used:

```
  13322.468049929608      0.394156552970      0.360307124688      0.335747589738
  13322.492579963420      0.402652250903      0.286180394708      0.368291135605
  13322.517109997234      0.419816908176      0.221644110543      0.392800253886
  13322.541640031046      0.450711504626      0.192817017262      0.398032101620
  13322.566170064858      0.498304719069      0.193739915733      0.382360490679
  13322.590700098670      0.537573742293      0.218622071169      0.373493332380
  13322.615230132482      0.533840517884      0.263088833117      0.386229453577
  13322.639760166296      0.477014992875      0.287938740782      0.394802098735
  13322.664290200108      0.393606341073      0.265615026838      0.375073551999
  13322.688820233920      0.329519074831      0.235677862023      0.338771486234
  13322.713350267732      0.301615876540      0.238361921641      0.306802518817
  13322.737880301545      0.285663223864      0.258060257623      0.283729041960
  13322.762410335357      0.260822752819      0.263728329789      0.264608140183
```

In the strongest row the mean of xx, yy and zz is 0.394, so before any further broadening σ = 13322.6 eV × (0.394/7e+06) × 1616 Å³/(ħc = 1973.3 eV Å) = 0.0615 Mb, as 1 Å² is 100 Mb. The table's scale differs from the bands' by a constant, and on theirs that row is at 6.26 eV.

With the PAW file's arbitrary constant, the hole changes the energy by (-675.726) − (-968.132) = 292.406 eV, and the lowest empty level is at 4.696 eV. So on the scale with that constant, which isn't the photon's energy, the transitions begin at 297.102 eV. This site stands for Br1.

A hole in Br2's 1s shell, on a 2×2×2 mesh. The settings with the hole are below, and then the last cycles without it and with it.

```
ENCUT = 450
LREAL = Auto
NBANDS = 200
ISMEAR = 0
SIGMA = 0.03
METAGGA = R2SCAN
ICORELEVEL = 2
CLNT = 1
CLN = 1
CLL = 0
CLZ = 1
NELECT = 384.0

       N       E                     dE             d eps       ncg     rms          rms(c)
DAV:   6    -0.968131868337E+03   -0.82400E-04   -0.10446E-03  2745   0.590E-02    0.329E-02
DAV:   7    -0.968131896489E+03   -0.28153E-04   -0.88761E-05  1830   0.236E-02
   1 F= -.96813190E+03 E0= -.96813190E+03  d E =-.977093E-27
the core state eigenenergies are
   1-  1s -13385.5641  2s  -1751.0967  2p  -1548.1017  3s   -241.2630  3p   -175.9132
       3d    -67.3333

       N       E                     dE             d eps       ncg     rms          rms(c)
DAV:  15    -0.675695653137E+03    0.14099E-03   -0.35891E-04  2610   0.267E-02    0.788E-02
DAV:  16    -0.675695639562E+03    0.13575E-04   -0.34213E-05  1710   0.110E-02
   1 F= -.67569564E+03 E0= -.67569564E+03  d E =-.306739E-29
```

The transitions use 1140 bands on a 3×3×3 mesh, and are amplified 7e+06 times. These are VASP's rows round the strongest, with the energy in eV on its own scale and ε₂ along xx, yy and zz, cut of the off-diagonal columns, which aren't used:

```
  13322.940044951554      0.254543783646      0.233719103245      0.324864335121
  13322.964576892691      0.236234961335      0.203665287261      0.374119989785
  13322.989108833826      0.254506166231      0.174929169386      0.396815936260
  13323.013640774963      0.296078837505      0.180641763214      0.416053962976
  13323.038172716100      0.323162781163      0.234875843376      0.456789985017
  13323.062704657235      0.313316487421      0.326840595897      0.515747121188
  13323.087236598372      0.278556029237      0.406052450811      0.557336052709
  13323.111768539507      0.258981003243      0.417493998174      0.546787047159
  13323.136300480644      0.277262553012      0.377643720538      0.500381881663
  13323.160832421780      0.299460542754      0.360208405627      0.455163289692
  13323.185364362917      0.284832092597      0.397238330084      0.424797397591
  13323.209896304053      0.244930529504      0.435414673152      0.402270081958
  13323.234428245189      0.212879768716      0.421675414195      0.366331846727
```

In the strongest row the mean of xx, yy and zz is 0.414, so before any further broadening σ = 13323.1 eV × (0.414/7e+06) × 1616 Å³/(ħc = 1973.3 eV Å) = 0.0645 Mb, as 1 Å² is 100 Mb. The table's scale differs from the bands' by a constant, and on theirs that row is at 6.73 eV.

With the PAW file's arbitrary constant, the hole changes the energy by (-675.696) − (-968.132) = 292.436 eV, and the lowest empty level is at 4.671 eV. So on the scale with that constant, which isn't the photon's energy, the transitions begin at 297.108 eV. This site stands for Br2.

The K edge of Ba1 gave nothing, since the electrons didn't settle.

### MgBr2, a competing phase

Within 0.02 Å its space group is R-3m, and its cell of 3 atoms has these vectors in Å, which fix x, y and z: a₁ = (-3.8232, 0.0000, 0.0000); a₂ = (1.9116, -3.3110, 0.0000); a₃ = (1.9116, 1.1037, 6.2911). Each atom's number in VASP's tables for this cell (a supercell has its own), its site and its fractional coordinates are:

```
  1 Mg1   0.00000 0.00000 0.00000
  2 Br1   0.49202 0.74601 0.23803
  3 Br1   0.50798 0.25399 0.76196
```

| Site | Atoms in the cell | Neighbours (within 1.2 times either atom's nearest, as they are or scaled by covalent radii, with no atom but hydrogen between; a cation among anions lists only those) |
| --- | --- | --- |
| Mg1 | 1 | 6 Br at 2.67 Å |
| Br1 | 2 | 3 Mg at 2.67 Å |

Its holes are made in a supercell of 33 atoms, in which a hole's images lie at least 10.1 Å away. The electron leaves the cell, whose charge a uniform background cancels.

With this electronic permittivity, from r²SCAN for independent particles, the images' energy is 0.626 eV.

(This output is printed above, under “Core-level photoemission of Ba5Mg4Br18, polymorph S1”.)

A hole in Mg1's 1s shell, on a 2×2×2 mesh. The settings with the hole are below, and then the last cycles without it and with it.

```
ENCUT = 450
LREAL = Auto
NBANDS = 100
ISMEAR = 0
SIGMA = 0.03
NELECT = 184.0
METAGGA = R2SCAN
ICORELEVEL = 2
CLNT = 1
CLN = 1
CLL = 0
CLZ = 1

       N       E                     dE             d eps       ncg     rms          rms(c)
DAV:   9    -0.408068495434E+03   -0.31841E-05   -0.82472E-04  1800   0.878E-02    0.383E-02
DAV:  10    -0.408068495019E+03    0.41538E-06   -0.82143E-05  1316   0.428E-02
   1 F= -.40806850E+03 E0= -.40806850E+03  d E =-.199491E-15
the core state eigenenergies are
   1-  1s  -1275.8484

       N       E                     dE             d eps       ncg     rms          rms(c)
DAV:  15    -0.739085025164E+03    0.12213E-03   -0.25699E-04  1744   0.448E-02    0.103E-01
DAV:  16    -0.739085018185E+03    0.69792E-05   -0.33946E-05  1088   0.198E-02
   1 F= -.73908502E+03 E0= -.73908502E+03  d E =-.381596E-28
```

The transitions use 592 bands on a 3×3×3 mesh, and are amplified 60000 times. These are VASP's rows round the strongest, with the energy in eV on its own scale and ε₂ along xx, yy and zz, cut of the off-diagonal columns, which aren't used:

```
   1278.692699089019      1.381788263803      0.791201965894      3.040126869202
   1278.725335111629      1.994048686923      0.974707041437      3.816647639811
   1278.757971134239      1.764829486255      1.313402671727      3.253860255249
   1278.790607156849      1.488964722399      1.938701794034      2.860624493025
   1278.823243179458      2.077372261073      3.001427870355      4.498839427064
   1278.855879202068      2.901062765945      4.367211327326      6.408773980054
   1278.888515224678      3.796031785281      4.887411894340      6.148038059368
   1278.921151247288      4.885474781954      4.221163520002      4.195193664629
   1278.953787269897      5.926861018099      3.401393835405      2.106576970893
   1278.986423292507      5.680775117663      2.811721176876      0.892840259063
   1279.019059315117      4.132541746365      3.188835386779      0.487141489680
   1279.051695337726      2.458853027056      3.693268244860      0.460472760593
   1279.084331360336      1.060964667969      2.807524697071      0.374871621845
```

In the strongest row the mean of xx, yy and zz is 4.94, so before any further broadening σ = 1278.9 eV × (4.94/60000) × 876 Å³/(ħc = 1973.3 eV Å) = 4.68 Mb, as 1 Å² is 100 Mb. The table's scale differs from the bands' by a constant, and on theirs that row is at 6.25 eV.

With the PAW file's arbitrary constant, the hole changes the energy by (-739.085) − (-408.068) = -331.017 eV, and the lowest empty level is at 3.455 eV. So on the scale with that constant, which isn't the photon's energy, the transitions begin at -327.561 eV. This site stands for Mg1.

A hole in Br1's 1s shell, on a 2×2×2 mesh. The settings with the hole are below, and then the last cycles without it and with it.

```
ENCUT = 450
LREAL = Auto
NBANDS = 96
ISMEAR = 0
SIGMA = 0.03
METAGGA = R2SCAN
ICORELEVEL = 2
CLNT = 2
CLN = 1
CLL = 0
CLZ = 1
NELECT = 176.0

       N       E                     dE             d eps       ncg     rms          rms(c)
DAV:   5    -0.393920426231E+03    0.22206E-03   -0.19425E-03  1656   0.106E-01    0.574E-02
DAV:   6    -0.393920423650E+03    0.25811E-05   -0.22552E-04  1536   0.395E-02
   1 F= -.39392042E+03 E0= -.39392042E+03  d E =-.126021E-15
the core state eigenenergies are
  12-  1s -13386.0396  2s  -1751.5600  2p  -1548.5665  3s   -241.7107  3p   -176.3605
       3d    -67.7788

       N       E                     dE             d eps       ncg     rms          rms(c)
DAV:  14    -0.101030553134E+03   -0.10269E-03   -0.40350E-04  1696   0.727E-02    0.675E-02
DAV:  15    -0.101030556379E+03   -0.32456E-05   -0.10907E-04  1264   0.304E-02
   1 F= -.10103056E+03 E0= -.10103056E+03  d E =-.800148E-13
```

The transitions use 592 bands on a 3×3×3 mesh, and are amplified 7e+06 times. These are VASP's rows round the strongest, with the energy in eV on its own scale and ε₂ along xx, yy and zz, cut of the off-diagonal columns, which aren't used:

```
  13322.000138445132      1.077643826346      0.889999952505      0.274524165431
  13322.024534196051      1.311646516080      0.887152191010      0.249646806501
  13322.048929946972      1.253014720552      0.911697068550      0.196597213545
  13322.073325697893      1.144598754844      1.109085396572      0.138533649760
  13322.097721448814      1.229682352862      1.391369673772      0.106138814937
  13322.122117199735      1.455427644877      1.553498118624      0.101057833450
  13322.146512950656      1.642754878314      1.584025759305      0.101755502950
  13322.170908701577      1.612527965228      1.519291734725      0.088657655931
  13322.195304452498      1.297113833753      1.358866009452      0.060653651615
  13322.219700203417      0.861788221718      1.150863131893      0.032940111645
  13322.244095954338      0.505805252979      0.877106391638      0.016280923357
  13322.268491705259      0.270057947646      0.533334129801      0.008524076291
  13322.292887456180      0.122177966265      0.238549149744      0.004307317477
```

In the strongest row the mean of xx, yy and zz is 1.11, so before any further broadening σ = 13322.1 eV × (1.11/7e+06) × 876 Å³/(ħc = 1973.3 eV Å) = 0.0937 Mb, as 1 Å² is 100 Mb. The table's scale differs from the bands' by a constant, and on theirs that row is at 5.79 eV.

With the PAW file's arbitrary constant, the hole changes the energy by (-101.031) − (-393.920) = 292.890 eV, and the lowest empty level is at 4.825 eV. So on the scale with that constant, which isn't the photon's energy, the transitions begin at 297.715 eV. This site stands for Br1.

### The spectra

Each is the mean over directions and sites, broadened by a Gaussian of 0.7 eV and a Lorentzian of 0.4 eV. Energies are counted from where the reference's curve first reaches half its greatest height. Two crystals' maxima need not be the same features. So the reference's whole curve is moved, in steps of 0.01 eV up to 4 either way, and scaled, until it fits the other best by least squares, leaving out the last 4 eV. The misfit is the root mean square of what is left, as a share of the curve's own, and the shift is given only where that is under 15%. Transitions are kept up to 20 eV above the lowest empty level, or until bands run out, so an edge with weak low states ends soon after its main peak. A charged cell's images would raise a tightly bound final state by their energy and lower a free one by as much, so they aren't corrected for. The error bar is the largest of the difference between two crystals' image energies, the fit's own uncertainty, taken as half the range of shifts whose misfit is within a tenth of the best, and the spectra's step of 0.05 eV. Ba's curve in S1 rests only on Ba1, Ba2 and Ba4 (of 5 sites). No edge came from Ba5, which may differ. Ba's edge in BaBr2 has no result. In S1 these sites' edges stand in for their element's other sites: Mg2, Mg3 and Mg4 (of 4 sites); Br5, Br6, Br8, Br10, Br12, Br14 and Br17 (of 18 sites).

#### Mg

The curves' zero, the half height of MgBr2's, lies at -325.22 eV on the scale with the file's constant. The cross-sections are in Mb per atom.

| Energy (eV) | Ba5Mg4Br18 (S1) | MgBr2 |
| --- | --- | --- |
| -5.65 | 0.00159 | 0 |
| -5.40 | 0.00215 | 0.00179 |
| -5.15 | 0.00274 | 0.00271 |
| -4.90 | 0.0034 | 0.00331 |
| -4.65 | 0.0041 | 0.00378 |
| -4.40 | 0.00485 | 0.00431 |
| -4.15 | 0.00569 | 0.00489 |
| -3.90 | 0.00665 | 0.00559 |
| -3.65 | 0.00783 | 0.00644 |
| -3.40 | 0.00945 | 0.00743 |
| -3.15 | 0.0119 | 0.00863 |
| -2.90 | 0.0154 | 0.0101 |
| -2.65 | 0.0191 | 0.0119 |
| -2.40 | 0.0219 | 0.0141 |
| -2.15 | 0.0247 | 0.017 |
| -1.90 | 0.0299 | 0.0208 |
| -1.65 | 0.0401 | 0.0261 |
| -1.40 | 0.061 | 0.0339 |
| -1.15 | 0.107 | 0.0461 |
| -0.90 | 0.206 | 0.068 |
| -0.65 | 0.369 | 0.113 |
| -0.40 | 0.548 | 0.22 |
| -0.15 | 0.661 | 0.451 |
| +0.10 | 0.692 | 0.819 |
| +0.35 | 0.688 | 1.14 |
| +0.60 | 0.674 | 1.16 |
| +0.85 | 0.642 | 0.881 |
| +1.10 | 0.588 | 0.568 |
| +1.35 | 0.52 | 0.382 |
| +1.60 | 0.447 | 0.309 |
| +1.85 | 0.375 | 0.292 |
| +2.10 | 0.312 | 0.294 |
| +2.35 | 0.264 | 0.295 |
| +2.60 | 0.232 | 0.289 |
| +2.85 | 0.211 | 0.275 |
| +3.10 | 0.195 | 0.25 |
| +3.35 | 0.179 | 0.216 |
| +3.60 | 0.162 | 0.181 |
| +3.85 | 0.147 | 0.15 |
| +4.10 | 0.133 | 0.124 |
| +4.35 | 0.121 | 0.101 |
| +4.60 | 0.112 | 0.085 |
| +4.85 | 0.106 | 0.0766 |
| +5.10 | 0.103 | 0.075 |
| +5.35 | 0.102 | 0.0774 |
| +5.60 | 0.103 | 0.0831 |
| +5.85 | 0.105 | 0.0912 |
| +6.10 | 0.107 | 0.0976 |
| +6.35 | 0.109 | 0.0999 |
| +6.60 | 0.111 | 0.0994 |
| +6.85 | 0.114 | 0.0995 |
| +7.10 | 0.119 | 0.101 |
| +7.35 | 0.123 | 0.107 |
| +7.60 | 0.127 | 0.117 |
| +7.85 | 0.13 | 0.129 |
| +8.10 | 0.134 | 0.142 |
| +8.35 | 0.138 | 0.156 |
| +8.60 | 0.142 | 0.166 |
| +8.85 | 0.144 | 0.17 |
| +9.10 | 0.148 | 0.167 |
| +9.35 | 0.152 | 0.16 |
| +9.60 | 0.155 | 0.153 |
| +9.85 | 0.156 | 0.149 |
| +10.10 | 0.157 | 0.147 |
| +10.35 | 0.158 | 0.148 |
| +10.60 | 0.16 | 0.15 |
| +10.85 | 0.161 | 0.152 |
| +11.10 | 0.161 | 0.156 |
| +11.35 | 0.162 | 0.161 |
| +11.60 | 0.163 | 0.165 |
| +11.85 | 0.164 | 0.167 |
| +12.10 | 0.165 | 0.168 |
| +12.35 | 0.166 | 0.168 |
| +12.60 | 0.166 | 0.167 |
| +12.85 | 0.165 | 0.161 |
| +13.10 | 0.163 | 0.154 |
| +13.35 | 0.161 | 0.149 |
| +13.60 | 0.159 | 0.147 |
| +13.85 | 0.158 | 0.148 |
| +14.10 | 0.157 | 0.152 |
| +14.35 | 0.155 | 0.156 |
| +14.60 | 0.152 | 0.153 |
| +14.85 | 0.148 | 0.148 |
| +15.10 | 0.145 | 0.143 |
| +15.35 | 0.143 | 0.14 |
| +15.60 | 0.143 | 0.137 |
| +15.85 | 0.145 | 0.137 |
| +16.10 | 0.147 | 0.141 |
| +16.35 |  | 0.149 |

#### Br

The curves' zero, the half height of BaBr2's, lies at 297.93 eV on the scale with the file's constant. The cross-sections are in Mb per atom.

| Energy (eV) | Ba5Mg4Br18 (S1) | BaBr2 | MgBr2 |
| --- | --- | --- | --- |
| -3.85 | 0.000192 | 0.000217 | 0.000169 |
| -3.60 | 0.000225 | 0.00025 | 0.000195 |
| -3.35 | 0.000263 | 0.000287 | 0.000228 |
| -3.10 | 0.000309 | 0.000332 | 0.000268 |
| -2.85 | 0.000367 | 0.000388 | 0.00032 |
| -2.60 | 0.000439 | 0.000461 | 0.000383 |
| -2.35 | 0.000529 | 0.000552 | 0.000459 |
| -2.10 | 0.000646 | 0.000669 | 0.000552 |
| -1.85 | 0.000804 | 0.000829 | 0.00067 |
| -1.60 | 0.00103 | 0.00106 | 0.000828 |
| -1.35 | 0.00141 | 0.00142 | 0.00104 |
| -1.10 | 0.00212 | 0.00205 | 0.00137 |
| -0.85 | 0.00346 | 0.00328 | 0.0019 |
| -0.60 | 0.0058 | 0.00571 | 0.00291 |
| -0.35 | 0.00939 | 0.00999 | 0.00506 |
| -0.10 | 0.0143 | 0.016 | 0.00959 |
| +0.15 | 0.0199 | 0.0225 | 0.0172 |
| +0.40 | 0.025 | 0.0283 | 0.026 |
| +0.65 | 0.0281 | 0.0326 | 0.031 |
| +0.90 | 0.0289 | 0.0347 | 0.0302 |
| +1.15 | 0.0281 | 0.0341 | 0.0273 |
| +1.40 | 0.0265 | 0.0306 | 0.0253 |
| +1.65 | 0.0244 | 0.0254 | 0.0236 |
| +1.90 | 0.0224 | 0.0203 | 0.0214 |
| +2.15 | 0.0211 | 0.0166 | 0.02 |
| +2.40 | 0.0207 | 0.0147 | 0.0204 |
| +2.65 | 0.0214 | 0.0144 | 0.0226 |
| +2.90 | 0.0227 | 0.0155 | 0.0255 |
| +3.15 | 0.0242 | 0.0173 | 0.028 |
| +3.40 | 0.0251 | 0.0188 | 0.0291 |
| +3.65 | 0.0253 | 0.0197 | 0.0289 |
| +3.90 | 0.0252 | 0.0203 | 0.0284 |
| +4.15 | 0.0249 | 0.021 | 0.0285 |
| +4.40 | 0.0246 | 0.0218 | 0.0285 |
| +4.65 | 0.0241 | 0.0228 | 0.0279 |
| +4.90 | 0.0235 | 0.0234 | 0.027 |
| +5.15 | 0.0224 | 0.0235 | 0.0261 |
| +5.40 | 0.0212 | 0.0229 | 0.0255 |
| +5.65 | 0.0199 | 0.0219 | 0.0247 |
| +5.90 | 0.0187 | 0.0207 | 0.0234 |
| +6.15 | 0.0177 | 0.0194 | 0.0219 |
| +6.40 | 0.0168 | 0.0181 | 0.0203 |
| +6.65 | 0.0159 | 0.0167 | 0.0184 |
| +6.90 | 0.0149 | 0.0152 | 0.016 |
| +7.15 | 0.0141 | 0.0141 | 0.0136 |
| +7.40 | 0.0133 | 0.0133 | 0.012 |
| +7.65 | 0.0128 | 0.0128 | 0.0111 |
| +7.90 | 0.0125 | 0.0121 | 0.0108 |
| +8.15 | 0.0124 | 0.0116 | 0.0107 |
| +8.40 | 0.0126 | 0.0115 | 0.0109 |
| +8.65 | 0.0128 | 0.0117 | 0.0112 |
| +8.90 | 0.0132 | 0.0118 | 0.0118 |
| +9.15 | 0.0136 | 0.012 | 0.0126 |
| +9.40 | 0.0139 | 0.0121 | 0.0134 |
| +9.65 | 0.0142 | 0.0122 | 0.0142 |
| +9.90 | 0.0145 | 0.0124 | 0.0149 |
| +10.15 | 0.0149 | 0.0129 | 0.0155 |
| +10.40 | 0.0153 | 0.0137 | 0.0155 |
| +10.65 | 0.0158 | 0.0145 | 0.0152 |
| +10.90 | 0.0165 | 0.0154 | 0.015 |
| +11.15 | 0.0173 | 0.0166 | 0.0152 |
| +11.40 | 0.0179 | 0.0183 | 0.0157 |
| +11.65 | 0.0184 | 0.02 | 0.0162 |
| +11.90 | 0.0189 | 0.0214 | 0.0165 |
| +12.15 | 0.0195 | 0.022 | 0.0164 |
| +12.40 | 0.0201 | 0.0221 | 0.0162 |
| +12.65 | 0.0207 | 0.0222 | 0.0163 |
| +12.90 | 0.0212 | 0.0226 | 0.0174 |
| +13.15 | 0.0218 | 0.0229 | 0.0192 |
| +13.40 | 0.0224 | 0.0227 | 0.0209 |
| +13.65 | 0.0229 | 0.0222 | 0.022 |
| +13.90 | 0.023 | 0.0219 | 0.0228 |
| +14.15 | 0.023 | 0.0217 | 0.0236 |
| +14.40 | 0.0229 | 0.0217 | 0.0242 |
| +14.65 | 0.0228 | 0.0219 | 0.0241 |
| +14.90 | 0.0228 | 0.0225 | 0.0237 |
| +15.15 | 0.0228 | 0.0232 | 0.0232 |
| +15.40 | 0.0227 | 0.0235 | 0.0225 |
| +15.65 | 0.0225 | 0.0235 | 0.022 |
| +15.90 | 0.0222 | 0.0234 | 0.022 |
| +16.15 | 0.022 | 0.023 | 0.0223 |
| +16.40 | 0.0218 | 0.0226 | 0.0227 |
| +16.65 | 0.0216 | 0.0223 | 0.023 |
| +16.90 | 0.0212 | 0.0221 | 0.0232 |
| +17.15 | 0.0208 | 0.0219 | 0.0231 |
| +17.40 | 0.0205 | 0.0217 | 0.0227 |
| +17.65 | 0.0202 | 0.0217 | 0.0219 |
| +17.90 | 0.0199 | 0.0216 | 0.0209 |
| +18.15 |  |  | 0.02 |
| +18.40 |  |  | 0.0192 |
| +18.65 |  |  | 0.0183 |

#### Ba

The curves' zero, the half height of Ba5Mg4Br18 (S1)'s, lies at 583.03 eV on the scale with the file's constant. The cross-sections are in Mb per atom.

| Energy (eV) | Ba5Mg4Br18 (S1) |
| --- | --- |
| -10.50 | 0 |
| -10.25 | 0 |
| -10.00 | 0 |
| -9.75 | 0 |
| -9.50 | 0 |
| -9.25 | 0 |
| -9.00 | 0 |
| -8.75 | 0 |
| -8.50 | 0 |
| -8.25 | 0 |
| -8.00 | 0.0000147 |
| -7.75 | 0.0000237 |
| -7.50 | 0.0000343 |
| -7.25 | 0.0000437 |
| -7.00 | 0.0000506 |
| -6.75 | 0.0000517 |
| -6.50 | 0.0000442 |
| -6.25 | 0.0000342 |
| -6.00 | 0.0000295 |
| -5.75 | 0.0000309 |
| -5.50 | 0.0000364 |
| -5.25 | 0.000045 |
| -5.00 | 0.0000584 |
| -4.75 | 0.0000807 |
| -4.50 | 0.000121 |
| -4.25 | 0.000189 |
| -4.00 | 0.000273 |
| -3.75 | 0.000336 |
| -3.50 | 0.000355 |
| -3.25 | 0.000358 |
| -3.00 | 0.00041 |
| -2.75 | 0.000572 |
| -2.50 | 0.000886 |
| -2.25 | 0.00133 |
| -2.00 | 0.00182 |
| -1.75 | 0.00225 |
| -1.50 | 0.00258 |
| -1.25 | 0.00281 |
| -1.00 | 0.003 |
| -0.75 | 0.00322 |
| -0.50 | 0.00355 |
| -0.25 | 0.00409 |
| +0.00 | 0.00483 |
| +0.25 | 0.0057 |
| +0.50 | 0.00664 |
| +0.75 | 0.00763 |
| +1.00 | 0.00853 |
| +1.25 | 0.00915 |
| +1.50 | 0.00942 |
| +1.75 | 0.00946 |
| +2.00 | 0.00942 |
| +2.25 | 0.0093 |
| +2.50 | 0.00905 |
| +2.75 | 0.00868 |
| +3.00 | 0.0083 |
| +3.25 | 0.00803 |
| +3.50 | 0.00783 |
| +3.75 | 0.00753 |
| +4.00 | 0.00705 |
| +4.25 | 0.00649 |
| +4.50 | 0.00598 |
| +4.75 | 0.00557 |
| +5.00 | 0.00533 |
| +5.25 | 0.00523 |
| +5.50 | 0.00523 |
| +5.75 | 0.00524 |
| +6.00 | 0.0052 |
| +6.25 | 0.0051 |
| +6.50 | 0.00497 |
| +6.75 | 0.00486 |
| +7.00 | 0.00475 |
| +7.25 | 0.00462 |
| +7.50 | 0.00447 |
| +7.75 | 0.00437 |
| +8.00 | 0.00434 |
| +8.25 | 0.00437 |
| +8.50 | 0.00444 |
| +8.75 | 0.00451 |
| +9.00 | 0.00456 |
| +9.25 | 0.00457 |
| +9.50 | 0.00456 |
| +9.75 | 0.00457 |
| +10.00 | 0.00459 |
| +10.25 | 0.00463 |
| +10.50 | 0.00471 |
| +10.75 | 0.0048 |
| +11.00 | 0.00485 |
| +11.25 | 0.00486 |

| Element | Phase | Reference | Up to five most prominent maxima, in eV (height in Mb) | Misfit to the reference (%) | Shift that aligns them (eV) |
| --- | --- | --- | --- | --- | --- |
| Mg | Ba5Mg4Br18 (S1) | MgBr2 | +0.1 (0.692), +12.4 (0.167) | 32.2 | shapes differ |
| Mg | MgBr2 | MgBr2 | +0.5 (1.2) | the reference |  |
| Br | Ba5Mg4Br18 (S1) | BaBr2 | +0.9 (0.0289), +3.7 (0.0253), +14.0 (0.0231) | 15.1 | shapes differ |
| Br | BaBr2 | BaBr2 | +0.9 (0.0348), +5.1 (0.0235), +13.1 (0.0229), +15.6 (0.0235) | the reference |  |
| Br | MgBr2 | BaBr2 | +0.8 (0.0313), +3.4 (0.0291), +14.5 (0.0242), +16.9 (0.0232) | 21.9 | shapes differ |
| Ba | Ba5Mg4Br18 (S1) | Ba5Mg4Br18 (S1) | +1.7 (0.00947) | the reference |  |

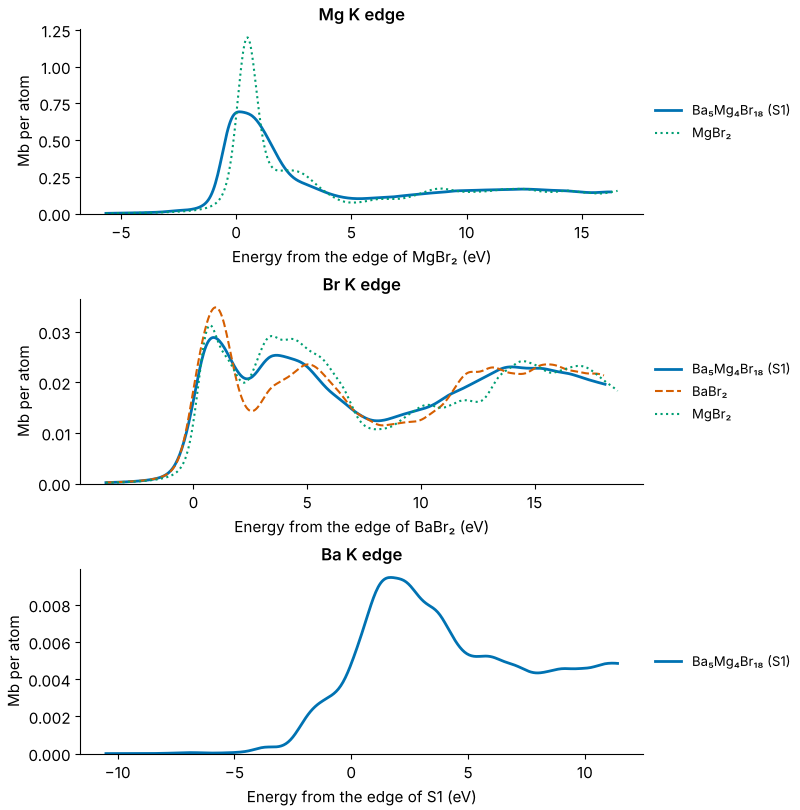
The K edges of a powder of Ba5Mg4Br18 (S1) and of its competing phases, with a whole core hole, in r²SCAN. Lines are broadened by a Gaussian of 0.7 eV and a Lorentzian of 0.4 eV. The hole's lifetime isn't included, and would blur a heavy element's edge much more.

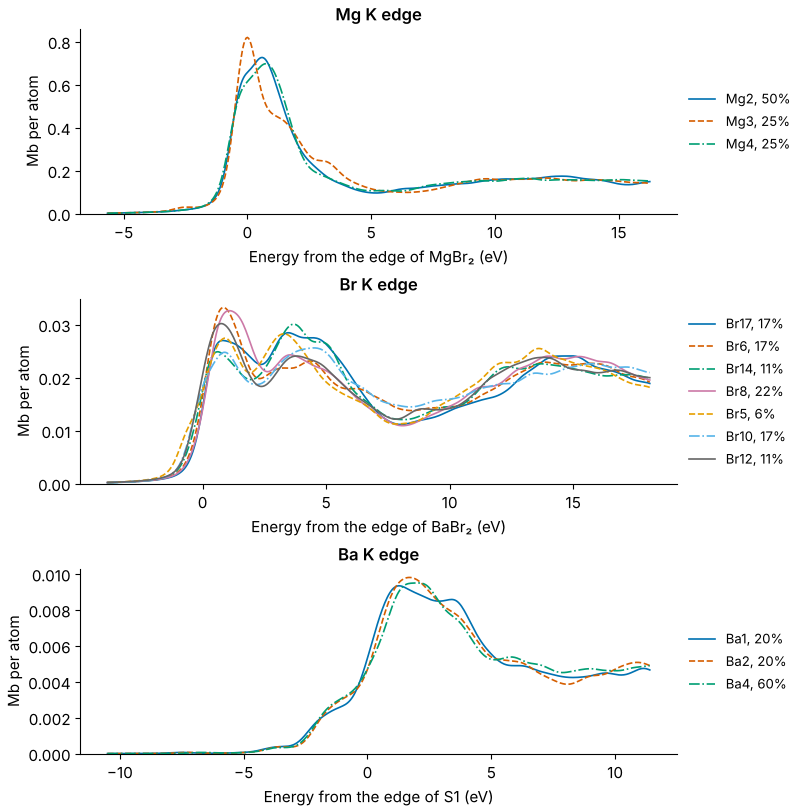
The K edges of single sites of Ba5Mg4Br18 (S1), each with the share of the element's atoms that it stands for.


Each is the whole time from the start to the converged result. Like runs can differ several times over from one machine to another.

```
```

## Surface energies, cleavage and equilibrium shape of Ba₅Mg₄Br₁₈, polymorph S1

### Set-up

The slabs are cut from polymorph S1, as DFT relaxed it. Miller indices refer to the conventional P1 cell with a = 6.999, b = 8.142 and c = 15.677 Å, α = 77.7°, β = 79.6° and γ = 89.7°.

A face's energy γ is what it costs to make a unit of its area, found from a slab with two faces: γ = (E_slab − N e_crystal)/2A, where the slab has N atoms and A is the area of one side. It sets which faces a crystal shows, where it cleaves, and how much small particles or thin films pay for their surface.

The many faces and cuts are ranked first in PET-MAD, an open machine-learned potential trained on r²SCAN, with the D3 dispersion correction added. The faces tried are the lattice's densest planes and those whose planes of atoms lie furthest apart. Each is cut between every two planes of atoms, through a plane whose atoms can be shared between the two sides, and along the path that breaks the weakest bonds, which needn't be flat. Every slab has the crystal's own composition. The lowest cuts are relaxed with their middle held, first in their own symmetry and then after a random shake of 0.1 Å.

### The ranking in PET-MAD

| Face | Spacing of lattice planes (Å) | Widest empty space between planes of atoms (Å) | Faces of its kind, with their opposites |
| --- | --- | --- | --- |
| (001) | 15.06 | 1.96 | 2 |
| (010) | 7.95 | 0.76 | 2 |
| (011) | 7.75 | 0.79 | 2 |
| (100) | 6.88 | 0.84 | 2 |
| (101) | 6.74 | 0.63 | 2 |
| (0 1 −1) | 6.48 | 1.67 | 2 |
| (012) | 6.17 | 1.30 | 2 |
| (1 0 −1) | 5.86 | 1.25 | 2 |
| (102) | 5.62 | 1.16 | 2 |
| (111) | 5.31 | 0.78 | 2 |

For the cuts that were relaxed the program returned the following, with energies in J/m². Each relaxation has at most 90 steps, and a shake is kept only if it gains over 0.02 J/m² and 4%. A result is rejected if an atom moves over 3 Å, atoms come too close, the slab swells by 2.4 Å or its surface energy falls below −0.03 J/m², which may also drop a real reconstruction. Broken bonds are counted for one surface cell, whose area is given. A bond's cutoff is put in the widest gap among that pair's distances in the crystal, between 1.15 and 1.4 times the shortest, which gives 3.73 Å for Ba–Br and 3.29 Å for Mg–Br.

| Face | Atoms | Area (Å²) | Like sides | Broken bonds | Largest move (Å) | As cut | Relaxed | Shaken |
| --- | --- | --- | --- | --- | --- | --- | --- | --- |
| (102) | 54 | 152.7 | no | 2 Mg–Br, 9 Ba–Br | 0.76 | 0.356 | 0.283 | 0.283 |
| (101) | 108 | 254.5 | no | 6 Mg–Br, 14 Ba–Br | 0.53 | 0.387 | 0.289 | 0.289 |
| (101) | 54 | 127.2 | no | 3 Mg–Br, 7 Ba–Br | 0.53 | 0.387 | 0.289 | 0.289 |
| (001) | 27 | 57.0 | no | 2 Mg–Br, 3 Ba–Br | 2.34 | 0.537 | 0.301 | 0.301 |
| (1 0 −1) | 54 | 146.3 | no | 9 Ba–Br, 2 Mg–Br | 0.78 | 0.390 | 0.309 | 0.309 |
| (102) | 108 | 305.4 | no | 4 Mg–Br, 19 Ba–Br | 1.06 | 0.411 | 0.313 | 0.313 |
| (111) | 54 | 161.5 | no | 6 Mg–Br, 8 Ba–Br | 0.87 | 0.447 | 0.320 | 0.320 |
| (101) | 54 | 127.2 | no | 8 Ba–Br, 2 Mg–Br | 1.99 | 0.473 | 0.325 | 0.325 |
| (102) | 108 | 305.4 | no | 18 Ba–Br, 5 Mg–Br | 0.76 | 0.444 | 0.340 | 0.340 |
| (010) | 54 | 107.9 | no | 1 Mg–Br, 10 Ba–Br | 1.64 | 0.553 | 0.343 | 0.343 |
| (101) | 54 | 127.2 | no | 3 Mg–Br, 6 Ba–Br | 0.79 | 0.511 | 0.344 | 0.344 |
| (011) | 54 | 110.7 | no | 5 Mg–Br, 6 Ba–Br | 0.87 | 0.545 | 0.347 | 0.347 |
| (1 0 −1) | 108 | 292.7 | no | 4 Mg–Br, 19 Ba–Br | 0.91 | 0.441 | 0.348 | 0.348 |
| (010) | 54 | 107.9 | no | 6 Ba–Br, 4 Mg–Br | 1.08 | 0.521 | 0.349 | 0.349 |
| (012) | 108 | 278.2 | no | 4 Mg–Br, 19 Ba–Br | 0.71 | 0.449 | 0.349 | 0.349 |
| (102) | 54 | 152.7 | no | 4 Mg–Br, 9 Ba–Br | 1.26 | 0.484 | 0.352 (cut to 15 steps, as more were rejected) | rejected |
| (0 1 −1) | 54 | 132.4 | no | 11 Ba–Br | 2.00 | 0.501 | 0.356 | 0.356 |
| (1 0 −1) | 108 | 292.7 | no | 18 Ba–Br, 6 Mg–Br | 1.99 | 0.502 | 0.358 | 0.358 |
| (100) | 54 | 124.7 | no | 8 Ba–Br, 2 Mg–Br | 0.66 | 0.494 | 0.362 | 0.362 |
| (011) | 108 | 221.3 | no | 10 Mg–Br, 13 Ba–Br | 2.91 | 0.585 | 0.364 (cut to 40 steps, as more were rejected) | rejected |
| (012) | 54 | 139.1 | no | 2 Mg–Br, 9 Ba–Br | 0.75 | 0.490 | 0.367 | 0.367 |
| (012) | 54 | 139.1 | no | 2 Mg–Br, 10 Ba–Br | 0.77 | 0.459 | 0.371 | 0.371 |
| (0 1 −1) | 54 | 132.4 | no | 1 Mg–Br, 11 Ba–Br | 2.31 | 0.534 | 0.373 | 0.373 |
| (100) | 108 | 249.4 | no | 14 Ba–Br, 12 Mg–Br | 1.67 | 0.583 | 0.376 | 0.376 |
| (100) | 54 | 124.7 | no | 7 Ba–Br, 6 Mg–Br | 1.67 | 0.583 | 0.376 | 0.376 |
| (010) | 54 | 107.9 | no | 11 Ba–Br | 1.64 | 0.526 | 0.380 | 0.380 |
| (100) | 54 | 124.7 | no | 3 Mg–Br, 7 Ba–Br | 0.78 | 0.545 | 0.380 | 0.380 |
| (111) | 54 | 161.5 | no | 12 Ba–Br, 4 Mg–Br | 2.96 | 0.611 | 0.381 | 0.381 |
| (0 1 −1) | 108 | 264.9 | no | 23 Ba–Br | 1.60 | 0.550 | 0.382 (cut to 15 steps, as more were rejected) | rejected |
| (011) | 54 | 110.7 | no | 11 Ba–Br | 1.62 | 0.524 | 0.382 | 0.382 |
| (100) | 108 | 249.4 | no | 14 Ba–Br, 9 Mg–Br | 2.96 | 0.671 | 0.387 | 0.387 |
| (010) | 108 | 215.8 | no | 18 Ba–Br, 4 Mg–Br | 2.13 | 0.586 | 0.387 | 0.387 |
| (011) | 54 | 110.7 | no | 7 Ba–Br, 4 Mg–Br | 2.50 | 0.578 | 0.387 | 0.387 |
| (001) | 54 | 114.0 | no | 8 Ba–Br, 4 Mg–Br | 0.77 | 0.544 | 0.388 | 0.387 |
| (001) | 27 | 57.0 | no | 4 Ba–Br, 2 Mg–Br | 0.77 | 0.544 | 0.388 | 0.388 |
| (111) | 54 | 161.5 | no | 8 Mg–Br, 6 Ba–Br | 0.66 | 0.556 | 0.388 | 0.388 |
| (010) | 54 | 107.9 | no | 8 Ba–Br, 3 Mg–Br | 0.73 | 0.560 | 0.394 | 0.394 |
| (111) | 108 | 323.1 | no | 16 Ba–Br, 14 Mg–Br | 1.14 | 0.629 | 0.401 | 0.401 |
| (1 0 −1) | 54 | 146.3 | no | 2 Mg–Br, 10 Ba–Br | 0.69 | 0.520 | 0.407 | 0.407 |
| (101) | 108 | 254.5 | no | 8 Mg–Br, 14 Ba–Br | 2.18 | 0.620 | 0.408 | 0.408 |
| (001) | 27 | 57.0 | no | 5 Ba–Br, 2 Mg–Br | 0.55 | 0.552 | 0.413 | 0.413 |
| (011) | 54 | 110.7 | no | 3 Mg–Br, 8 Ba–Br | 0.89 | 0.647 | 0.418 | 0.418 |
| (0 1 −1) | 108 | 264.9 | no | 23 Ba–Br, 1 Mg–Br | 1.90 | 0.647 | 0.435 | 0.435 |
| (111) | 54 | 161.5 | no | 13 Ba–Br, 2 Mg–Br | 2.97 | 0.754 | 0.511 | 0.511 |
| (111) | 54 | 161.5 | no | 16 Ba–Br, 2 Mg–Br | 0.91 | 0.837 | 0.764 | 0.764 |
| (012) | 54 | 139.1 | no | 19 Ba–Br | 2.27 | 1.065 | 0.905 (cut to 40 steps, as more were rejected) | rejected |
| (001) | 27 | 57.0 | no | 8 Ba–Br | 2.52 | 1.544 | 1.310 | 1.310 |
| (001) | 27 | 57.0 | no | 7 Ba–Br | 2.24 | 1.558 | 1.333 | 1.333 |

A face's best cut is its lowest, though a tie within 5% goes to one with like sides, and then to the one with fewest atoms.

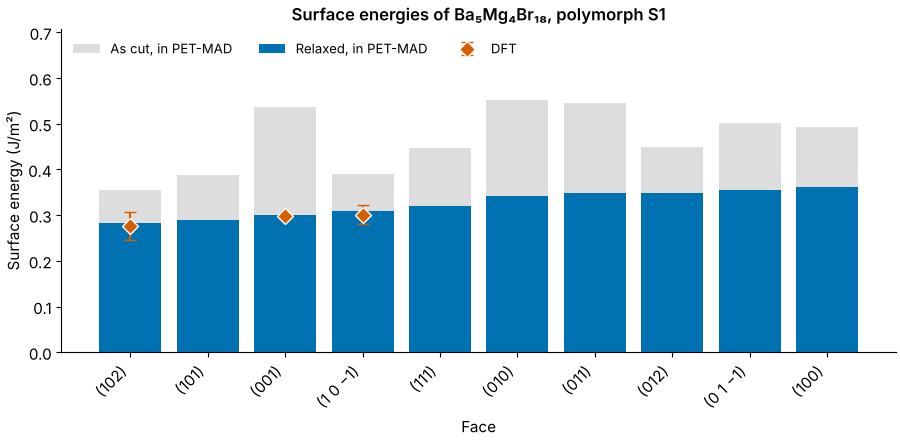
The energy of each face's best cut, before and after relaxing in PET-MAD, and in DFT for the faces that were run there, with their numerical errors where those are larger than the markers.

### The equilibrium shape

By Wulff's construction, the shape of least surface energy for its volume has each face at a distance from the centre in proportion to its γ. A face whose plane lies outside the others' doesn't appear. Where a slab's sides differ, both get their mean energy.

| Face | γ (J/m²) | Share of the area |
| --- | --- | --- |
| (102) | 0.283 | 14% |
| (101) | 0.289 | 12% |
| (001) | 0.301 | 15% |
| (1 0 −1) | 0.309 | 16% |
| (111) | 0.320 | 11% |
| (010) | 0.343 | 10% |
| (011) | 0.347 | 8% |
| (012) | 0.349 | 7% |
| (0 1 −1) | 0.356 | 7% |
| (100) | 0.362 | none |

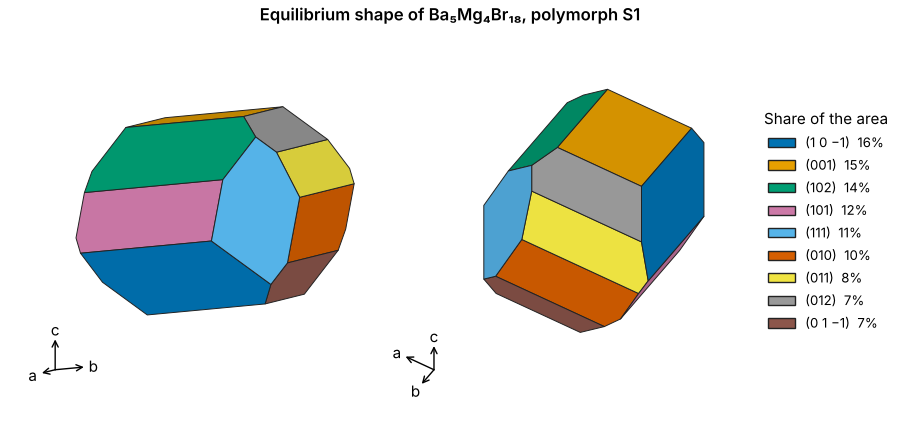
The equilibrium shape by Wulff's construction from PET-MAD's surface energies, seen from two directions. Faces that symmetry makes equal share a colour with their opposites, and the arrows are the cell's edges.

The mean over the area is Σ share × γ = 0.316 J/m², and the faces' spread about it is 8% of that. With the distances in units of γ, the shape has an area of 1.666 and a volume of 0.1755, so its shape factor A/V^(2/3) is 5.32, against (36π)^(1/3) = 4.84 for a sphere. The crystal has 31.78 Å³ an atom, so a particle whose volume is that of a cube of side L has a surface energy per atom of 19.72 meV/Å² × 5.32 × 31.78 Å³/L, which is 67 meV for 5 nm, 17 meV for 20 nm and 3 meV for 100 nm.

### Slabs in DFT

The faces (102), (001) and (1 0 −1) are calculated in r²SCAN+rVV10, in VASP with a 600 eV cutoff. Each run starts from PET-MAD's slab. After each DFT point, the next geometry is the least of PET-MAD's energy with its slope corrected to DFT's forces, within 0.2 Å.

#### The (102) face

The slab has 54 atoms in 2 repeats of the crystal, and as cut is 10.1 Å thick between its outermost atoms, with 15.8 Å of vacuum. Its surface cell is 8.142 by 19.035 Å at 80.2°, with an area of 152.70 Å², and its k-mesh is 2×1×1. The cut breaks 2 Mg–Br bonds and 9 Ba–Br bonds in each surface cell. For speed the projectors are applied in real space, here and in the crystal's run. Its two sides differ, so a dipole correction is applied, and the energy is the mean of the two. The 21 atoms nearest the middle are held.

The crystal itself is calculated first, in a cell with the same surface vectors and a 2×1×3 mesh, so that errors of the mesh cancel. VASP printed:

```
  FREE ENERGIE OF THE ION-ELECTRON SYSTEM (eV)
  ---------------------------------------------------
  free  energy   TOTEN  =      -446.01152469 eV

  energy  without entropy=     -446.01152469  energy(sigma->0) =     -446.01152469

 POSITION                                       TOTAL-FORCE (eV/Angst)
 -----------------------------------------------------------------------------------
      8.38083     13.28662      3.06784        -0.000349      0.000453     -0.001855
      4.27895      7.02860      2.88945         0.004161      0.000067     -0.003358
      3.32619      3.49095      4.66463         0.000267      0.003876     -0.002104
      1.07615      0.74294      3.14560        -0.004691      0.001110      0.000059
      5.46757      5.04685      4.25874         0.006892      0.005636      0.000741
      8.48376     14.96173      5.03810        -0.003859      0.002232     -0.003951
      4.50491      5.85716      0.58097        -0.003598     -0.005371     -0.000912
      9.76213     15.01015      1.56430         0.002071      0.002157      0.007542
      3.41390      2.01123      2.54194        -0.006658      0.006890      0.001540
      6.90859     -0.42191      4.08660         0.011762     -0.000370      0.011519
      2.38011     -0.88995      4.73788        -0.018621      0.002740      0.010433
      6.73016      8.17005      2.40191        -0.013881     -0.000328      0.001059
      7.03281     11.57298      4.60363        -0.000496      0.003265     -0.000938
      7.58290      2.01096      1.62135        -0.001634      0.001046      0.004674
      6.01270     14.35244      2.35147        -0.012912     -0.010613     -0.000574
      8.25662     11.53891      1.05566        -0.003110     -0.015942     -0.007123
      2.65396     12.18547      3.72766         0.000596      0.006803     -0.006301
      8.96720      2.72502      4.94147        -0.000546      0.010355     -0.000286
      4.16973      8.63974      4.94908         0.008243     -0.004426      0.003526
      4.56081     17.73329      1.19521         0.013196     -0.006982     -0.003594
      2.90814      8.93357      1.46154         0.016383      0.002290     -0.011333
      1.96576      5.87240      3.47907        -0.002421     -0.003919      0.005598
      3.54599     15.42067      4.30069         0.002052      0.002175     -0.003538
      4.37585     -1.32106      2.15170         0.006568     -0.003615      0.002296
      9.23272      9.27518      4.23962        -0.001391      0.002300     -0.000474
      5.19650     11.14171      1.92078        -0.000286     -0.000604     -0.001322
      7.55374      5.07447      1.50851         0.002262     -0.001225     -0.001326
 -----------------------------------------------------------------------------------
    total drift:                               -0.021216     -0.009149      0.026158
```

Its 27 atoms have −446.0115 eV, or −16.51895 eV each, and its largest force is 0.022 eV/Å. Those leftover forces are taken off the slab's, and the work that they do is added back to its energy, so that only the face moves the atoms.

The slab's point 1:

```
       N       E                     dE             d eps       ncg     rms          rms(c)
DAV:   1    -0.886766917108E+03   -0.88677E+03   -0.10372E+01  1024   0.860E+00    0.206E+00
DAV:   2    -0.886856267024E+03   -0.89350E-01   -0.12517E+00  1600   0.337E+00    0.183E+00
DAV:   3    -0.886815685598E+03    0.40581E-01   -0.40960E-02  1576   0.683E-01    0.139E+00
DAV:   4    -0.886755100618E+03    0.60585E-01   -0.21174E-01  1280   0.999E-01    0.371E-01
DAV:   5    -0.886760979920E+03   -0.58793E-02   -0.69176E-02  1432   0.566E-01    0.312E-01
DAV:   6    -0.886759023040E+03    0.19569E-02   -0.31464E-03  1368   0.159E-01    0.211E-01
DAV:   7    -0.886754723663E+03    0.42994E-02   -0.22454E-03  1136   0.212E-01    0.582E-02
DAV:   8    -0.886754354594E+03    0.36907E-03   -0.35369E-03  1368   0.131E-01    0.615E-02
DAV:   9    -0.886754595702E+03   -0.24111E-03   -0.74401E-04  1440   0.695E-02    0.459E-02
DAV:  10    -0.886754891206E+03   -0.29550E-03   -0.64321E-04  1184   0.138E-01    0.219E-02
DAV:  11    -0.886755711272E+03   -0.82007E-03   -0.14867E-03  1296   0.841E-02    0.263E-02
DAV:  12    -0.886755863916E+03   -0.15264E-03   -0.37917E-04  1248   0.390E-02    0.234E-02
DAV:  13    -0.886756594463E+03   -0.73055E-03   -0.12865E-04   968   0.302E-02    0.135E-02
DAV:  14    -0.886757459711E+03   -0.86525E-03   -0.25701E-04  1072   0.367E-02    0.101E-02
DAV:  15    -0.886757881311E+03   -0.42160E-03   -0.10708E-04  1240   0.251E-02    0.664E-03
DAV:  16    -0.886758110150E+03   -0.22884E-03   -0.31878E-05   976   0.148E-02    0.561E-03
DAV:  17    -0.886758215902E+03   -0.10575E-03   -0.12659E-05   864   0.142E-02    0.440E-03
DAV:  18    -0.886758342508E+03   -0.12661E-03   -0.59871E-05  1088   0.189E-02    0.412E-03
DAV:  19    -0.886758351723E+03   -0.92150E-05   -0.49792E-06   848   0.111E-02
   1 F= -.88675835E+03 E0= -.88675835E+03  d E =-.171392E-24

  FREE ENERGIE OF THE ION-ELECTRON SYSTEM (eV)
  ---------------------------------------------------
  free  energy   TOTEN  =      -886.75835172 eV

  energy  without entropy=     -886.75835172  energy(sigma->0) =     -886.75835172

 dipolmoment           0.000000      0.000000     -0.353709 electrons x Angstroem

 POSITION                                       TOTAL-FORCE (eV/Angst)
 -----------------------------------------------------------------------------------
      4.28062      6.98327      9.99916         0.011366     -0.022346     -0.074097
      8.40321     13.25447     10.25787        -0.004195     -0.070906     -0.055566
      1.03624      0.67999     10.26604         0.006738     -0.010074     -0.055981
      3.32619      3.49095     11.98367        -0.017966     -0.026815     -0.259870
      4.33341      2.91087     15.87378         0.009808      0.082359      0.012119
      8.42650      9.20212     16.11992        -0.002554     -0.011540      0.034524
      4.29516     15.34034     16.22066        -0.024004     -0.030393      0.019172
      6.34523     18.30254     16.92773         0.005172      0.071187     -0.022461
      4.70951      5.48029      7.95462         0.012428      0.015828      0.066351
      8.20945     11.39934      8.45575        -0.025500      0.015960      0.049868
      4.67933     17.55497      8.56209         0.020999     -0.008795      0.016306
      2.93906      8.81837      8.75533         0.024201      0.027809      0.044449
      9.76309     15.02045      8.88333        -0.029629      0.017904      0.024388
      7.61794      1.85523      8.56254         0.002247     -0.012344      0.042679
      5.98025     14.25021      9.59466         0.012004      0.049862      0.030599
      6.77791      8.05275      9.66891        -0.011385      0.002130      0.044060
      3.37544      2.01358      9.84010        -0.011426     -0.018278      0.014041
      1.96576      5.87240     10.79811         0.175866     -0.069372      0.127796
      2.65396     12.18547     11.04670        -0.007130      0.032329      0.101761
     10.15850     18.33326     11.40563         0.117133      0.221414      0.014310
      5.46757      5.04685     11.57777        -0.165336     -0.049261      0.455266
      7.03281     11.57298     11.92266         0.085563      0.053186      0.355655
      5.63002     17.86522     12.05691        -0.189152      0.151331      0.212725
      0.82549      2.72502     12.26051        -0.122847     -0.064744     -0.224569
      4.16973      8.63974     12.26811         0.115447     -0.145198     -0.069771
      8.48376     14.96173     12.35713        -0.081203     -0.108032     -0.182215
      4.54676      1.68406     13.51906        -0.083435      0.095109      0.207732
      8.29847      7.36581     13.99376         0.063896     -0.012132      0.323674
      4.60267     13.56019     14.13331        -0.079391     -0.057609      0.289842
      2.94999      4.76047     14.39964         0.100010      0.011274     -0.282129
      9.80399     10.83705     14.50240        -0.056630     -0.064163     -0.235968
     10.87466     16.59302     14.55945         0.090766      0.096982      0.211776
      6.07619     10.16797     15.32163        -0.000111      0.024325      0.002426
      6.75855      3.97865     15.38105        -0.000444     -0.012514     -0.007568
      6.67400     16.49902     15.27909         0.003981      0.027251      0.010099
      1.87598      1.85248     16.42772         0.006979     -0.118608     -0.026092
      2.74507      8.09567     16.78129         0.024778     -0.005536     -0.019688
     10.18848     14.22974     17.09547         0.039714      0.008203     -0.004747
      5.33236      0.77905     17.13146        -0.053402     -0.045779      0.009977
      7.08192      7.41737     17.59246         0.021283      0.005607     -0.034327
      5.75927     13.69401     17.70145        -0.020255      0.015756     -0.029643
      4.39860     17.29822     18.07003         0.004154      0.004875      0.013603
      4.08503      4.52249     17.87709        -0.000232     -0.036669     -0.046210
      8.67371     10.92713     17.97491         0.002359      0.003204     -0.003007
      7.54160      4.83053      9.16257        -0.025175      0.054321     -0.071873
      5.19243     11.01363      9.42726         0.032022     -0.057867     -0.028714
      7.62309     17.26523      9.69390        -0.026186      0.013525      0.013980
      9.23272      9.27518     11.55866         0.110700      0.076840     -0.447138
      3.54599     15.42067     11.61972         0.004027     -0.054398     -0.298701
      7.59560      0.90137     14.44661        -0.210060     -0.136832     -0.286461
      5.23836      6.96861     14.85888         0.024028      0.134296     -0.005301
      7.66762     13.26100     15.08980         0.144043     -0.075058      0.006987
      1.14019      5.28264     16.92293        -0.003969      0.035344      0.037271
      3.57225     11.46359     16.98075        -0.020095     -0.022949     -0.021341
 -----------------------------------------------------------------------------------
    total drift:                                0.050984      0.017398     -0.020152
```

For each point the relaxation's driver returned the following. Its force is the largest on a free atom, after the crystal's are taken off.

| Point | Energy (eV) | Work added back (eV) | Largest force (eV/Å) | Surface energy (J/m²) | Expected further fall (J/m²) | Electronic cycles |
| --- | --- | --- | --- | --- | --- | --- |
| 1 | −886.7584 | 0.0040 | 0.120 | 0.2764 | 0.0007 | 19 |

At the lowest point, γ = (E_slab + W − N e_crystal)/2A = (−886.7584 + (0.0040) − 54 × (−16.51895))/(2 × 152.70) = 0.01725 eV/Å², or 0.276 J/m². PET-MAD gave 0.283. The largest force on a held atom is 0.49 eV/Å. No step was taken in DFT, so this is its energy at PET-MAD's geometry, and a step is expected to gain 0.0007 J/m².

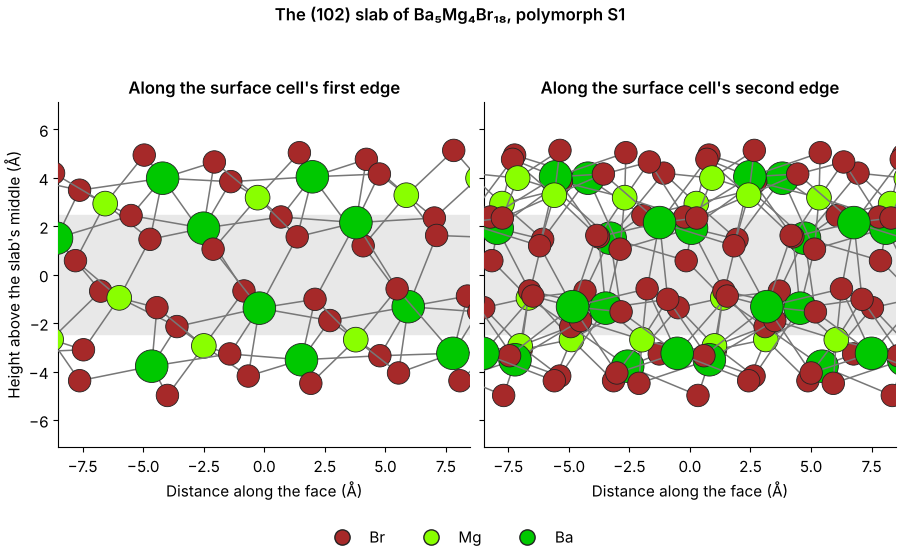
The (102) slab as PET-MAD relaxed it, seen edge on from two directions, with vacuum above and below. The grey band spans the atoms that were held where the crystal has them.

To test the thickness, the same cut is relaxed in PET-MAD with more repeats and a deeper skin of free atoms, in the cut's own symmetry. It returned:

| Atoms | Thickness (Å) | Energy (eV) | Crystal's energy per atom (eV) | γ (J/m²) |
| --- | --- | --- | --- | --- |
| 54 | 10.08 | −215.5245 | −4.091280 | 0.2835 |
| 81 | 15.70 | −326.5075 | −4.091280 | 0.2563 |
| 108 | 21.31 | −437.0380 | −4.091280 | 0.2529 |

Once relaxed it has Br outermost. The atom that moved most is Mg 8, by 0.76 Å. The atoms are numbered in the order of VASP's output. In the table x and y lie in the face and z is the height above the slab's middle, all in Å. The move is from the atom's place in the crystal, and a positive outward move is away from the middle. Neighbours are counted out to the bonds' cutoffs.

| Atom | x | y | z | Move | Outward | Neighbours in the crystal, as cut and relaxed |
| --- | --- | --- | --- | --- | --- | --- |
| Mg 1 | 4.281 | 6.983 | −2.939 | 0.214 | +0.209 | 6, 6, 6 |
| Mg 2 | 8.403 | 13.254 | −2.680 | 0.135 | +0.129 | 6, 6, 6 |
| Mg 3 | 1.036 | 0.680 | −2.672 | 0.212 | +0.199 | 6, 6, 6 |
| Mg 4 | 3.326 | 3.491 | −0.954 | held |  | 6, 6, 6 |
| Mg 5 | 4.333 | 2.911 | 2.936 | 0.073 | +0.046 | 6, 6, 6 |
| Mg 6 | 8.427 | 9.202 | 3.182 | 0.144 | +0.114 | 6, 6, 6 |
| Mg 7 | 4.295 | 15.340 | 3.283 | 0.156 | +0.137 | 6, 6, 6 |
| Mg 8 | 6.345 | 18.303 | 3.990 | 0.763 | −0.675 | 6, 4, 4 |
| Br 9 | 4.710 | 5.480 | −4.983 | 0.432 | −0.055 | 3, 2, 2 |
| Br 10 | 8.209 | 11.399 | −4.482 | 0.168 | −0.081 | 3, 2, 2 |
| Br 11 | 4.679 | 17.555 | −4.376 | 0.219 | −0.048 | 3, 2, 2 |
| Br 12 | 2.939 | 8.818 | −4.183 | 0.122 | +0.025 | 4, 3, 3 |
| Br 13 | 9.763 | 15.020 | −4.055 | 0.010 | 0.000 | 4, 3, 3 |
| Br 14 | 7.618 | 1.855 | −4.376 | 0.410 | +0.378 | 3, 2, 2 |
| Br 15 | 5.980 | 14.250 | −3.343 | 0.131 | +0.076 | 4, 4, 4 |
| Br 16 | 6.778 | 8.053 | −3.269 | 0.137 | +0.052 | 4, 4, 4 |
| Br 17 | 3.375 | 2.014 | −3.098 | 0.044 | +0.021 | 3, 3, 3 |
| Br 18 | 1.966 | 5.872 | −2.140 | held |  | 4, 4, 4 |
| Br 19 | 2.654 | 12.185 | −1.891 | held |  | 4, 4, 4 |
| Br 20 | 10.159 | 18.333 | −1.532 | held |  | 4, 4, 4 |
| Br 21 | 5.468 | 5.047 | −1.360 | held |  | 3, 3, 3 |
| Br 22 | 7.033 | 11.573 | −1.015 | held |  | 4, 4, 4 |
| Br 23 | 5.630 | 17.865 | −0.881 | held |  | 3, 3, 3 |
| Br 24 | 0.825 | 2.725 | −0.678 | held |  | 3, 3, 3 |
| Br 25 | 4.170 | 8.640 | −0.670 | held |  | 3, 3, 3 |
| Br 26 | 8.484 | 14.962 | −0.581 | held |  | 3, 3, 4 |
| Br 27 | 4.547 | 1.684 | 0.581 | held |  | 3, 3, 3 |
| Br 28 | 8.298 | 7.366 | 1.056 | held |  | 3, 3, 4 |
| Br 29 | 4.603 | 13.560 | 1.195 | held |  | 3, 3, 4 |
| Br 30 | 2.950 | 4.760 | 1.462 | held |  | 4, 4, 4 |
| Br 31 | 9.804 | 10.837 | 1.564 | held |  | 4, 4, 4 |
| Br 32 | 10.875 | 16.593 | 1.621 | held |  | 3, 3, 3 |
| Br 33 | 6.076 | 10.168 | 2.384 | 0.040 | +0.032 | 4, 4, 4 |
| Br 34 | 6.759 | 3.979 | 2.443 | 0.047 | +0.041 | 4, 4, 4 |
| Br 35 | 6.674 | 16.499 | 2.341 | 0.224 | −0.201 | 3, 3, 3 |
| Br 36 | 1.876 | 1.852 | 3.490 | 0.202 | +0.011 | 4, 4, 4 |
| Br 37 | 2.745 | 8.096 | 3.843 | 0.151 | +0.116 | 4, 4, 4 |
| Br 38 | 10.188 | 14.230 | 4.157 | 0.100 | +0.071 | 4, 3, 3 |
| Br 39 | 5.332 | 0.779 | 4.193 | 0.211 | −0.065 | 3, 3, 3 |
| Br 40 | 7.082 | 7.417 | 4.654 | 0.054 | +0.051 | 4, 3, 3 |
| Br 41 | 5.759 | 13.694 | 4.763 | 0.091 | +0.025 | 3, 3, 3 |
| Br 42 | 4.399 | 17.298 | 5.132 | 0.340 | +0.190 | 3, 2, 2 |
| Br 43 | 4.085 | 4.522 | 4.939 | 0.139 | −0.010 | 3, 2, 2 |
| Br 44 | 8.674 | 10.927 | 5.037 | 0.203 | −0.001 | 3, 2, 2 |
| Ba 45 | 7.542 | 4.831 | −3.776 | 0.415 | −0.335 | 7, 5, 5 |
| Ba 46 | 5.192 | 11.014 | −3.511 | 0.227 | −0.187 | 7, 6, 6 |
| Ba 47 | 7.623 | 17.265 | −3.244 | 0.280 | −0.223 | 8, 6, 7 |
| Ba 48 | 9.233 | 9.275 | −1.379 | held |  | 8, 8, 8 |
| Ba 49 | 3.546 | 15.421 | −1.318 | held |  | 8, 8, 8 |
| Ba 50 | 7.596 | 0.901 | 1.509 | held |  | 7, 7, 7 |
| Ba 51 | 5.238 | 6.969 | 1.921 | held |  | 7, 7, 7 |
| Ba 52 | 7.668 | 13.261 | 2.152 | held |  | 8, 8, 8 |
| Ba 53 | 1.140 | 5.283 | 3.985 | 0.312 | −0.255 | 8, 6, 7 |
| Ba 54 | 3.572 | 11.464 | 4.043 | 0.337 | −0.258 | 8, 6, 7 |

These are the cut slab's bonds that have an atom within 2 Å of the outermost ones, with the same pairs of atoms after relaxing.

| Bond | Count | Mean and range as cut (Å) | Relaxed (Å) |
| --- | --- | --- | --- |
| Ba–Br | 39 | 3.320 (3.07 to 3.59) | 3.278 (3.04 to 3.65) |
| Mg–Br | 29 | 2.673 (2.57 to 2.99) | 2.647 (2.47 to 2.81) |

The surface stress f is the face's pull on the crystal along it. VASP printed these stresses for the slab's lowest point and then for the crystal, where a negative one is tension. x and y are those of the coordinates above, in which the surface cell's edges are (8.142, 0.000) and (3.250, 18.755) Å.

```
  Direction    XX          YY          ZZ          XY          YZ          ZX
  in kB      -1.48711    -0.42745    -0.60604    -0.37362    -0.13234    -0.06968

  Direction    XX          YY          ZZ          XY          YZ          ZX
  in kB      -0.05798     0.03318    -0.18706     0.08707     0.00884    -0.04572
```

With the slab's cell of 3951.3 Å³, and the 1716.1 Å³ that its atoms fill in the crystal, f = −0.01 (σ_slab V_slab − σ_crystal V_crystal)/2A in N/m. So f_xx = −0.01 × (−1.487 × 3951.3 − (−0.058) × 1716.1)/(2 × 152.70) = 0.19 N/m, and likewise f_yy = 0.06 and f_xy = 0.05. Its principal values are 0.04 and 0.21 N/m. A positive value means that the face would shrink, and each is the mean of the slab's two sides.

The error bar of this face's principal stresses, in N/m, is 0.003 for the mesh, as tested on (001) (rounded up to 0.01). It leaves out the thickness and the held atoms.

#### The (001) face

The slab has 27 atoms in 1 repeat of the crystal, and as cut is 14.5 Å thick between its outermost atoms, with 15.8 Å of vacuum. Its surface cell is 6.999 by 8.142 Å at 89.7°, with an area of 56.99 Å², and its k-mesh is 2×2×1. The cut breaks 2 Mg–Br bonds and 3 Ba–Br bonds in each surface cell. Its two sides differ, so a dipole correction is applied, and the energy is the mean of the two. The 11 atoms nearest the middle are held.

The crystal itself is calculated first, in a cell with the same surface vectors and a 2×2×1 mesh, so that errors of the mesh cancel. VASP printed:

```
  FREE ENERGIE OF THE ION-ELECTRON SYSTEM (eV)
  ---------------------------------------------------
  free  energy   TOTEN  =      -445.98539631 eV

  energy  without entropy=     -445.98539631  energy(sigma->0) =     -445.98539631

 POSITION                                       TOTAL-FORCE (eV/Angst)
 -----------------------------------------------------------------------------------
      5.76701      3.58018     13.58919         0.000155     -0.001140     -0.000142
      2.37977      7.59848      8.45879        -0.001488      0.003148     -0.002555
      5.90840      6.62460      6.67711        -0.002071      0.000567      0.002525
      6.31387      4.37209      3.56528         0.001187     -0.004689      0.000913
      4.66770      8.77344      7.68421        -0.001037      0.005342     -0.004057
      3.51469      0.36290      1.05176         0.000475     -0.000214      0.003267
      1.22630      7.83133      6.14196         0.002804      0.001893     -0.003071
      3.54063      4.97482     14.07642        -0.000393     -0.000654      0.001107
      5.08706      6.71722      4.22357        -0.002999      0.000439     -0.000705
      0.75068      2.05420      3.19117         0.002612     -0.005706      0.000226
      1.57419      5.66256      3.20373        -0.000484     -0.002219      0.004554
      8.32180     10.05606      9.08448         0.005612     -0.007019      0.003023
      8.06227     10.36026     13.12912         0.001106     -0.002075     -0.001681
      4.32441      2.74900      3.67447        -0.000442     -0.001447      0.002657
      4.59098      9.36089     14.01772         0.000725     -0.000195      0.002071
      5.19290      3.45940     10.98638        -0.001579     -0.000238     -0.003792
      6.96768      5.98788     13.09857         0.000598      0.001467     -0.002081
      6.57235      4.11988      6.22727        -0.005755     -0.002495      0.001420
      3.07201      7.48511     10.98024        -0.002244      0.003091      0.002667
      5.80171      4.60991      0.98558         0.001607      0.000741     -0.002200
      7.08879      6.24133      9.13677        -0.005025      0.004257     -0.000671
      3.52863      5.27838      7.88212         0.005415      0.003241     -0.001496
      2.66823      3.57196      0.98054        -0.001943     -0.000634     -0.002374
      6.76629      7.66915      1.31568         0.003422      0.001906     -0.000002
      2.10518      4.41212     11.06739        -0.000809      0.000241      0.001191
      6.15463      8.53533     11.18331         0.000109      0.001218      0.000075
      2.40713      2.73131      6.06663         0.000440      0.001174     -0.000869
 -----------------------------------------------------------------------------------
    total drift:                                0.000319     -0.001147      0.000021
```

Its 27 atoms have −445.9854 eV, or −16.51798 eV each, and its largest force is 0.009 eV/Å. Those leftover forces are taken off the slab's, and the work that they do is added back to its energy, so that only the face moves the atoms.

The slab's point 1:

```
       N       E                     dE             d eps       ncg     rms          rms(c)
DAV:   1    -0.443907012937E+03   -0.44391E+03   -0.56317E+00  1024   0.853E+00    0.157E+00
DAV:   2    -0.443946267940E+03   -0.39255E-01   -0.67924E-01  1632   0.379E+00    0.154E+00
DAV:   3    -0.443921931782E+03    0.24336E-01   -0.17270E-02  1632   0.681E-01    0.133E+00
DAV:   4    -0.443862258973E+03    0.59673E-01   -0.32309E-01  1328   0.152E+00    0.598E-01
DAV:   5    -0.443863084569E+03   -0.82560E-03   -0.74711E-02  1440   0.968E-01    0.280E-01
DAV:   6    -0.443862097164E+03    0.98740E-03   -0.26498E-03  1400   0.213E-01    0.184E-01
DAV:   7    -0.443860511027E+03    0.15861E-02   -0.24153E-03  1248   0.180E-01    0.420E-02
DAV:   8    -0.443860411378E+03    0.99649E-04   -0.16588E-03  1568   0.124E-01    0.618E-02
DAV:   9    -0.443860344279E+03    0.67099E-04   -0.60391E-04  1328   0.609E-02    0.310E-02
DAV:  10    -0.443860177643E+03    0.16664E-03   -0.12959E-04  1152   0.721E-02    0.253E-02
DAV:  11    -0.443860236904E+03   -0.59261E-04   -0.53070E-04  1216   0.968E-02    0.185E-02
DAV:  12    -0.443860350878E+03   -0.11397E-03   -0.54680E-04  1456   0.588E-02    0.246E-02
DAV:  13    -0.443860436063E+03   -0.85185E-04   -0.31881E-05  1048   0.201E-02    0.203E-02
DAV:  14    -0.443860870546E+03   -0.43448E-03   -0.13708E-04   976   0.476E-02    0.122E-02
DAV:  15    -0.443861024311E+03   -0.15377E-03   -0.82878E-05  1312   0.256E-02    0.864E-03
DAV:  16    -0.443860984223E+03    0.40088E-04   -0.65620E-06   888   0.129E-02    0.893E-03
DAV:  17    -0.443860983903E+03    0.32048E-06   -0.17501E-06   896   0.138E-02
   1 F= -.44386098E+03 E0= -.44386098E+03  d E =-.668016E-28

  FREE ENERGIE OF THE ION-ELECTRON SYSTEM (eV)
  ---------------------------------------------------
  free  energy   TOTEN  =      -443.86098390 eV

  energy  without entropy=     -443.86098390  energy(sigma->0) =     -443.86098390

 dipolmoment           0.000000      0.000000      0.036959 electrons x Angstroem

 POSITION                                       TOTAL-FORCE (eV/Angst)
 -----------------------------------------------------------------------------------
      5.91195      7.43314      9.61897        -0.019981      0.019057     -0.072461
      2.24862      7.55908     12.18840         0.015957      0.004304     -0.064284
      5.76701      3.58018     17.26562         0.034504      0.197857     -0.079794
      2.00507      7.18897     21.94048         0.005723     -0.008672     -0.002334
      4.97760      0.91650      7.90999         0.020888     -0.021435      0.080098
      1.44811      8.00516      9.67680        -0.022866     -0.021290      0.024681
      5.64111      5.04851      8.91501         0.026743      0.034911      0.043727
      4.67846      0.59463     11.58674         0.012207     -0.046888      0.045410
      3.37262      5.20580     11.80097         0.012802      0.028036      0.019119
      1.27379      1.91449     12.76091         0.049447     -0.006662     -0.223563
      0.08947      6.24133     12.81320        -0.067086      0.024527     -0.067938
      3.07201      7.48511     14.65667         0.030926      0.096319      0.282625
      5.19290      3.45940     14.66282         0.053534     -0.055182      0.152162
      6.96768      5.98788     16.77501        -0.170806     -0.125479      0.129733
      1.01427      2.21870     16.80556        -0.078869     -0.042558      0.085105
      4.54229      1.21933     17.69416         0.065418     -0.073011      0.177293
      3.54063      4.97482     17.75285         0.125111      0.029035      0.008074
      1.52253      7.75591     19.50605        -0.012465      0.009087      0.012851
      6.36013      3.71847     19.85957        -0.005044     -0.005258      0.005062
      3.36120      5.08658     21.85521        -0.006546      0.046104     -0.035966
      3.70642      0.85724     22.12244        -0.019590     -0.015610     -0.020223
      6.77892      6.86076     22.84167         0.057217      0.024140     -0.052605
      3.22806      2.81673      9.79393         0.008605      0.007542     -0.092986
      2.10518      4.41212     14.74382        -0.133008      0.160748     -0.199620
      6.10594      0.39377     14.85975         0.043072     -0.238116     -0.229095
      5.38445      6.87634     19.86488        -0.019411      0.005235      0.050632
      2.46565      2.74018     19.78128        -0.006481     -0.026741      0.024296
 -----------------------------------------------------------------------------------
    total drift:                               -0.000250      0.001280      0.004410
```

The slab's point 2, which is its lowest:

```
       N       E                     dE             d eps       ncg     rms          rms(c)
DAV:   1    -0.443732366286E+03   -0.44373E+03   -0.20625E+01  1044   0.851E+00    0.763E-01
DAV:   2    -0.443865010997E+03   -0.13264E+00   -0.91492E-01  1268   0.355E+00    0.230E-01
DAV:   3    -0.443869222211E+03   -0.42112E-02   -0.28625E-02  1504   0.529E-01    0.192E-01
DAV:   4    -0.443868499463E+03    0.72275E-03   -0.35541E-03  1384   0.164E-01    0.937E-02
DAV:   5    -0.443868697508E+03   -0.19805E-03   -0.34359E-03  1424   0.140E-01    0.506E-02
DAV:   6    -0.443868749652E+03   -0.52144E-04   -0.64267E-04  1400   0.744E-02    0.298E-02
DAV:   7    -0.443868713581E+03    0.36071E-04   -0.88519E-05  1264   0.394E-02    0.157E-02
DAV:   8    -0.443868708728E+03    0.48536E-05   -0.67883E-05  1280   0.234E-02
   1 F= -.44386871E+03 E0= -.44386871E+03  d E =-.927531E-20

  FREE ENERGIE OF THE ION-ELECTRON SYSTEM (eV)
  ---------------------------------------------------
  free  energy   TOTEN  =      -443.86870873 eV

  energy  without entropy=     -443.86870873  energy(sigma->0) =     -443.86870873

 dipolmoment           0.000000      0.000000      0.055082 electrons x Angstroem

 POSITION                                       TOTAL-FORCE (eV/Angst)
 -----------------------------------------------------------------------------------
      5.92777      7.43739      9.63294         0.003522     -0.001533     -0.001363
      2.25505      7.55867     12.18168         0.000843      0.002910     -0.010671
      5.76701      3.58018     17.26562         0.029213      0.202101     -0.075425
      2.01391      7.21116     21.91306         0.001845      0.001945     -0.000611
      5.01794      0.92537      7.93322         0.000232     -0.002796      0.000095
      1.46080      8.00259      9.67936         0.004878      0.000173      0.007616
      5.68936      5.04750      8.95632         0.008883      0.000374      0.007225
      4.68169      0.58506     11.59882        -0.003493      0.004168      0.008771
      3.37675      5.20583     11.80071         0.004974      0.003852      0.007299
      1.27379      1.91449     12.76091         0.055173     -0.009849     -0.228431
      0.08947      6.24133     12.81320        -0.042321      0.028116     -0.071514
      3.07201      7.48511     14.65667         0.025574      0.092767      0.277675
      5.19290      3.45940     14.66282         0.053950     -0.054633      0.151758
      6.96768      5.98788     16.77501        -0.173021     -0.131779      0.124941
      1.01427      2.21870     16.80556        -0.082964     -0.033855      0.074284
      4.54229      1.21933     17.69416         0.063710     -0.064133      0.171479
      3.54063      4.97482     17.75285         0.124368      0.032858     -0.002179
      1.51464      7.77081     19.48699         0.003177      0.002070     -0.004816
      6.35403      3.71965     19.86287        -0.000771      0.000329     -0.003005
      3.35919      5.11167     21.82804         0.006536     -0.009024     -0.002602
      3.71206      0.87056     22.10303         0.002711      0.004463     -0.000389
      6.79546      6.91257     22.82092        -0.007883     -0.003365      0.004159
      3.24910      2.82378      9.77706        -0.000391      0.006287     -0.003608
      2.10518      4.41212     14.74382        -0.132994      0.162838     -0.200103
      6.10594      0.39377     14.85975         0.047538     -0.239822     -0.224649
      5.38282      6.88532     19.86519         0.002290      0.003600     -0.004268
      2.45571      2.74258     19.77712         0.004419      0.001937     -0.001668
 -----------------------------------------------------------------------------------
    total drift:                               -0.010055     -0.014562      0.032197
```

For each point the relaxation's driver returned the following. Its force is the largest on a free atom, after the crystal's are taken off.

| Point | Energy (eV) | Work added back (eV) | Largest force (eV/Å) | Surface energy (J/m²) | Expected further fall (J/m²) | Electronic cycles |
| --- | --- | --- | --- | --- | --- | --- |
| 1 | −443.8610 | 0.0007 | 0.093 | 0.2987 | 0.0009 | 17 |
| 2 | −443.8687 | 0.0005 | 0.012 | 0.2976 | 0.0001 | 8 |

At the lowest point, γ = (E_slab + W − N e_crystal)/2A = (−443.8687 + (0.0005) − 27 × (−16.51798))/(2 × 56.99) = 0.01858 eV/Å², or 0.298 J/m². PET-MAD gave 0.301. The largest force on a held atom is 0.33 eV/Å. The relaxation ends here, since the forces on free atoms are under 0.04 eV/Å.

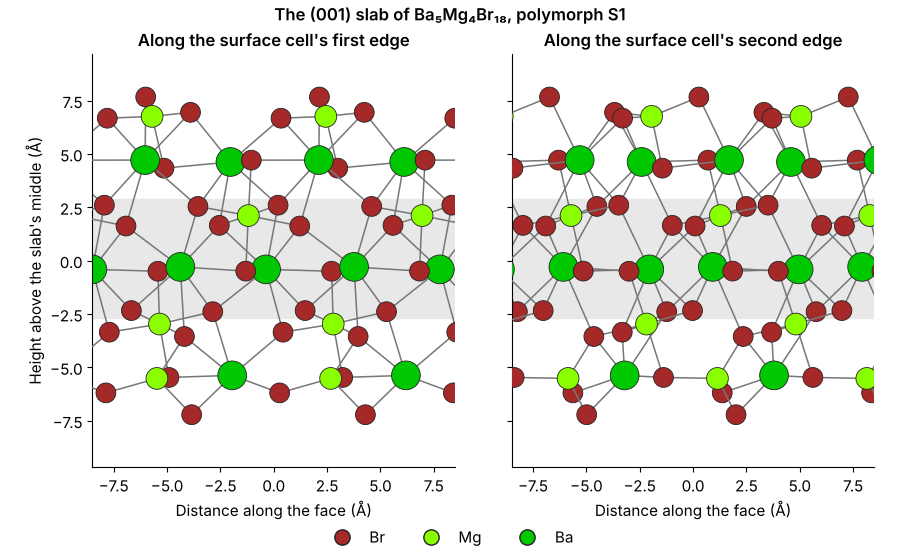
The (001) slab at its lowest point in DFT, seen edge on from two directions, with vacuum above and below. The grey band spans the atoms that were held where the crystal has them.

To test the thickness, the same cut is relaxed in PET-MAD with more repeats and a deeper skin of free atoms, in the cut's own symmetry. It returned:

| Atoms | Thickness (Å) | Energy (eV) | Crystal's energy per atom (eV) | γ (J/m²) |
| --- | --- | --- | --- | --- |
| 27 | 14.51 | −108.3122 | −4.090896 | 0.3011 |
| 54 | 29.56 | −218.8034 | −4.090896 | 0.2959 |
| 81 | 44.62 | −329.2614 | −4.090896 | 0.2954 |

To test the mesh, the first point is run again on 3×3×1, with the crystal on 3×3×2. The crystal's energy and then the slab's:

```
  FREE ENERGIE OF THE ION-ELECTRON SYSTEM (eV)
  ---------------------------------------------------
  free  energy   TOTEN  =      -445.99889371 eV

  energy  without entropy=     -445.99889371  energy(sigma->0) =     -445.99889371

  FREE ENERGIE OF THE ION-ELECTRON SYSTEM (eV)
  ---------------------------------------------------
  free  energy   TOTEN  =      -443.87040376 eV

  energy  without entropy=     -443.87040376  energy(sigma->0) =     -443.87040376
```

With −0.0024 eV of work added back, they give 0.2989 J/m² against 0.2987, a change of +0.0002.

Once relaxed it has Br outermost. The atom that moved most is Br 5, by 2.35 Å. The atoms are numbered in the order of VASP's output. In the table x and y lie in the face and z is the height above the slab's middle, all in Å. The move is from the atom's place in the crystal, and a positive outward move is away from the middle. Neighbours are counted out to the bonds' cutoffs.

| Atom | x | y | z | Move | Outward | Neighbours in the crystal, as cut and relaxed |
| --- | --- | --- | --- | --- | --- | --- |
| Mg 1 | 5.928 | 7.437 | −5.521 | 1.086 | +0.721 | 6, 6, 4 |
| Mg 2 | 2.255 | 7.559 | −2.972 | 0.139 | −0.046 | 6, 6, 6 |
| Mg 3 | 5.767 | 3.580 | 2.112 | held |  | 6, 6, 6 |
| Mg 4 | 2.014 | 7.211 | 6.759 | 0.629 | −0.386 | 6, 4, 4 |
| Br 5 | 5.067 | 9.067 | −7.221 | 2.350 | −0.033 | 3, 1, 2 |
| Br 6 | 1.461 | 8.003 | −5.475 | 0.322 | +0.139 | 3, 3, 3 |
| Br 7 | 5.689 | 5.048 | −6.198 | 1.593 | +0.947 | 3, 2, 2 |
| Br 8 | 4.682 | 0.585 | −3.555 | 0.251 | −0.238 | 3, 3, 4 |
| Br 9 | 3.377 | 5.206 | −3.353 | 0.295 | −0.242 | 4, 4, 3 |
| Br 10 | 1.274 | 1.914 | −2.393 | held |  | 4, 4, 4 |
| Br 11 | 0.089 | 6.241 | −2.341 | held |  | 4, 4, 3 |
| Br 12 | 3.072 | 7.485 | −0.497 | held |  | 3, 3, 3 |
| Br 13 | 5.193 | 3.459 | −0.491 | held |  | 3, 3, 3 |
| Br 14 | 6.968 | 5.988 | 1.621 | held |  | 4, 4, 4 |
| Br 15 | 1.014 | 2.219 | 1.652 | held |  | 4, 4, 4 |
| Br 16 | 4.542 | 1.219 | 2.540 | held |  | 4, 4, 4 |
| Br 17 | 3.541 | 4.975 | 2.599 | held |  | 4, 4, 4 |
| Br 18 | 1.515 | 7.771 | 4.333 | 0.306 | −0.232 | 3, 3, 3 |
| Br 19 | 6.354 | 3.720 | 4.709 | 0.087 | +0.078 | 3, 3, 3 |
| Br 20 | 3.359 | 5.112 | 6.674 | 0.358 | −0.097 | 4, 3, 3 |
| Br 21 | 3.712 | 0.871 | 6.949 | 0.671 | +0.166 | 3, 3, 3 |
| Br 22 | −0.204 | 6.913 | 7.667 | 1.010 | +0.413 | 3, 2, 2 |
| Ba 23 | 3.249 | 2.824 | −5.377 | 0.848 | −0.034 | 7, 5, 6 |
| Ba 24 | 2.105 | 4.412 | −0.410 | held |  | 8, 8, 8 |
| Ba 25 | 6.106 | 0.394 | −0.294 | held |  | 7, 7, 8 |
| Ba 26 | 5.383 | 6.885 | 4.711 | 0.194 | +0.151 | 8, 8, 8 |
| Ba 27 | 2.456 | 2.743 | 4.623 | 0.307 | −0.272 | 8, 7, 7 |

These are the cut slab's bonds that have an atom within 2 Å of the outermost ones, with the same pairs of atoms after relaxing.

| Bond | Count | Mean and range as cut (Å) | Relaxed (Å) |
| --- | --- | --- | --- |
| Ba–Br | 10 | 3.295 (3.16 to 3.45) | 3.526 (3.13 to 5.14) |
| Mg–Br | 11 | 2.681 (2.57 to 2.99) | 2.771 (2.41 to 4.02) |

The surface stress f is the face's pull on the crystal along it. VASP printed these stresses for the slab's lowest point and then for the crystal, where a negative one is tension. x and y are those of the coordinates above, in which the surface cell's edges are (6.999, 0.000) and (0.049, 8.142) Å.

```
  Direction    XX          YY          ZZ          XY          YZ          ZX
  in kB      -0.91926    -2.26483     1.04817    -0.77456     0.04521     0.00169

  Direction    XX          YY          ZZ          XY          YZ          ZX
  in kB      -0.05977    -0.12226    -0.01841    -0.06154     0.06056    -0.03914
```

With the slab's cell of 1727.1 Å³, and the 858.0 Å³ that its atoms fill in the crystal, f = −0.01 (σ_slab V_slab − σ_crystal V_crystal)/2A in N/m. So f_xx = −0.01 × (−0.919 × 1727.1 − (−0.060) × 858.0)/(2 × 56.99) = 0.13 N/m, and likewise f_yy = 0.33 and f_xy = 0.11. Its principal values are 0.08 and 0.38 N/m. A positive value means that the face would shrink, and each is the mean of the slab's two sides.

At point 1, one step from the lowest, the slab's stress was:

```
  Direction    XX          YY          ZZ          XY          YZ          ZX
  in kB      -1.36682    -2.59237     0.48143    -0.79187     0.17276     0.02962
```

That step changes a principal value by at most 0.06 N/m.

At the starting geometry the slab's stress and the crystal's on the finer mesh were:

```
  Direction    XX          YY          ZZ          XY          YZ          ZX
  in kB      -1.36734    -2.62703     0.50858    -0.78913     0.17357     0.03172

  Direction    XX          YY          ZZ          XY          YZ          ZX
  in kB      -0.10567    -0.20808    -0.03676    -0.05773     0.03574    -0.04108
```

There f_xx, f_yy and f_xy are 0.20, 0.38 and 0.12 N/m on the usual mesh, and 0.20, 0.38 and 0.12 on the finer. The largest change of a principal value is 0.00 N/m.

The error bar of this face's principal stresses, in N/m, is 0.063 for the last step and 0.003 for the mesh, which combine as √(0.063² + 0.003²) = 0.063. It leaves out the thickness and the held atoms.

By Tersoff and Hamann's rule, an STM's current follows the density of the states between the Fermi level and the bias, at the tip. The tip is set to follow the density that those states have on average 2.5 Å above the outermost atom, or 8 times their largest near 5 Å if that is more. From VASP's partial densities the program returned:

| States | Window on the slab's zero (eV) | Levels in it | Density followed (e/Å³) | Lowest and highest tip (Å) | Corrugation (Å) |
| --- | --- | --- | --- | --- | --- |
| filled | −3.82 to −3.31 | 25 | 2.45e−05 | −0.68 and 3.11 | 3.79 |
| empty | 1.37 to 1.88 | 4 | 6.93e−05 | 2.00 and 2.96 | 0.96 |

The tip is kept between −2.0 and 5 Å. An image that rests on few levels depends on the k-mesh. A crystal with a gap would have to be doped, or be a thin film on a conductor, to be imaged.

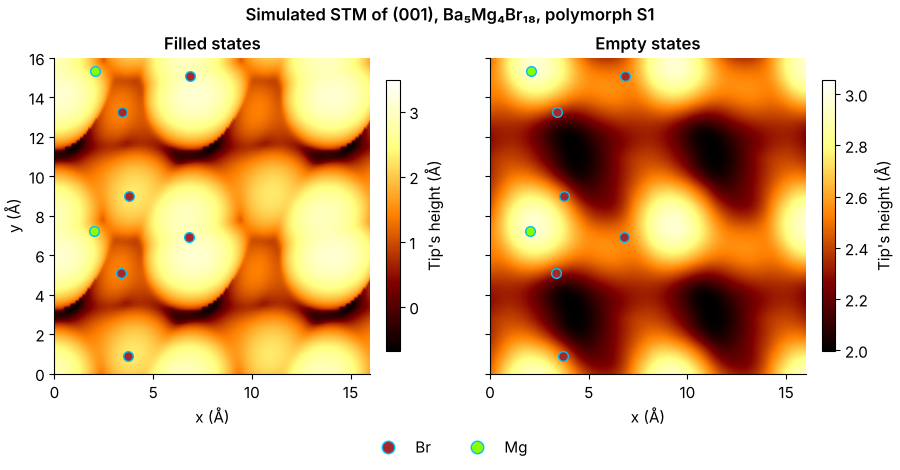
The (001) slab's upper side in a simulated constant-current STM, from its filled and empty states within 0.5 eV of the gap. Heights are from the outermost atom, and the atoms within 1.2 Å of that are marked in the left half.

#### The (1 0 −1) face

The slab has 54 atoms in 2 repeats of the crystal, and as cut is 10.5 Å thick between its outermost atoms, with 15.8 Å of vacuum. Its surface cell is 8.142 by 18.288 Å at 79.4°, with an area of 146.34 Å², and its k-mesh is 2×1×1. The cut breaks 9 Ba–Br bonds and 2 Mg–Br bonds in each surface cell. For speed the projectors are applied in real space, here and in the crystal's run. Its two sides differ, so a dipole correction is applied, and the energy is the mean of the two. The 23 atoms nearest the middle are held.

The crystal itself is calculated first, in a cell with the same surface vectors and a 2×1×3 mesh, so that errors of the mesh cancel. VASP printed:

```
  FREE ENERGIE OF THE ION-ELECTRON SYSTEM (eV)
  ---------------------------------------------------
  free  energy   TOTEN  =      -446.01112184 eV

  energy  without entropy=     -446.01112184  energy(sigma->0) =     -446.01112184

 POSITION                                       TOTAL-FORCE (eV/Angst)
 -----------------------------------------------------------------------------------
      5.13093      2.60290      2.96185         0.000752     -0.000437      0.000418
      4.36267     14.41581      2.90586         0.005154     -0.003458      0.001116
      3.36805     11.03116      0.97627         0.002139     -0.000539     -0.002690
      9.25971      8.65307      3.02656        -0.004073      0.001482      0.001787
      5.55129     15.01249      5.23959         0.008741     -0.006475      0.007606
      5.23385      5.03195      2.07436         0.009622      0.015920     -0.009724
      4.58862     11.84430      3.20362        -0.008785      0.004863      0.011391
      6.51222      1.79072      0.82373        -0.003575      0.000071      0.000437
      3.45575      8.52694      1.62762         0.009632      0.003743     -0.005528
      6.95045      9.13149      4.44553         0.007123     -0.008287     -0.006360
      2.42197      9.57993      5.11046        -0.000147      0.010296     -0.005214
      6.81388     14.35458      1.66616        -0.008020      0.004353      0.001814
      3.78290      3.44875      5.10188         0.003757     -0.002081     -0.004752
      7.62475      7.66344      1.30848        -0.022590      0.004438      0.005806
      2.76279      2.30081      1.71370        -0.015347      0.005364      0.000786
      8.38219     18.08296      3.90288         0.005274     -0.010447      0.016048
      7.54576      2.83970      4.22352         0.004696     -0.009247      0.001415
      9.00906     11.02507      1.79067        -0.004063     -0.002220     -0.018444
      4.25344     16.90649      2.10938         0.004734     -0.000577     -0.005911
      1.35276      6.21154      4.00508        -0.009026     -0.008153      0.004598
      2.99185     13.73752      0.62381        -0.005672      0.003497     -0.000748
     10.19118     14.56767      4.19481         0.003491      0.001983      0.004317
      8.43779      4.49957      1.38808         0.003504     -0.002635     -0.002862
      4.41771      7.00482      4.61753         0.009145      0.000872      0.005040
      9.31643     16.46156      1.26726        -0.000891     -0.000428     -0.003451
      5.32207     18.75654      4.57556         0.001581      0.000207      0.001355
      7.63746     12.44268      4.25950         0.002845     -0.002106      0.001747
 -----------------------------------------------------------------------------------
    total drift:                               -0.055079      0.002848     -0.003389
```

Its 27 atoms have −446.0111 eV, or −16.51893 eV each, and its largest force is 0.024 eV/Å. Those leftover forces are taken off the slab's, and the work that they do is added back to its energy, so that only the face moves the atoms.

The slab's point 1:

```
       N       E                     dE             d eps       ncg     rms          rms(c)
DAV:   1    -0.886545932577E+03   -0.88655E+03   -0.10850E+01  1040   0.856E+00    0.205E+00
DAV:   2    -0.886627315680E+03   -0.81383E-01   -0.12693E+00  1616   0.360E+00    0.192E+00
DAV:   3    -0.886584184257E+03    0.43131E-01   -0.40818E-02  1568   0.763E-01    0.156E+00
DAV:   4    -0.886496817662E+03    0.87367E-01   -0.35980E-01  1232   0.122E+00    0.504E-01
DAV:   5    -0.886505842778E+03   -0.90251E-02   -0.10122E-01  1440   0.743E-01    0.383E-01
DAV:   6    -0.886503768333E+03    0.20744E-02   -0.43018E-03  1440   0.181E-01    0.290E-01
DAV:   7    -0.886499707975E+03    0.40604E-02   -0.58829E-03  1104   0.199E-01    0.651E-02
DAV:   8    -0.886499508243E+03    0.19973E-03   -0.31835E-03  1472   0.128E-01    0.881E-02
DAV:   9    -0.886499540808E+03   -0.32565E-04   -0.92826E-04  1312   0.543E-02    0.606E-02
DAV:  10    -0.886499526168E+03    0.14640E-04   -0.48173E-04  1096   0.767E-02    0.422E-02
DAV:  11    -0.886501419123E+03   -0.18930E-02   -0.29720E-03  1032   0.164E-01    0.429E-02
DAV:  12    -0.886501531337E+03   -0.11221E-03   -0.20948E-03  1448   0.874E-02    0.422E-02
DAV:  13    -0.886501672628E+03   -0.14129E-03   -0.84242E-05  1088   0.267E-02    0.393E-02
DAV:  14    -0.886503165358E+03   -0.14927E-02   -0.45316E-04  1008   0.572E-02    0.278E-02
DAV:  15    -0.886504049832E+03   -0.88447E-03   -0.40774E-04  1216   0.468E-02    0.200E-02
DAV:  16    -0.886504105275E+03   -0.55444E-04   -0.44247E-05   984   0.201E-02    0.142E-02
DAV:  17    -0.886504328597E+03   -0.22332E-03   -0.38217E-05   840   0.235E-02    0.895E-03
DAV:  18    -0.886504836364E+03   -0.50777E-03   -0.27641E-04  1184   0.390E-02    0.182E-02
DAV:  19    -0.886504850447E+03   -0.14084E-04   -0.39914E-05   992   0.204E-02
   1 F= -.88650485E+03 E0= -.88650485E+03  d E =-.236491E-26

  FREE ENERGIE OF THE ION-ELECTRON SYSTEM (eV)
  ---------------------------------------------------
  free  energy   TOTEN  =      -886.50485045 eV

  energy  without entropy=     -886.50485045  energy(sigma->0) =     -886.50485045

 dipolmoment           0.000000      0.000000      0.163061 electrons x Angstroem

 POSITION                                       TOTAL-FORCE (eV/Angst)
 -----------------------------------------------------------------------------------
      3.11958     11.19207      8.97875        -0.013001      0.052304      0.008637
      4.48195     14.46095     10.14056         0.013875      0.030540     -0.009777
      5.04833      2.61740     10.14126         0.014773     -0.033171     -0.027322
      9.14755      8.53745     10.17005        -0.043042     -0.043277     -0.012650
      3.40991     14.85336     14.11585        -0.002768      0.151386      0.144137
      0.96911      0.30261     16.17300         0.040930      0.017691      0.026644
      5.26828      6.44175     16.27467         0.007043     -0.005639      0.023195
      9.22158     12.50197     16.33034        -0.002994      0.040404      0.046653
      3.18851     13.56526      7.90694         0.004021     -0.054047      0.003913
      6.42791      1.65825      8.05972        -0.004104      0.036357      0.026795
      8.12694      7.45564      8.06085         0.026089     -0.010526      0.033085
      3.55528      8.72343      8.93406         0.003984      0.001087     -0.007113
      6.90670     14.33928      8.97060        -0.024722      0.010161      0.025562
      2.68826      2.25294      8.98118        -0.012632      0.020679      0.016410
      8.77218     10.92984      8.97028         0.051226      0.039267      0.025428
      5.27725      5.08562      9.35209        -0.002001      0.014593      0.031318
      4.28450     16.90651      9.35365        -0.021784      0.002247      0.023573
      4.57227     11.94491     10.86381        -0.014257     -0.031831     -0.021507
      5.00671      0.10934     11.17907        -0.073700      0.092382      0.151351
      1.35276      6.21154     11.28127        -0.038218      0.002823      0.029209
     10.19118     14.56767     11.47100         0.067255      0.009813     -0.119562
      7.54576      2.83970     11.49971        -0.105188     -0.080210     -0.013234
      6.95045      9.13149     11.72172         0.060105     -0.181656     -0.389517
      3.78290      3.44875     12.37807         0.002925     -0.005546     -0.191419
      2.42197      9.57993     12.38664        -0.199092     -0.098407     -0.286418
      5.55129     15.01249     12.51577         0.067559      0.136739      0.026242
     11.17541     17.55972     13.76340         0.079786     -0.026572     -0.103916
      6.55408      5.61292     13.96332        -0.063567      0.102417      0.030425
      7.66661     11.48564     14.44806        -0.021488      0.148497      0.274319
      3.49761     12.34914     14.76720        -0.037851      0.099924     -0.226766
      3.48025      0.20316     14.80575        -0.041034     -0.008007     -0.205557
      2.80465      6.12301     14.85328         0.123764      0.089847     -0.056944
      9.05091     14.84727     14.93026        -0.027614     -0.089795      0.074410
      5.27571      8.85415     15.21395         0.018699     -0.175359     -0.094179
      0.91982      2.75507     15.24897        -0.041599      0.042144     -0.133230
      4.62578     15.69300     16.34212        -0.007493     -0.012204     -0.018301
      5.07027      3.92342     17.03940        -0.024679      0.019297     -0.016276
      9.62001     10.03116     17.09332         0.013094     -0.004194     -0.003861
      6.70005      0.46744     17.19479         0.039762     -0.008695      0.003077
      7.70295      6.69742     17.35291        -0.049932     -0.002092     -0.009697
      7.02866     13.10546     17.79449        -0.007536     -0.041503     -0.013531
      3.90639      7.24849     18.35035         0.002564     -0.012010     -0.004318
      2.54070     13.39553     18.28095        -0.014979     -0.046445      0.010897
      2.33889      0.96388     18.29406         0.005156     -0.032133     -0.048804
      9.37185     16.39934      8.80215         0.013903      0.027857     -0.038190
      8.38443      4.42429      8.85546         0.012342     -0.028283     -0.037061
      7.63746     12.44268     11.53569         0.225432      0.069274      0.232233
      1.94659      0.78292     11.85175        -0.048358     -0.018474      0.237120
      4.41771      7.00482     11.89372         0.041430     -0.043981      0.248943
      5.98281      2.31015     14.40685        -0.048526     -0.075307      0.133013
      8.47965      8.32176     14.52767         0.067326     -0.110891      0.153542
      7.64733     16.33202     17.35870        -0.008252      0.037535      0.019286
      2.02755      4.64265     17.57123        -0.009406     -0.044108      0.022234
      4.52174     10.98319     17.46675         0.006777      0.029099      0.007498
 -----------------------------------------------------------------------------------
    total drift:                                0.019352     -0.034908      0.002979
```

The slab's point 2, which is its lowest:

```
       N       E                     dE             d eps       ncg     rms          rms(c)
DAV:   1    -0.886352757275E+03   -0.88635E+03   -0.22816E+01  1092   0.715E+00    0.827E-01
DAV:   2    -0.886511342486E+03   -0.15859E+00   -0.11641E+00  1312   0.367E+00    0.240E-01
DAV:   3    -0.886512484979E+03   -0.11425E-02   -0.16848E-02  1512   0.467E-01    0.196E-01
DAV:   4    -0.886511498818E+03    0.98616E-03   -0.35380E-03  1432   0.143E-01    0.100E-01
DAV:   5    -0.886511604514E+03   -0.10570E-03   -0.28770E-03  1240   0.960E-02    0.500E-02
DAV:   6    -0.886511713300E+03   -0.10879E-03   -0.60214E-04  1528   0.628E-02    0.333E-02
DAV:   7    -0.886511720441E+03   -0.71412E-05   -0.67826E-05  1128   0.269E-02
   1 F= -.88651172E+03 E0= -.88651172E+03  d E =-.813965E-25

  FREE ENERGIE OF THE ION-ELECTRON SYSTEM (eV)
  ---------------------------------------------------
  free  energy   TOTEN  =      -886.51172044 eV

  energy  without entropy=     -886.51172044  energy(sigma->0) =     -886.51172044

 dipolmoment           0.000000      0.000000      0.169855 electrons x Angstroem

 POSITION                                       TOTAL-FORCE (eV/Angst)
 -----------------------------------------------------------------------------------
      3.12950     11.19705      8.97824         0.002638      0.009758      0.002303
      4.47580     14.46689     10.14620         0.004268      0.004947     -0.000512
      5.05679      2.61398     10.14629         0.002932     -0.007778     -0.005357
      9.14025      8.53272     10.17509        -0.009687     -0.000450      0.001597
      3.40991     14.85336     14.11585        -0.002444      0.140779      0.131481
      0.98895      0.29586     16.16345         0.009547      0.003061      0.002538
      5.24731      6.44070     16.27536        -0.003859     -0.002300      0.003587
      9.21817     12.50377     16.34196        -0.005493      0.005457      0.005940
      3.20412     13.55801      7.90202         0.013822     -0.006132      0.000997
      6.43075      1.67809      8.06051        -0.006182      0.011676      0.006946
      8.13316      7.45384      8.07035         0.010696      0.007031     -0.001474
      3.55282      8.72393      8.93301         0.013305      0.006718     -0.008534
      6.89986     14.36447      8.98731        -0.002603     -0.013650      0.008519
      2.69461      2.25812      8.98616        -0.017848      0.022212     -0.001186
      8.78854     10.94619      8.98673        -0.014415     -0.007342     -0.012925
      5.28464      5.08658      9.37349        -0.003785      0.014674     -0.012000
      4.26205     16.91704      9.37094        -0.003618     -0.025238     -0.002158
      4.57869     11.94046     10.86066        -0.004727     -0.004713     -0.002182
      5.00671      0.10934     11.17907        -0.063572      0.078823      0.138614
      1.35276      6.21154     11.28127        -0.038028     -0.018465      0.036851
     10.19118     14.56767     11.47100         0.062311      0.010386     -0.137321
      7.54576      2.83970     11.49971        -0.091644     -0.081667     -0.011753
      6.95045      9.13149     11.72172         0.056862     -0.179600     -0.389720
      3.78290      3.44875     12.37807         0.001110     -0.013431     -0.176774
      2.42197      9.57993     12.38664        -0.201461     -0.102309     -0.280398
      5.55129     15.01249     12.51577         0.062696      0.138086      0.032746
     11.17541     17.55972     13.76340         0.085274     -0.028196     -0.105701
      6.55408      5.61292     13.96332        -0.069242      0.100356      0.026777
      7.66661     11.48564     14.44806        -0.016282      0.153506      0.285475
      3.49761     12.34914     14.76720        -0.047376      0.109249     -0.222740
      3.48025      0.20316     14.80575        -0.028173     -0.013114     -0.219575
      2.80465      6.12301     14.85328         0.093525      0.092813     -0.049298
      9.05091     14.84727     14.93026        -0.028349     -0.095888      0.095993
      5.27571      8.85415     15.21395         0.004189     -0.175728     -0.084345
      0.91982      2.75507     15.24897        -0.039721      0.035914     -0.143893
      4.63740     15.67858     16.33068        -0.011189     -0.009824      0.011143
      5.03310      3.91758     17.01731         0.021773      0.000469      0.008325
      9.63482     10.02442     17.08031        -0.016136     -0.005088      0.003290
      6.72717      0.45984     17.19827        -0.001744     -0.004217      0.008611
      7.66808      6.69606     17.35620         0.014987     -0.017218     -0.005139
      7.02658     13.10018     17.79517         0.006135     -0.015533     -0.000517
      3.88424      7.22648     18.35707         0.010092      0.001900     -0.008681
      2.52727     13.36266     18.30878         0.027022      0.021679     -0.006111
      2.35317      0.94498     18.27913        -0.003941      0.001239      0.023301
      9.36725     16.41448      8.78642         0.001396      0.004917     -0.007794
      8.39087      4.42016      8.84913        -0.000765     -0.011654     -0.005475
      7.63746     12.44268     11.53569         0.223182      0.090193      0.261378
      1.94659      0.78292     11.85175        -0.046342     -0.002248      0.250482
      4.41771      7.00482     11.89372         0.034139     -0.031854      0.263355
      5.98281      2.31015     14.40685        -0.037911     -0.071164      0.123433
      8.47965      8.32176     14.52767         0.058090     -0.118669      0.153544
      7.65960     16.34243     17.36194        -0.010031     -0.000638      0.008581
      1.99920      4.63771     17.57695        -0.000185     -0.007098      0.005372
      4.52881     10.99115     17.46218         0.006765      0.005366      0.000387
 -----------------------------------------------------------------------------------
    total drift:                                0.057268     -0.057379      0.011961
```

For each point the relaxation's driver returned the following. Its force is the largest on a free atom, after the crystal's are taken off.

| Point | Energy (eV) | Work added back (eV) | Largest force (eV/Å) | Surface energy (J/m²) | Expected further fall (J/m²) | Electronic cycles |
| --- | --- | --- | --- | --- | --- | --- |
| 1 | −886.5049 | −0.0032 | 0.077 | 0.3019 | 0.0006 | 19 |
| 2 | −886.5117 | −0.0051 | 0.029 | 0.3014 | 0.0001 | 7 |

At the lowest point, γ = (E_slab + W − N e_crystal)/2A = (−886.5117 + (−0.0051) − 54 × (−16.51893))/(2 × 146.34) = 0.01881 eV/Å², or 0.301 J/m². PET-MAD gave 0.309. The largest force on a held atom is 0.43 eV/Å. The relaxation ends here, since the forces on free atoms are under 0.04 eV/Å.

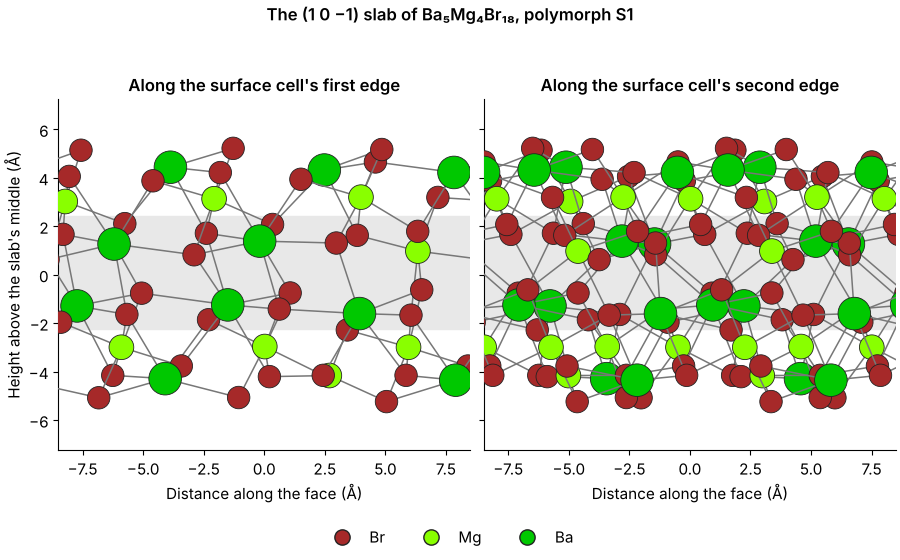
The (1 0 −1) slab at its lowest point in DFT, seen edge on from two directions, with vacuum above and below. The grey band spans the atoms that were held where the crystal has them.

To test the thickness, the same cut is relaxed in PET-MAD with more repeats and a deeper skin of free atoms, in the cut's own symmetry. It returned:

| Atoms | Thickness (Å) | Energy (eV) | Crystal's energy per atom (eV) | γ (J/m²) |
| --- | --- | --- | --- | --- |
| 54 | 10.48 | −215.2722 | −4.091166 | 0.3093 |
| 81 | 16.34 | −326.0832 | −4.091166 | 0.2902 |
| 108 | 22.21 | −436.5764 | −4.091166 | 0.2885 |

Once relaxed it has Br outermost. The atom that moved most is Mg 1, by 0.78 Å. The atoms are numbered in the order of VASP's output. In the table x and y lie in the face and z is the height above the slab's middle, all in Å. The move is from the atom's place in the crystal, and a positive outward move is away from the middle. Neighbours are counted out to the bonds' cutoffs.

| Atom | x | y | z | Move | Outward | Neighbours in the crystal, as cut and relaxed |
| --- | --- | --- | --- | --- | --- | --- |
| Mg 1 | 3.130 | 11.197 | −4.161 | 0.782 | −0.726 | 6, 4, 4 |
| Mg 2 | 4.476 | 14.467 | −2.993 | 0.129 | +0.036 | 6, 6, 6 |
| Mg 3 | 5.057 | 2.614 | −2.993 | 0.118 | +0.092 | 6, 6, 6 |
| Mg 4 | 9.140 | 8.533 | −2.964 | 0.212 | +0.128 | 6, 6, 6 |
| Mg 5 | 3.410 | 14.853 | 0.976 | held |  | 6, 6, 6 |
| Mg 6 | 0.989 | 0.296 | 3.024 | 0.129 | +0.118 | 6, 6, 6 |
| Mg 7 | 5.247 | 6.441 | 3.136 | 0.190 | +0.174 | 6, 6, 6 |
| Mg 8 | 9.218 | 12.504 | 3.202 | 0.197 | +0.176 | 6, 6, 6 |
| Br 9 | 3.204 | 13.558 | −5.238 | 0.278 | −0.002 | 4, 3, 3 |
| Br 10 | 6.431 | 1.678 | −5.079 | 0.144 | +0.039 | 4, 3, 3 |
| Br 11 | 8.133 | 7.454 | −5.069 | 0.753 | +0.514 | 3, 2, 2 |
| Br 12 | 3.553 | 8.724 | −4.207 | 0.222 | −0.029 | 3, 3, 3 |
| Br 13 | 6.900 | 14.364 | −4.152 | 0.098 | −0.045 | 4, 3, 3 |
| Br 14 | 2.695 | 2.258 | −4.153 | 0.081 | +0.004 | 4, 3, 3 |
| Br 15 | 8.789 | 10.946 | −4.153 | 0.248 | +0.080 | 3, 3, 3 |
| Br 16 | 5.285 | 5.087 | −3.766 | 0.078 | −0.023 | 3, 3, 3 |
| Br 17 | 4.262 | 16.917 | −3.769 | 0.020 | +0.015 | 3, 3, 3 |
| Br 18 | 4.579 | 11.940 | −2.279 | 0.393 | −0.381 | 3, 3, 3 |
| Br 19 | 5.007 | 0.109 | −1.961 | held |  | 3, 3, 3 |
| Br 20 | 1.353 | 6.212 | −1.858 | held |  | 3, 3, 3 |
| Br 21 | 10.191 | 14.568 | −1.669 | held |  | 4, 4, 4 |
| Br 22 | 7.546 | 2.840 | −1.640 | held |  | 4, 4, 4 |
| Br 23 | 6.950 | 9.131 | −1.418 | held |  | 4, 4, 4 |
| Br 24 | 3.783 | 3.449 | −0.762 | held |  | 4, 4, 4 |
| Br 25 | 2.422 | 9.580 | −0.753 | held |  | 3, 3, 3 |
| Br 26 | 5.551 | 15.012 | −0.624 | held |  | 3, 3, 3 |
| Br 27 | 11.175 | 17.560 | 0.624 | held |  | 4, 4, 4 |
| Br 28 | 6.554 | 5.613 | 0.824 | held |  | 4, 4, 4 |
| Br 29 | 7.667 | 11.486 | 1.308 | held |  | 3, 3, 3 |
| Br 30 | 3.498 | 12.349 | 1.628 | held |  | 3, 3, 3 |
| Br 31 | 3.480 | 0.203 | 1.666 | held |  | 4, 4, 4 |
| Br 32 | 2.805 | 6.123 | 1.714 | held |  | 4, 4, 4 |
| Br 33 | 9.051 | 14.847 | 1.791 | held |  | 3, 3, 3 |
| Br 34 | 5.276 | 8.854 | 2.074 | held |  | 3, 3, 3 |
| Br 35 | 0.920 | 2.755 | 2.109 | held |  | 3, 3, 3 |
| Br 36 | 4.637 | 15.679 | 3.191 | 0.019 | −0.013 | 3, 3, 3 |
| Br 37 | 5.033 | 3.918 | 3.878 | 0.033 | −0.025 | 3, 3, 3 |
| Br 38 | 9.635 | 10.024 | 3.941 | 0.118 | −0.064 | 3, 3, 3 |
| Br 39 | 6.727 | 0.460 | 4.059 | 0.193 | −0.136 | 4, 3, 3 |
| Br 40 | 7.668 | 6.696 | 4.217 | 0.088 | −0.007 | 4, 3, 3 |
| Br 41 | 7.027 | 13.100 | 4.656 | 0.258 | +0.210 | 4, 3, 3 |
| Br 42 | 3.884 | 7.226 | 5.217 | 0.137 | +0.116 | 4, 3, 2 |
| Br 43 | 10.669 | 13.363 | 5.169 | 0.095 | +0.059 | 3, 2, 2 |
| Br 44 | 2.353 | 0.945 | 5.140 | 0.188 | −0.100 | 3, 2, 2 |
| Ba 45 | 9.367 | 16.414 | −4.353 | 0.253 | −0.243 | 8, 6, 6 |
| Ba 46 | 8.391 | 4.420 | −4.290 | 0.207 | −0.185 | 8, 6, 6 |
| Ba 47 | 7.637 | 12.443 | −1.604 | held |  | 7, 7, 7 |
| Ba 48 | 1.947 | 0.783 | −1.288 | held |  | 7, 7, 7 |
| Ba 49 | 4.418 | 7.005 | −1.246 | held |  | 8, 8, 8 |
| Ba 50 | 5.983 | 2.310 | 1.267 | held |  | 8, 8, 8 |
| Ba 51 | 8.480 | 8.322 | 1.388 | held |  | 8, 8, 8 |
| Ba 52 | 7.660 | 16.342 | 4.222 | 0.088 | −0.037 | 7, 6, 6 |
| Ba 53 | 1.999 | 4.638 | 4.437 | 0.142 | −0.138 | 7, 5, 5 |
| Ba 54 | 4.529 | 10.991 | 4.323 | 0.345 | −0.295 | 8, 6, 5 |

These are the cut slab's bonds that have an atom within 2 Å of the outermost ones, with the same pairs of atoms after relaxing.

| Bond | Count | Mean and range as cut (Å) | Relaxed (Å) |
| --- | --- | --- | --- |
| Ba–Br | 39 | 3.335 (3.16 to 3.64) | 3.282 (3.08 to 3.92) |
| Mg–Br | 21 | 2.672 (2.57 to 2.76) | 2.628 (2.49 to 2.85) |

The surface stress f is the face's pull on the crystal along it. VASP printed these stresses for the slab's lowest point and then for the crystal, where a negative one is tension. x and y are those of the coordinates above, in which the surface cell's edges are (8.142, 0.000) and (3.375, 17.974) Å.

```
  Direction    XX          YY          ZZ          XY          YZ          ZX
  in kB      -0.55162    -2.89140    -0.11239     0.14445     0.00825    -0.01026

  Direction    XX          YY          ZZ          XY          YZ          ZX
  in kB      -0.12094    -0.12149     0.00181     0.00689    -0.04194    -0.10579
```

With the slab's cell of 3845.6 Å³, and the 1716.1 Å³ that its atoms fill in the crystal, f = −0.01 (σ_slab V_slab − σ_crystal V_crystal)/2A in N/m. So f_xx = −0.01 × (−0.552 × 3845.6 − (−0.121) × 1716.1)/(2 × 146.34) = 0.07 N/m, and likewise f_yy = 0.37 and f_xy = −0.02. Its principal values are 0.06 and 0.37 N/m. A positive value means that the face would shrink, and each is the mean of the slab's two sides.

At point 1, one step from the lowest, the slab's stress was:

```
  Direction    XX          YY          ZZ          XY          YZ          ZX
  in kB      -0.73836    -2.95557    -0.33685     0.15650    -0.13302    -0.10729
```

That step changes a principal value by at most 0.02 N/m.

The error bar of this face's principal stresses, in N/m, is 0.024 for the last step and 0.003 for the mesh, as tested on (001), which combine as √(0.024² + 0.003²) = 0.024. It leaves out the thickness and the held atoms.

By Tersoff and Hamann's rule, an STM's current follows the density of the states between the Fermi level and the bias, at the tip. The tip is set to follow the density that those states have on average 2.5 Å above the outermost atom, or 8 times their largest near 5 Å if that is more. From VASP's partial densities the program returned:

| States | Window on the slab's zero (eV) | Levels in it | Density followed (e/Å³) | Lowest and highest tip (Å) | Corrugation (Å) |
| --- | --- | --- | --- | --- | --- |
| filled | −3.53 to −3.02 | 12 | 6.93e−05 | −1.50 and 3.29 | at least 4.79 |
| empty | 1.30 to 1.81 | 7 | 6.90e−05 | −0.97 and 3.26 | at least 4.23 |

The tip is kept between −2.0 and 5 Å. An image that rests on few levels depends on the k-mesh. A crystal with a gap would have to be doped, or be a thin film on a conductor, to be imaged.

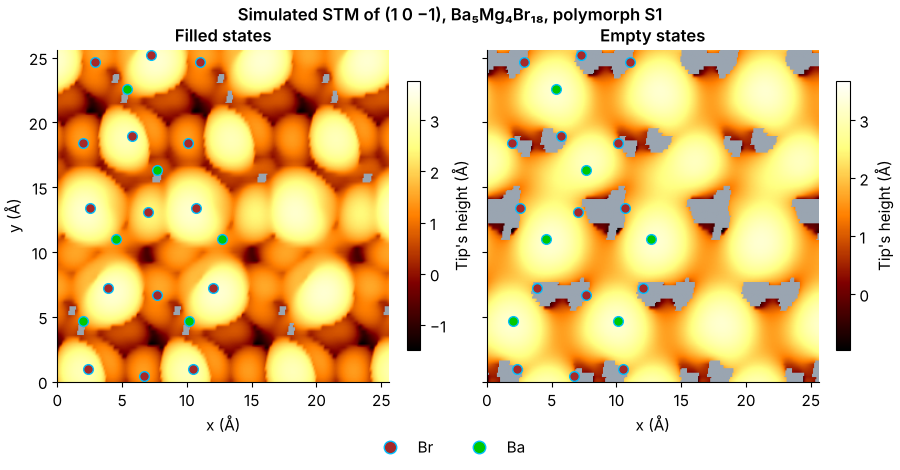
The (1 0 −1) slab's upper side in a simulated constant-current STM, from its filled and empty states within 0.5 eV of the gap. Heights are from the outermost atom, and the atoms within 1.2 Å of that are marked in the left half. In the grey areas the tip came within 1.5 Å of an atom, or within 0.15 Å of its lowest allowed height, before it reached that current, and gaps of under about 1 Å between such areas are grey too.

### What the slabs give

| Face | DFT (J/m²) | PET-MAD (J/m²) | Ratio | 2γ in DFT (meV/Å²) |
| --- | --- | --- | --- | --- |
| (102) | 0.276 | 0.283 | 0.97 | 34.5 |
| (001) | 0.298 | 0.301 | 0.99 | 37.2 |
| (1 0 −1) | 0.301 | 0.309 | 0.97 | 37.6 |

The errors of (102) in J/m² are 0.001 for further relaxation, 0.031 for the thickness and 0.000 for the mesh, which combine as √(0.001² + 0.031² + 0.000²) = 0.031. The errors of (001) in J/m² are 0.000 for further relaxation, 0.006 for the thickness and 0.000 for the mesh, which combine as √(0.000² + 0.006² + 0.000²) = 0.006. The errors of (1 0 −1) in J/m² are 0.000 for further relaxation, 0.021 for the thickness and 0.000 for the mesh, which combine as √(0.000² + 0.021² + 0.000²) = 0.021. The mesh's was found on (001), and is taken for every face. The error bars cover further relaxation, the thickness and the mesh. They don't cover the functional's own error.

The least work that parts the crystal along (102) is that of making two faces, 2γ = 0.553 J/m². A real crack takes more.

### Result

Of the 3 faces calculated in r²SCAN+rVV10, the lowest is (102) at 0.28 ± 0.03 J/m², with Br outermost. Its cut breaks 2 Mg–Br bonds and 9 Ba–Br bonds in each surface cell. Making two such faces takes 2γ = 0.55 J/m², or 35 meV/Å². Next come (001) at 0.30 ± 0.01 and (1 0 −1) at 0.30 ± 0.02 J/m². Within the error bars (102) ties with (001) and (1 0 −1). PET-MAD gives 0.28, 0.30 and 0.31 for these. The error bars cover further relaxation, the thickness and the mesh. They don't cover the functional's own error. In PET-MAD the 10 faces run from 0.28 to 0.36 J/m².

By PET-MAD's energies the equilibrium crystal has the most area on (1 0 −1) (16% of its area), (001) (15%) and (102) (14%), with a mean of 0.32 J/m².

### Limits

The faces are clean, in vacuum and at 0 K, and have the crystal's own composition. A rearrangement that one shake missed, a reconstruction in a larger cell, another termination or adsorbed molecules could lower them. (102) has one DFT point, at PET-MAD's geometry. The two sides of (102) differ, so its energy is their mean. The two sides of (001) differ, so its energy is their mean. The two sides of (1 0 −1) differ, so its energy is their mean. In PET-MAD an atom moves over 2 Å on (0 1 −1), which may be a reaction. DFT didn't check that, and the ranking depends on it.

Further known sources of error: the slab's atoms that were held still.

